# Simulated properties of Ca2Sn5I2O6, polymorph S1 (part 1 of 2)

The nominal charges in Ca2Sn5I2O6 are Ca +2, Sn +2, I -1 and O -2. A structure search gave the polymorphs and their orderings their names. “The learned potential” is the interatomic potential of that search. PET-MAD and PET-OMat are open learned potentials, and are named wherever they're used. Our DFT code, like VASP, is a plane-wave DFT code. These logs supplement a report on the compound, whose other calculations supply the inputs that aren't derived here.

S1, an ordered state, as relaxed in r²SCAN+rVV10 with no U, in fractional coordinates:
P-1; a 8.302, b 9.595, c 10.297, α 71.3, β 83.7, γ 65.5
Ca 2i 0.965 0.926 0.371
Ca 1f 0.500 0.000 0.500
Ca 1a 0.000 0.000 0.000
Sn 2i 0.380 0.847 0.242
Sn 2i 0.291 0.682 0.624
Sn 2i 0.115 0.225 0.211
Sn 2i 0.207 0.278 0.828
Sn 2i 0.436 0.844 0.836
I 2i 0.234 0.339 0.520
I 2i 0.212 0.628 0.120
O 2i 0.125 0.018 0.173
O 2i 0.016 0.840 0.612
O 2i 0.668 0.122 0.353
O 2i 0.265 0.772 0.416
O 2i 0.384 0.054 0.287
O 2i 0.211 0.058 0.839
Ca has 6 or 7 I/O at 2.24–3.42 Å; Sn has 3 I/O at 2.00–3.24 Å.
By those neighbours, the Ca polyhedra share edges with one another and form sheets; the Sn polyhedra share corners and edges with one another and form chains. All the bonds between cations and anions together form sheets.

A calculation below may use another cell or other axes, or relax the structure again.

## Elastic constants of Ca2Sn5I2O6, polymorph S1

The elastic tensor says how hard the crystal is to deform in each way, and so whether it is mechanically stable, how stiff a polycrystal or a film of it would be, and how fast sound travels in it. It is found here by straining the cell a little, relaxing the atoms and reading the stress.

### The set-up

The calculations are in VASP, with the projector augmented-wave method, plane waves up to 600 eV and r²SCAN+rVV10. The cell has 30 atoms, and its k-mesh is 3×3×2, centred on Γ. There is no spin polarisation or spin–orbit coupling. Every distorted cell keeps that mesh and the same Fourier grids, of which the finer is 120×144×150, so that the errors of the grids cancel between cells. VASP calculates one fixed geometry at a time, which is called a point, and a quasi-Newton optimiser outside it moves the atoms between points, with a first guess at the curvatures that it corrects as it goes. The first point of a run starts from rough orbitals in PBE.

These settings move the minimum a little, so the cell was relaxed again, from where an earlier relaxation had ended, and then the atoms alone. The points' volumes were 706.68, 692.61, 705.06, 705.26, 705.26, 705.26, 705.26, 705.26, 705.26, 705.26, 705.26, 705.26, 705.26 and 705.26 Å³. The second is a deliberate change, which tests the stress against the energy. A soft crystal's stress depends strongly on where its atoms sit, so the limit on forces is 3 meV/Å, or 6 after eight points. VASP's input for the last of these points was:

```
ENCUT = 600
PREC = Normal
LASPH = True
GGA_COMPAT = False
LMAXMIX = 6
LREAL = False
ISIF = 2
ALGO = Normal
EDIFF = 1.5e-06
NELM = 100
NELMIN = 14
NBANDS = 167
ISMEAR = 0
SIGMA = 0.03
NGXF = 120
NGYF = 144
NGZF = 150
NGX = 54
NGY = 60
NGZ = 64
AMIX = 0.4
AMIX_MAG = 0.6
BMIX_MAG = 0.3
AMIN = 0.1
METAGGA = R2SCAN
LUSE_VDW = True
IVDW_NL = 2
BPARAM = 11.95
CPARAM = 0.0093
```

At the first point the electrons settled in these cycles, whose columns are the step, the energy in eV, its change, the change of the band energy, the number of evaluations, and the residuals of the orbitals and of the density:

```
DAV:   1    -0.509190334413E+03   -0.50919E+03   -0.94525E+00  6208   0.375E+01    0.400E+00
DAV:   2    -0.509087224584E+03    0.10311E+00   -0.17444E+00  6488   0.209E+01    0.252E+00
DAV:   3    -0.509068338999E+03    0.18886E-01   -0.50587E-01  6720   0.878E+00    0.222E+00
DAV:   4    -0.509090510601E+03   -0.22172E-01   -0.13976E-01  6648   0.549E+00    0.127E+00
DAV:   5    -0.509092946344E+03   -0.24357E-02   -0.59666E-02  6568   0.475E+00    0.200E-01
DAV:   6    -0.509094677173E+03   -0.17308E-02   -0.23066E-02  6440   0.172E+00    0.285E-01
DAV:   7    -0.509094749593E+03   -0.72419E-04   -0.32042E-03  6720   0.514E-01    0.246E-01
DAV:   8    -0.509094358331E+03    0.39126E-03   -0.79582E-04  6440   0.366E-01    0.156E-01
DAV:   9    -0.509093887808E+03    0.47052E-03   -0.16240E-03  6680   0.452E-01    0.419E-02
DAV:  10    -0.509093675556E+03    0.21225E-03   -0.56360E-04  6704   0.225E-01    0.674E-02
DAV:  11    -0.509093675972E+03   -0.41625E-06   -0.82853E-05  5432   0.118E-01    0.406E-02
DAV:  12    -0.509093655079E+03    0.20893E-04   -0.29767E-05  4800   0.716E-02    0.157E-02
DAV:  13    -0.509093612970E+03    0.42109E-04   -0.12964E-05  4280   0.848E-02    0.103E-02
DAV:  14    -0.509093604601E+03    0.83690E-05   -0.10496E-05  3480   0.305E-02    0.770E-03
DAV:  15    -0.509093607124E+03   -0.25231E-05   -0.20089E-06  2688   0.263E-02    0.418E-03
DAV:  16    -0.509093611835E+03   -0.47109E-05   -0.14826E-06  2640   0.373E-02    0.267E-03
DAV:  17    -0.509093614194E+03   -0.23591E-05   -0.22756E-06  2664   0.203E-02    0.363E-03
DAV:  18    -0.509093613956E+03    0.23836E-06   -0.13486E-06  2496   0.235E-02
```

For each point the next listing has VASP's last cycle, its energy in eV and its stress, and then the largest force. The stress is in kbar, in the order xx, yy, zz, xy, yz, zx, and is positive in compression. Below, stresses are multiplied by −0.1, to be in GPa and positive in tension, and are put in the order xx, yy, zz, yz, xz, xy.

```
point 1
DAV:  18    -0.509093613956E+03    0.23836E-06   -0.13486E-06  2496   0.235E-02
   1 F= -.50909361E+03 E0= -.50909361E+03  d E =-.150025E-31
  in kB      -1.15397    -1.62432    -1.32255     0.01471    -0.01997    -0.01807
  largest force 37.4 meV/Å
point 2
DAV:  23    -0.509082624055E+03   -0.13593E-05   -0.10098E-06  2256   0.233E-02
   1 F= -.50908262E+03 E0= -.50908262E+03  d E =-.122937E-25
  in kB       2.12614     1.57592     1.91962     0.07021     0.04721    -0.02390
  largest force 42.6 meV/Å
point 3
DAV:  15    -0.509095140316E+03   -0.95884E-06   -0.14145E-05  3880   0.399E-02
   1 F= -.50909514E+03 E0= -.50909514E+03  d E =-.118654E-16
  in kB      -0.96963    -0.94405    -0.96328    -0.07792     0.00917     0.05390
  largest force 18.6 meV/Å
point 4
DAV:   9    -0.509095570658E+03   -0.10642E-05   -0.48513E-06  3072   0.395E-02
   1 F= -.50909557E+03 E0= -.50909557E+03  d E =-.267028E-17
  in kB      -1.29489    -1.36980    -1.30581     0.00086    -0.00098     0.00456
  largest force 11.8 meV/Å
point 5
DAV:   5    -0.509095571853E+03   -0.22402E-06   -0.92418E-07  2352   0.176E-02
   1 F= -.50909557E+03 E0= -.50909557E+03  d E =-.433356E-17
  in kB      -1.31380    -1.37222    -1.33592     0.00300     0.00583     0.00156
  largest force 6.2 meV/Å
point 6
DAV:   9    -0.509095606398E+03    0.50575E-07   -0.14356E-06  2424   0.292E-02
   1 F= -.50909561E+03 E0= -.50909561E+03  d E =-.961183E-17
  in kB      -1.29142    -1.29228    -1.39984    -0.04292    -0.01229    -0.00730
  largest force 5.2 meV/Å
point 7
DAV:  12    -0.509089105646E+03    0.10297E-05   -0.85422E-06  3624   0.331E-02
   1 F= -.50908911E+03 E0= -.50908911E+03  d E =-.205844E-18
  in kB      -1.93349    -1.52965    -2.77997    -0.51381    -0.29144    -0.06339
  largest force 42.8 meV/Å
point 8
DAV:  13    -0.509095466190E+03    0.89904E-06   -0.12497E-06  2664   0.221E-02
   1 F= -.50909547E+03 E0= -.50909547E+03  d E =-.147538E-16
  in kB      -1.39235    -1.36010    -1.56425    -0.08716    -0.07495    -0.01243
  largest force 8.8 meV/Å
point 9
DAV:  14    -0.509095587294E+03   -0.18249E-06   -0.68129E-07  2208   0.118E-02
   1 F= -.50909559E+03 E0= -.50909559E+03  d E =-.252964E-16
  in kB      -1.37786    -1.36016    -1.49266    -0.05191    -0.06574    -0.00655
  largest force 8.5 meV/Å
point 10
DAV:  14    -0.509095608473E+03   -0.76827E-07   -0.28537E-07  2160   0.111E-02
   1 F= -.50909561E+03 E0= -.50909561E+03  d E =-.283450E-16
  in kB      -1.37438    -1.39923    -1.46776    -0.04064    -0.08485     0.00045
  largest force 3.1 meV/Å
point 11
DAV:  14    -0.509095606462E+03    0.27074E-07   -0.49891E-07  1968   0.147E-02
   1 F= -.50909561E+03 E0= -.50909561E+03  d E =-.491264E-16
  in kB      -1.37534    -1.41442    -1.47265    -0.06030    -0.04567     0.00410
  largest force 10.1 meV/Å
point 12
DAV:  14    -0.509095605940E+03    0.17058E-07   -0.23112E-07  1920   0.881E-03
   1 F= -.50909561E+03 E0= -.50909561E+03  d E =-.598078E-16
  in kB      -1.34891    -1.39014    -1.45515    -0.04660    -0.06676     0.01088
  largest force 3.1 meV/Å
point 13
DAV:  14    -0.509095612606E+03   -0.62915E-07   -0.22001E-07  1920   0.100E-02
   1 F= -.50909561E+03 E0= -.50909561E+03  d E =-.109707E-15
  in kB      -1.37797    -1.39471    -1.48709    -0.04378    -0.05640     0.00782
  largest force 2.5 meV/Å
point 14
DAV:  14    -0.509095612494E+03   -0.32996E-08   -0.43284E-08  1920   0.398E-03
   1 F= -.50909561E+03 E0= -.50909561E+03  d E =-.442781E-15
  in kB      -1.36249    -1.37904    -1.47151    -0.04361    -0.05636     0.00752
  largest force 2.4 meV/Å
```

The last point's cell, and its atoms' positions in Å and forces in eV/Å, follow. The atoms are in the order 12 O, 4 Ca, 10 Sn and 4 I.

```
  volume of cell :      705.26
      direct lattice vectors                 reciprocal lattice vectors
     8.303635684 -0.010499389  0.000925578     0.120359539 -0.054757230  0.003583107
     3.964381328  8.714220000  0.004308078     0.000149132  0.114705280 -0.036734938
     1.128773385  3.118622423  9.742518022    -0.000011501 -0.000045520  0.102658772

 POSITION                                       TOTAL-FORCE (eV/Angst)
 -----------------------------------------------------------------------------------
      1.30602      0.67918      1.68920        -0.000619     -0.000697      0.000488
      4.14492      9.23024      5.97589         0.000237      0.000267      0.000385
      6.42883      2.15853      3.43468        -0.000134     -0.000509      0.000009
      5.72504      8.01321      4.06635         0.000168      0.000578      0.000397
      9.25188      2.59210      3.77186        -0.000237     -0.000267     -0.000385
      6.96796      9.66382      6.31307         0.000134      0.000509     -0.000009
      7.67175      3.80913      5.68140        -0.000168     -0.000578     -0.000397
      3.72706      1.33680      2.79413         0.000002     -0.000536     -0.000437
      2.93147      3.12821      8.17697         0.000967     -0.000386      0.001854
     12.09077     11.14317      8.05855         0.000619      0.000697     -0.000488
      9.66973     10.48554      6.95362        -0.000002      0.000536      0.000437
     10.46532      8.69414      1.57079        -0.000967      0.000386     -0.001854
     12.09975      9.21255      3.62123         0.001722     -0.001129     -0.001296
      4.71620      1.55406      4.87172        -0.000000     -0.000000      0.000000
      1.29704      2.60979      6.12652        -0.001722      0.001129      0.001296
      0.00000      0.00000      0.00000        -0.000000     -0.000000      0.000000
      6.77601      8.10605      2.37319        -0.000246      0.000332     -0.001306
      5.81537      7.88612      6.09319        -0.000373     -0.000740     -0.001130
      2.09716      2.60365      2.05256        -0.000155      0.001893      0.000943
      3.76558      5.01469      8.06595        -0.001249     -0.000610     -0.001317
      7.91195      9.96781      8.15302        -0.000870     -0.000573     -0.000621
     11.29963      9.21869      7.69519         0.000155     -0.001893     -0.000943
      9.63121      6.80766      1.68180         0.001249      0.000610      0.001317
      6.62078      3.71629      7.37457         0.000246     -0.000332      0.001306
      5.48484      1.85454      1.59473         0.000870      0.000573      0.000621
      7.58142      3.93622      3.65456         0.000373      0.000740      0.001130
      3.87889      4.57833      5.05656        -0.000165      0.000065     -0.000315
      4.37757      5.83556      1.16328        -0.000158     -0.000045      0.000074
      9.01922      5.98679      8.58447         0.000158      0.000045     -0.000074
      9.51790      7.24402      4.69119         0.000165     -0.000065      0.000315
 -----------------------------------------------------------------------------------
    total drift:                                0.000000     -0.000000     -0.000000
```

This is the unstrained structure of polymorph S1. Reduced by its symmetry, with the conventional cell in Å and degrees and one atom of each site, it is:

```
P-1; a 8.304, b 9.574, c 10.292, α 71.2, β 83.7, γ 65.6
Ca 2i 0.965 0.926 0.371
Ca 1f 0.500 0.000 0.500
Ca 1a 0.000 0.000 0.000
Sn 2i 0.380 0.844 0.243
Sn 2i 0.290 0.682 0.625
Sn 2i 0.117 0.224 0.211
Sn 2i 0.208 0.279 0.828
Sn 2i 0.436 0.845 0.836
I 2i 0.234 0.340 0.519
I 2i 0.212 0.627 0.119
O 2i 0.126 0.016 0.173
O 2i 0.015 0.840 0.613
O 2i 0.668 0.122 0.352
O 2i 0.265 0.771 0.417
O 2i 0.385 0.051 0.287
O 2i 0.211 0.059 0.839
Ca has 6 or 7 I/O at 2.24–3.42 Å; Sn has 3 I/O at 1.99–3.25 Å.
```

Tensors and directions refer to the frame that has x along a and y in the plane of a and b. In it the conventional cell's vectors, in Å, are:

```
a = 8.3036 -0.0105 0.0009
b = 3.9644 8.7142 0.0043
c = 1.1288 3.1186 9.7425
```

### The strained cells

Hooke's law in Voigt's notation is σ = C ε, where the indices 1 to 6 stand for xx, yy, zz, yz, xz and xy, and a shear is the engineering strain, twice the tensor's entry. The symmetry of this cell leaves 21 independent constants. Each strain gives six stresses, and 6 strains fix them all. Each is taken with both signs, and half the difference of the two stresses is used, which cancels the stress at rest and the term of second order. In each run the first point has the atoms carried along by the strain, and the later ones relax them at a fixed cell. The last geometry is calculated again, from its own orbitals, since the stress settles later than the energy. The forces' change between such repeats is their noise, and can take them a little over the limit.

Strain 1 is ε₁ = 1%.

```
point 1
DAV:  18    -0.509071065918E+03    0.56640E-07   -0.12617E-06  2424   0.218E-02
   1 F= -.50907107E+03 E0= -.50907107E+03  d E =-.656287E-36
  in kB     -12.06220    -5.62649    -5.66176     0.43289     0.04762     0.52642
  largest force 144.6 meV/Å
point 2
DAV:  10    -0.509078986573E+03   -0.57496E-06   -0.78847E-06  3776   0.378E-02
   1 F= -.50907899E+03 E0= -.50907899E+03  d E =-.128428E-25
  in kB      -8.56806    -2.26364    -3.07593     0.39577    -0.51306     0.34309
  largest force 12.6 meV/Å
point 3
DAV:   9    -0.509079091302E+03   -0.51429E-06   -0.16985E-06  2640   0.318E-02
   1 F= -.50907909E+03 E0= -.50907909E+03  d E =-.348558E-19
  in kB      -8.50906    -1.94375    -3.06566     0.17783    -0.51004     0.29983
  largest force 15.7 meV/Å
point 4
DAV:   9    -0.509079185222E+03   -0.64347E-06   -0.10394E-06  2424   0.242E-02
   1 F= -.50907919E+03 E0= -.50907919E+03  d E =-.134131E-16
  in kB      -8.61691    -2.04491    -3.19963     0.20965    -0.50831     0.32576
  largest force 7.8 meV/Å
point 5
DAV:  14    -0.509078811774E+03   -0.89971E-07   -0.77407E-07  2400   0.174E-02
   1 F= -.50907881E+03 E0= -.50907881E+03  d E =-.189471E-14
  in kB      -8.45596    -2.00317    -3.08920     0.35971    -0.45010     0.41048
  largest force 11.5 meV/Å
point 6
DAV:  14    -0.509079217457E+03   -0.17426E-08   -0.67239E-07  2352   0.125E-02
   1 F= -.50907922E+03 E0= -.50907922E+03  d E =-.374159E-13
  in kB      -8.45227    -1.96818    -3.08257     0.29685    -0.45354     0.34046
  largest force 4.5 meV/Å
point 7
DAV:  14    -0.509079110733E+03    0.12168E-06   -0.61356E-07  2184   0.119E-02
   1 F= -.50907911E+03 E0= -.50907911E+03  d E =-.202516E-12
  in kB      -8.34972    -1.94227    -3.00559     0.36689    -0.41560     0.37064
  largest force 9.1 meV/Å
point 8
DAV:  14    -0.509079207183E+03   -0.15076E-07   -0.67272E-07  2160   0.128E-02
   1 F= -.50907921E+03 E0= -.50907921E+03  d E =-.419389E-12
  in kB      -8.44402    -1.97357    -3.04692     0.29197    -0.45709     0.35294
  largest force 4.5 meV/Å
point 9
DAV:  14    -0.509079199769E+03    0.51245E-07   -0.41259E-07  2136   0.111E-02
   1 F= -.50907920E+03 E0= -.50907920E+03  d E =-.131257E-11
  in kB      -8.42451    -1.92270    -3.05121     0.33499    -0.39758     0.33311
  largest force 9.9 meV/Å
point 10
DAV:  14    -0.509079218618E+03   -0.81487E-07   -0.61890E-07  2064   0.196E-02
   1 F= -.50907922E+03 E0= -.50907922E+03  d E =-.152061E-11
  in kB      -8.42310    -1.91411    -3.03674     0.28530    -0.44019     0.33484
  largest force 4.9 meV/Å
point 11
DAV:  14    -0.509079218973E+03   -0.12635E-07   -0.12135E-07  1920   0.619E-03
   1 F= -.50907922E+03 E0= -.50907922E+03  d E =-.216794E-11
  in kB      -8.41978    -1.90904    -3.03516     0.28561    -0.44046     0.33474
  largest force 4.0 meV/Å
```

The last point's cell, positions and forces are:

```
  volume of cell :      712.31
      direct lattice vectors                 reciprocal lattice vectors
     8.386672100 -0.010499400  0.000925600     0.119167860 -0.054757229  0.003583106
     4.004025100  8.714220000  0.004308100     0.000147656  0.114705280 -0.036734938
     1.140061100  3.118622400  9.742518000    -0.000011387 -0.000045520  0.102658773

 POSITION                                       TOTAL-FORCE (eV/Angst)
 -----------------------------------------------------------------------------------
      1.32542      0.68864      1.68256        -0.000701     -0.003280      0.001140
      4.19714      9.22918      5.97601        -0.000680      0.000526      0.000889
      6.49243      2.15229      3.44610        -0.000600     -0.000778     -0.001718
      5.78665      8.03113      4.05979        -0.000243     -0.000304      0.002333
      9.33362      2.59316      3.77175         0.000680     -0.000526     -0.000889
      7.03833      9.67005      6.30165         0.000600      0.000778      0.001718
      7.74411      3.79121      5.68796         0.000243      0.000304     -0.002333
      3.76621      1.34699      2.78954        -0.000713     -0.001447      0.000712
      2.95276      3.11167      8.18250         0.000813      0.002571      0.000000
     12.20534     11.13371      8.06519         0.000701      0.003280     -0.001140
      9.76455     10.47535      6.95821         0.000713      0.001447     -0.000712
     10.57800      8.71067      1.56525        -0.000813     -0.002571     -0.000000
     12.22934      9.21660      3.61830         0.000699     -0.002411      0.003146
      4.76337      1.55406      4.87172         0.000000     -0.000000      0.000000
      1.30142      2.60574      6.12946        -0.000699      0.002411     -0.003146
      0.00000      0.00000      0.00000         0.000000     -0.000000      0.000000
      6.84290      8.11889      2.36698         0.000195      0.001365     -0.000926
      5.87776      7.89379      6.08569         0.000011     -0.000760     -0.002057
      2.11660      2.61039      2.06169        -0.000011      0.002106      0.000535
      3.78693      4.99578      8.07631         0.000381     -0.000121      0.000634
      7.98669      9.95668      8.14354        -0.000479     -0.001478      0.000088
     11.41416      9.21195      7.68606         0.000011     -0.002106     -0.000535
      9.74383      6.82656      1.67144        -0.000381      0.000121     -0.000634
      6.68786      3.70345      7.38077        -0.000195     -0.001365      0.000926
      5.54407      1.86566      1.60421         0.000479      0.001478     -0.000088
      7.65299      3.92855      3.66207        -0.000011      0.000760      0.002057
      3.91048      4.57704      5.07003         0.000217     -0.000340      0.000369
      4.39438      5.84525      1.17813         0.000355      0.000414      0.000157
      9.13638      5.97710      8.56962        -0.000355     -0.000414     -0.000157
      9.62027      7.24530      4.67772        -0.000217      0.000340     -0.000369
 -----------------------------------------------------------------------------------
    total drift:                                0.000000      0.000000      0.000000
```

Strain 1 reversed is ε₁ = −1%.

```
point 1
DAV:  16    -0.509071299057E+03   -0.83360E-06   -0.11079E-06  2640   0.244E-02
   1 F= -.50907130E+03 E0= -.50907130E+03  d E =-.213800E-16
  in kB       9.98141     3.16790     2.99624    -0.65593    -0.17984    -0.59690
  largest force 149.1 meV/Å
point 2
DAV:  10    -0.509079358962E+03    0.12024E-05   -0.36655E-06  2976   0.301E-02
   1 F= -.50907936E+03 E0= -.50907936E+03  d E =-.244548E-28
  in kB       6.33543    -0.52284     0.34483    -0.24380     0.41765    -0.35841
  largest force 11.4 meV/Å
point 3
DAV:   7    -0.509079465742E+03   -0.78143E-06   -0.88117E-06  4184   0.500E-02
   1 F= -.50907947E+03 E0= -.50907947E+03  d E =-.207498E-22
  in kB       6.32617    -0.63353     0.42945    -0.27807     0.40741    -0.41006
  largest force 7.8 meV/Å
point 4
DAV:   8    -0.509079465432E+03   -0.11180E-05   -0.35661E-06  2968   0.413E-02
   1 F= -.50907947E+03 E0= -.50907947E+03  d E =-.288019E-20
  in kB       6.19493    -0.79687     0.29870    -0.32402     0.42791    -0.45363
  largest force 6.6 meV/Å
point 5
DAV:  14    -0.509079266232E+03   -0.71061E-07   -0.72728E-07  2400   0.126E-02
   1 F= -.50907927E+03 E0= -.50907927E+03  d E =-.319369E-19
  in kB       6.09999    -0.79424     0.20748    -0.39678     0.30516    -0.49929
  largest force 9.6 meV/Å
point 6
DAV:  14    -0.509079474494E+03   -0.81971E-07   -0.85998E-07  2208   0.118E-02
   1 F= -.50907947E+03 E0= -.50907947E+03  d E =-.958450E-18
  in kB       6.17130    -0.69543     0.28178    -0.31570     0.35511    -0.44054
  largest force 12.2 meV/Å
point 7
DAV:  14    -0.509079452751E+03   -0.68223E-07   -0.65020E-07  2160   0.178E-02
   1 F= -.50907945E+03 E0= -.50907945E+03  d E =-.208259E-17
  in kB       6.15886    -0.74481     0.28243    -0.31895     0.29617    -0.43024
  largest force 7.1 meV/Å
point 8
DAV:  14    -0.509079484060E+03    0.32749E-07   -0.57281E-07  2136   0.122E-02
   1 F= -.50907948E+03 E0= -.50907948E+03  d E =-.165145E-16
  in kB       6.16239    -0.77012     0.27316    -0.32027     0.36749    -0.43292
  largest force 4.8 meV/Å
point 9
DAV:  14    -0.509079481726E+03   -0.36627E-07   -0.31784E-07  1944   0.122E-02
   1 F= -.50907948E+03 E0= -.50907948E+03  d E =-.373019E-16
  in kB       6.17575    -0.75614     0.26939    -0.32324     0.35327    -0.42936
  largest force 3.2 meV/Å
point 10
DAV:  14    -0.509079481904E+03   -0.13169E-07   -0.63710E-08  1920   0.430E-03
   1 F= -.50907948E+03 E0= -.50907948E+03  d E =-.108943E-15
  in kB       6.17572    -0.75499     0.27041    -0.32248     0.35350    -0.42886
  largest force 2.6 meV/Å
```

The last point's cell, positions and forces are:

```
  volume of cell :      698.21
      direct lattice vectors                 reciprocal lattice vectors
     8.220599300 -0.010499400  0.000925600     0.121575293 -0.054757230  0.003583106
     3.924737500  8.714220000  0.004308100     0.000150638  0.114705280 -0.036734938
     1.117485700  3.118622400  9.742518000    -0.000011617 -0.000045520  0.102658773

 POSITION                                       TOTAL-FORCE (eV/Angst)
 -----------------------------------------------------------------------------------
      1.28699      0.67225      1.69455        -0.000136      0.001303     -0.000222
      4.09291      9.23033      5.97497         0.000582     -0.000424     -0.000695
      6.36498      2.16651      3.42359        -0.000058      0.000275      0.000105
      5.66299      7.99625      4.07123         0.000885      0.001659     -0.000927
      9.16991      2.59202      3.77278        -0.000582      0.000424      0.000695
      6.89784      9.65583      6.32416         0.000058     -0.000275     -0.000105
      7.59983      3.82609      5.67652        -0.000885     -0.001659      0.000927
      3.68832      1.32712      2.79850         0.000533      0.000787     -0.000387
      2.90824      3.14299      8.17127         0.001100     -0.001216      0.001408
     11.97583     11.15010      8.05320         0.000136     -0.001303      0.000222
      9.57450     10.49522      6.94925        -0.000533     -0.000787      0.000387
     10.35458      8.67935      1.57648        -0.001100      0.001216     -0.001408
     11.97095      9.21010      3.62268         0.000162      0.002354     -0.001025
      4.66904      1.55406      4.87172         0.000000     -0.000000      0.000000
      1.29188      2.61224      6.12508        -0.000162     -0.002354      0.001025
      0.00000      0.00000      0.00000         0.000000     -0.000000      0.000000
      6.70913      8.09438      2.37793        -0.000184      0.000356     -0.000568
      5.75296      7.87712      6.09882         0.000488     -0.000124     -0.000305
      2.07776      2.59887      2.04459        -0.000035      0.000068     -0.000136
      3.74036      5.03306      8.05522        -0.000189     -0.000347     -0.000440
      7.83668      9.97801      8.16218         0.000024     -0.000331     -0.000003
     11.18506      9.22347      7.70317         0.000035     -0.000068      0.000136
      9.52246      6.78928      1.69253         0.000189      0.000347      0.000440
      6.55369      3.72796      7.36982         0.000184     -0.000356      0.000568
      5.42614      1.84433      1.58557        -0.000024      0.000331      0.000003
      7.50986      3.94522      3.64894        -0.000488      0.000124      0.000305
      3.84621      4.57936      5.04339        -0.000003     -0.000325      0.000347
      4.35972      5.82567      1.15027         0.000049      0.000200      0.000255
      8.90310      5.99667      8.59748        -0.000049     -0.000200     -0.000255
      9.41662      7.24298      4.70436         0.000003      0.000325     -0.000347
 -----------------------------------------------------------------------------------
    total drift:                                0.000000     -0.000000     -0.000000
```

Strain 2 is ε₂ = 1%.

```
point 1
DAV:  15    -0.509067938102E+03   -0.15386E-06   -0.12529E-05  4224   0.313E-02
   1 F= -.50906794E+03 E0= -.50906794E+03  d E =-.196051E-13
  in kB      -5.61026   -13.45148    -4.01898    -0.22827     0.07375    -0.27757
  largest force 251.9 meV/Å
point 2
DAV:  13    -0.509090625371E+03   -0.28273E-06   -0.41107E-06  2928   0.242E-02
   1 F= -.50909063E+03 E0= -.50909063E+03  d E =-.423979E-24
  in kB      -1.99130    -3.11050    -1.92362    -0.25028    -0.04921     0.04162
  largest force 10.1 meV/Å
point 3
DAV:   7    -0.509090816661E+03   -0.10484E-05   -0.11130E-05  4560   0.477E-02
   1 F= -.50909082E+03 E0= -.50909082E+03  d E =-.512751E-18
  in kB      -1.90407    -3.16791    -1.83881    -0.16783    -0.02621     0.05503
  largest force 7.6 meV/Å
point 4
DAV:   8    -0.509090783644E+03   -0.76897E-06   -0.16525E-06  2584   0.349E-02
   1 F= -.50909078E+03 E0= -.50909078E+03  d E =-.177740E-15
  in kB      -1.95632    -3.29728    -1.91368    -0.23560    -0.00439     0.05134
  largest force 6.7 meV/Å
point 5
DAV:  14    -0.509090769737E+03    0.20853E-07   -0.48229E-07  2160   0.149E-02
   1 F= -.50909077E+03 E0= -.50909077E+03  d E =-.964894E-14
  in kB      -1.95524    -3.24851    -1.86995    -0.27952    -0.04884     0.05561
  largest force 8.1 meV/Å
point 6
DAV:  14    -0.509090804600E+03   -0.22282E-06   -0.58488E-07  2160   0.988E-03
   1 F= -.50909080E+03 E0= -.50909080E+03  d E =-.859818E-13
  in kB      -1.98594    -3.22105    -1.85449    -0.28772    -0.07018     0.06103
  largest force 7.5 meV/Å
point 7
DAV:  14    -0.509090839846E+03   -0.61787E-07   -0.65800E-07  2112   0.127E-02
   1 F= -.50909084E+03 E0= -.50909084E+03  d E =-.375677E-12
  in kB      -1.94180    -3.23707    -1.82814    -0.26117    -0.05590     0.06240
  largest force 6.9 meV/Å
point 8
DAV:  14    -0.509090859594E+03   -0.15384E-06   -0.13519E-06  2128   0.222E-02
   1 F= -.50909086E+03 E0= -.50909086E+03  d E =-.188773E-11
  in kB      -0.76317    -2.04568    -0.65475    -0.23150    -0.03059     0.05731
  largest force 19.3 meV/Å
point 9
DAV:  17    -0.508888182197E+03   -0.40828E-06   -0.14311E-06  2640   0.157E-02
   1 F= -.50888818E+03 E0= -.50888818E+03  d E =-.378843E-15
  in kB       1.00966    -0.73041    -2.90319     1.53188     6.13864     0.78612
  largest force 526.0 meV/Å
point 10
DAV:  14    -0.509090700375E+03   -0.77955E-06   -0.20334E-06  2728   0.261E-02
   1 F= -.50909070E+03 E0= -.50909070E+03  d E =-.319240E-39
  in kB      -1.88790    -3.13008    -1.88145    -0.22200     0.17180     0.09294
  largest force 18.5 meV/Å
point 11
DAV:  14    -0.509090825512E+03   -0.59354E-07   -0.54620E-07  2352   0.150E-02
   1 F= -.50909083E+03 E0= -.50909083E+03  d E =-.304437E-39
  in kB      -1.91714    -3.18134    -1.86684    -0.23679     0.07285     0.08010
  largest force 8.5 meV/Å
point 12
DAV:  14    -0.509090839336E+03   -0.12503E-06   -0.73451E-07  2160   0.975E-03
   1 F= -.50909084E+03 E0= -.50909084E+03  d E =-.435398E-38
  in kB      -1.89390    -3.14560    -1.81337    -0.21675     0.07965     0.07463
  largest force 14.2 meV/Å
point 13
DAV:  14    -0.509090867022E+03   -0.46672E-07   -0.48504E-07  2112   0.154E-02
   1 F= -.50909087E+03 E0= -.50909087E+03  d E =-.855165E-38
  in kB      -1.90549    -3.18389    -1.81312    -0.22253     0.04829     0.07657
  largest force 4.1 meV/Å
point 14
DAV:  14    -0.509090867443E+03   -0.74724E-08   -0.66255E-08  1944   0.471E-03
   1 F= -.50909087E+03 E0= -.50909087E+03  d E =-.286441E-37
  in kB      -1.91111    -3.18864    -1.81985    -0.22262     0.04855     0.07648
  largest force 5.4 meV/Å
```

The last point's cell, positions and forces are:

```
  volume of cell :      712.31
      direct lattice vectors                 reciprocal lattice vectors
     8.303635700 -0.010604400  0.000925600     0.120359539 -0.054215078  0.003583106
     3.964381300  8.801362200  0.004308100     0.000149132  0.113569584 -0.036734937
     1.128773400  3.149808600  9.742518000    -0.000011501 -0.000045069  0.102658773

 POSITION                                       TOTAL-FORCE (eV/Angst)
 -----------------------------------------------------------------------------------
      1.30760      0.69925      1.68306        -0.001110     -0.000177      0.000307
      4.14215      9.33247      5.97651         0.000784     -0.000853     -0.001744
      6.43032      2.17900      3.43731        -0.001589     -0.000174      0.000010
      5.72409      8.11988      4.06379        -0.000560      0.001767     -0.000591
      9.25464      2.60810      3.77124        -0.000784      0.000853      0.001744
      6.96647      9.76157      6.31044         0.001589      0.000174     -0.000010
      7.67270      3.82069      5.68396         0.000560     -0.001767      0.000591
      3.73056      1.35373      2.79136         0.000734      0.000279      0.000639
      2.93005      3.14132      8.17627        -0.000182      0.001265      0.000141
     12.08920     11.24131      8.06469         0.001110      0.000177     -0.000307
      9.66623     10.58684      6.95639        -0.000734     -0.000279     -0.000639
     10.46674      8.79924      1.57148         0.000182     -0.001265     -0.000141
     12.10078      9.31995      3.61844         0.002474     -0.004056      0.002493
      4.71620      1.56960      4.87172        -0.000000      0.000000      0.000000
      1.29601      2.62062      6.12931        -0.002474      0.004056     -0.002493
      0.00000      0.00000      0.00000        -0.000000      0.000000      0.000000
      6.77565      8.21160      2.37052         0.000791      0.001583     -0.001471
      5.81000      7.98439      6.08980        -0.000237      0.001424     -0.002172
      2.10012      2.62377      2.05155        -0.001250      0.001270      0.000360
      3.75859      5.03124      8.06359         0.001299     -0.000750      0.001458
      7.90696     10.06597      8.15177         0.001083     -0.000342      0.000583
     11.29667      9.31680      7.69620         0.001250     -0.001270     -0.000360
      9.63820      6.90933      1.68416        -0.001299      0.000750     -0.001458
      6.62114      3.72897      7.37723        -0.000791     -0.001583      0.001471
      5.48983      1.87460      1.59599        -0.001083      0.000342     -0.000583
      7.58679      3.95618      3.65795         0.000237     -0.001424      0.002172
      3.86751      4.60563      5.05897         0.000362     -0.001929     -0.000643
      4.36740      5.92674      1.18561         0.000159     -0.000361      0.000324
      9.02939      6.01383      8.56215        -0.000159      0.000361     -0.000324
      9.52928      7.33494      4.68878        -0.000362      0.001929      0.000643
 -----------------------------------------------------------------------------------
    total drift:                               -0.000000     -0.000000     -0.000000
```

Strain 2 reversed is ε₂ = −1%.

```
point 1
DAV:  17    -0.509067621857E+03   -0.71002E-06   -0.11155E-06  2616   0.234E-02
   1 F= -.50906762E+03 E0= -.50906762E+03  d E =-.129506E-20
  in kB       3.26507    11.74554     1.20283     0.21293    -0.18751     0.33182
  largest force 275.6 meV/Å
point 2
DAV:  11    -0.509088335188E+03    0.38708E-08   -0.17784E-06  2688   0.303E-02
   1 F= -.50908834E+03 E0= -.50908834E+03  d E =-.407456E-34
  in kB      -1.01271     0.23566    -1.58240     1.03278     0.21233    -0.04670
  largest force 96.8 meV/Å
point 3
DAV:  10    -0.509089604673E+03   -0.60150E-07   -0.33700E-06  2848   0.400E-02
   1 F= -.50908960E+03 E0= -.50908960E+03  d E =-.138096E-30
  in kB      -0.72103     0.16030    -0.75010    -0.30580    -0.21557    -0.09096
  largest force 66.3 meV/Å
point 4
DAV:   9    -0.509091240927E+03    0.45654E-06   -0.17157E-06  2640   0.430E-02
   1 F= -.50909124E+03 E0= -.50909124E+03  d E =-.676320E-25
  in kB      -0.56989     0.99111    -0.94662     0.21053    -0.09020    -0.08258
  largest force 14.7 meV/Å
point 5
DAV:  14    -0.509091187799E+03    0.11326E-06   -0.55108E-07  2256   0.128E-02
   1 F= -.50909119E+03 E0= -.50909119E+03  d E =-.865198E-23
  in kB      -0.66346     0.80119    -1.10929     0.16134    -0.17419    -0.10200
  largest force 7.5 meV/Å
point 6
DAV:  14    -0.509091238384E+03   -0.83674E-08   -0.49806E-07  2160   0.137E-02
   1 F= -.50909124E+03 E0= -.50909124E+03  d E =-.204533E-20
  in kB      -0.67736     0.75118    -1.10089     0.14321    -0.21799    -0.08340
  largest force 3.3 meV/Å
point 7
DAV:  14    -0.509091242458E+03    0.59295E-06   -0.49420E-07  2088   0.126E-02
   1 F= -.50909124E+03 E0= -.50909124E+03  d E =-.653677E-19
  in kB      -0.63955     0.76659    -1.02792     0.14401    -0.20312    -0.09392
  largest force 8.6 meV/Å
point 8
DAV:  14    -0.509091237873E+03   -0.57447E-07   -0.55274E-07  2040   0.985E-03
   1 F= -.50909124E+03 E0= -.50909124E+03  d E =-.353870E-18
  in kB      -0.67827     0.74929    -1.09038     0.15259    -0.20532    -0.08864
  largest force 7.8 meV/Å
point 9
DAV:  14    -0.509091253947E+03   -0.93143E-07   -0.47136E-07  2160   0.100E-02
   1 F= -.50909125E+03 E0= -.50909125E+03  d E =-.137594E-17
  in kB      -0.66345     0.79485    -1.07398     0.19136    -0.18319    -0.07468
  largest force 4.5 meV/Å
point 10
DAV:  14    -0.509091253701E+03   -0.65884E-08   -0.83117E-08  1920   0.583E-03
   1 F= -.50909125E+03 E0= -.50909125E+03  d E =-.302747E-17
  in kB      -0.65865     0.79926    -1.06857     0.19159    -0.18241    -0.07419
  largest force 4.8 meV/Å
```

The last point's cell, positions and forces are:

```
  volume of cell :      698.21
      direct lattice vectors                 reciprocal lattice vectors
     8.303635700 -0.010394400  0.000925600     0.120359539 -0.055310333  0.003583106
     3.964381300  8.627077800  0.004308100     0.000149132  0.115863919 -0.036734938
     1.128773400  3.087436200  9.742518000    -0.000011501 -0.000045980  0.102658773

 POSITION                                       TOTAL-FORCE (eV/Angst)
 -----------------------------------------------------------------------------------
      1.30568      0.66018      1.69432        -0.000200      0.000691     -0.000309
      4.14742      9.12817      5.97510        -0.000176     -0.002044     -0.000225
      6.42804      2.13818      3.43260        -0.001039      0.001443     -0.000255
      5.72701      7.90736      4.06835         0.001145      0.001855     -0.001349
      9.24937      2.57595      3.77265         0.000176      0.002044      0.000225
      6.96875      9.56594      6.31516         0.001039     -0.001443      0.000255
      7.66978      3.79676      5.67940        -0.001145     -0.001855      0.001349
      3.72445      1.32086      2.79635        -0.000922      0.000552      0.000395
      2.93122      3.11391      8.17723         0.000921     -0.000996      0.002264
     12.09111     11.04394      8.05343         0.000200     -0.000691      0.000309
      9.67234     10.38326      6.95140         0.000922     -0.000552     -0.000395
     10.46557      8.59021      1.57052        -0.000921      0.000996     -0.002264
     12.09965      9.10589      3.62185         0.001511      0.002523      0.003731
      4.71620      1.53852      4.87172         0.000000      0.000000     -0.000000
      1.29714      2.59823      6.12590        -0.001511     -0.002523     -0.003731
      0.00000      0.00000      0.00000         0.000000      0.000000     -0.000000
      6.77743      8.00149      2.37521        -0.000228     -0.001763      0.001410
      5.82044      7.78782      6.09576        -0.000563      0.000089      0.000155
      2.09505      2.58469      2.05425         0.000292     -0.000794     -0.001152
      3.77055      4.99714      8.06753         0.000393     -0.000491     -0.000308
      7.91555      9.86865      8.15404         0.000632      0.000527     -0.000065
     11.30174      9.11943      7.69350        -0.000292      0.000794      0.001152
      9.62624      6.70698      1.68022        -0.000393      0.000491      0.000308
      6.61936      3.70263      7.37255         0.000228      0.001763     -0.001410
      5.48124      1.83547      1.59371        -0.000632     -0.000527      0.000065
      7.57635      3.91630      3.65200         0.000563     -0.000089     -0.000155
      3.88856      4.54994      5.05375         0.000311      0.000117      0.000452
      4.38937      5.74683      1.14361        -0.000857     -0.000312     -0.000555
      9.00742      5.95729      8.60414         0.000857      0.000312      0.000555
      9.50823      7.15418      4.69400        -0.000311     -0.000117     -0.000452
 -----------------------------------------------------------------------------------
    total drift:                                0.000000      0.000000      0.000000
```

Strain 3 is ε₃ = 1%.

```
point 1
DAV:  18    -0.509064421413E+03    0.17138E-06   -0.12511E-06  2520   0.194E-02
   1 F= -.50906442E+03 E0= -.50906442E+03  d E =-.586775E-12
  in kB      -5.55445    -3.93095   -14.97061    -0.26025     0.06630     0.82378
  largest force 279.1 meV/Å
point 2
DAV:  10    -0.509081817013E+03   -0.39352E-06   -0.87137E-06  3872   0.591E-02
   1 F= -.50908182E+03 E0= -.50908182E+03  d E =-.118747E-28
  in kB      -2.57709    -1.35558    -5.47651    -0.64950    -1.43276     0.01332
  largest force 67.0 meV/Å
point 3
DAV:  13    -0.509056692140E+03    0.50204E-06   -0.17053E-06  2760   0.251E-02
   1 F= -.50905669E+03 E0= -.50905669E+03  d E =-.586107E-14
  in kB      -3.12351    -2.70607    -2.31847     2.31719    -0.12455    -0.67689
  largest force 163.7 meV/Å
point 4
DAV:  11    -0.509084889293E+03   -0.12563E-05   -0.93767E-06  3528   0.329E-02
   1 F= -.50908489E+03 E0= -.50908489E+03  d E =-.258661E-15
  in kB      -2.96677    -1.75033    -5.96290    -0.13227    -0.81301    -0.08952
  largest force 8.9 meV/Å
point 5
DAV:  14    -0.509084964093E+03   -0.53198E-07   -0.53742E-07  2160   0.960E-03
   1 F= -.50908496E+03 E0= -.50908496E+03  d E =-.352679E-13
  in kB      -3.00919    -1.82020    -5.89624    -0.03746    -0.75351    -0.05826
  largest force 13.5 meV/Å
point 6
DAV:  14    -0.509084984470E+03   -0.64025E-07   -0.50258E-07  2160   0.840E-03
   1 F= -.50908498E+03 E0= -.50908498E+03  d E =-.371208E-40
  in kB      -2.97288    -1.80055    -5.87024    -0.03603    -0.79076    -0.06736
  largest force 3.8 meV/Å
point 7
DAV:  14    -0.509084990230E+03   -0.24265E-08   -0.50070E-07  2064   0.153E-02
   1 F= -.50908499E+03 E0= -.50908499E+03  d E =-.107621E-39
  in kB      -2.94706    -1.74228    -5.86763    -0.10687    -0.78633    -0.07098
  largest force 4.4 meV/Å
point 8
DAV:  14    -0.509085000609E+03   -0.43325E-07   -0.34269E-07  2016   0.113E-02
   1 F= -.50908500E+03 E0= -.50908500E+03  d E =-.346826E-39
  in kB      -2.95017    -1.72477    -5.87490    -0.09949    -0.76728    -0.06101
  largest force 3.6 meV/Å
point 9
DAV:  14    -0.509084994769E+03   -0.42342E-07   -0.42304E-07  1920   0.120E-02
   1 F= -.50908499E+03 E0= -.50908499E+03  d E =-.521000E-39
  in kB      -2.96533    -1.75316    -5.87968    -0.09059    -0.78939    -0.06117
  largest force 3.6 meV/Å
point 10
DAV:  14    -0.509084995062E+03   -0.91241E-08   -0.74960E-08  1920   0.488E-03
   1 F= -.50908500E+03 E0= -.50908500E+03  d E =-.990464E-39
  in kB      -2.97011    -1.75600    -5.88420    -0.08968    -0.78975    -0.06109
  largest force 1.6 meV/Å
```

The last point's cell, positions and forces are:

```
  volume of cell :      712.31
      direct lattice vectors                 reciprocal lattice vectors
     8.303635700 -0.010499400  0.000934900     0.120359539 -0.054757229  0.003547630
     3.964381300  8.714220000  0.004351200     0.000149132  0.114705280 -0.036371225
     1.128773400  3.118622400  9.839943200    -0.000011501 -0.000045520  0.101642349

 POSITION                                       TOTAL-FORCE (eV/Angst)
 -----------------------------------------------------------------------------------
      1.29757      0.69132      1.70939         0.000084      0.001364     -0.000043
      4.14446      9.22930      6.02385        -0.000445     -0.000028      0.000172
      6.42735      2.15521      3.48052         0.000524      0.000595      0.000158
      5.73274      8.03404      4.10081         0.000835      0.001377      0.000342
      9.25233      2.59304      3.82138         0.000445      0.000028     -0.000172
      6.96945      9.66713      6.36471        -0.000524     -0.000595     -0.000158
      7.66405      3.78831      5.74442        -0.000835     -0.001377     -0.000342
      3.72551      1.35239      2.82785         0.000396      0.000379     -0.000388
      2.93551      3.11379      8.26666         0.000114     -0.000721      0.000548
     12.09922     11.13103      8.13584        -0.000084     -0.001364      0.000043
      9.67129     10.46995      7.01738        -0.000396     -0.000379      0.000388
     10.46128      8.70856      1.57856        -0.000114      0.000721     -0.000548
     12.10240      9.21760      3.65735         0.000578     -0.000693     -0.001318
      4.71620      1.55406      4.92044         0.000000     -0.000000      0.000000
      1.29439      2.60474      6.18788        -0.000578      0.000693      0.001318
      0.00000      0.00000      0.00000         0.000000     -0.000000      0.000000
      6.77169      8.12119      2.39803        -0.000254      0.000188      0.000330
      5.81830      7.88834      6.12799         0.000008      0.000279     -0.000110
      2.08851      2.61442      2.09327        -0.000090     -0.000598     -0.000010
      3.76486      4.99982      8.14848         0.000532      0.000340      0.000312
      7.90961      9.95118      8.21079        -0.000113     -0.000241      0.000064
     11.30828      9.20793      7.75196         0.000090      0.000598      0.000010
      9.63194      6.82252      1.69674        -0.000532     -0.000340     -0.000312
      6.62510      3.70116      7.44720         0.000254     -0.000188     -0.000330
      5.48719      1.87116      1.63444         0.000113      0.000241     -0.000064
      7.57849      3.93401      3.71724        -0.000008     -0.000279      0.000110
      3.87262      4.57616      5.13821        -0.000221     -0.000208      0.000040
      4.37503      5.85324      1.21390        -0.000596      0.000478      0.000265
      9.02177      5.96910      8.63132         0.000596     -0.000478     -0.000265
      9.52417      7.24619      4.70702         0.000221      0.000208     -0.000040
 -----------------------------------------------------------------------------------
    total drift:                                0.000000      0.000000      0.000000
```

Strain 3 reversed is ε₃ = −1%.

```
point 1
DAV:  18    -0.509064723777E+03   -0.12443E-05   -0.12667E-06  2544   0.177E-02
   1 F= -.50906472E+03 E0= -.50906472E+03  d E =-.717993E-30
  in kB       3.14776     1.25533    13.20928     0.21535    -0.15763    -0.87191
  largest force 311.9 meV/Å
point 2
DAV:  11    -0.509085658126E+03    0.40335E-06   -0.19334E-06  2664   0.283E-02
   1 F= -.50908566E+03 E0= -.50908566E+03  d E =-.354274E-30
  in kB       0.42529    -0.86461     3.53923     0.03127     0.93926     0.03518
  largest force 13.2 meV/Å
point 3
DAV:   8    -0.509085902312E+03   -0.69961E-06   -0.76770E-06  3512   0.500E-02
   1 F= -.50908590E+03 E0= -.50908590E+03  d E =-.110961E-28
  in kB       0.31014    -1.09184     3.21133     0.16224     0.75357     0.10521
  largest force 7.4 meV/Å
point 4
DAV:  10    -0.509084007235E+03    0.63549E-06   -0.63323E-06  3352   0.360E-02
   1 F= -.50908401E+03 E0= -.50908401E+03  d E =-.407474E-26
  in kB       0.52065    -0.99100     3.25610     0.44406     0.64329     0.16337
  largest force 22.6 meV/Å
point 5
DAV:  14    -0.509085782563E+03   -0.96865E-07   -0.56734E-07  2400   0.176E-02
   1 F= -.50908578E+03 E0= -.50908578E+03  d E =-.103743E-22
  in kB       0.47888    -0.92732     3.35193     0.21065     0.77390     0.08445
  largest force 9.2 meV/Å
point 6
DAV:  14    -0.509085881674E+03   -0.50863E-07   -0.42122E-07  2160   0.104E-02
   1 F= -.50908588E+03 E0= -.50908588E+03  d E =-.233689E-22
  in kB       0.46064    -0.93495     3.34344     0.17513     0.77074     0.08044
  largest force 3.8 meV/Å
point 7
DAV:  14    -0.509085854702E+03   -0.39741E-07   -0.40544E-07  2112   0.109E-02
   1 F= -.50908585E+03 E0= -.50908585E+03  d E =-.894130E-22
  in kB       0.49572    -0.85507     3.36142     0.15432     0.81490     0.05384
  largest force 9.6 meV/Å
point 8
DAV:  14    -0.509085899212E+03   -0.12447E-06   -0.11423E-06  1992   0.923E-03
   1 F= -.50908590E+03 E0= -.50908590E+03  d E =-.813350E-22
  in kB       0.47035    -0.89650     3.33859     0.15618     0.78749     0.06496
  largest force 4.9 meV/Å
point 9
DAV:  14    -0.509085922284E+03   -0.35889E-07   -0.47711E-07  2088   0.139E-02
   1 F= -.50908592E+03 E0= -.50908592E+03  d E =-.109793E-21
  in kB       0.42667    -0.92623     3.31487     0.13218     0.80724     0.06749
  largest force 7.8 meV/Å
point 10
DAV:  14    -0.509085928733E+03   -0.11154E-07   -0.29038E-07  1920   0.871E-03
   1 F= -.50908593E+03 E0= -.50908593E+03  d E =-.165479E-21
  in kB       0.45641    -0.89342     3.32944     0.13561     0.80630     0.07096
  largest force 7.4 meV/Å
point 11
DAV:  14    -0.509085941806E+03   -0.89014E-07   -0.39222E-07  1920   0.109E-02
   1 F= -.50908594E+03 E0= -.50908594E+03  d E =-.174549E-21
  in kB       0.45758    -0.91514     3.33740     0.12655     0.78777     0.05090
  largest force 2.8 meV/Å
point 12
DAV:  14    -0.509085941904E+03   -0.59918E-08   -0.59707E-08  1920   0.449E-03
   1 F= -.50908594E+03 E0= -.50908594E+03  d E =-.249775E-21
  in kB       0.45933    -0.91126     3.34013     0.12676     0.78736     0.05136
  largest force 3.1 meV/Å
```

The last point's cell, positions and forces are:

```
  volume of cell :      698.21
      direct lattice vectors                 reciprocal lattice vectors
     8.303635700 -0.010499400  0.000916300     0.120359539 -0.054757229  0.003619299
     3.964381300  8.714220000  0.004265000     0.000149132  0.114705280 -0.037105998
     1.128773400  3.118622400  9.645092800    -0.000011500 -0.000045520  0.103695730

 POSITION                                       TOTAL-FORCE (eV/Angst)
 -----------------------------------------------------------------------------------
      1.31460      0.67434      1.66716         0.000373     -0.002673      0.000624
      4.14662      9.22758      5.92664        -0.001108      0.000390      0.000417
      6.43002      2.16446      3.38978         0.000082     -0.000107     -0.000387
      5.71935      7.99684      4.02805        -0.001527     -0.001089      0.001688
      9.25017      2.59476      3.72364         0.001108     -0.000390     -0.000417
      6.96677      9.65788      6.26050        -0.000082      0.000107      0.000387
      7.67744      3.82550      5.62222         0.001527      0.001089     -0.001688
      3.72822      1.32749      2.75925         0.000470     -0.000884      0.000210
      2.92905      3.13689      8.09000        -0.000177      0.000625     -0.001360
     12.08219     11.14800      7.98312        -0.000373      0.002673     -0.000624
      9.66857     10.49485      6.89102        -0.000470      0.000884     -0.000210
     10.46774      8.68546      1.56027         0.000177     -0.000625      0.001360
     12.09854      9.21160      3.58311        -0.001488     -0.001907      0.001936
      4.71620      1.55406      4.82300         0.000000      0.000000     -0.000000
      1.29825      2.61074      6.06717         0.001488      0.001907     -0.001936
      0.00000      0.00000      0.00000         0.000000      0.000000     -0.000000
      6.78133      8.09849      2.34438         0.000457     -0.001361      0.000220
      5.81427      7.88086      6.05397        -0.000771     -0.001058      0.000544
      2.10475      2.60057      2.01346         0.000283     -0.001054      0.000399
      3.76728      5.02391      7.98485        -0.000017      0.000483     -0.000253
      7.91369      9.97770      8.09510         0.000080      0.000932      0.000190
     11.29204      9.22178      7.63681        -0.000283      0.001054     -0.000399
      9.62951      6.79844      1.66542         0.000017     -0.000483      0.000253
      6.61546      3.72385      7.30589        -0.000457      0.001361     -0.000220
      5.48310      1.84464      1.55518        -0.000080     -0.000932     -0.000190
      7.58252      3.94149      3.59631         0.000771      0.001058     -0.000544
      3.88345      4.57927      4.97783         0.000224      0.000034     -0.000250
      4.38077      5.82188      1.11769         0.000209      0.000039      0.000020
      9.01602      6.00046      8.53259        -0.000209     -0.000039     -0.000020
      9.51334      7.24308      4.67244        -0.000224     -0.000034      0.000250
 -----------------------------------------------------------------------------------
    total drift:                                0.000000      0.000000     -0.000000
```

Strain 4 is ε₄ = 1.5%.

```
point 1
DAV:  15    -0.509082642449E+03   -0.13422E-05   -0.37987E-06  2800   0.302E-02
   1 F= -.50908264E+03 E0= -.50908264E+03  d E =-.638394E-32
  in kB      -1.15852    -1.17899    -1.28949    -0.49941    -3.85505    -0.38112
  largest force 96.4 meV/Å
point 2
DAV:  11    -0.509090969083E+03    0.30422E-06   -0.16464E-06  2640   0.346E-02
   1 F= -.50909097E+03 E0= -.50909097E+03  d E =-.141780E-22
  in kB      -2.00132    -1.25638    -2.87457    -0.37826    -1.00769    -0.18595
  largest force 12.4 meV/Å
point 3
DAV:   9    -0.509091169086E+03   -0.47941E-07   -0.13180E-05  4608   0.361E-02
   1 F= -.50909117E+03 E0= -.50909117E+03  d E =-.321239E-21
  in kB      -2.15142    -1.53539    -2.87676     0.06016    -1.16326    -0.19406
  largest force 17.2 meV/Å
point 4
DAV:  10    -0.509091491181E+03    0.34173E-06   -0.55386E-06  3056   0.250E-02
   1 F= -.50909149E+03 E0= -.50909149E+03  d E =-.109519E-18
  in kB      -1.95230    -1.24236    -2.49118    -0.03304    -1.30080    -0.18978
  largest force 24.9 meV/Å
point 5
DAV:  14    -0.509091530500E+03   -0.13977E-07   -0.74523E-07  2160   0.109E-02
   1 F= -.50909153E+03 E0= -.50909153E+03  d E =-.549371E-16
  in kB      -1.98191    -1.26154    -2.58945    -0.06100    -1.17849    -0.19043
  largest force 9.7 meV/Å
point 6
DAV:  14    -0.509091582167E+03    0.19070E-07   -0.36703E-07  2160   0.122E-02
   1 F= -.50909158E+03 E0= -.50909158E+03  d E =-.179756E-14
  in kB      -2.00059    -1.29616    -2.58888    -0.04238    -1.18411    -0.18651
  largest force 7.3 meV/Å
point 7
DAV:  14    -0.509091593454E+03   -0.39367E-07   -0.39170E-07  2088   0.890E-03
   1 F= -.50909159E+03 E0= -.50909159E+03  d E =-.779263E-14
  in kB      -2.02743    -1.33496    -2.59420    -0.04915    -1.19185    -0.18646
  largest force 8.5 meV/Å
point 8
DAV:  14    -0.509091609042E+03    0.93198E-07   -0.52406E-07  2160   0.851E-03
   1 F= -.50909161E+03 E0= -.50909161E+03  d E =-.297607E-13
  in kB      -2.01862    -1.31659    -2.55391    -0.04215    -1.19479    -0.17900
  largest force 6.9 meV/Å
point 9
DAV:  14    -0.509091603186E+03   -0.11914E-07   -0.27721E-07  2088   0.953E-03
   1 F= -.50909160E+03 E0= -.50909160E+03  d E =-.537309E-13
  in kB      -2.00196    -1.30329    -2.57736    -0.05106    -1.18887    -0.18493
  largest force 6.6 meV/Å
point 10
DAV:  14    -0.509091617962E+03    0.21513E-06   -0.35547E-07  1920   0.186E-02
   1 F= -.50909162E+03 E0= -.50909162E+03  d E =-.962897E-13
  in kB      -1.99838    -1.31789    -2.53637    -0.03600    -1.17906    -0.19572
  largest force 5.0 meV/Å
point 11
DAV:  14    -0.509091618006E+03   -0.63083E-08   -0.57112E-08  1920   0.457E-03
   1 F= -.50909162E+03 E0= -.50909162E+03  d E =-.170502E-12
  in kB      -2.00167    -1.32155    -2.54086    -0.03577    -1.17861    -0.19522
  largest force 3.1 meV/Å
```

The last point's cell, positions and forces are:

```
  volume of cell :      705.22
      direct lattice vectors                 reciprocal lattice vectors
     8.303635700 -0.010492500  0.000846900     0.120359539 -0.054787184  0.003994010
     3.964381300  8.714252300  0.069664700     0.000149133  0.114987259 -0.037597342
     1.128773400  3.191691300  9.765907700    -0.000011501 -0.000815506  0.102664888

 POSITION                                       TOTAL-FORCE (eV/Angst)
 -----------------------------------------------------------------------------------
      1.30247      0.71162      1.68796         0.000654      0.000641     -0.000864
      4.14473      9.26884      6.05358        -0.000134     -0.000003      0.000361
      6.42789      2.19496      3.44423         0.000500      0.000479      0.000000
      5.72628      8.05609      4.13701        -0.000012      0.000442     -0.000613
      9.25206      2.62661      3.78284         0.000134      0.000003     -0.000361
      6.96890      9.70049      6.39219        -0.000500     -0.000479     -0.000000
      7.67051      3.83936      5.69941         0.000012     -0.000442      0.000613
      3.72475      1.37627      2.80085         0.000612     -0.000018     -0.000459
      2.93318      3.16390      8.20226        -0.000959     -0.000436     -0.001100
     12.09432     11.18383      8.14846        -0.000654     -0.000641      0.000864
      9.67204     10.51918      7.03557        -0.000612      0.000018      0.000459
     10.46361      8.73155      1.63416         0.000959      0.000436      0.001100
     12.09934      9.25039      3.69303         0.001534      0.001288     -0.002436
      4.71620      1.59060      4.88338         0.000000      0.000000     -0.000000
      1.29745      2.64506      6.14338        -0.001534     -0.001288      0.002436
      0.00000      0.00000      0.00000         0.000000      0.000000     -0.000000
      6.77581      8.14660      2.44256         0.000414     -0.000361     -0.000139
      5.81485      7.92417      6.16369         0.000206      0.000177     -0.000142
      2.09032      2.63884      2.05647         0.000586     -0.000479     -0.000207
      3.77217      5.04797      8.09042         0.000672     -0.000569      0.000917
      7.91097     10.00135      8.23527         0.000325      0.000260      0.000058
     11.30647      9.25661      7.77995        -0.000586      0.000479      0.000207
      9.62462      6.84749      1.74600        -0.000672      0.000569     -0.000917
      6.62098      3.74885      7.39386        -0.000414      0.000361      0.000139
      5.48583      1.89410      1.60115        -0.000325     -0.000260     -0.000058
      7.58194      3.97128      3.67273        -0.000206     -0.000177      0.000142
      3.87998      4.61514      5.08804        -0.000097      0.000069      0.000282
      4.37993      5.85767      1.24796         0.000026      0.000426      0.000502
      9.01686      6.03778      8.58846        -0.000026     -0.000426     -0.000502
      9.51681      7.28031      4.74838         0.000097     -0.000069     -0.000282
 -----------------------------------------------------------------------------------
    total drift:                                0.000000      0.000000      0.000000
```

Strain 4 reversed is ε₄ = −1.5%.

```
point 1
DAV:  18    -0.509083319076E+03   -0.45075E-07   -0.12843E-06  2472   0.190E-02
   1 F= -.50908332E+03 E0= -.50908332E+03  d E =-.200600E-35
  in kB      -1.45394    -1.54757    -1.58678     0.42999     3.77273     0.42561
  largest force 97.1 meV/Å
point 2
DAV:  11    -0.509089992181E+03   -0.72591E-06   -0.24752E-06  2808   0.364E-02
   1 F= -.50908999E+03 E0= -.50908999E+03  d E =-.285658E-29
  in kB      -0.25780    -0.88562     0.35195    -0.38650     0.53585     0.38335
  largest force 56.0 meV/Å
point 3
DAV:  10    -0.509089319277E+03    0.37451E-06   -0.11047E-05  3608   0.397E-02
   1 F= -.50908932E+03 E0= -.50908932E+03  d E =-.195228E-26
  in kB      -0.74405    -2.03398    -0.01434     0.70837     0.47255    -0.00088
  largest force 41.8 meV/Å
point 4
DAV:  10    -0.509091702627E+03    0.92887E-06   -0.65026E-06  3352   0.353E-02
   1 F= -.50909170E+03 E0= -.50909170E+03  d E =-.818415E-24
  in kB      -0.52129    -1.32013    -0.08421    -0.10421     0.89279     0.30111
  largest force 13.1 meV/Å
point 5
DAV:  14    -0.509092427585E+03   -0.90728E-07   -0.65234E-07  2400   0.163E-02
   1 F= -.50909243E+03 E0= -.50909243E+03  d E =-.557218E-20
  in kB      -0.69755    -1.49679    -0.38521    -0.01748     0.96881     0.16363
  largest force 10.2 meV/Å
point 6
DAV:  14    -0.509092455806E+03    0.10255E-07   -0.52624E-07  2160   0.846E-03
   1 F= -.50909246E+03 E0= -.50909246E+03  d E =-.646237E-18
  in kB      -0.71257    -1.53704    -0.31241    -0.01212     0.95214     0.22823
  largest force 5.7 meV/Å
point 7
DAV:  14    -0.509092488627E+03   -0.17440E-07   -0.57974E-07  2160   0.131E-02
   1 F= -.50909249E+03 E0= -.50909249E+03  d E =-.180384E-16
  in kB      -0.71866    -1.55568    -0.31167    -0.06514     0.93558     0.24145
  largest force 10.7 meV/Å
point 8
DAV:  14    -0.509092477014E+03   -0.46784E-07   -0.48194E-07  2064   0.138E-02
   1 F= -.50909248E+03 E0= -.50909248E+03  d E =-.209171E-15
  in kB      -0.70946    -1.50920    -0.35821    -0.03995     0.95138     0.20679
  largest force 11.1 meV/Å
point 9
DAV:  14    -0.509092490662E+03   -0.51481E-07   -0.50281E-07  1944   0.140E-02
   1 F= -.50909249E+03 E0= -.50909249E+03  d E =-.773496E-15
  in kB      -0.70872    -1.53629    -0.35867    -0.03774     0.91745     0.19144
  largest force 4.0 meV/Å
point 10
DAV:  14    -0.509092490767E+03   -0.13668E-07   -0.70000E-08  1920   0.540E-03
   1 F= -.50909249E+03 E0= -.50909249E+03  d E =-.303898E-14
  in kB      -0.71235    -1.54063    -0.36294    -0.03688     0.91820     0.19207
  largest force 2.7 meV/Å
```

The last point's cell, positions and forces are:

```
  volume of cell :      705.22
      direct lattice vectors                 reciprocal lattice vectors
     8.303635700 -0.010506300  0.001004300     0.120359539 -0.054733435  0.003172605
     3.964381300  8.714187700 -0.061048500     0.000149131  0.114436205 -0.035876666
     1.128773400  3.045553500  9.719128300    -0.000011500  0.000724461  0.102664207

 POSITION                                       TOTAL-FORCE (eV/Angst)
 -----------------------------------------------------------------------------------
      1.30927      0.64208      1.69214         0.000976     -0.001401     -0.000676
      4.14528      9.19265      5.89936        -0.000875      0.000923      0.001494
      6.42982      2.12048      3.42444        -0.000242      0.001421     -0.001412
      5.72346      7.96860      3.99793        -0.001557      0.000070      0.001623
      9.25151      2.55659      3.75973         0.000875     -0.000923     -0.001494
      6.96697      9.62876      6.23465         0.000242     -0.001421      0.001412
      7.67333      3.78064      5.66116         0.001557     -0.000070     -0.001623
      3.72924      1.29363      2.78776         0.000631     -0.002498      0.000455
      2.92960      3.09621      8.15210        -0.001117     -0.000133     -0.000874
     12.08752     11.10716      7.96694        -0.000976      0.001401      0.000676
      9.66755     10.45560      6.87133        -0.000631      0.002498     -0.000455
     10.46719      8.65302      1.50698         0.001117      0.000133      0.000874
     12.10082      9.17367      3.54976        -0.001107     -0.001043      0.002196
      4.71620      1.51752      4.86007         0.000000     -0.000000      0.000000
      1.29597      2.57557      6.10932         0.001107      0.001043     -0.002196
      0.00000      0.00000      0.00000         0.000000     -0.000000      0.000000
      6.77615      8.06094      2.30594         0.000578      0.000862     -0.000686
      5.81598      7.84906      6.02505        -0.000422     -0.000288     -0.001526
      2.10418      2.56412      2.04780        -0.000139      0.001402      0.000627
      3.75613      4.98601      8.03782         0.000020     -0.000363     -0.000052
      7.91352      9.93852      8.07091        -0.000476     -0.001752      0.000032
     11.29261      9.18511      7.61128         0.000139     -0.001402     -0.000627
      9.64066      6.76322      1.62127        -0.000020      0.000363      0.000052
      6.62064      3.68829      7.35314        -0.000578     -0.000862      0.000686
      5.48327      1.81071      1.58817         0.000476      0.001752     -0.000032
      7.58081      3.90018      3.63404         0.000422      0.000288      0.001526
      3.87716      4.54086      5.02174        -0.000168     -0.000072     -0.000112
      4.37573      5.81010      1.07209        -0.000253      0.000025     -0.000498
      9.02106      5.93914      8.58700         0.000253     -0.000025      0.000498
      9.51963      7.20837      4.63734         0.000168      0.000072      0.000112
 -----------------------------------------------------------------------------------
    total drift:                                0.000000      0.000000      0.000000
```

Strain 5 is ε₅ = 1.5%.

```
point 1
DAV:  14    -0.509075408502E+03    0.94627E-06   -0.70742E-06  3304   0.295E-02
   1 F= -.50907541E+03 E0= -.50907541E+03  d E =-.100294E-33
  in kB      -0.39470    -1.82170    -0.01520    -0.02127    -0.46855    -6.18255
  largest force 205.5 meV/Å
point 2
DAV:  10    -0.509084706414E+03   -0.15536E-06   -0.99894E-06  4272   0.293E-02
   1 F= -.50908471E+03 E0= -.50908471E+03  d E =-.869199E-26
  in kB      -0.75739    -1.37759    -1.40735    -0.64572    -0.28634    -3.23201
  largest force 15.2 meV/Å
point 3
DAV:   8    -0.509084784888E+03   -0.12962E-05   -0.12904E-05  4056   0.511E-02
   1 F= -.50908478E+03 E0= -.50908478E+03  d E =-.806863E-21
  in kB      -0.84167    -1.35644    -1.65109    -0.75781    -0.23520    -3.32648
  largest force 15.2 meV/Å
point 4
DAV:   7    -0.509084792636E+03   -0.27962E-06   -0.82092E-06  3744   0.356E-02
   1 F= -.50908479E+03 E0= -.50908479E+03  d E =-.977720E-19
  in kB      -0.76586    -1.26000    -1.57335    -0.74562    -0.28244    -3.36336
  largest force 11.1 meV/Å
point 5
DAV:  14    -0.509084824860E+03   -0.17786E-07   -0.11777E-06  2192   0.980E-03
   1 F= -.50908482E+03 E0= -.50908482E+03  d E =-.400593E-16
  in kB      -0.69696    -1.24382    -1.41285    -0.67332    -0.30865    -3.38872
  largest force 15.7 meV/Å
point 6
DAV:  14    -0.509084804091E+03    0.15633E-06   -0.64770E-07  2184   0.125E-02
   1 F= -.50908480E+03 E0= -.50908480E+03  d E =-.193998E-14
  in kB      -0.64575    -1.20708    -1.36478    -0.62190    -0.26950    -3.29706
  largest force 10.0 meV/Å
point 7
DAV:  14    -0.509084845163E+03   -0.10339E-06   -0.74096E-07  2160   0.153E-02
   1 F= -.50908485E+03 E0= -.50908485E+03  d E =-.284525E-13
  in kB      -0.73079    -1.29272    -1.49692    -0.70681    -0.20594    -3.21973
  largest force 13.9 meV/Å
point 8
DAV:  14    -0.509084844946E+03   -0.14956E-07   -0.33072E-07  2160   0.116E-02
   1 F= -.50908484E+03 E0= -.50908484E+03  d E =-.112734E-12
  in kB      -0.73652    -1.26390    -1.50897    -0.74343    -0.22582    -3.33435
  largest force 6.0 meV/Å
point 9
DAV:  14    -0.509084888083E+03   -0.41917E-07   -0.76166E-07  2128   0.939E-03
   1 F= -.50908489E+03 E0= -.50908489E+03  d E =-.223705E-12
  in kB      -0.70724    -1.26369    -1.44888    -0.71125    -0.27270    -3.34137
  largest force 6.6 meV/Å
point 10
DAV:  15    -0.509084883555E+03    0.31176E-06   -0.57165E-06  2880   0.212E-02
   1 F= -.50908488E+03 E0= -.50908488E+03  d E =-.647821E-12
  in kB      -0.70425    -1.24916    -1.43815    -0.72989    -0.23324    -3.31183
  largest force 6.3 meV/Å
point 11
DAV:  14    -0.509084824313E+03    0.26124E-07   -0.41890E-07  2160   0.133E-02
   1 F= -.50908482E+03 E0= -.50908482E+03  d E =-.186591E-11
  in kB      -0.75857    -1.28804    -1.49059    -0.73644    -0.14989    -3.26648
  largest force 12.1 meV/Å
point 12
DAV:  14    -0.509084879137E+03   -0.53489E-07   -0.52641E-07  1968   0.146E-02
   1 F= -.50908488E+03 E0= -.50908488E+03  d E =-.206986E-11
  in kB      -0.73544    -1.28415    -1.46590    -0.72815    -0.21710    -3.30714
  largest force 4.7 meV/Å
point 13
DAV:  14    -0.509084879273E+03   -0.11969E-07   -0.83196E-08  1920   0.633E-03
   1 F= -.50908488E+03 E0= -.50908488E+03  d E =-.412384E-11
  in kB      -0.73947    -1.28809    -1.47004    -0.72737    -0.21747    -3.30717
  largest force 4.3 meV/Å
```

The last point's cell, positions and forces are:

```
  volume of cell :      705.22
      direct lattice vectors                 reciprocal lattice vectors
     8.303642600 -0.010499400  0.063202900     0.120339435 -0.054757229  0.002680560
     3.964413600  8.714220000  0.034041000     0.000424668  0.114705280 -0.036738123
     1.201842300  3.118622400  9.750983800    -0.000781486 -0.000045520  0.102664634

 POSITION                                       TOTAL-FORCE (eV/Angst)
 -----------------------------------------------------------------------------------
      1.33087      0.67577      1.68775        -0.000316      0.001263     -0.000609
      4.18299      9.23158      6.01074        -0.000160     -0.000340     -0.000170
      6.46496      2.16091      3.48410         0.000286     -0.000044      0.000938
      5.75258      8.01433      4.10586         0.000459      0.000377     -0.001167
      9.28691      2.59076      3.83749         0.000160      0.000340      0.000170
      7.00493      9.66144      6.36412        -0.000286      0.000044     -0.000938
      7.71732      3.80801      5.74237        -0.000459     -0.000377      0.001167
      3.75138      1.34033      2.82437         0.000281      0.001001     -0.000349
      2.98822      3.12453      8.19284        -0.000548     -0.000632     -0.001398
     12.13902     11.14657      8.16048         0.000316     -0.001263      0.000609
      9.71852     10.48201      7.02385        -0.000281     -0.001001      0.000349
     10.48168      8.69781      1.65538         0.000548      0.000632      0.001398
     12.12965      9.21186      3.71734         0.000156      0.001168     -0.000301
      4.75274      1.55406      4.90709        -0.000000      0.000000      0.000000
      1.34025      2.61048      6.13089        -0.000156     -0.001168      0.000301
      0.00000      0.00000      0.00000        -0.000000      0.000000      0.000000
      6.80203      8.11021      2.41341         0.001585     -0.000491     -0.000699
      5.85037      7.88563      6.13239        -0.000105      0.000319     -0.000182
      2.12873      2.59893      2.05651        -0.000017      0.000602      0.001722
      3.81582      5.01590      8.09028        -0.000140     -0.000753      0.000152
      7.95201      9.95806      8.20664        -0.000766      0.004250     -0.000280
     11.34116      9.22341      7.79172         0.000017     -0.000602     -0.001722
      9.65408      6.80644      1.75795         0.000140      0.000753     -0.000152
      6.66787      3.71214      7.43482        -0.001585      0.000491      0.000699
      5.51789      1.86428      1.64158         0.000766     -0.004250      0.000280
      7.61953      3.93672      3.71584         0.000105     -0.000319      0.000182
      3.92479      4.58175      5.08575        -0.000026     -0.000139     -0.000005
      4.38846      5.84058      1.21154        -0.000216      0.000260      0.000040
      9.08144      5.98177      8.63669         0.000216     -0.000260     -0.000040
      9.54511      7.24059      4.76248         0.000026      0.000139      0.000005
 -----------------------------------------------------------------------------------
    total drift:                                0.000000      0.000000      0.000000
```

Strain 5 reversed is ε₅ = −1.5%.

```
point 1
DAV:  16    -0.509075120748E+03   -0.62452E-06   -0.26600E-06  2832   0.264E-02
   1 F= -.50907512E+03 E0= -.50907512E+03  d E =-.363610E-37
  in kB      -1.99206    -0.82721    -2.47389    -0.04599     0.34301     6.11508
  largest force 187.8 meV/Å
point 2
DAV:  10    -0.509084453782E+03    0.19196E-06   -0.36436E-06  3064   0.336E-02
   1 F= -.50908445E+03 E0= -.50908445E+03  d E =-.400152E-29
  in kB      -1.70460    -1.35256    -1.19116     0.63544     0.16114     3.21594
  largest force 11.0 meV/Å
point 3
DAV:   8    -0.509084579778E+03   -0.13829E-05   -0.28479E-06  2792   0.505E-02
   1 F= -.50908458E+03 E0= -.50908458E+03  d E =-.157421E-30
  in kB      -1.92410    -1.54090    -1.27365     0.66630     0.14298     3.27613
  largest force 6.4 meV/Å
point 4
DAV:  13    -0.509046338545E+03   -0.69985E-06   -0.93918E-06  3656   0.409E-02
   1 F= -.50904634E+03 E0= -.50904634E+03  d E =-.219222E-27
  in kB      -3.19560    -2.43800    -1.51651     1.37125     0.02352     4.02518
  largest force 129.2 meV/Å
point 5
DAV:  15    -0.509084357537E+03    0.11569E-05   -0.11087E-06  2640   0.227E-02
   1 F= -.50908436E+03 E0= -.50908436E+03  d E =-.950525E-25
  in kB      -1.88659    -1.49975    -1.17623     0.73101     0.18920     3.31769
  largest force 10.4 meV/Å
point 6
DAV:  14    -0.509084538975E+03   -0.69784E-07   -0.53050E-07  2256   0.103E-02
   1 F= -.50908454E+03 E0= -.50908454E+03  d E =-.126962E-23
  in kB      -1.88914    -1.52052    -1.25208     0.69920     0.19728     3.28927
  largest force 8.7 meV/Å
point 7
DAV:  14    -0.509084575318E+03   -0.13719E-06   -0.46093E-07  2160   0.137E-02
   1 F= -.50908458E+03 E0= -.50908458E+03  d E =-.128696E-22
  in kB      -1.84862    -1.44016    -1.22559     0.68873     0.21041     3.26447
  largest force 13.6 meV/Å
point 8
DAV:  14    -0.509084561869E+03    0.46952E-07   -0.37401E-07  2088   0.123E-02
   1 F= -.50908456E+03 E0= -.50908456E+03  d E =-.467576E-22
  in kB      -1.85515    -1.50346    -1.21449     0.71515     0.17450     3.25879
  largest force 4.7 meV/Å
point 9
DAV:  14    -0.509084571364E+03   -0.61114E-07   -0.27078E-07  1920   0.175E-02
   1 F= -.50908457E+03 E0= -.50908457E+03  d E =-.231881E-21
  in kB      -1.86502    -1.52635    -1.21692     0.70337     0.20008     3.25795
  largest force 7.1 meV/Å
point 10
DAV:  14    -0.509084575797E+03   -0.38279E-07   -0.51538E-07  1920   0.904E-03
   1 F= -.50908458E+03 E0= -.50908458E+03  d E =-.842744E-21
  in kB      -1.86158    -1.49356    -1.23304     0.70888     0.19524     3.26516
  largest force 4.4 meV/Å
point 11
DAV:  14    -0.509084575719E+03   -0.48676E-08   -0.50709E-08  1920   0.354E-03
   1 F= -.50908458E+03 E0= -.50908458E+03  d E =-.398795E-20
  in kB      -1.85533    -1.48704    -1.22561     0.70762     0.19475     3.26651
  largest force 2.5 meV/Å
```

The last point's cell, positions and forces are:

```
  volume of cell :      705.22
      direct lattice vectors                 reciprocal lattice vectors
     8.303628800 -0.010499400 -0.061351700     0.120393184 -0.054757229  0.004486055
     3.964349000  8.714220000 -0.025424800    -0.000126387  0.114705279 -0.036735885
     1.055704500  3.118622400  9.734052200     0.000758483 -0.000045520  0.102664461

 POSITION                                       TOTAL-FORCE (eV/Angst)
 -----------------------------------------------------------------------------------
      1.27945      0.68927      1.68978        -0.000320     -0.000327      0.001007
      4.10798      9.22610      5.93923         0.000602     -0.000470     -0.000522
      6.39247      2.15856      3.38604        -0.000871     -0.000390      0.000301
      5.69929      8.01577      4.02312        -0.000745     -0.000904      0.000319
      9.21570      2.59624      3.70805        -0.000602      0.000470      0.000522
      6.93121      9.66378      6.26124         0.000871      0.000390     -0.000301
      7.62439      3.80658      5.62416         0.000745      0.000904     -0.000319
      3.70162      1.33918      2.76232        -0.000987      0.000638     -0.000224
      2.87906      3.12577      8.16521         0.001493     -0.000593      0.001012
     12.04423     11.13307      7.95749         0.000320      0.000327     -0.001007
      9.62206     10.48317      6.88495         0.000987     -0.000638      0.000224
     10.44462      8.69657      1.48207        -0.001493      0.000593     -0.001012
     12.07023      9.21608      3.52358        -0.001769     -0.001043      0.001391
      4.67967      1.55406      4.83635         0.000000      0.000000      0.000000
      1.25345      2.60627      6.12370         0.001769      0.001043     -0.001391
      0.00000      0.00000      0.00000         0.000000      0.000000      0.000000
      6.74965      8.10866      2.32834        -0.000991     -0.000362      0.000904
      5.78170      7.88400      6.04950         0.000345      0.000846      0.002054
      2.06340      2.61545      2.04996        -0.000170     -0.002047      0.000665
      3.71808      5.00780      8.04407         0.000197      0.000244     -0.000211
      7.87314      9.96939      8.09894         0.000453      0.001456      0.000349
     11.26028      9.20689      7.59731         0.000170      0.002047     -0.000665
      9.60560      6.81455      1.60320        -0.000197     -0.000244      0.000211
      6.57403      3.71368      7.31893         0.000991      0.000362     -0.000904
      5.45054      1.85295      1.54834        -0.000453     -0.001456     -0.000349
      7.54198      3.93834      3.59778        -0.000345     -0.000846     -0.002054
      3.83216      4.57397      5.03039        -0.000080     -0.000184      0.000341
      4.36746      5.83503      1.12291        -0.000173      0.000095      0.000263
      8.95622      5.98731      8.52436         0.000173     -0.000095     -0.000263
      9.49152      7.24837      4.61688         0.000080      0.000184     -0.000341
 -----------------------------------------------------------------------------------
    total drift:                                0.000000     -0.000000     -0.000000
```

Strain 6 is ε₆ = 1.5%.

```
point 1
DAV:  16    -0.509074182137E+03    0.13182E-05   -0.13554E-06  2632   0.218E-02
   1 F= -.50907418E+03 E0= -.50907418E+03  d E =-.652307E-36
  in kB      -0.37760    -1.51433    -1.81052    -6.41993    -0.53677     0.03451
  largest force 157.3 meV/Å
point 2
DAV:  11    -0.509088765814E+03    0.11191E-06   -0.81334E-06  3584   0.318E-02
   1 F= -.50908877E+03 E0= -.50908877E+03  d E =-.106291E-27
  in kB      -0.83965    -1.75420    -1.59415    -1.82590    -0.29554    -0.56969
  largest force 19.7 meV/Å
point 3
DAV:  10    -0.509088938306E+03    0.26954E-07   -0.30985E-06  2888   0.353E-02
   1 F= -.50908894E+03 E0= -.50908894E+03  d E =-.971003E-19
  in kB      -0.91100    -1.55678    -1.63747    -1.90382    -0.03829    -0.72484
  largest force 12.7 meV/Å
point 4
DAV:   8    -0.509089158910E+03   -0.11641E-05   -0.81974E-06  3584   0.668E-02
   1 F= -.50908916E+03 E0= -.50908916E+03  d E =-.651708E-16
  in kB      -0.97801    -1.67454    -1.62945    -1.93869    -0.11391    -0.67710
  largest force 7.3 meV/Å
point 5
DAV:  23    -0.509057526117E+03   -0.72359E-06   -0.40883E-06  2768   0.281E-02
   1 F= -.50905753E+03 E0= -.50905753E+03  d E =-.485631E-18
  in kB      -0.59608    -1.89749    -1.17001    -1.90682    -0.78669     0.05449
  largest force 106.6 meV/Å
point 6
DAV:  16    -0.509088689630E+03   -0.89839E-06   -0.55194E-06  3232   0.313E-02
   1 F= -.50908869E+03 E0= -.50908869E+03  d E =-.365742E-15
  in kB      -0.68714    -1.48813    -1.19928    -1.82981    -0.20037    -0.60874
  largest force 20.4 meV/Å
point 7
DAV:  14    -0.509089132250E+03   -0.23469E-07   -0.50706E-07  2400   0.144E-02
   1 F= -.50908913E+03 E0= -.50908913E+03  d E =-.649075E-15
  in kB      -0.86796    -1.60755    -1.52231    -1.86932    -0.11108    -0.65551
  largest force 3.5 meV/Å
point 8
DAV:  14    -0.509089138344E+03   -0.14855E-06   -0.56720E-07  2160   0.147E-02
   1 F= -.50908914E+03 E0= -.50908914E+03  d E =-.125017E-14
  in kB      -0.92431    -1.68417    -1.56558    -1.87501    -0.11421    -0.66546
  largest force 4.6 meV/Å
point 9
DAV:  14    -0.509089108483E+03   -0.46010E-07   -0.45430E-07  2160   0.134E-02
   1 F= -.50908911E+03 E0= -.50908911E+03  d E =-.297752E-14
  in kB      -0.89945    -1.68594    -1.52077    -1.90050    -0.10514    -0.67963
  largest force 12.6 meV/Å
point 10
DAV:  14    -0.509089151418E+03   -0.64334E-07   -0.50058E-07  2136   0.114E-02
   1 F= -.50908915E+03 E0= -.50908915E+03  d E =-.380177E-14
  in kB      -0.86031    -1.60042    -1.50846    -1.87198    -0.09541    -0.66686
  largest force 7.3 meV/Å
point 11
DAV:  14    -0.509089147807E+03   -0.10601E-07   -0.49785E-07  1920   0.805E-03
   1 F= -.50908915E+03 E0= -.50908915E+03  d E =-.601725E-14
  in kB      -0.88978    -1.61537    -1.52300    -1.86204    -0.07946    -0.69462
  largest force 3.5 meV/Å
point 12
DAV:  14    -0.509089147717E+03   -0.97971E-08   -0.66832E-08  1920   0.406E-03
   1 F= -.50908915E+03 E0= -.50908915E+03  d E =-.826631E-14
  in kB      -0.86741    -1.59121    -1.49959    -1.86256    -0.07985    -0.69414
  largest force 1.9 meV/Å
```

The last point's cell, positions and forces are:

```
  volume of cell :      705.22
      direct lattice vectors                 reciprocal lattice vectors
     8.303557000  0.051777900  0.000925600     0.120777012 -0.055663056  0.003583105
     4.029737900  8.743952900  0.004308100    -0.000711198  0.114710613 -0.036734937
     1.152163100  3.127088200  9.742518000    -0.000011160 -0.000045436  0.102658773

 POSITION                                       TOTAL-FORCE (eV/Angst)
 -----------------------------------------------------------------------------------
      1.31243      0.70676      1.67894         0.001077     -0.000550     -0.000328
      4.22757      9.25683      5.97131        -0.000865      0.000542      0.000199
      6.43496      2.21521      3.43682         0.000202      0.000409      0.000515
      5.81026      8.06225      4.05437        -0.000172     -0.000262      0.000538
      9.25789      2.66599      3.77644         0.000865     -0.000542     -0.000199
      7.05050      9.70761      6.31093        -0.000202     -0.000409     -0.000515
      7.67520      3.86057      5.69338         0.000172      0.000262     -0.000538
      3.73307      1.37655      2.79240         0.000834     -0.001460      0.000347
      2.94389      3.14395      8.17334        -0.001197      0.000354     -0.001498
     12.17303     11.21606      8.06881        -0.001077      0.000550      0.000328
      9.75239     10.54627      6.95535        -0.000834      0.001460     -0.000347
     10.54157      8.77887      1.57442         0.001197     -0.000354      0.001498
     12.17887      9.31089      3.61802        -0.000111     -0.001741      0.000652
      4.72786      1.58943      4.87172         0.000000     -0.000000      0.000000
      1.30659      2.61193      6.12973         0.000111      0.001741     -0.000652
      0.00000      0.00000      0.00000         0.000000     -0.000000      0.000000
      6.85846      8.17215      2.36057        -0.000077     -0.000637      0.000879
      5.90721      7.92178      6.08063        -0.000023      0.000072      0.001325
      2.09591      2.63361      2.05420         0.000036     -0.000557     -0.000556
      3.76352      5.03729      8.07190        -0.000071     -0.000231      0.000422
      7.99535     10.01543      8.15036         0.000192     -0.000270     -0.000594
     11.38954      9.28921      7.69355        -0.000036      0.000557      0.000556
      9.72194      6.88553      1.67585         0.000071      0.000231     -0.000422
      6.62700      3.75067      7.38718         0.000077      0.000637     -0.000879
      5.49010      1.90738      1.59739        -0.000192      0.000270      0.000594
      7.57824      4.00104      3.66712         0.000023     -0.000072     -0.001325
      3.90147      4.60391      5.06628        -0.000078      0.000153      0.000070
      4.45210      5.86817      1.17614         0.000339     -0.000366      0.000040
      9.03336      6.05465      8.57162        -0.000339      0.000366     -0.000040
      9.58398      7.31890      4.68147         0.000078     -0.000153     -0.000070
 -----------------------------------------------------------------------------------
    total drift:                                0.000000      0.000000     -0.000000
```

Strain 6 reversed is ε₆ = −1.5%.

```
point 1
DAV:  18    -0.509074924510E+03    0.22529E-06   -0.11286E-06  2496   0.190E-02
   1 F= -.50907492E+03 E0= -.50907492E+03  d E =-.107188E-31
  in kB      -1.94256    -0.78475    -1.03705     6.27594     0.39359     0.00559
  largest force 154.3 meV/Å
point 2
DAV:  12    -0.509053404749E+03   -0.33788E-06   -0.89675E-06  3768   0.471E-02
   1 F= -.50905340E+03 E0= -.50905340E+03  d E =-.113523E-28
  in kB      -0.07110     1.73077     0.50844     0.01354    -1.92353     1.35210
  largest force 303.4 meV/Å
point 3
DAV:  15    -0.509087477564E+03    0.23955E-06   -0.18373E-06  2792   0.203E-02
   1 F= -.50908748E+03 E0= -.50908748E+03  d E =-.100193E-17
  in kB      -1.59357    -1.54778    -1.55631     2.03162     0.06634     0.72144
  largest force 43.2 meV/Å
point 4
DAV:   9    -0.509089409835E+03   -0.39221E-06   -0.10474E-05  3936   0.369E-02
   1 F= -.50908941E+03 E0= -.50908941E+03  d E =-.151711E-16
  in kB      -1.71403    -0.94410    -1.22108     1.80867    -0.07345     0.66438
  largest force 8.3 meV/Å
point 5
DAV:  14    -0.509089386584E+03    0.23903E-06   -0.66847E-07  2256   0.122E-02
   1 F= -.50908939E+03 E0= -.50908939E+03  d E =-.279147E-15
  in kB      -1.66216    -0.90968    -1.17092     1.93558    -0.03214     0.69975
  largest force 13.9 meV/Å
point 6
DAV:  14    -0.509089485684E+03    0.32705E-08   -0.83470E-07  2184   0.165E-02
   1 F= -.50908949E+03 E0= -.50908949E+03  d E =-.930604E-15
  in kB      -1.68131    -0.94567    -1.27835     1.86455    -0.04593     0.67685
  largest force 6.5 meV/Å
point 7
DAV:  14    -0.509089358976E+03   -0.43277E-07   -0.55103E-07  2256   0.114E-02
   1 F= -.50908936E+03 E0= -.50908936E+03  d E =-.172503E-14
  in kB      -1.73651    -0.91750    -1.42738     1.76914    -0.12263     0.65107
  largest force 11.4 meV/Å
point 8
DAV:  14    -0.509089483526E+03   -0.75990E-07   -0.57338E-07  2160   0.157E-02
   1 F= -.50908948E+03 E0= -.50908948E+03  d E =-.588096E-14
  in kB      -1.69470    -0.92229    -1.30903     1.81074    -0.09765     0.66113
  largest force 7.2 meV/Å
point 9
DAV:  14    -0.509089424263E+03   -0.32465E-07   -0.31516E-07  2136   0.974E-03
   1 F= -.50908942E+03 E0= -.50908942E+03  d E =-.133293E-13
  in kB      -1.71003    -0.90800    -1.33415     1.75053    -0.15181     0.65487
  largest force 8.1 meV/Å
point 10
DAV:  14    -0.509089460164E+03    0.32389E-06   -0.49853E-07  1920   0.119E-02
   1 F= -.50908946E+03 E0= -.50908946E+03  d E =-.466522E-13
  in kB      -1.66447    -0.87761    -1.29094     1.78684    -0.10206     0.66521
  largest force 5.0 meV/Å
point 11
DAV:  14    -0.509089460273E+03   -0.58426E-08   -0.94448E-08  1920   0.548E-03
   1 F= -.50908946E+03 E0= -.50908946E+03  d E =-.140171E-12
  in kB      -1.70033    -0.91673    -1.32580     1.78673    -0.10146     0.66574
  largest force 5.2 meV/Å
```

The last point's cell, positions and forces are:

```
  volume of cell :      705.22
      direct lattice vectors                 reciprocal lattice vectors
     8.303714400 -0.072776700  0.000925600     0.119955608 -0.053857562  0.003583106
     3.899024600  8.684487100  0.004308100     0.001009479  0.114712851 -0.036734938
     1.105383700  3.110156600  9.742518000    -0.000011843 -0.000045609  0.102658773

 POSITION                                       TOTAL-FORCE (eV/Angst)
 -----------------------------------------------------------------------------------
      1.29870      0.65400      1.69893        -0.000473     -0.002629      0.001110
      4.06233      9.20260      5.97951         0.000174      0.001794      0.000722
      6.42242      2.10229      3.43244         0.000208     -0.000591     -0.000459
      5.64110      7.96726      4.07714        -0.001353     -0.001417      0.002046
      9.24579      2.51927      3.76824        -0.000174     -0.001794     -0.000722
      6.88571      9.61958      6.31531        -0.000208      0.000591      0.000459
      7.66703      3.75461      5.67061         0.001353      0.001417     -0.002046
      3.72069      1.29897      2.79486        -0.000644     -0.001778      0.000335
      2.92072      3.10977      8.18406         0.000145      0.000748     -0.000196
     12.00942     11.06786      8.04882         0.000473      0.002629     -0.001110
      9.58744     10.42290      6.95290         0.000644      0.001778     -0.000335
     10.38740      8.61210      1.56369        -0.000145     -0.000748      0.000196
     12.02158      9.11589      3.62276        -0.001490     -0.002365      0.001346
      4.70455      1.51869      4.87172        -0.000000     -0.000000      0.000000
      1.28655      2.60598      6.12499         0.001490      0.002365     -0.001346
      0.00000      0.00000      0.00000        -0.000000     -0.000000      0.000000
      6.69306      8.04152      2.38387         0.000248      0.003842     -0.001942
      5.72377      7.85047      6.10421         0.001755     -0.001396     -0.003917
      2.09777      2.57545      2.05167         0.000169      0.005226      0.000481
      3.76785      4.99001      8.06267        -0.000397     -0.000336      0.000202
      7.82918      9.91761      8.15605        -0.000827     -0.002360     -0.000044
     11.21035      9.14642      7.69608        -0.000169     -0.005226     -0.000481
      9.54027      6.73186      1.68508         0.000397      0.000336     -0.000202
      6.61507      3.68034      7.36389        -0.000248     -0.003842      0.001942
      5.47895      1.80425      1.59170         0.000827      0.002360      0.000044
      7.58435      3.87140      3.64354        -0.001755      0.001396      0.003917
      3.85616      4.55176      5.04997        -0.000200     -0.000069     -0.000746
      4.30338      5.80581      1.15518         0.000182     -0.000941     -0.001105
      9.00474      5.91605      8.59257        -0.000182      0.000941      0.001105
      9.45196      7.17011      4.69778         0.000200      0.000069      0.000746
 -----------------------------------------------------------------------------------
    total drift:                                0.000000      0.000000     -0.000000
```

### From the stresses to their changes

With a finite basis, VASP's normal stresses carry an offset, which its energies don't, and which falls as one over the volume. It can be read from any strain that changes the volume, provided that both its cells settled and stayed in the same state. Between the two signs, Simpson's rule gives the work per volume as (σ₊ + 4σ₀ + σ₋)·ε/3, and the excess of that over the rise in energy per volume, divided by the change in relative volume, is the offset.

| strain | work (MPa) | rise in energy (MPa) | change in relative volume | offset (GPa) |
| --- | --- | --- | --- | --- |
| 1 | 2.56 | 0.06 | 0.020 | 0.125 |
| 2 | 2.64 | 0.09 | 0.020 | 0.127 |
| 3 | 2.81 | 0.22 | 0.020 | 0.130 |

Their median, 0.127 GPa, times the unstrained volume over the cell's own, is taken off every normal stress from here on. The values span 0.004 GPa. That leaves the unstrained cell with a stress of 0.009 0.011 0.020 0.006 -0.001 0.004 GPa.

Strain 1. Less the offset, the relaxed stress is 0.716 0.065 0.177 0.044 -0.033 -0.029 GPa, and the opposite strain's -0.746 -0.053 -0.156 -0.035 0.043 0.032. Half their difference is 0.731 0.059 0.167 0.040 -0.038 -0.030 GPa. From the first points, with the atoms clamped, it is 1.103 0.441 0.434 -0.011 -0.056 -0.054 GPa. The atoms relaxed away from where the strain put them. Taking half the difference between the two signs, the root mean square and the largest shift of each element are, in mÅ: O 14.4 and 18.9; Ca 6.4 and 9.1; Sn 16.1 and 25.8; I 24.6 and 31.5.

Strain 2. Less the offset, the relaxed stress is 0.065 0.193 0.056 -0.005 -0.008 0.022 GPa, and the opposite strain's -0.063 -0.209 -0.022 0.018 0.007 -0.019. Half their difference is 0.064 0.201 0.039 -0.012 -0.008 0.021 GPa. From the first points, with the atoms clamped, it is 0.445 1.261 0.262 -0.013 0.030 0.022 GPa. The atoms relaxed away from where the strain put them. Taking half the difference between the two signs, the root mean square and the largest shift of each element are, in mÅ: O 14.9 and 26.3; Ca 10.6 and 15.0; Sn 21.0 and 33.7; I 31.6 and 39.5.

Strain 3. Less the offset, the relaxed stress is 0.171 0.049 0.462 0.079 0.006 0.009 GPa, and the opposite strain's -0.175 -0.038 -0.463 -0.079 -0.005 -0.013. Half their difference is 0.173 0.044 0.462 0.079 0.006 0.011 GPa. From the first points, with the atoms clamped, it is 0.436 0.261 1.410 -0.011 -0.085 0.024 GPa. The atoms relaxed away from where the strain put them. Taking half the difference between the two signs, the root mean square and the largest shift of each element are, in mÅ: O 14.3 and 20.2; Ca 2.6 and 3.7; Sn 20.6 and 27.2; I 35.3 and 39.8.

Strain 4. Less the offset, the relaxed stress is 0.073 0.005 0.127 0.118 0.020 0.004 GPa, and the opposite strain's -0.056 0.027 -0.091 -0.092 -0.019 0.004. Half their difference is 0.064 -0.011 0.109 0.105 0.019 0.000 GPa. From the first points, with the atoms clamped, it is -0.015 -0.018 -0.015 0.381 0.040 0.046 GPa. The atoms relaxed away from where the strain put them. Taking half the difference between the two signs, the root mean square and the largest shift of each element are, in mÅ: O 19.5 and 27.6; Ca 8.1 and 11.5; Sn 26.9 and 32.6; I 33.1 and 46.7.

Strain 5. Less the offset, the relaxed stress is -0.053 0.001 0.020 0.022 0.331 0.073 GPa, and the opposite strain's 0.058 0.021 -0.005 -0.019 -0.327 -0.071. Half their difference is -0.056 -0.010 0.012 0.021 0.329 0.072 GPa. From the first points, with the atoms clamped, it is -0.080 0.050 -0.123 0.041 0.615 -0.001 GPa. The atoms relaxed away from where the strain put them. Taking half the difference between the two signs, the root mean square and the largest shift of each element are, in mÅ: O 10.7 and 18.2; Ca 4.9 and 7.0; Sn 17.4 and 23.1; I 10.7 and 11.9.

Strain 6. Less the offset, the relaxed stress is -0.041 0.032 0.023 0.008 0.069 0.186 GPa, and the opposite strain's 0.043 -0.036 0.005 0.010 -0.067 -0.179. Half their difference is -0.042 0.034 0.009 -0.001 0.068 0.182 GPa. From the first points, with the atoms clamped, it is -0.078 0.036 0.039 0.047 -0.001 0.635 GPa. The atoms relaxed away from where the strain put them. Taking half the difference between the two signs, the root mean square and the largest shift of each element are, in mÅ: O 17.5 and 27.4; Ca 8.4 and 11.9; Sn 30.0 and 40.3; I 25.1 and 32.4.

### Checks

The energies give a second estimate of each strain's stiffness, ε·Cε/|ε|², which owes nothing to the stresses. It can be much noisier, since the number of plane waves changes in steps with the cell, and so is only a check against gross errors. The sag is the work done on a cell, by the trapezoid rule, less its rise in energy, as a mean over the two signs. It is near zero if the response is linear, and large if the atoms or electrons fell into another state.

| strain | stiffness from the stresses (GPa) | from the energies (GPa) | mean sag (meV/atom) | largest shift of an atom (mÅ) | largest stress that the fit misses (GPa) |
| --- | --- | --- | --- | --- | --- |
| 1 | 73.1 | 73.9 | -0.006 | 32.3 | 0.003 |
| 2 | 20.1 | 20.7 | -0.005 | 41.0 | 0.003 |
| 3 | 46.2 | 46.1 | 0.001 | 42.9 | 0.004 |
| 4 | 7.0 | 7.2 | -0.003 | 50.3 | 0.003 |
| 5 | 21.9 | 22.0 | -0.001 | 25.5 | 0.002 |
| 6 | 12.2 | 12.7 | -0.009 | 40.5 | 0.002 |

To test the k-mesh, strain 1's relaxed cells were calculated again on a 4×3×3 mesh, without relaxing further. Less the offset, the stress came out, in GPa, as:

```
strain 1          0.7161 0.0669 0.1847 0.0477 -0.0327 -0.0289
strain 1 reversed -0.7440 -0.0478 -0.1448 -0.0317 0.0434 0.0319
```

Divided by the strain's smallest component, 1%, the change in half their difference moves a constant by at most 0.18 GPa.

To test the strain's size, strain 6 was repeated at half of it.

For ε₆ = 0.75%, the points were:

```
point 1
DAV:  18    -0.509090169774E+03    0.36520E-06   -0.12194E-06  2496   0.201E-02
   1 F= -.50909017E+03 E0= -.50909017E+03  d E =-.854237E-32
  in kB      -0.90221    -1.48728    -1.63357    -3.22369    -0.29215     0.01580
  largest force 77.9 meV/Å
point 2
DAV:  10    -0.509093771027E+03    0.11109E-05   -0.43404E-06  3216   0.297E-02
   1 F= -.50909377E+03 E0= -.50909377E+03  d E =-.661090E-25
  in kB      -1.02266    -1.51033    -1.43016    -0.99535    -0.22555    -0.27362
  largest force 14.4 meV/Å
point 3
DAV:   9    -0.509093755356E+03    0.13076E-06   -0.76444E-06  3680   0.326E-02
   1 F= -.50909376E+03 E0= -.50909376E+03  d E =-.306134E-20
  in kB      -1.16300    -1.48652    -1.63199    -0.94801    -0.02135    -0.38865
  largest force 13.6 meV/Å
point 4
DAV:   8    -0.509093917665E+03   -0.94298E-06   -0.12872E-05  4328   0.691E-02
   1 F= -.50909392E+03 E0= -.50909392E+03  d E =-.226404E-18
  in kB      -1.16308    -1.50765    -1.56480    -0.99472    -0.03715    -0.34373
  largest force 5.9 meV/Å
point 5
DAV:  14    -0.509093239148E+03   -0.21621E-07   -0.73016E-07  2400   0.201E-02
   1 F= -.50909324E+03 E0= -.50909324E+03  d E =-.397934E-16
  in kB      -0.98510    -1.43283    -1.31802    -0.94473     0.11051    -0.30952
  largest force 11.2 meV/Å
point 6
DAV:  14    -0.509093857160E+03   -0.90738E-07   -0.66285E-07  2400   0.136E-02
   1 F= -.50909386E+03 E0= -.50909386E+03  d E =-.132596E-15
  in kB      -1.07272    -1.48031    -1.43878    -0.93161    -0.02399    -0.32963
  largest force 4.1 meV/Å
point 7
DAV:  14    -0.509093712569E+03   -0.77562E-08   -0.55383E-07  2184   0.103E-02
   1 F= -.50909371E+03 E0= -.50909371E+03  d E =-.136675E-14
  in kB      -1.03985    -1.42896    -1.34262    -0.88728     0.03935    -0.34973
  largest force 7.1 meV/Å
point 8
DAV:  14    -0.509093834023E+03   -0.47479E-07   -0.69811E-07  2160   0.959E-03
   1 F= -.50909383E+03 E0= -.50909383E+03  d E =-.229705E-14
  in kB      -1.06617    -1.47185    -1.40809    -0.91768     0.00171    -0.33893
  largest force 5.1 meV/Å
point 9
DAV:  14    -0.509093791149E+03   -0.14334E-06   -0.63806E-07  2112   0.132E-02
   1 F= -.50909379E+03 E0= -.50909379E+03  d E =-.132422E-13
  in kB      -1.08404    -1.43744    -1.40416    -0.90537     0.05206    -0.36225
  largest force 10.6 meV/Å
point 10
DAV:  14    -0.509093844434E+03   -0.58913E-07   -0.58573E-07  1968   0.960E-03
   1 F= -.50909384E+03 E0= -.50909384E+03  d E =-.274158E-13
  in kB      -1.07052    -1.44476    -1.40325    -0.92053     0.00863    -0.34498
  largest force 6.0 meV/Å
point 11
DAV:  14    -0.509093763589E+03    0.19190E-06   -0.41076E-07  2160   0.111E-02
   1 F= -.50909376E+03 E0= -.50909376E+03  d E =-.282174E-12
  in kB      -1.05847    -1.35054    -1.37361    -0.92842     0.04464    -0.37252
  largest force 17.1 meV/Å
point 12
DAV:  14    -0.509093835147E+03   -0.40756E-07   -0.58619E-07  1944   0.760E-03
   1 F= -.50909384E+03 E0= -.50909384E+03  d E =-.772458E-12
  in kB      -1.04959    -1.39986    -1.38215    -0.93067     0.02716    -0.35034
  largest force 3.9 meV/Å
point 13
DAV:  14    -0.509093835459E+03   -0.84256E-08   -0.60056E-08  1920   0.432E-03
   1 F= -.50909384E+03 E0= -.50909384E+03  d E =-.812888E-12
  in kB      -1.05630    -1.40568    -1.38929    -0.93116     0.02670    -0.35047
  largest force 3.8 meV/Å
```

For ε₆ = −0.75%, the points were:

```
point 1
DAV:  15    -0.509090561214E+03   -0.85262E-06   -0.16037E-06  2640   0.278E-02
   1 F= -.50909056E+03 E0= -.50909056E+03  d E =-.666731E-36
  in kB      -1.72064    -1.15559    -1.28289     3.12199     0.16906     0.00407
  largest force 77.1 meV/Å
point 2
DAV:  11    -0.509077018900E+03   -0.42513E-06   -0.49476E-06  3168   0.281E-02
   1 F= -.50907702E+03 E0= -.50907702E+03  d E =-.286370E-28
  in kB      -0.07408     0.91488    -0.21203    -1.32414    -0.81318     0.60132
  largest force 196.1 meV/Å
point 3
DAV:  10    -0.509093599829E+03   -0.14075E-05   -0.13669E-05  3928   0.413E-02
   1 F= -.50909360E+03 E0= -.50909360E+03  d E =-.956660E-20
  in kB      -1.48793    -1.28558    -1.55055     0.42054     0.09457     0.40110
  largest force 24.9 meV/Å
point 4
DAV:   7    -0.509094134594E+03   -0.75702E-06   -0.14228E-05  4792   0.599E-02
   1 F= -.50909413E+03 E0= -.50909413E+03  d E =-.756801E-19
  in kB      -1.54958    -1.25792    -1.35505     0.90821    -0.06739     0.34737
  largest force 8.8 meV/Å
point 5
DAV:  14    -0.509094155937E+03   -0.61631E-07   -0.52406E-07  2160   0.114E-02
   1 F= -.50909416E+03 E0= -.50909416E+03  d E =-.807629E-16
  in kB      -1.54655    -1.16976    -1.35971     0.92511    -0.04730     0.33356
  largest force 4.9 meV/Å
point 6
DAV:  14    -0.509094164089E+03    0.11421E-06   -0.57143E-07  2160   0.904E-03
   1 F= -.50909416E+03 E0= -.50909416E+03  d E =-.510275E-14
  in kB      -1.51381    -1.14745    -1.33299     0.93883    -0.03693     0.33942
  largest force 6.8 meV/Å
point 7
DAV:  14    -0.509094163730E+03   -0.12198E-07   -0.47910E-07  2112   0.115E-02
   1 F= -.50909416E+03 E0= -.50909416E+03  d E =-.386571E-13
  in kB      -1.52826    -1.21411    -1.35003     0.89559    -0.06607     0.34107
  largest force 8.0 meV/Å
point 8
DAV:  14    -0.509094167000E+03    0.57696E-06   -0.66253E-07  1968   0.322E-02
   1 F= -.50909417E+03 E0= -.50909417E+03  d E =-.203774E-12
  in kB      -1.35945    -1.02600    -1.16240     0.91563    -0.04549     0.35209
  largest force 4.6 meV/Å
point 9
DAV:  14    -0.509094169253E+03   -0.33739E-07   -0.33565E-07  1968   0.108E-02
   1 F= -.50909417E+03 E0= -.50909417E+03  d E =-.575820E-12
  in kB      -1.52976    -1.19024    -1.34291     0.93374    -0.04958     0.34967
  largest force 3.4 meV/Å
point 10
DAV:  14    -0.509094169372E+03   -0.97971E-08   -0.74906E-08  1920   0.478E-03
   1 F= -.50909417E+03 E0= -.50909417E+03  d E =-.102010E-11
  in kB      -1.53214    -1.19274    -1.34425     0.93473    -0.04958     0.34971
  largest force 2.1 meV/Å
```

Less the offset, the relaxed stress is -0.022 0.013 0.012 -0.003 0.035 0.093 GPa, and the opposite strain's 0.026 -0.008 0.007 0.005 -0.035 -0.093. Half their difference is -0.024 0.011 0.002 -0.004 0.035 0.093 GPa. Doubled, that is -0.048 0.021 0.005 -0.008 0.070 0.187 GPa, against the whole strain's -0.042 0.034 0.009 -0.001 0.068 0.182. The difference has a part of 0.0075 GPa that is common to the three normal stresses, and at most 0.0065 GPa besides. The first is read as noise in the pressure, which any strain would have, and over a normal strain of 1% it is 0.75 GPa in a constant. The second holds noise as well as any curvature, and over the whole strain's smallest component, 1.5%, it is 0.44 GPa.

### The tensor

A least-squares fit of a tensor with the crystal's symmetry to all these stresses has 15 to spare. It leaves at most 0.43 GPa unexplained in a constant, and a standard deviation of 0.27 GPa. With the atoms relaxed it is, in GPa:

```
    73.1      6.1     17.0      4.2     -3.7     -2.9
     6.1     20.1      4.1     -0.9     -0.7      2.2
    17.0      4.1     46.2      7.5      0.7      0.7
     4.2     -0.9      7.5      7.0      1.3      0.0
    -3.7     -0.7      0.7      1.3     21.9      4.7
    -2.9      2.2      0.7      0.0      4.7     12.2
```

With the atoms clamped it is:

```
   110.3     44.3     43.5     -1.0     -5.4     -5.3
    44.3    126.1     26.1     -1.3      3.2      2.4
    43.5     26.1    141.0     -1.0     -8.3      2.5
    -1.0     -1.3     -1.0     25.4      2.7      3.1
    -5.4      3.2     -8.3      2.7     41.0     -0.1
    -5.3      2.4      2.5      3.1     -0.1     42.3
```

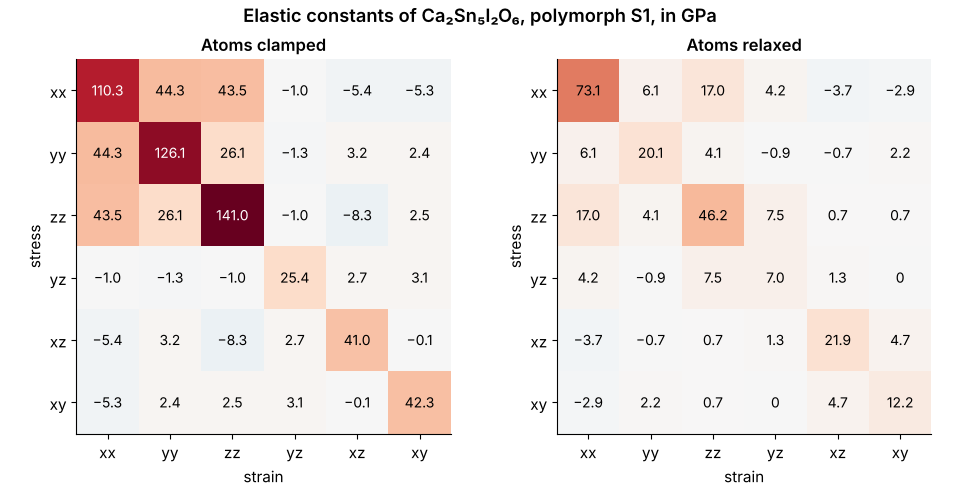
The elastic constants of polymorph S1 in GPa, with the atoms carried along by the strain (left) and after they relax (right). The atoms' own relaxation lowers the six diagonal constants by 34 to 84%.

The error bar of a constant is taken as the root of the summed squares of the fit's scatter, the change with the mesh and the change with the size of the strain, which is √(0.27² + 0.18² + 0.44²) = 0.54 GPa. A constant with an index of 1, 2 or 3 also has the noise in the pressure, which makes √(0.54² + 0.75²) = 0.93 GPa. It covers those alone, as far as the runs here test them. It leaves out the cutoff, the Fourier grids, the limit on forces, the stress left in the unstrained cell, the functional's error and the effect of temperature.

A crystal is mechanically stable if every strain costs energy, which needs all six eigenvalues to be positive in Kelvin's form, where each shear's row and column is multiplied by √2. They are 10.1, 16.6, 23.8, 37.5, 49.4 and 84.2 GPa. It is mechanically stable, since the tensor's least eigenvalue is 10.1 GPa, for a strain in the proportions ε₂ = 0.19, ε₃ = −0.21, ε₄ = 1, ε₅ = −0.07. This tests uniform strains only. The atoms relax within each strained cell's own size and symmetry, so an unstable vibration need not show.

### A polycrystal's moduli

The compliance is the tensor's inverse. In 1/TPa it is:

```
   15.70    -4.45    -4.57    -5.50     2.20     3.91
   -4.45    54.28    -5.40    14.55     2.69   -11.49
   -4.57    -5.40    28.35   -28.21     0.23    -1.99
   -5.50    14.55   -28.21   180.36   -11.05     2.58
    2.20     2.69     0.23   -11.05    50.91   -19.51
    3.91   -11.49    -1.99     2.58   -19.51    92.80
```

Voigt's bound gives every grain the same strain. With A = C₁₁ + C₂₂ + C₃₃ = 139.4, B = C₁₂ + C₁₃ + C₂₃ = 27.2 and D = C₄₄ + C₅₅ + C₆₆ = 41.1 GPa, the bulk modulus is (A + 2B)/9 = 21.5 GPa and the shear modulus (A − B + 3D)/15 = 15.7 GPa. Reuss's bound gives every grain the same stress. The same sums of the compliance are A′ = 98.33, B′ = -14.43 and D′ = 324.07 per TPa, so the bulk modulus is 1/(A′ + 2B′) = 14.4 GPa and the shear modulus 15/(4A′ − 4B′ + 3D′) = 10.5 GPa.

Hill's means of the two bounds are K = 18.0 GPa and G = 13.1 GPa. Young's modulus is then 9KG/(3K + G) = 31.6 GPa, and Poisson's ratio (3K − 2G)/(6K + 2G) = 0.206. The universal index of anisotropy comes from the ratios of the bounds, as 5 × 15.693/10.539 + 21.541/14.395 − 6 = 2.94, where an isotropic solid has 0. The bounds are so far apart that the means are only a rough guide.

Pugh's ratio K/G is 1.37. The larger it is, the more easily the crystal shears for its resistance to compression.

### How it depends on direction

Written with four indices, C_ijkl is the entry of Voigt's matrix, and S_ijkl is that of the compliance above, halved for each of its two pairs of indices that is a shear. Along a unit vector n, Young's modulus is 1/(S_ijkl n_i n_j n_k n_l), and the linear compressibility, by which a pressure shortens that direction, is S_ijkk n_i n_j. The shear modulus and Poisson's ratio also depend on a second direction at right angles, so the table has their ranges. The squares of the three sound speeds are the eigenvalues of C_ijkl n_j n_l over the density. The directions are those of the conventional cell.

| direction | Young's modulus (GPa) | linear compressibility (1/TPa) | shear modulus (GPa) | Poisson's ratio | sound speeds (km/s) |
| --- | --- | --- | --- | --- | --- |
| [1 0 0] | 63.7 | 6.68 | 9.9 to 23.1 | 0.11 to 0.46 | 1.46, 2.20, 3.91 |
| [0 1 0] | 23.3 | 34.33 | 6.4 to 10.6 | -0.02 to 0.22 | 1.37, 1.67, 2.45 |
| [0 0 1] | 43.2 | 15.35 | 5.2 to 21.9 | 0.08 to 0.26 | 1.06, 2.14, 3.24 |
| [1 1 0] | 32.8 | 14.79 | 11.6 to 14.7 | 0.14 to 0.38 | 1.72, 1.99, 3.28 |
| [1 −1 0] | 18.0 | 40.75 | 6.0 to 15.4 | 0.00 to 0.27 | 1.27, 1.71, 2.51 |
| [1 0 1] | 56.1 | 12.28 | 6.7 to 19.4 | 0.07 to 0.24 | 1.28, 2.07, 3.54 |
| [1 0 −1] | 48.9 | 11.50 | 6.1 to 22.4 | -0.01 to 0.44 | 1.17, 2.12, 3.59 |
| [0 1 1] | 19.8 | 21.48 | 11.2 to 15.0 | 0.02 to 0.55 | 1.48, 1.83, 2.94 |
| [0 1 −1] | 16.9 | 29.35 | 10.6 to 14.8 | 0.00 to 0.50 | 1.50, 1.85, 2.64 |
| [1 1 1] | 32.2 | 14.72 | 9.7 to 15.2 | -0.07 to 0.60 | 1.53, 1.92, 3.31 |
| [1 1 −1] | 28.3 | 15.38 | 11.1 to 15.8 | -0.01 to 0.57 | 1.59, 1.88, 3.39 |
| [1 −1 1] | 16.6 | 31.70 | 12.4 to 13.4 | 0.05 to 0.43 | 1.44, 1.84, 2.79 |
| [1 −1 −1] | 16.3 | 24.59 | 11.8 to 18.6 | 0.13 to 0.47 | 1.45, 2.11, 2.71 |

Over all directions, given as Cartesian unit vectors, Young's modulus runs from 13.9 GPa along (0.16, -0.66, 0.74) to 71.4 GPa along (0.95, -0.14, -0.29), and the linear compressibility runs from 5.89 per TPa along (0.99, 0.09, -0.13) to 48.25 per TPa along (-0.13, 0.94, -0.31). The shear modulus runs from 5.0 to 25.4 GPa, and Poisson's ratio from -0.14 to 0.60. For some directions of pull it widens sideways, with a negative Poisson's ratio.

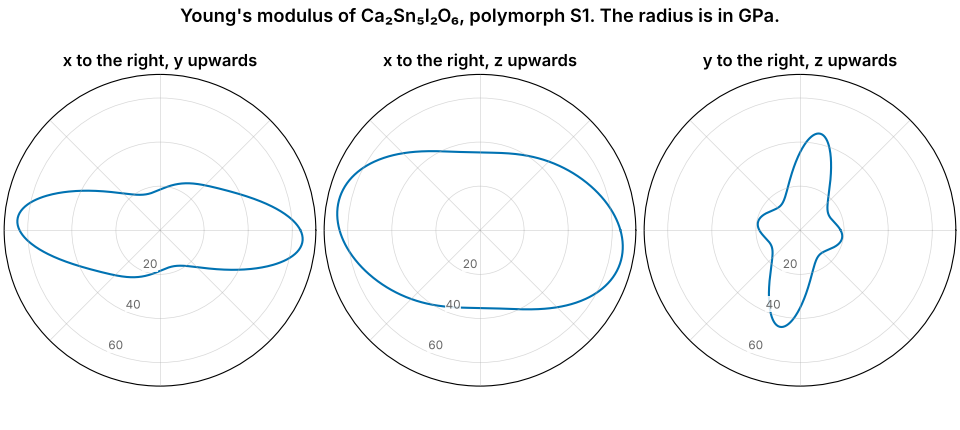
Young's modulus of polymorph S1 along each direction in the three Cartesian planes. An isotropic solid would give three equal circles. Over all directions, in these planes or not, it runs from 13.9 to 71.4 GPa.

### Sound and the Debye temperature

With the standard atomic masses, the cell's 2047.02 u in 705.26 Å³ make a density ρ of 4.820 g/cm³. In a polycrystal the longitudinal speed is √((K + 4G/3)/ρ) = 2.712 km/s and the transverse √(G/ρ) = 1.650 km/s. With these as v_l and v_t, Debye's mean speed is v = [(2/v_t³ + 1/v_l³)/3]^(−1/3) = 1.822 km/s. Averaging the single crystal's own 1/v³ over directions gives 1.705 km/s instead. With 30 atoms in the cell, Debye's wave number is k_D = (6π² N/V)^(1/3) = 1.3606 per Å, and the Debye temperature is ħ k_D v/k_B = 189 K. It governs the lattice's heat capacity at low temperatures, and ignores the optical branches.

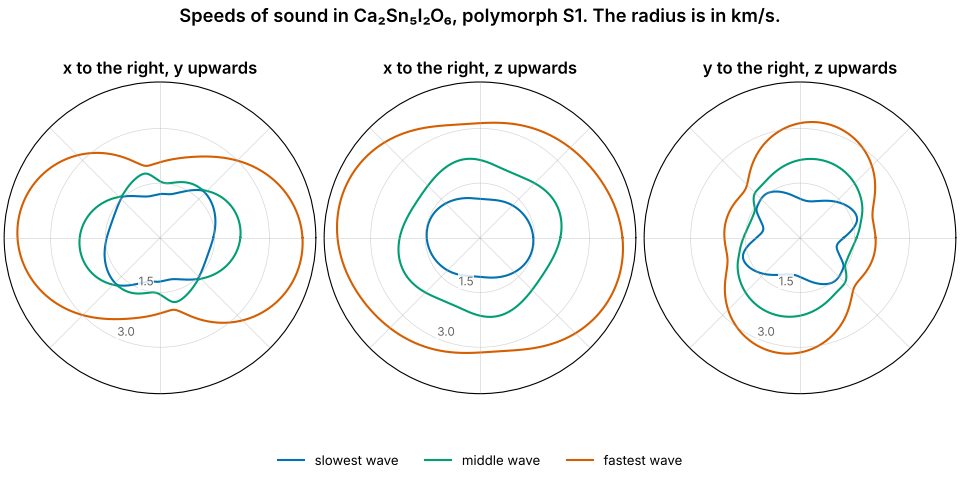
The phase speeds of the three sound waves of polymorph S1 along each direction in the three Cartesian planes. In these planes the slowest falls to 1.03 km/s, and the fastest reaches 3.96 km/s.

For error bars, the working above was repeated on 1,000 tensors. In each, every independent constant was shifted by a Gaussian draw with a standard deviation of 0.54 GPa. The noise in the pressure, 0.75 GPa, was drawn once for all the constants whose indices are both at most 3, and separately for each that has one such index. Half the range that holds the middle 68% of the results gives K = 18.0 ± 0.8 GPa, G = 13.1 ± 0.4 GPa, a Young's modulus of 31.6 ± 0.8 GPa, a Poisson's ratio of 0.206 ± 0.013, a longitudinal speed of 2.71 ± 0.04 km/s, a transverse speed of 1.65 ± 0.02 km/s and a Debye temperature of 189 ± 3 K. These leave out the uncertainty of Hill's mean itself, which the bounds put within ±3.6 GPa for K and ±2.6 GPa for G.

### Films

A film that is held to a substrate has an equal strain e in its plane and no stress on its faces. Its energy per volume is M e², where M is the plane's biaxial modulus, and its strain along the normal is proportional to e. The tensor gives these for the low-index planes:

| plane | biaxial modulus (GPa) | normal strain over e | energy at a misfit of 2% (meV/atom) |
| --- | --- | --- | --- |
| (1 0 0) | 37.6 | -0.26 | 2.2 |
| (0 1 0) | 76.8 | -0.43 | 4.5 |
| (0 0 1) | 47.4 | -0.45 | 2.8 |
| (1 1 0) | 33.0 | -0.46 | 1.9 |
| (1 0 1) | 39.6 | -0.56 | 2.3 |
| (1 0 −1) | 40.6 | -0.28 | 2.4 |
| (1 −1 0) | 47.1 | -0.57 | 2.8 |
| (0 1 1) | 41.8 | -1.00 | 2.5 |
| (0 1 −1) | 50.2 | -0.88 | 2.9 |
| (1 1 1) | 38.3 | -0.35 | 2.2 |
| (1 1 −1) | 38.4 | -0.51 | 2.3 |
| (1 −1 1) | 44.2 | -0.86 | 2.6 |
| (1 −1 −1) | 43.8 | -0.59 | 2.6 |

### How far to trust it

These are the constants of a perfect crystal at 0 K without vibrations. Warming usually softens a crystal, and pores soften a polycrystal much more. No error bar here covers the functional's own error.

## Compression and biaxial strain of Ca2Sn5I2O6, polymorph S1

The elastic constants hold for small strains. These calculations go further, to see how the crystal stiffens under pressure, which of its bonds give way, and what it would cost to hold it to a substrate. They also follow its gap.

### The set-up

The settings and the unstrained structure are those of the elastic constants: VASP with plane waves up to 600 eV and r²SCAN+rVV10, in a cell of 30 atoms with a 3×3×2 k-mesh. There is no spin polarisation or spin–orbit coupling. Normal stresses first have the finite basis's offset taken off, which the strained cells put at 0.127 GPa, with tension positive, times the unstrained volume over the cell's own. The unstrained cell keeps a stress of 0.009 0.011 0.020 0.006 -0.001 0.004 GPa, with tension positive and in the order xx, yy, zz, yz, xz, xy. All pressures, stresses and energies here are counted from the unstrained cell's. A gap is the least over the k-mesh and the two k-points at which an earlier k-mesh had its band edges, so an edge that moved elsewhere, or to another k-point that was equivalent before the strain, would be missed. The k-points are in the calculated cell's reciprocal vectors. A relaxation starts from a guess in the open learned potential PET-OMat, as far as that stays near the start, and DFT takes it to forces under 10 meV/Å, or 20 after eight points. One that doesn't get there may end by repeating its best geometry. For each point the listings have VASP's last cycle, its energy in eV and its stress, and then the largest force. The stress is in kbar, in the order xx, yy, zz, xy, yz, zx, and is positive in compression, so a tenth of the mean of the first three is a pressure in GPa. The unstrained cell's last point was:

```
DAV:  14    -0.509095612494E+03   -0.32996E-08   -0.43284E-08  1920   0.398E-03
   1 F= -.50909561E+03 E0= -.50909561E+03  d E =-.442781E-15
  in kB      -1.36249    -1.37904    -1.47151    -0.04361    -0.05636     0.00752
```

The levels, in eV, are:

```
on the mesh  k = 0.0000 0.0000 0.5000  highest filled 2.9737  lowest empty 5.0974
on the mesh  k = 0.0000 0.0000 0.0000  highest filled 2.9475  lowest empty 4.9244
at an edge   k = 0.0000 0.0000 0.5000  highest filled 2.9737  lowest empty 5.0975
at an edge   k = 0.0000 0.0000 0.0000  highest filled 2.9475  lowest empty 4.9244
```

The gap is 4.9244 − 2.9737 = 1.9507 eV.

### Under pressure

At each pressure the cell and the atoms relax to the least enthalpy, E + PV. The cell keeps its atoms and whatever symmetry it has, so a transition that needs a larger or less symmetric one would not show. Space groups are those found within 0.01 Å.

At a target of -0.75 GPa the points were:

```
point 1
DAV:  17    -0.508968221818E+03   -0.14846E-05   -0.95490E-07  2592   0.243E-02
   1 F= -.50896822E+03 E0= -.50896822E+03  d E =-.296743E-40
  in kB      -6.98460    -7.57105    -7.18643     0.22418    -0.07983     0.17910
  largest force 56.9 meV/Å
point 2
DAV:  13    -0.508949558589E+03   -0.47443E-06   -0.25748E-06  2728   0.330E-02
   1 F= -.50894956E+03 E0= -.50894956E+03  d E =-.355652E-38
  in kB      -8.82434    -8.78061    -9.07293     0.24925    -0.21235    -0.06015
  largest force 24.8 meV/Å
point 3
DAV:  15    -0.508933820480E+03   -0.93470E-06   -0.27863E-06  2600   0.411E-02
   1 F= -.50893382E+03 E0= -.50893382E+03  d E =-.296471E-34
  in kB      -9.12066    -8.91546    -9.42800     0.10770    -0.23546    -0.02850
  largest force 26.7 meV/Å
point 4
DAV:  10    -0.508929067588E+03   -0.21071E-06   -0.60269E-06  3136   0.725E-02
   1 F= -.50892907E+03 E0= -.50892907E+03  d E =-.445957E-32
  in kB      -8.79156    -8.59734    -8.82055    -0.05764    -0.06827    -0.03206
  largest force 15.7 meV/Å
point 5
DAV:  11    -0.508924289400E+03   -0.47440E-06   -0.32334E-06  2792   0.225E-02
   1 F= -.50892429E+03 E0= -.50892429E+03  d E =-.628477E-30
  in kB      -8.65714    -8.62203    -8.74373    -0.09286    -0.00044     0.01346
  largest force 9.7 meV/Å
```

The last point's cell, positions and forces are:

```
  volume of cell :      765.70
      direct lattice vectors                 reciprocal lattice vectors
     8.354298331 -0.064110795  0.022917633     0.119300969 -0.050974044  0.002449194
     3.938262889  9.211160067 -0.125960942     0.000920865  0.107699767 -0.034404326
     1.140856499  3.144524154  9.874196941    -0.000265146  0.001492189  0.100829493

 POSITION                                       TOTAL-FORCE (eV/Angst)
 -----------------------------------------------------------------------------------
      1.31693      0.72925      1.69898         0.000552     -0.002427     -0.000617
      4.11416      9.74043      5.91133         0.001005      0.001302     -0.000653
      6.47826      2.13759      3.53226        -0.001275     -0.003000     -0.000182
      5.71027      8.56721      3.97337         0.002736      0.002926     -0.004520
      9.31926      2.55114      3.85982        -0.001005     -0.001302      0.000653
      6.95515     10.15399      6.23889         0.001275      0.003000      0.000182
      7.72315      3.72436      5.79778        -0.002736     -0.002926      0.004520
      3.76914      1.35262      2.84250         0.000288      0.000465     -0.000086
      2.94464      3.09383      8.28683         0.000486     -0.002464     -0.000356
     12.11649     11.56232      8.07217        -0.000552      0.002427      0.000617
      9.66428     10.93895      6.92865        -0.000288     -0.000465      0.000086
     10.48878      9.19775      1.48433        -0.000486      0.002464      0.000356
     12.13227      9.69171      3.55447        -0.001949     -0.008570      0.004103
      4.74758      1.54021      4.94856         0.000000      0.000000     -0.000000
      1.30115      2.59986      6.21668         0.001949      0.008570     -0.004103
      0.00000      0.00000      0.00000         0.000000      0.000000     -0.000000
      6.75091      8.63696      2.26797         0.001858      0.001687     -0.001446
      5.77771      8.38287      5.99534        -0.000258     -0.004626      0.002060
      2.12888      2.64121      2.12375        -0.000420      0.003513     -0.004150
      3.76089      4.98743      8.16172        -0.000821      0.004562      0.001990
      7.88164     10.42175      8.09237         0.002042      0.001608      0.001409
     11.30453      9.65036      7.64740         0.000420     -0.003513      0.004150
      9.67252      7.30415      1.60943         0.000821     -0.004562     -0.001990
      6.68251      3.65461      7.50318        -0.001858     -0.001687      0.001446
      5.55177      1.86982      1.67879        -0.002042     -0.001608     -0.001409
      7.65571      3.90870      3.77581         0.000258      0.004626     -0.002060
      3.83905      4.63216      5.15576        -0.006011      0.002997      0.001286
      4.27559      6.34628      1.18012        -0.001255      0.001755     -0.000756
      9.15783      5.94529      8.59103         0.001255     -0.001755      0.000756
      9.59436      7.65942      4.61539         0.006011     -0.002997     -0.001286
 -----------------------------------------------------------------------------------
    total drift:                               -0.000000      0.000000      0.000000
```

The levels, in eV, are:

```
on the mesh  k = 0.0000 0.0000 0.0000  highest filled 2.3252  lowest empty 4.4039
at an edge   k = 0.0000 0.0000 0.5000  highest filled 2.3154  lowest empty 4.4915
at an edge   k = 0.0000 0.0000 0.0000  highest filled 2.3252  lowest empty 4.4039
```

The gap is 4.4039 − 2.3252 = 2.0787 eV.

At a target of 0.75 GPa the points were:

```
point 1
DAV:  14    -0.509025363459E+03    0.13255E-05   -0.13613E-05  3768   0.303E-02
   1 F= -.50902536E+03 E0= -.50902536E+03  d E =-.385304E-24
  in kB       5.10688     5.36089     5.17421     0.22118    -0.33622    -0.03181
  largest force 73.2 meV/Å
point 2
DAV:  11    -0.509032463367E+03    0.79535E-06   -0.64986E-06  3232   0.598E-02
   1 F= -.50903246E+03 E0= -.50903246E+03  d E =-.629805E-17
  in kB       5.93058     6.04780     5.85054    -0.03761    -0.09965    -0.10757
  largest force 23.9 meV/Å
point 3
DAV:  10    -0.509031776393E+03   -0.24241E-06   -0.80451E-06  3504   0.665E-02
   1 F= -.50903178E+03 E0= -.50903178E+03  d E =-.342608E-11
  in kB       6.18328     6.06108     6.04827    -0.07750    -0.04798    -0.05910
  largest force 9.0 meV/Å
```

The last point's cell, positions and forces are:

```
  volume of cell :      674.71
      direct lattice vectors                 reciprocal lattice vectors
     8.266235335  0.009820408 -0.017316621     0.121050225 -0.056456794  0.004343793
     3.967176723  8.510942487  0.062823389    -0.000220088  0.117880434 -0.038209777
     1.110006622  3.120107182  9.619404176     0.000219349 -0.000871498  0.104213907

 POSITION                                       TOTAL-FORCE (eV/Angst)
 -----------------------------------------------------------------------------------
      1.29958      0.63666      1.67872         0.000305     -0.000013     -0.001456
      4.14387      9.03547      5.97901        -0.000649      0.000736     -0.000996
      6.38773      2.16634      3.34224         0.000363     -0.000090      0.000428
      5.71108      7.77460      4.09741        -0.000740      0.001071     -0.002690
      9.19955      2.60540      3.68590         0.000649     -0.000736      0.000996
      6.95569      9.47453      6.32267        -0.000363      0.000090     -0.000428
      7.63234      3.86627      5.56750         0.000740     -0.001071      0.002690
      3.69597      1.30863      2.75415        -0.000476      0.004226      0.001636
      2.90434      3.17638      8.06030         0.000836      0.002578     -0.001251
     12.04384     11.00421      7.98619        -0.000305      0.000013      0.001456
      9.64745     10.33224      6.91076         0.000476     -0.004226     -0.001636
     10.43908      8.46449      1.60461        -0.000836     -0.002578      0.001251
     12.05191      9.00896      3.62312         0.004934      0.003146     -0.006587
      4.68812      1.56496      4.80104        -0.000000      0.000000     -0.000000
      1.29151      2.63191      6.04179        -0.004934     -0.003146      0.006587
      0.00000      0.00000      0.00000        -0.000000      0.000000     -0.000000
      6.77241      7.87033      2.41533         0.005121     -0.001476     -0.000604
      5.81443      7.69846      6.12647        -0.003071     -0.005908     -0.006030
      2.08172      2.56838      1.98957        -0.001924      0.001230     -0.004049
      3.76619      5.05184      7.95483         0.000827      0.001413      0.000436
      7.91205      9.82647      8.14746        -0.002498      0.001702     -0.001230
     11.26170      9.07249      7.67534         0.001924     -0.001230      0.004049
      9.57723      6.58903      1.71008        -0.000827     -0.001413     -0.000436
      6.57101      3.77054      7.24958        -0.005121      0.001476      0.000604
      5.43137      1.81440      1.51745         0.002498     -0.001702      0.001230
      7.52899      3.94241      3.53844         0.003071      0.005908      0.006030
      3.89388      4.55697      4.93646         0.000397      0.002507     -0.001076
      4.42856      5.61224      1.08657        -0.001430     -0.003538     -0.002600
      8.91486      6.02863      8.57834         0.001430      0.003538      0.002600
      9.44954      7.08390      4.72845        -0.000397     -0.002507      0.001076
 -----------------------------------------------------------------------------------
    total drift:                               -0.000000     -0.000000     -0.000000
```

The levels, in eV, are:

```
on the mesh  k = 0.0000 0.0000 0.5000  highest filled 3.3379  lowest empty 5.4580
on the mesh  k = 0.0000 0.0000 0.0000  highest filled 3.2650  lowest empty 5.1934
at an edge   k = 0.0000 0.0000 0.5000  highest filled 3.3380  lowest empty 5.4581
at an edge   k = 0.0000 0.0000 0.0000  highest filled 3.2650  lowest empty 5.1934
```

The gap is 5.1934 − 3.3380 = 1.8554 eV.

At a target of 1.50 GPa the points were:

```
point 1
DAV:  14    -0.508893083359E+03   -0.10418E-05   -0.35137E-06  2848   0.303E-02
   1 F= -.50889308E+03 E0= -.50889308E+03  d E =-.581626E-27
  in kB      11.99080    11.80715    12.50526     0.15021    -0.14298    -0.00068
  largest force 82.1 meV/Å
point 2
DAV:  11    -0.508886302941E+03   -0.32146E-06   -0.10219E-05  3808   0.347E-02
   1 F= -.50888630E+03 E0= -.50888630E+03  d E =-.796249E-16
  in kB      13.61073    13.06431    13.61296    -0.01812    -0.03360    -0.14565
  largest force 25.0 meV/Å
point 3
DAV:  10    -0.508878929227E+03   -0.12042E-05   -0.14705E-05  4128   0.724E-02
   1 F= -.50887893E+03 E0= -.50887893E+03  d E =-.201399E-11
  in kB      13.72069    13.59012    13.63454    -0.01274    -0.12377    -0.03723
  largest force 8.7 meV/Å
point 4
DAV:   9    -0.508879282946E+03   -0.78314E-06   -0.14398E-05  4152   0.457E-02
   1 F= -.50887928E+03 E0= -.50887928E+03  d E =-.227715E-36
  in kB      13.63650    13.59676    13.49853    -0.03239    -0.09810     0.07379
  largest force 6.5 meV/Å
point 5
DAV:   8    -0.508881569060E+03    0.14146E-05   -0.14675E-05  4104   0.533E-02
   1 F= -.50888157E+03 E0= -.50888157E+03  d E =-.478203E-33
  in kB      13.47258    13.48112    13.37128    -0.04588    -0.07584     0.03228
  largest force 16.9 meV/Å
point 6
DAV:   8    -0.508883631374E+03    0.12351E-06   -0.42056E-06  3096   0.468E-02
   1 F= -.50888363E+03 E0= -.50888363E+03  d E =-.500234E-32
  in kB      13.14833    13.29811    13.00431    -0.08237    -0.04352     0.12923
  largest force 18.4 meV/Å
point 7
DAV:   7    -0.508882112605E+03   -0.31821E-07   -0.19093E-06  2712   0.224E-02
   1 F= -.50888211E+03 E0= -.50888211E+03  d E =-.793559E-31
  in kB      13.56585    13.65612    13.44992    -0.06318    -0.04714     0.06026
  largest force 12.6 meV/Å
point 8
DAV:   7    -0.508885023315E+03   -0.39821E-06   -0.14948E-06  2472   0.248E-02
   1 F= -.50888502E+03 E0= -.50888502E+03  d E =-.792978E-30
  in kB      13.32020    13.32448    13.21924    -0.05355    -0.06634     0.01363
  largest force 7.7 meV/Å
```

The last point's cell, positions and forces are:

```
  volume of cell :      653.03
      direct lattice vectors                 reciprocal lattice vectors
     8.239451459  0.023307314 -0.035496920     0.121551773 -0.057630045  0.004978761
     3.968140095  8.377962053  0.097989265    -0.000509100  0.120062001 -0.039338058
     1.090098716  3.120878915  9.510993029     0.000458901 -0.001452054  0.105565364

 POSITION                                       TOTAL-FORCE (eV/Angst)
 -----------------------------------------------------------------------------------
      1.29738      0.59857      1.66693        -0.000431      0.000687     -0.000920
      4.13876      8.91191      5.96862        -0.000424     -0.000316      0.000048
      6.35446      2.16695      3.25684        -0.000359      0.000151     -0.000358
      5.69889      7.62114      4.10921         0.000719      0.000897      0.000084
      9.15893      2.61024      3.60487         0.000424      0.000316     -0.000048
      6.94323      9.35520      6.31664         0.000359     -0.000151      0.000358
      7.59880      3.90100      5.46427        -0.000719     -0.000897     -0.000084
      3.67255      1.28280      2.71926         0.000053      0.001620     -0.000308
      2.87259      3.22287      7.95074         0.000852     -0.000390      0.001710
     12.00031     10.92358      7.90656         0.000431     -0.000687      0.000920
      9.62514     10.23934      6.85422        -0.000053     -0.001620      0.000308
     10.42510      8.29928      1.62275        -0.000852      0.000390     -0.001710
     12.01314      8.87237      3.60549         0.000715     -0.007186      0.002798
      4.66478      1.57209      4.73775         0.000000     -0.000000     -0.000000
      1.28455      2.64977      5.96799        -0.000715      0.007186     -0.002798
      0.00000      0.00000      0.00000         0.000000     -0.000000     -0.000000
      6.77159      7.71150      2.43827         0.001047     -0.001263      0.000210
      5.80965      7.58191      6.13827         0.000083     -0.000603      0.000528
      2.07087      2.53668      1.93299        -0.000529     -0.000081     -0.000683
      3.76695      5.08525      7.85708        -0.000372      0.002152     -0.000660
      7.90778      9.75615      8.12547         0.000440      0.001741      0.000650
     11.22682      8.98547      7.64049         0.000529      0.000081      0.000683
      9.53074      6.43690      1.71641         0.000372     -0.002152      0.000660
      6.52610      3.81065      7.13521        -0.001047      0.001263     -0.000210
      5.38991      1.76600      1.44801        -0.000440     -0.001741     -0.000650
      7.48804      3.94024      3.43522        -0.000083      0.000603     -0.000528
      3.90129      4.54384      4.82162        -0.000259      0.000551     -0.000948
      4.46315      5.45468      0.99157         0.000862     -0.001513     -0.002273
      8.83454      6.06747      8.58191        -0.000862      0.001513      0.002273
      9.39640      6.97831      4.75187         0.000259     -0.000551      0.000948
 -----------------------------------------------------------------------------------
    total drift:                                0.000000     -0.000000     -0.000000
```

The levels, in eV, are:

```
on the mesh  k = 0.0000 0.3333 0.0000  highest filled 3.6971  lowest empty 5.5539
on the mesh  k = 0.0000 0.0000 0.0000  highest filled 3.5187  lowest empty 5.3896
at an edge   k = 0.0000 0.0000 0.5000  highest filled 3.6213  lowest empty 5.7435
at an edge   k = 0.0000 0.0000 0.0000  highest filled 3.5186  lowest empty 5.3895
```

The gap is 5.3895 − 3.6971 = 1.6924 eV.

At a target of 3.00 GPa the points were:

```
point 1
DAV:  18    -0.508458394016E+03    0.64611E-06   -0.74445E-07  2400   0.194E-02
   1 F= -.50845839E+03 E0= -.50845839E+03  d E =-.761628E-18
  in kB      26.14756    25.31599    28.12885    -0.91254     0.66149    -0.10105
  largest force 108.5 meV/Å
point 2
DAV:  14    -0.508492158556E+03    0.73203E-06   -0.11160E-06  2664   0.330E-02
   1 F= -.50849216E+03 E0= -.50849216E+03  d E =-.315742E-13
  in kB      28.09114    27.86054    28.58001     0.20444     0.08926    -0.17966
  largest force 46.6 meV/Å
point 3
DAV:  14    -0.508471128316E+03    0.18834E-06   -0.24517E-06  2792   0.176E-02
   1 F= -.50847113E+03 E0= -.50847113E+03  d E =-.200352E-38
  in kB      28.68782    28.83460    28.27501    -0.14897    -0.09471    -0.00749
  largest force 16.3 meV/Å
point 4
DAV:  10    -0.508472271809E+03   -0.52491E-06   -0.28120E-06  2760   0.325E-02
   1 F= -.50847227E+03 E0= -.50847227E+03  d E =-.866979E-37
  in kB      28.48169    28.42408    28.40221    -0.07637    -0.03206     0.00822
  largest force 12.5 meV/Å
point 5
DAV:   8    -0.508474360982E+03   -0.34596E-06   -0.85191E-06  3784   0.537E-02
   1 F= -.50847436E+03 E0= -.50847436E+03  d E =-.311693E-34
  in kB      28.46945    28.46365    28.38939    -0.04051     0.01831    -0.00686
  largest force 11.5 meV/Å
point 6
DAV:   8    -0.508472163254E+03    0.80072E-06   -0.30036E-06  2808   0.486E-02
   1 F= -.50847216E+03 E0= -.50847216E+03  d E =-.140405E-32
  in kB      28.57007    28.52635    28.48178    -0.05189    -0.04659     0.01915
  largest force 17.9 meV/Å
point 7
DAV:   7    -0.508474348988E+03    0.44765E-06   -0.10324E-05  4304   0.380E-02
   1 F= -.50847435E+03 E0= -.50847435E+03  d E =-.690920E-31
  in kB      28.31153    28.28395    28.23924    -0.02991    -0.06796     0.03498
  largest force 8.4 meV/Å
```

The last point's cell, positions and forces are:

```
  volume of cell :      622.87
      direct lattice vectors                 reciprocal lattice vectors
     8.197573573  0.050129187 -0.053500916     0.122388039 -0.059442113  0.005704074
     3.977527332  8.202275736  0.133033270    -0.001018833  0.123073053 -0.040791927
     1.073046263  3.106032128  9.344388271     0.000715233 -0.002092488  0.107629502

 POSITION                                       TOTAL-FORCE (eV/Angst)
 -----------------------------------------------------------------------------------
      5.27992      8.74594      1.77644         0.000288      0.000911      0.001539
      4.14314      8.74317      5.93362         0.001556     -0.001060     -0.003672
      6.31201      2.15251      3.14047        -0.004028     -0.000407     -0.001357
      5.70745      7.42878      4.10510        -0.002610     -0.001602      0.004007
      9.10501      2.61526      3.49030        -0.001556      0.001060      0.003672
      6.93614      9.20593      6.28345         0.004028      0.000407      0.001357
      7.54070      3.92966      5.31882         0.002610      0.001602     -0.004007
      3.64951      1.25065      2.66184         0.001050      0.001806     -0.004716
      2.82706      3.28163      7.78609         0.001904      0.003160     -0.000174
      7.96823      2.61250      7.64749        -0.000288     -0.000911     -0.001539
      9.59863     10.10778      6.76209        -0.001050     -0.001806      0.004716
     10.42109      8.07681      1.63784        -0.001904     -0.003160      0.000174
     11.97099      8.68305      3.57138        -0.003067     -0.002119      0.005363
      4.63531      1.57808      4.64544         0.000000     -0.000000     -0.000000
      1.27716      2.67539      5.85254         0.003067      0.002119     -0.005363
      0.00000      0.00000      0.00000         0.000000     -0.000000     -0.000000
      6.79093      7.50057      2.44748         0.005058      0.002142     -0.005897
      5.82376      7.43429      6.12938         0.000064      0.000828      0.008314
      2.06292      2.48621      1.84943         0.000346      0.001956      0.004076
      3.75686      5.12951      7.72230         0.000868     -0.007980      0.002505
      7.90664      9.66704      8.07144        -0.000733      0.002336     -0.007619
     11.18523      8.87223      7.57449        -0.000346     -0.001956     -0.004076
      9.49129      6.22893      1.70162        -0.000868      0.007980     -0.002505
      6.45721      3.85787      6.97644        -0.005058     -0.002142      0.005897
      5.34150      1.69140      1.35248         0.000733     -0.002336      0.007619
      7.42439      3.92415      3.29454        -0.000064     -0.000828     -0.008314
      3.91188      4.52038      4.65125        -0.000583      0.001427     -0.004882
      4.50367      5.25418      0.86583         0.000091     -0.000723      0.004645
      8.74448      6.10425      8.55809        -0.000091      0.000723     -0.004645
      9.33627      6.83806      4.77267         0.000583     -0.001427      0.004882
 -----------------------------------------------------------------------------------
    total drift:                                0.000000      0.000000      0.000000
```

The levels, in eV, are:

```
on the mesh  k = -0.3333 0.3333 0.0000  highest filled 4.2766  lowest empty 6.0429
on the mesh  k = 0.0000 0.0000 0.0000  highest filled 4.0152  lowest empty 5.6984
at an edge   k = 0.0000 0.0000 0.5000  highest filled 4.1095  lowest empty 6.1758
at an edge   k = 0.0000 0.0000 0.0000  highest filled 4.0151  lowest empty 5.6983
```

The gap is 5.6983 − 4.2766 = 1.4217 eV.

At a target of 5.00 GPa the points were:

```
point 1
DAV:  17    -0.507737787930E+03   -0.21341E-06   -0.13356E-05  3136   0.229E-02
   1 F= -.50773779E+03 E0= -.50773779E+03  d E =-.150727E-36
  in kB      46.42766    45.26558    48.58543    -0.62359     0.40726     0.58819
  largest force 120.2 meV/Å
point 2
DAV:  12    -0.507816848786E+03   -0.59517E-08   -0.12508E-05  3984   0.449E-02
   1 F= -.50781685E+03 E0= -.50781685E+03  d E =-.564148E-32
  in kB      47.64951    47.71336    48.18938    -0.26992    -0.00020     0.59399
  largest force 53.3 meV/Å
point 3
DAV:  10    -0.507795310301E+03    0.11455E-05   -0.12509E-05  4312   0.920E-02
   1 F= -.50779531E+03 E0= -.50779531E+03  d E =-.375007E-28
  in kB      48.49731    48.47272    48.13243    -0.09566    -0.16543     0.12171
  largest force 11.7 meV/Å
point 4
DAV:   9    -0.507793339353E+03   -0.14852E-05   -0.17108E-06  2664   0.324E-02
   1 F= -.50779334E+03 E0= -.50779334E+03  d E =-.874163E-26
  in kB      48.68593    48.68934    48.67631    -0.06199    -0.03679    -0.02262
  largest force 12.6 meV/Å
point 5
DAV:   8    -0.507798038157E+03    0.68881E-06   -0.18164E-06  2704   0.447E-02
   1 F= -.50779804E+03 E0= -.50779804E+03  d E =-.262062E-24
  in kB      48.51820    48.48789    48.43524    -0.02188     0.00159    -0.01287
  largest force 16.6 meV/Å
point 6
DAV:   7    -0.507801122232E+03    0.77289E-06   -0.45747E-06  3176   0.449E-02
   1 F= -.50780112E+03 E0= -.50780112E+03  d E =-.199794E-23
  in kB      48.37981    48.33505    48.24485    -0.03774    -0.09480     0.02683
  largest force 8.6 meV/Å
```

The last point's cell, positions and forces are:

```
  volume of cell :      595.56
      direct lattice vectors                 reciprocal lattice vectors
     8.159129357  0.095783031 -0.042719956     0.123314291 -0.061500601  0.005771074
     4.007100127  8.048631517  0.149533174    -0.001696190  0.125864919 -0.041753603
     1.096714505  3.060579991  9.181469115     0.000601387 -0.002336041  0.109621900

 POSITION                                       TOTAL-FORCE (eV/Angst)
 -----------------------------------------------------------------------------------
      5.33783      8.52950      1.76039         0.000017     -0.000093      0.001390
      4.18405      8.57904      5.88453         0.000507      0.002192      0.001391
      6.29863      2.12455      3.06568        -0.001869      0.000533     -0.002026
      5.76954      7.26669      4.08145        -0.001017     -0.001444      0.003875
      9.07889      2.62596      3.40375        -0.000507     -0.002192     -0.001391
      6.96432      9.08044      6.22260         0.001869     -0.000533      0.002026
      7.49340      3.93830      5.20683         0.001017      0.001444     -0.003875
      3.65330      1.22708      2.60670        -0.000167     -0.000170     -0.001249
      2.79449      3.32508      7.61290         0.001725     -0.001411      0.000118
      7.92511      2.67549      7.52790        -0.000017      0.000093     -0.001390
      9.60965      9.97791      6.68158         0.000167      0.000170      0.001249
     10.46845      7.87991      1.67539        -0.001725      0.001411     -0.000118
     11.98002      8.51463      3.55326        -0.004123      0.007183      0.002356
      4.62792      1.57818      4.56937         0.000000     -0.000000      0.000000
      1.28292      2.69036      5.73502         0.004123     -0.007183     -0.002356
      0.00000      0.00000      0.00000         0.000000     -0.000000      0.000000
      6.86044      7.30905      2.43207        -0.000823     -0.000543      0.001152
      5.88754      7.30156      6.09826        -0.001184      0.001308      0.001928
      2.07594      2.42310      1.76743         0.000378      0.000395     -0.001878
      3.72964      5.16523      7.58990         0.000187     -0.001308     -0.001620
      7.93095      9.58461      7.99539         0.000411      0.001277      0.000711
     11.18701      8.78190      7.52086        -0.000378     -0.000395      0.001878
      9.53331      6.03976      1.69838        -0.000187      0.001308      0.001620
      6.40251      3.89594      6.85622         0.000823      0.000543     -0.001152
      5.33199      1.62039      1.29289        -0.000411     -0.001277     -0.000711
      7.37540      3.90344      3.19002         0.001184     -0.001308     -0.001928
      3.94923      4.49483      4.48711         0.000413      0.000209      0.000103
      4.53139      5.08632      0.78022        -0.001790      0.000438     -0.000407
      8.73155      6.11868      8.50806         0.001790     -0.000438      0.000407
      9.31372      6.71016      4.80117        -0.000413     -0.000209     -0.000103
 -----------------------------------------------------------------------------------
    total drift:                                0.000000      0.000000      0.000000
```

The levels, in eV, are:

```
on the mesh  k = -0.3333 0.3333 0.0000  highest filled 4.8610  lowest empty 6.4391
on the mesh  k = 0.0000 0.0000 0.0000  highest filled 4.5263  lowest empty 6.0465
at an edge   k = 0.0000 0.0000 0.5000  highest filled 4.6353  lowest empty 6.5886
at an edge   k = 0.0000 0.0000 0.0000  highest filled 4.5263  lowest empty 6.0465
```

The gap is 6.0465 − 4.8610 = 1.1855 eV.

Together, the points are:

| pressure (GPa) | volume (Å³/atom) | energy (meV/atom) | a, b, c (Å) | space group | gap (eV) | Ca–I (Å) | Ca–O (Å) | Sn–I (Å) | Sn–O (Å) |
| --- | --- | --- | --- | --- | --- | --- | --- | --- | --- |
| -0.737 | 25.523 | 5.71 | 8.3546, 10.0185, 10.4254 | P-1 | 2.079 | 3.2720 | 2.3935 | 3.0279 | 2.1151 |
| 0.000 | 23.509 | 0.00 | 8.3036, 9.5736, 10.2916 | P-1 | 1.951 | 3.2308 | 2.3828 | 3.0430 | 2.1109 |
| 0.756 | 22.490 | 2.13 | 8.2663, 9.3903, 10.1735 | P-1 | 1.855 | 3.2092 | 2.3726 | 3.0613 | 2.1070 |
| 1.479 | 21.768 | 7.02 | 8.2396, 9.2707, 10.0691 | P-1 | 1.692 | 3.1979 | 2.3635 | 3.0863 | 2.1035 |
| 2.985 | 20.762 | 20.71 | 8.1979, 9.1168, 9.9054 | P-1 | 1.422 | 3.1821 | 2.3488 | 3.1347 | 2.0966 |
| 4.996 | 19.852 | 43.15 | 8.1598, 8.9922, 9.7401 | P-1 | 1.185 | 3.1741 | 2.3325 | 3.1820 | 2.0886 |

By 5.00 GPa the crystal's lengths have changed by -5.48% on average, and its mean bond lengths by -1.76% for Ca–I, -2.11% for Ca–O, +4.57% for Sn–I and -1.05% for Sn–O. The columns of bonds follow the same pairs of atoms at every pressure, those that at rest are within 1.2 times an atom's nearest distance and under 1 Å longer than the sum of the covalent radii, or else under 1.1 times that sum, counting only a cation's distances to anions. No kind of bond shortens nearly as much as the cell, so the volume is lost largely by bending or from the spaces between the polyhedra.

The Birch–Murnaghan equation of third order is P = (3K/2)(x⁷ − x⁵)[1 + (3/4)(K′ − 4)(x² − 1)], with x = (V₀/V)^(1/3). With V₀ held at 23.509 Å³/atom, a fit to 6 points gives K = 13.5 ± 0.2 GPa and K′ = 10.13 ± 0.34, where the error bars are the standard errors of the fit. It returns the pressures -0.713 0.000 0.746 1.510 3.014 4.974 GPa, and misses none by more than 0.030. The same equation fitted to the energies, with V₀ free, gives V₀ = 23.464 Å³/atom, K = 13.8 GPa and K′ = 10.11. A single crystal under pressure has the same stress everywhere, so K should equal Reuss's bound from the elastic tensor, which is 14.4 GPa.

The parabola through the three points nearest to zero pressure gives the gap a slope of -150.2 ± 35.3 meV/GPa. Against the logarithm of the volume the slope, which is the gap's deformation potential, is +1.94 ± 0.55 eV. The error bar is the largest change as further points join the fit.

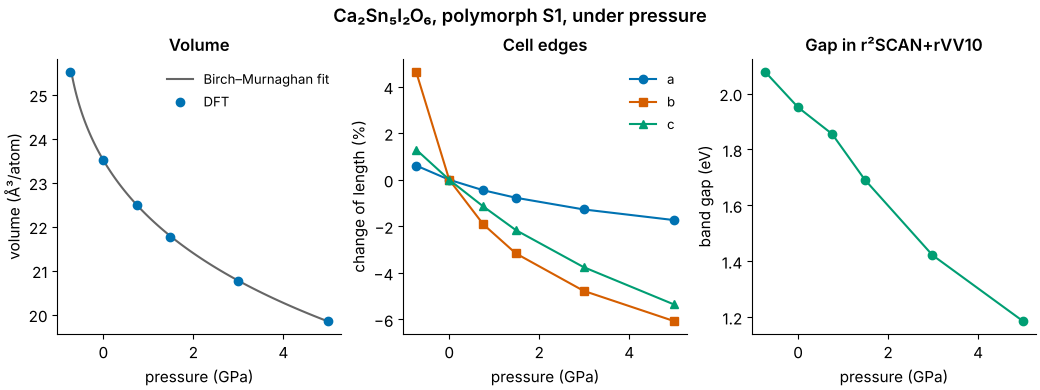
The volume of polymorph S1 against pressure (left), and the change in its cell's edges (middle) and its gap in DFT (right). That is the conventional P-1 cell of these runs, whose a, b and c at rest are 8.30, 9.57 and 10.29 Å. At 5.00 GPa the volume is 15.6% smaller than at rest.

### As a strained film

The (0 0 1) planes are the lattice's most widely spaced, with the normal (0.00, 0.00, 1.00), and are the one orientation tried for a film. That plane is stretched or squeezed equally in all directions, as a substrate would hold it, with a positive misfit for a stretch, while the atoms, the thickness and the tilt of the cell's third axis relax. The cell is bulk crystal, with no surface or interface.

At a misfit of -3.0% the points were:

```
point 1
DAV:  14    -0.508870798075E+03   -0.13987E-05   -0.75728E-06  3296   0.309E-02
   1 F= -.50887080E+03 E0= -.50887080E+03  d E =-.709094E-15
  in kB      21.35923     7.13665    -4.17715     0.95294    -0.46294     0.02651
  largest force 60.6 meV/Å
point 2
DAV:  12    -0.508877895680E+03   -0.37068E-06   -0.65751E-06  3672   0.410E-02
   1 F= -.50887790E+03 E0= -.50887790E+03  d E =-.369642E-40
  in kB      22.24482     8.31821    -2.61109     0.30266     0.08268     0.06921
  largest force 36.0 meV/Å
point 3
DAV:   8    -0.508879372796E+03   -0.56806E-06   -0.10298E-05  3752   0.362E-02
   1 F= -.50887937E+03 E0= -.50887937E+03  d E =-.161521E-35
  in kB      23.44333     9.45028    -1.02009     0.20879     0.24207     0.15492
  largest force 33.8 meV/Å
point 4
DAV:   8    -0.508880330139E+03    0.83524E-06   -0.67510E-06  3360   0.540E-02
   1 F= -.50888033E+03 E0= -.50888033E+03  d E =-.130874E-29
  in kB      22.85340     9.05572    -1.72295     0.11161     0.19335     0.21244
  largest force 21.8 meV/Å
point 5
DAV:  10    -0.508881468740E+03    0.51867E-06   -0.54192E-06  3296   0.532E-02
   1 F= -.50888147E+03 E0= -.50888147E+03  d E =-.903156E-30
  in kB      22.60530     8.72352    -2.13822     0.12946    -0.08961     0.16730
  largest force 16.9 meV/Å
point 6
DAV:  11    -0.508882133071E+03   -0.87894E-08   -0.16405E-06  2472   0.215E-02
   1 F= -.50888213E+03 E0= -.50888213E+03  d E =-.199318E-28
  in kB      22.71799     8.79720    -1.96028     0.11263    -0.21866    -0.00369
  largest force 12.0 meV/Å
point 7
DAV:   8    -0.508882614196E+03    0.10938E-06   -0.81159E-06  3408   0.610E-02
   1 F= -.50888261E+03 E0= -.50888261E+03  d E =-.502919E-27
  in kB      23.07272     9.15824    -1.39539     0.12871    -0.04957    -0.00001
  largest force 10.3 meV/Å
point 8
DAV:   9    -0.508882677013E+03    0.62372E-06   -0.91668E-06  3608   0.363E-02
   1 F= -.50888268E+03 E0= -.50888268E+03  d E =-.185121E-25
  in kB      22.97608     9.20777    -1.36512     0.08505     0.03316    -0.00141
  largest force 9.7 meV/Å
point 9
DAV:   8    -0.508882677634E+03   -0.61050E-06   -0.85076E-06  3560   0.611E-02
   1 F= -.50888268E+03 E0= -.50888268E+03  d E =-.274149E-25
  in kB      22.80637     9.00750    -1.63105     0.06089    -0.01857     0.00437
  largest force 14.4 meV/Å
```

The last point's cell, positions and forces are:

```
  volume of cell :      673.53
      direct lattice vectors                 reciprocal lattice vectors
     8.054520318 -0.010309997 -0.033482200     0.124097984 -0.056443104  0.003932221
     3.845434602  8.452544173 -0.031242737     0.000001900  0.118173898 -0.035931494
     1.053000549  3.003305153  9.877526361     0.000420665  0.000182458  0.101139600

 POSITION                                       TOTAL-FORCE (eV/Angst)
 -----------------------------------------------------------------------------------
      1.21878      0.60842      1.75236         0.000857     -0.000305      0.000205
      3.97408      8.91203      6.00144        -0.000279      0.000454      0.000054
      6.20914      2.10208      3.42805        -0.000257      0.000250     -0.001048
      5.54025      7.66848      4.09980        -0.000434     -0.000912      0.000466
      8.97887      2.53351      3.81136         0.000279     -0.000454     -0.000054
      6.74382      9.34346      6.38475         0.000257     -0.000250      0.001048
      7.41271      3.77706      5.71300         0.000434      0.000912     -0.000466
      3.58756      1.26597      2.84463         0.000229      0.000016      0.000479
      2.83356      3.10058      8.28517         0.000794      0.000101     -0.000900
     11.73418     10.83712      8.06044        -0.000857      0.000305     -0.000205
      9.36540     10.17957      6.96818        -0.000229     -0.000016     -0.000479
     10.11940      8.34496      1.52763        -0.000794     -0.000101      0.000900
     11.69737      8.88103      3.61145        -0.000236      0.013872      0.003775
      4.55376      1.49650      4.92202         0.000000     -0.000000      0.000000
      1.25559      2.56451      6.20135         0.000236     -0.013872     -0.003775
      0.00000      0.00000      0.00000         0.000000     -0.000000      0.000000
      6.55602      7.76417      2.39099         0.000625     -0.001581     -0.000058
      5.63008      7.56172      6.13215         0.001502     -0.000767     -0.000806
      2.00087      2.53596      2.08983        -0.001283      0.000540      0.000215
      3.67579      4.98354      8.15843         0.000913     -0.000949      0.000522
      7.67374      9.67683      8.22286         0.000561     -0.001180      0.000060
     10.95208      8.90958      7.72297         0.001283     -0.000540     -0.000215
      9.27717      6.46200      1.65437        -0.000913      0.000949     -0.000522
      6.39693      3.68137      7.42181        -0.000625      0.001581      0.000058
      5.27922      1.76871      1.58994        -0.000561      0.001180     -0.000060
      7.32287      3.88382      3.68065        -0.001502      0.000767      0.000806
      3.77069      4.47519      5.11180        -0.000431      0.000084      0.000271
      4.33188      5.55253      1.07678        -0.000503      0.000984      0.004255
      8.62107      5.89301      8.73602         0.000503     -0.000984     -0.004255
      9.18226      6.97035      4.70100         0.000431     -0.000084     -0.000271
 -----------------------------------------------------------------------------------
    total drift:                                0.000000      0.000000     -0.000000
```

The levels, in eV, are:

```
on the mesh  k = 0.0000 0.3333 0.0000  highest filled 3.3854  lowest empty 5.3304
on the mesh  k = 0.0000 0.0000 0.0000  highest filled 3.3501  lowest empty 5.2046
at an edge   k = 0.0000 0.0000 0.5000  highest filled 3.3791  lowest empty 5.4986
at an edge   k = 0.0000 0.0000 0.0000  highest filled 3.3501  lowest empty 5.2046
```

The gap is 5.2046 − 3.3854 = 1.8192 eV.

At a misfit of -1.5% the points were:

```
point 1
DAV:  17    -0.509041300711E+03   -0.47874E-06   -0.12062E-06  2592   0.207E-02
   1 F= -.50904130E+03 E0= -.50904130E+03  d E =-.424747E-16
  in kB       9.23851     1.57454    -2.87396     0.14110    -0.44629     0.00662
  largest force 82.2 meV/Å
point 2
DAV:  11    -0.509045513939E+03   -0.12660E-05   -0.31528E-06  2968   0.466E-02
   1 F= -.50904551E+03 E0= -.50904551E+03  d E =-.758882E-36
  in kB       9.97742     2.85681    -1.64596     0.16681    -0.09759     0.08528
  largest force 19.2 meV/Å
point 3
DAV:   8    -0.509045870540E+03    0.53195E-07   -0.34777E-06  2904   0.509E-02
   1 F= -.50904587E+03 E0= -.50904587E+03  d E =-.116641E-28
  in kB      10.18590     3.25277    -1.28582     0.00129    -0.03926     0.03887
  largest force 10.4 meV/Å
point 4
DAV:   8    -0.509045860090E+03   -0.12390E-05   -0.16416E-06  2496   0.332E-02
   1 F= -.50904586E+03 E0= -.50904586E+03  d E =-.602391E-30
  in kB       9.93191     2.96566    -1.62542     0.00697    -0.06446     0.01402
  largest force 13.1 meV/Å
point 5
DAV:   7    -0.509045887810E+03    0.14428E-06   -0.45941E-06  3088   0.315E-02
   1 F= -.50904589E+03 E0= -.50904589E+03  d E =-.953980E-28
  in kB      10.10039     3.12442    -1.43183    -0.00461    -0.07024     0.01412
  largest force 6.3 meV/Å
```

The last point's cell, positions and forces are:

```
  volume of cell :      688.97
      direct lattice vectors                 reciprocal lattice vectors
     8.179081337 -0.010306186 -0.015327098     0.122200198 -0.055591671  0.003803326
     3.904917039  8.583498253 -0.002792845     0.000078360  0.116455094 -0.036490554
     1.092474349  3.072445343  9.807675593     0.000190993 -0.000053715  0.101956511

 POSITION                                       TOTAL-FORCE (eV/Angst)
 -----------------------------------------------------------------------------------
      1.26326      0.64751      1.71984         0.000580      0.000425      0.000094
      4.06017      9.07655      5.99949         0.000021     -0.000042     -0.001184
      6.32006      2.13745      3.43159         0.000274     -0.000328      0.000035
      5.63294      7.84564      4.09310         0.000311     -0.000014     -0.001794
      9.11630      2.56909      3.79007        -0.000021      0.000042      0.001184
      6.85642      9.50819      6.35797        -0.000274      0.000328     -0.000035
      7.54354      3.79999      5.69645        -0.000311      0.000014      0.001794
      3.65707      1.30724      2.81901         0.000361      0.000399      0.000022
      2.88497      3.12085      8.22813         0.000389     -0.000150      0.000096
     11.91322     10.99812      8.06971        -0.000580     -0.000425     -0.000094
      9.51940     10.33840      6.97054        -0.000361     -0.000399     -0.000022
     10.29151      8.52479      1.56143        -0.000389      0.000150     -0.000096
     11.89938      9.05350      3.62743         0.000444      0.003676     -0.005103
      4.63578      1.53107      4.89617        -0.000000      0.000000     -0.000000
      1.27710      2.59214      6.16213        -0.000444     -0.003676      0.005103
      0.00000      0.00000      0.00000        -0.000000      0.000000     -0.000000
      6.66678      7.93975      2.39248        -0.000195      0.001436     -0.000823
      5.72260      7.72820      6.12251         0.000524     -0.000833     -0.002864
      2.04960      2.57437      2.06780         0.000764      0.001815      0.001208
      3.72334      5.00555      8.10538        -0.000005     -0.000114      0.001526
      7.79406      9.82747      8.19690        -0.000478     -0.000758     -0.001349
     11.12688      9.07127      7.72175        -0.000764     -0.001815     -0.001208
      9.45313      6.64009      1.68417         0.000005      0.000114     -0.001526
      6.50970      3.70589      7.39708         0.000195     -0.001436      0.000823
      5.38241      1.81816      1.59266         0.000478      0.000758      0.001349
      7.45387      3.91743      3.66704        -0.000524      0.000833      0.002864
      3.82752      4.53405      5.08139         0.000145      0.000119      0.002562
      4.36008      5.69696      1.13346         0.000610     -0.000068      0.001334
      8.81639      5.94868      8.65610        -0.000610      0.000068     -0.001334
      9.34895      7.11159      4.70817        -0.000145     -0.000119     -0.002562
 -----------------------------------------------------------------------------------
    total drift:                                0.000000      0.000000      0.000000
```

The levels, in eV, are:

```
on the mesh  k = 0.0000 0.0000 0.5000  highest filled 3.1821  lowest empty 5.3071
on the mesh  k = 0.0000 0.0000 0.0000  highest filled 3.1512  lowest empty 5.0698
at an edge   k = 0.0000 0.0000 0.5000  highest filled 3.1821  lowest empty 5.3071
at an edge   k = 0.0000 0.0000 0.0000  highest filled 3.1512  lowest empty 5.0697
```

The gap is 5.0697 − 3.1821 = 1.8876 eV.

At a misfit of +1.5% the points were:

```
point 1
DAV:  17    -0.509046189544E+03   -0.27759E-06   -0.14450E-06  2568   0.203E-02
   1 F= -.50904619E+03 E0= -.50904619E+03  d E =-.226026E-32
  in kB     -11.35135    -4.21223    -0.44017    -0.19734    -0.03841     0.26135
  largest force 38.0 meV/Å
point 2
DAV:  11    -0.509048660042E+03    0.77227E-06   -0.41986E-06  2976   0.403E-02
   1 F= -.50904866E+03 E0= -.50904866E+03  d E =-.696275E-22
  in kB     -11.77916    -4.87501    -1.53716     0.45955    -0.21186     0.16721
  largest force 22.6 meV/Å
point 3
DAV:   8    -0.509049217845E+03    0.10130E-05   -0.13506E-05  4008   0.430E-02
   1 F= -.50904922E+03 E0= -.50904922E+03  d E =-.184006E-16
  in kB     -11.69460    -4.72401    -1.64129     0.41571    -0.14508     0.16221
  largest force 18.6 meV/Å
point 4
DAV:   8    -0.509049493970E+03    0.80777E-06   -0.29506E-06  2880   0.404E-02
   1 F= -.50904949E+03 E0= -.50904949E+03  d E =-.176162E-15
  in kB     -11.36582    -4.37357    -1.30164     0.20442    -0.08577     0.10395
  largest force 16.6 meV/Å
point 5
DAV:   8    -0.509049536587E+03   -0.95809E-06   -0.38060E-06  3048   0.509E-02
   1 F= -.50904954E+03 E0= -.50904954E+03  d E =-.180748E-14
  in kB     -11.36431    -4.33641    -1.31487     0.10523    -0.03074     0.01086
  largest force 11.1 meV/Å
point 6
DAV:   7    -0.509049570861E+03    0.11578E-05   -0.12004E-05  3904   0.326E-02
   1 F= -.50904957E+03 E0= -.50904957E+03  d E =-.975699E-14
  in kB     -11.49669    -4.48656    -1.45678     0.10614    -0.06727     0.01497
  largest force 5.0 meV/Å
```

The last point's cell, positions and forces are:

```
  volume of cell :      721.68
      direct lattice vectors                 reciprocal lattice vectors
     8.428192655 -0.010670219  0.012528885     0.118575953 -0.053949238  0.003461579
     4.023854817  8.844910569  0.012642938     0.000198122  0.113022154 -0.037021335
     1.159049561  3.168566353  9.679494929    -0.000153740 -0.000077794  0.103355051

 POSITION                                       TOTAL-FORCE (eV/Angst)
 -----------------------------------------------------------------------------------
      1.34466      0.71409      1.65847         0.000851     -0.002174      0.000776
      4.22874      9.38480      5.95489        -0.001327      0.001264      0.000162
      6.53278      2.18185      3.43339        -0.000286     -0.001145     -0.000510
      5.81640      8.18628      4.04083        -0.001683     -0.001547      0.000693
      9.38235      2.61801      3.74978         0.001327     -0.001264     -0.000162
      7.07831      9.82096      6.27127         0.000286      0.001145      0.000510
      7.79469      3.81653      5.66384         0.001683      0.001547     -0.000693
      3.79441      1.36889      2.76699         0.000207     -0.001601      0.000252
      2.97143      3.13543      8.12987         0.001213      0.001750     -0.000619
     12.26643     11.28872      8.04620        -0.000851      0.002174     -0.000776
      9.81669     10.63392      6.93767        -0.000207      0.001601     -0.000252
     10.63967      8.86738      1.57480        -0.001213     -0.001750      0.000619
     12.29821      9.37424      3.61344         0.001864     -0.000557     -0.004665
      4.79362      1.57895      4.84601         0.000000      0.000000     -0.000000
      1.31289      2.62857      6.09123        -0.001864      0.000557      0.004665
      0.00000      0.00000      0.00000         0.000000      0.000000      0.000000
      6.88254      8.27670      2.35377         0.000454     -0.001554     -0.000245
      5.90855      8.04627      6.06484        -0.002972     -0.000250     -0.002250
      2.13903      2.63651      2.03818         0.000524      0.001765      0.001260
      3.80185      5.02276      8.02965        -0.000084      0.000594      0.001228
      8.02716     10.11077      8.11240        -0.001163     -0.000228      0.000967
     11.47206      9.36630      7.66649        -0.000524     -0.001765     -0.001260
      9.80924      6.98005      1.67501         0.000084     -0.000594     -0.001228
      6.72856      3.72611      7.35090        -0.000454      0.001554      0.000245
      5.58393      1.89204      1.59226         0.001163      0.000228     -0.000967
      7.70255      3.95653      3.63982         0.002972      0.000250      0.002250
      3.92231      4.61938      5.03179         0.000431      0.000572     -0.000310
      4.39141      5.97581      1.19645        -0.001736      0.001655     -0.002036
      9.21969      6.02700      8.50822         0.001736     -0.001655      0.002036
      9.68879      7.38342      4.67288        -0.000431     -0.000572      0.000310
 -----------------------------------------------------------------------------------
    total drift:                                0.000000      0.000000      0.000000
```

The levels, in eV, are:

```
on the mesh  k = 0.0000 0.0000 0.5000  highest filled 2.7702  lowest empty 4.8960
on the mesh  k = 0.0000 0.0000 0.0000  highest filled 2.7507  lowest empty 4.7876
at an edge   k = 0.0000 0.0000 0.5000  highest filled 2.7702  lowest empty 4.8960
at an edge   k = 0.0000 0.0000 0.0000  highest filled 2.7507  lowest empty 4.7877
```

The gap is 4.7876 − 2.7702 = 2.0174 eV.

At a misfit of +3.0% the points were:

```
point 1
DAV:  17    -0.508908248265E+03   -0.81139E-06   -0.17748E-06  2600   0.181E-02
   1 F= -.50890825E+03 E0= -.50890825E+03  d E =-.543598E-39
  in kB     -19.68096    -5.56427     0.61108    -0.68570     0.26170     0.36449
  largest force 63.0 meV/Å
point 2
DAV:  13    -0.508921224676E+03    0.19135E-06   -0.34683E-06  2928   0.417E-02
   1 F= -.50892122E+03 E0= -.50892122E+03  d E =-.669451E-22
  in kB     -20.53499    -7.13850    -1.76691    -0.08918    -0.12591     0.03344
  largest force 34.2 meV/Å
point 3
DAV:  10    -0.508923065997E+03   -0.12450E-05   -0.30493E-06  2808   0.387E-02
   1 F= -.50892307E+03 E0= -.50892307E+03  d E =-.177320E-11
  in kB     -20.30703    -6.68126    -1.73374    -0.03607    -0.05957    -0.04449
  largest force 15.6 meV/Å
point 4
DAV:   9    -0.508923651646E+03   -0.12800E-06   -0.74370E-06  3632   0.325E-02
   1 F= -.50892365E+03 E0= -.50892365E+03  d E =-.781243E-32
  in kB     -20.15808    -6.39516    -1.53732     0.06451    -0.03484    -0.01725
  largest force 14.9 meV/Å
point 5
DAV:   9    -0.508923468526E+03    0.13823E-05   -0.40978E-06  2904   0.345E-02
   1 F= -.50892347E+03 E0= -.50892347E+03  d E =-.642087E-30
  in kB     -20.12875    -6.40623    -1.40882    -0.01833    -0.04228    -0.00170
  largest force 16.7 meV/Å
point 6
DAV:   8    -0.508923706439E+03    0.82407E-06   -0.80111E-06  3672   0.343E-02
   1 F= -.50892371E+03 E0= -.50892371E+03  d E =-.776387E-28
  in kB     -20.28073    -6.53074    -1.59888     0.04565    -0.05197     0.00292
  largest force 14.6 meV/Å
point 7
DAV:   7    -0.508923738043E+03   -0.11052E-07   -0.10378E-06  2400   0.213E-02
   1 F= -.50892374E+03 E0= -.50892374E+03  d E =-.221652E-31
  in kB     -20.01336    -6.31241    -1.29390     0.01893    -0.03388     0.01512
  largest force 4.1 meV/Å
```

The last point's cell, positions and forces are:

```
  volume of cell :      739.03
      direct lattice vectors                 reciprocal lattice vectors
     8.552752907 -0.010840818  0.023691338     0.116845193 -0.053154717  0.003195116
     4.083311525  8.975654507 -0.005303635     0.000243370  0.111279944 -0.036938442
     1.188291176  3.190299682  9.618856228    -0.000287657  0.000192278  0.103934228

 POSITION                                       TOTAL-FORCE (eV/Angst)
 -----------------------------------------------------------------------------------
      1.38652      0.72371      1.63202        -0.001357      0.001431      0.001437
      4.31001      9.53160      5.91153         0.001187      0.000182     -0.001090
      6.63627      2.18638      3.43082         0.000091     -0.000592      0.001283
      5.90223      8.33755      3.99659         0.000392     -0.000380      0.000346
      9.51435      2.62351      3.72571        -0.001187     -0.000182      0.001090
      7.18809      9.96873      6.20642        -0.000091      0.000592     -0.001283
      7.92212      3.81756      5.64065        -0.000392      0.000380     -0.000346
      3.86453      1.37036      2.74391        -0.000316      0.001059      0.000733
      3.00124      3.14230      8.07280        -0.000200     -0.000774      0.001244
     12.43783     11.43141      8.00522         0.001357     -0.001431     -0.001437
      9.95983     10.78476      6.89333         0.000316     -0.001059     -0.000733
     10.82311      9.01281      1.56444         0.000200      0.000774     -0.001244
     12.49610      9.51555      3.58252        -0.000595      0.003231     -0.002424
      4.87052      1.58973      4.82127        -0.000000      0.000000     -0.000000
      1.32826      2.63956      6.05473         0.000595     -0.003231      0.002424
      0.00000      0.00000      0.00000        -0.000000      0.000000      0.000000
      6.98716      8.41758      2.31696         0.000069      0.002819     -0.001311
      5.99897      8.19859      6.01925         0.000651     -0.000246     -0.001543
      2.18621      2.64206      2.02619        -0.001422      0.002515      0.000184
      3.82948      5.03019      7.98232         0.000935     -0.001742      0.002233
      8.14109     10.25871      8.04627         0.001038     -0.003612      0.000321
     11.63815      9.51306      7.61106         0.001422     -0.002515     -0.000184
      9.99488      7.12493      1.65493        -0.000935      0.001742     -0.002233
      6.83720      3.73753      7.32028        -0.000069     -0.002819      0.001311
      5.68327      1.89641      1.59097        -0.001038      0.003612     -0.000321
      7.82539      3.95653      3.61800        -0.000651      0.000246      0.001543
      3.96215      4.64333      4.98922        -0.000256     -0.000075      0.001527
      4.40375      6.09850      1.17625         0.000369      0.000384      0.001459
      9.42061      6.05661      8.46100        -0.000369     -0.000384     -0.001459
      9.86221      7.51178      4.64802         0.000256      0.000075     -0.001527
 -----------------------------------------------------------------------------------
    total drift:                               -0.000000     -0.000000     -0.000000
```

The levels, in eV, are:

```
on the mesh  k = 0.0000 0.0000 0.5000  highest filled 2.5519  lowest empty 4.6899
on the mesh  k = 0.0000 0.0000 0.0000  highest filled 2.5414  lowest empty 4.6323
at an edge   k = 0.0000 0.0000 0.5000  highest filled 2.5519  lowest empty 4.6898
at an edge   k = 0.0000 0.0000 0.0000  highest filled 2.5414  lowest empty 4.6323
```

The gap is 4.6323 − 2.5519 = 2.0804 eV.

The stress that the unstrained cell keeps does work on any strain, which would favour one sign. So the strain energy is the energy less V₀ σ₀:ε, where ε is the whole strain of the relaxed cell. Together, the points are:

| misfit (%) | energy (meV/atom) | strain energy (meV/atom) | from the elastic tensor (meV/atom) | mean tension in the plane (GPa) | strain along the normal (%) | space group | gap (eV) |
| --- | --- | --- | --- | --- | --- | --- | --- |
| -3.0 | 7.10 | 7.14 | 6.26 | -1.734 | 1.50 | P-1 | 1.819 |
| -1.5 | 1.66 | 1.68 | 1.56 | -0.801 | 0.69 | P-1 | 1.888 |
| 0.0 | 0.00 | 0.00 | 0.00 | 0.000 | 0.00 | P-1 | 1.951 |
| 1.5 | 1.53 | 1.51 | 1.56 | 0.665 | -0.67 | P-1 | 2.017 |
| 3.0 | 5.73 | 5.68 | 6.26 | 1.185 | -1.23 | P-1 | 2.080 |

The elastic tensor gives this plane a biaxial modulus M of 47.4 GPa, an energy of M e² per volume, and a strain along the normal of -0.45 e. The strain energies depart from that as the response stops being linear.

A strain can split a band edge or change which band it is, so the gap's slope is given for each side, from the unstrained point and the nearest other. For each 1% by which the misfit rises it is +42 ± 2 meV when squeezed and +44 ± 1 meV when stretched. The error bar is the change when the further point is used instead.

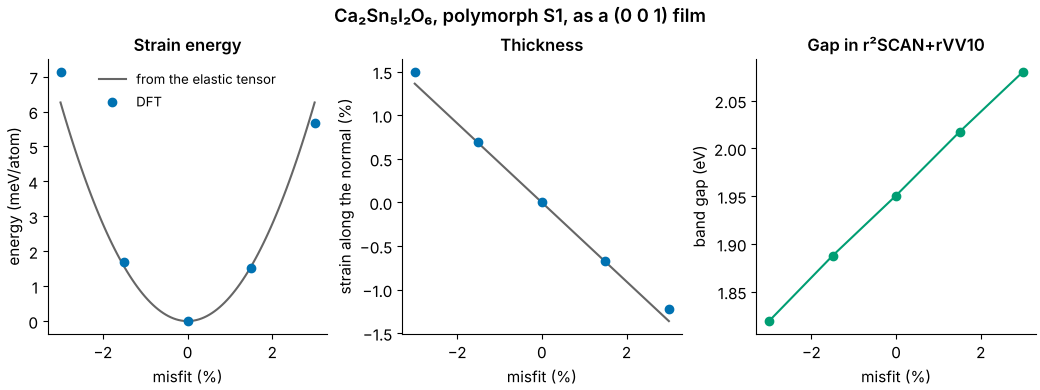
The strain energy of polymorph S1 when its (0 0 1) plane is stretched or squeezed equally in all directions (left), and its strain along the normal (middle) and its gap in DFT (right). The grey lines are what the elastic tensor predicts.

### How far to trust it

The error bars are those of the fits, and leave out the functional's error and the effect of temperature. These runs follow this polymorph alone, in its own cell and symmetry, so they would miss most transitions. These gaps are those of r²SCAN+rVV10, which are usually too small, so their changes mean more than their sizes.

## Ideal strength of Ca2Sn5I2O6, polymorph S1

The ideal strength is the highest stress that a perfect crystal bears before it gives way. A real one fails at its flaws far sooner, but the ideal strength sets the limit, and shows which bonds go first and whether shear or tension is the easier way to fail.

The settings and the unstrained structure are those of the elastic constants: VASP with plane waves up to 600 eV and r²SCAN+rVV10, in a cell of 30 atoms with a 3×3×2 k-mesh. There is no spin polarisation or spin–orbit coupling. A load is applied in steps, each to the last one's relaxed cell. One strain is imposed, and the other five and the atoms relax until those stresses match the unstrained cell's, to forces under 10 meV/Å, or 20 after eight points. A relaxation starts from a guess in the open learned potential PET-OMat, where that stays near the start. That guess could break a bond too soon, so where the stress falls by over 3% straight after its highest, the step is done again without it. A load ends once its stress has fallen by about 2% from its highest, or after twelve steps, or at a step that doesn't settle. So only the first peak is found, which may be a slip or a change of structure rather than a fracture. The first pull is across the most widely spaced planes. The shear slides the most widely spaced planes along their shortest repeat, in one sense only. The cell keeps whatever symmetry the load leaves it, so a weaker way of failing that breaks that symmetry, or needs a larger cell, would be missed. The numbers of k-points and of points in the Fourier grids stay as they were, so along a stretch the k-mesh gets finer and the grids coarser.

For each point the listings have VASP's last cycle, its energy in eV and its stress, and then the largest force. The stress is in kbar, in the order xx, yy, zz, xy, yz, zx, and is positive in compression. In the tables it is multiplied by −0.1 and resolved on the load. It is the true stress, and the strain is the engineering one. Normal stresses first have the finite basis's offset taken off, which is 0.127 GPa, with tension positive, times the unstrained volume over the cell's own. The unstrained cell keeps a stress of 0.009 0.011 0.020 0.006 -0.001 0.004 GPa, with tension positive and in the order xx, yy, zz, yz, xz, xy. Indices are the conventional cell's, and Cartesian directions refer to the frame that has x along a and y in the plane of a and b. The unstrained cell's last point was:

```
DAV:  14    -0.509095612494E+03   -0.32996E-08   -0.43284E-08  1920   0.398E-03
   1 F= -.50909561E+03 E0= -.50909561E+03  d E =-.442781E-15
  in kB      -1.36249    -1.37904    -1.47151    -0.04361    -0.05636     0.00752
```

Gaps are followed on the k-mesh alone, whose points are in the calculated cell's reciprocal vectors, so the true one may be smaller.

The levels, in eV, are:

```
on the mesh  k = 0.0000 0.0000 0.5000  highest filled 2.9737  lowest empty 5.0974
on the mesh  k = 0.0000 0.0000 0.0000  highest filled 2.9475  lowest empty 4.9244
```

The gap is 4.9244 − 2.9737 = 1.9507 eV.

### The pull across (0 0 1)

In Cartesian axes the pull is along (0.00, 0.00, 1.00). Each step adds a strain of 3% to the last cell. Step 2, where the stress falls, started without a guess.

Step 1:

```
point 1
DAV:  17    -0.508835439353E+03    0.14079E-05   -0.93414E-07  2592   0.211E-02
   1 F= -.50883544E+03 E0= -.50883544E+03  d E =-.824027E-28
  in kB     -13.02809    -8.70967   -38.66971    -0.58754     0.35335     2.29915
  largest force 760.3 meV/Å
point 2
DAV:  14    -0.509024509923E+03    0.26919E-06   -0.46896E-06  3128   0.433E-02
   1 F= -.50902451E+03 E0= -.50902451E+03  d E =-.862377E-21
  in kB      -0.88183    -1.67203    -8.16369    -0.10219    -0.90484     0.29520
  largest force 113.1 meV/Å
point 3
DAV:  12    -0.509026023674E+03   -0.12381E-05   -0.56632E-06  3280   0.344E-02
   1 F= -.50902602E+03 E0= -.50902602E+03  d E =-.122992E-18
  in kB      -1.12589    -1.56028   -11.00383     0.82399    -0.47283    -0.06264
  largest force 77.0 meV/Å
point 4
DAV:  11    -0.509035562502E+03   -0.85698E-06   -0.13133E-05  4224   0.539E-02
   1 F= -.50903556E+03 E0= -.50903556E+03  d E =-.107018E-17
  in kB      -0.43996    -0.30803   -10.43483    -0.07806    -0.01085     0.11704
  largest force 50.2 meV/Å
point 5
DAV:  11    -0.509036528411E+03   -0.21669E-06   -0.28386E-06  2688   0.285E-02
   1 F= -.50903653E+03 E0= -.50903653E+03  d E =-.289271E-14
  in kB      -1.06771    -1.06023    -9.21238    -0.16037     0.00247     0.09791
  largest force 13.5 meV/Å
point 6
DAV:   8    -0.509036572335E+03   -0.10267E-05   -0.31380E-06  2832   0.313E-02
   1 F= -.50903657E+03 E0= -.50903657E+03  d E =-.158349E-13
  in kB      -1.96117    -2.09347    -9.72120    -0.08227    -0.00596     0.03045
  largest force 10.2 meV/Å
point 7
DAV:  14    -0.509037000038E+03    0.84375E-06   -0.17338E-06  2208   0.240E-02
   1 F= -.50903700E+03 E0= -.50903700E+03  d E =-.382828E-13
  in kB      -1.54411    -1.63261    -9.59648     0.04306     0.01988    -0.02272
  largest force 10.6 meV/Å
point 8
DAV:   8    -0.509037105203E+03   -0.19369E-06   -0.25318E-06  2800   0.278E-02
   1 F= -.50903711E+03 E0= -.50903711E+03  d E =-.530037E-13
  in kB      -0.97070    -0.98200    -9.09021     0.01482     0.01351     0.01098
  largest force 9.2 meV/Å
point 9
DAV:   7    -0.509037081172E+03   -0.11134E-05   -0.14588E-05  4704   0.453E-02
   1 F= -.50903708E+03 E0= -.50903708E+03  d E =-.268171E-12
  in kB      -1.56845    -1.44424    -9.55033    -0.07381     0.04178     0.04015
  largest force 11.7 meV/Å
```

The last point's cell, positions and forces are:

```
  volume of cell :      719.93
      direct lattice vectors                 reciprocal lattice vectors
     8.282197670  0.013274380 -0.004142099     0.120830814 -0.055374364  0.002323325
     3.979064606  8.674541073 -0.192147859    -0.000200298  0.114638270 -0.033113150
     1.128337301  2.880187052  9.964429663     0.000046366  0.002187595  0.099719406

 POSITION                                       TOTAL-FORCE (eV/Angst)
 -----------------------------------------------------------------------------------
      1.28627      0.64578      1.74256         0.001061     -0.000066     -0.000501
      4.16517      9.04928      5.86961        -0.003557     -0.002603      0.003363
      6.40777      2.06115      3.54632        -0.001235     -0.000304     -0.003203
      5.76097      7.90609      3.92406         0.002860      0.001039     -0.007458
      9.22443      2.51873      3.89853         0.003557      0.002603     -0.003363
      6.98183      9.50685      6.22182         0.001235      0.000304      0.003203
      7.62863      3.66191      5.84408        -0.002860     -0.001039      0.007458
      3.71545      1.28684      2.87419         0.002054      0.003079     -0.000032
      2.93332      2.94936      8.37778        -0.001926      0.000109     -0.001137
     12.10333     10.92222      8.02558        -0.001061      0.000066      0.000501
      9.67415     10.28117      6.89395        -0.002054     -0.003079      0.000032
     10.45628      8.61865      1.39036         0.001926     -0.000109      0.001137
     12.10292      9.10098      3.49822        -0.000222     -0.005267     -0.000857
      4.70527      1.44673      4.98014         0.000000      0.000000     -0.000000
      1.28667      2.46703      6.26992         0.000222      0.005267      0.000857
      0.00000      0.00000      0.00000         0.000000      0.000000     -0.000000
      6.77957      8.01928      2.20898        -0.004338     -0.000424      0.010859
      5.85065      7.71798      5.94926         0.000101      0.000555     -0.002759
      2.07660      2.55786      2.17624        -0.001088      0.000424      0.000206
      3.73619      4.84463      8.26779        -0.000102     -0.000517      0.002607
      7.91611      9.74851      8.07474         0.002711      0.001231     -0.003017
     11.31300      9.01014      7.59190         0.001088     -0.000424     -0.000206
      9.65341      6.72337      1.50035         0.000102      0.000517     -0.002607
      6.61003      3.54872      7.55916         0.004338      0.000424     -0.010859
      5.47349      1.81949      1.69340        -0.002711     -0.001231      0.003017
      7.53895      3.85002      3.81888        -0.000101     -0.000555      0.002759
      3.84611      4.45037      5.24069         0.001722      0.002431      0.003951
      4.39315      5.78382      1.02523        -0.001868     -0.004165     -0.000590
      8.99645      5.78418      8.74291         0.001868      0.004165      0.000590
      9.54349      7.11763      4.52745        -0.001722     -0.002431     -0.003951
 -----------------------------------------------------------------------------------
    total drift:                                0.000000      0.000000      0.000000
```

The levels, in eV, are:

```
on the mesh  k = 0.0000 0.3333 0.5000  highest filled 2.7903  lowest empty 4.9937
on the mesh  k = 0.0000 0.0000 0.0000  highest filled 2.7649  lowest empty 4.7736
```

The gap is 4.7736 − 2.7903 = 1.9833 eV.

Step 2:

```
point 1
DAV:  18    -0.508679712469E+03    0.84875E-06   -0.23713E-06  2864   0.252E-02
   1 F= -.50867971E+03 E0= -.50867971E+03  d E =-.218152E-22
  in kB     -12.46274    -8.24359   -44.43071    -0.60174     0.66102     2.28163
  largest force 779.8 meV/Å
point 2
DAV:  13    -0.508880746417E+03   -0.10999E-05   -0.14397E-05  4120   0.725E-02
   1 F= -.50888075E+03 E0= -.50888075E+03  d E =-.554336E-29
  in kB      -1.00557    -1.63250   -14.84469     0.31677    -1.20172    -0.23448
  largest force 104.1 meV/Å
point 3
DAV:  13    -0.508910654004E+03   -0.15768E-06   -0.31404E-06  2832   0.624E-02
   1 F= -.50891065E+03 E0= -.50891065E+03  d E =-.211432E-29
  in kB      -0.27449    -0.44758   -14.03368     0.56516    -0.95175    -0.12332
  largest force 50.5 meV/Å
point 4
DAV:  13    -0.508935091835E+03   -0.34406E-06   -0.14535E-06  2664   0.279E-02
   1 F= -.50893509E+03 E0= -.50893509E+03  d E =-.129946E-29
  in kB      -1.04956    -0.60864   -13.44152     0.34645    -0.29803     0.12982
  largest force 78.0 meV/Å
point 5
DAV:  13    -0.508959228788E+03   -0.72669E-06   -0.19902E-06  2712   0.543E-02
   1 F= -.50895923E+03 E0= -.50895923E+03  d E =-.273697E-33
  in kB      -1.41359    -0.94608   -11.04082     0.24999    -0.02223     0.14623
  largest force 72.4 meV/Å
point 6
DAV:  13    -0.508982946351E+03    0.72000E-06   -0.26650E-06  2864   0.323E-02
   1 F= -.50898295E+03 E0= -.50898295E+03  d E =-.485715E-34
  in kB      -1.61889    -1.39238    -7.51791     0.02565    -0.08156     0.11905
  largest force 39.1 meV/Å
point 7
DAV:  13    -0.508994036309E+03    0.84237E-07   -0.37551E-06  2944   0.585E-02
   1 F= -.50899404E+03 E0= -.50899404E+03  d E =-.534177E-11
  in kB      -1.28794    -0.41818    -4.08860    -0.00837     0.14871     0.07030
  largest force 33.0 meV/Å
point 8
DAV:  11    -0.508994641233E+03   -0.71210E-06   -0.41926E-06  2968   0.355E-02
   1 F= -.50899464E+03 E0= -.50899464E+03  d E =-.516269E-11
  in kB      -1.30724    -1.97131    -2.71147    -0.19006    -0.20313    -0.10128
  largest force 53.9 meV/Å
point 9
DAV:   8    -0.508995362996E+03    0.22349E-06   -0.42478E-06  3096   0.651E-02
   1 F= -.50899536E+03 E0= -.50899536E+03  d E =-.380470E-40
  in kB      -1.31698    -1.37218    -3.34050    -0.02336     0.00568     0.05954
  largest force 19.0 meV/Å
```

The last point's cell, positions and forces are:

```
  volume of cell :      726.19
      direct lattice vectors                 reciprocal lattice vectors
     8.323442647  0.203940786 -0.053884907     0.121591271 -0.059444326 -0.001209116
     4.199545291  8.606928368 -0.831194078    -0.002981244  0.115316564 -0.024059924
     1.139870495  2.127071943 10.053581033     0.000405223  0.009215352  0.097471376

 POSITION                                       TOTAL-FORCE (eV/Angst)
 -----------------------------------------------------------------------------------
      1.29703      0.61755      1.73532         0.001038     -0.001437      0.001200
      4.42437      8.48844      5.17490        -0.000593      0.001045      0.001604
      6.41712      1.92800      3.63419         0.002505     -0.000503      0.003255
      6.04619      7.61396      3.12917         0.002311     -0.004554     -0.006446
      9.23849      2.44950      3.99360         0.000593     -0.001045     -0.001604
      7.24574      9.00995      5.53431        -0.002505      0.000503     -0.003255
      7.61667      3.32398      6.03933        -0.002311      0.004554      0.006446
      3.73005      1.19258      2.89692        -0.000334     -0.000825      0.000435
      2.94044      2.31003      8.51363        -0.001452     -0.002335      0.001516
     12.36583     10.32039      7.43318        -0.001038      0.001437     -0.001200
      9.93281      9.74536      6.27158         0.000334      0.000825     -0.000435
     10.72242      8.62791      0.65487         0.001452      0.002335     -0.001516
     12.38736      8.95793      2.77701        -0.006144      0.006268     -0.016901
      4.73166      1.16551      4.99985        -0.000000     -0.000000      0.000000
      1.27550      1.98001      6.39149         0.006144     -0.006268      0.016901
      0.00000      0.00000      0.00000        -0.000000     -0.000000      0.000000
      7.04738      7.90048      1.42639        -0.001043     -0.000710      0.001669
      6.16226      7.21669      5.12033         0.001393      0.000263      0.001205
      2.05262      2.49468      2.34652         0.003957      0.003274     -0.000756
      3.69978      4.22679      8.62025         0.001436      0.000743     -0.002558
      8.17698      9.08443      7.40163        -0.000988     -0.003237      0.003011
     11.61024      8.44326      6.82198        -0.003957     -0.003274      0.000756
      9.96308      6.71115      0.54825        -0.001436     -0.000743      0.002558
      6.61548      3.03746      7.74211         0.001043      0.000710     -0.001669
      5.48588      1.85351      1.76688         0.000988      0.003237     -0.003011
      7.50059      3.72125      4.04817        -0.001393     -0.000263     -0.001205
      3.74773      4.13529      5.59526         0.000824      0.004215      0.000511
      4.61105      5.63619      0.20313         0.000819     -0.003962     -0.000649
      9.05180      5.30175      8.96537        -0.000819      0.003962      0.000649
      9.91513      6.80266      3.57324        -0.000824     -0.004215     -0.000511
 -----------------------------------------------------------------------------------
    total drift:                                0.000000      0.000000      0.000000
```

The levels, in eV, are:

```
on the mesh  k = 0.0000 0.3333 0.0000  highest filled 2.7499  lowest empty 4.8122
on the mesh  k = 0.0000 0.0000 0.0000  highest filled 2.6758  lowest empty 4.7718
```

The gap is 4.7718 − 2.7499 = 2.0219 eV.

The table follows the longest of each kind of bond that the unstrained crystal has, which are the contacts within 1.2 times an atom's nearest distance and under 1 Å longer than the sum of the covalent radii, or else under 1.1 times that sum, counting only a cation's distances to anions. Together, the steps are:

| strain (%) | stress (GPa) | energy (meV/atom) | volume (Å³/atom) | space group | gap on the mesh (eV) | longest Ca–I (Å) | longest Ca–O (Å) | longest Sn–I (Å) | longest Sn–O (Å) |
| --- | --- | --- | --- | --- | --- | --- | --- | --- | --- |
| 0.00 | 0.020 | 0.00 | 23.509 | P-1 | 1.951 | 3.418 | 2.673 | 3.043 | 2.193 |
| 3.00 | 0.830 | 1.95 | 23.998 | P-1 | 1.983 | 3.398 | 2.718 | 3.055 | 2.198 |
| 6.25 | 0.210 | 3.34 | 24.206 | P-1 | 2.022 | 3.375 | 2.717 | 3.027 | 2.194 |

In the relaxed steps the other five stresses stay within 0.023 GPa of the unstrained cell's. The first step's rise in stress over its strain is 27.0 GPa, where the elastic tensor, calculated separately, gives 35.2 for a very small one. The work of a step is the mean of stress times volume at its two ends, times its logarithmic strain, summed over the components. Up to step 1 that comes to 1.8 meV per atom, against a rise in energy of 2.0.

The highest stress is 0.83 GPa, at step 1, so the peak lies at a strain between 0.0 and 6.3%. If the curve bends downwards, no step rises by more than the one before it, so the peak is at most 2 × 0.830 − 0.020 = 1.64 GPa. The strength is then 0.83 to 1.64 GPa. At step 2 the bond that has stretched most in proportion, which need not be the longest, is Ca–O, from 2.67 Å at rest to 2.72.

### The pull along [0 1 0]

In Cartesian axes the pull is along (0.41, 0.91, 0.00). Each step adds a strain of 3% to the last cell. Step 3, where the stress falls, started without a guess.

Step 1:

```
point 1
DAV:  18    -0.509053347094E+03    0.31095E-06   -0.12745E-06  2592   0.203E-02
   1 F= -.50905335E+03 E0= -.50905335E+03  d E =-.440667E-25
  in kB      -1.49754    -5.99980    -0.84402    -1.96986     0.19225     0.00368
  largest force 31.7 meV/Å
point 2
DAV:  10    -0.509055767984E+03    0.95224E-06   -0.12107E-05  4232   0.741E-02
   1 F= -.50905577E+03 E0= -.50905577E+03  d E =-.196964E-17
  in kB      -2.16941    -5.71806    -1.28844    -1.77586    -0.01974    -0.01627
  largest force 14.4 meV/Å
point 3
DAV:  10    -0.509055931946E+03   -0.57730E-06   -0.37751E-06  2752   0.358E-02
   1 F= -.50905593E+03 E0= -.50905593E+03  d E =-.520716E-14
  in kB      -2.31685    -5.69884    -1.47798    -1.94669    -0.05488     0.01723
  largest force 16.0 meV/Å
point 4
DAV:   9    -0.509056195609E+03    0.14861E-05   -0.41450E-06  3048   0.319E-02
   1 F= -.50905620E+03 E0= -.50905620E+03  d E =-.228117E-11
  in kB      -2.24504    -5.65146    -1.47858    -2.05387    -0.06283     0.02937
  largest force 9.2 meV/Å
```

The last point's cell, positions and forces are:

```
  volume of cell :      722.65
      direct lattice vectors                 reciprocal lattice vectors
     8.306704959  0.062397552 -0.015464322     0.120799930 -0.054290797  0.003994270
     4.041572894  8.994359145  0.022331692    -0.000908164  0.111681228 -0.037196388
     1.136977078  3.244492587  9.713748393     0.000194402 -0.000343184  0.103038743

 POSITION                                       TOTAL-FORCE (eV/Angst)
 -----------------------------------------------------------------------------------
      1.31109      0.77230      1.65426        -0.001436     -0.006628      0.000049
      4.22778      9.56667      5.97720         0.000921      0.000640     -0.000015
      6.43061      2.29112      3.41693         0.001699     -0.002418     -0.001260
      5.81686      8.38118      4.05338        -0.001195     -0.002686      0.000380
      9.25747      2.73458      3.74342        -0.000921     -0.000640      0.000015
      7.05464     10.01013      6.30368        -0.001699      0.002418      0.001260
      7.66839      3.92007      5.66723         0.001195      0.002686     -0.000380
      3.73664      1.43697      2.76690        -0.000480      0.002294      0.000733
      2.92946      3.20561      8.14679         0.003121     -0.000079      0.002223
     12.17416     11.52895      8.06636         0.001436      0.006628     -0.000049
      9.74861     10.86428      6.95371         0.000480     -0.002294     -0.000733
     10.55580      9.09563      1.57382        -0.003121      0.000079     -0.002223
     12.18809      9.63615      3.60369         0.001510     -0.006053      0.006813
      4.72184      1.65345      4.84914        -0.000000     -0.000000     -0.000000
      1.29716      2.66510      6.11693        -0.001510      0.006053     -0.006813
      0.00000      0.00000      0.00000        -0.000000     -0.000000     -0.000000
      6.86648      8.48864      2.35967         0.003611     -0.005194      0.001611
      5.90341      8.22502      6.07773        -0.000689      0.000324     -0.005292
      2.09398      2.70197      2.03711        -0.005122     -0.004104     -0.001850
      3.74294      5.10398      8.04499        -0.000246     -0.000028     -0.005682
      7.99054     10.32419      8.14517         0.000196      0.005821      0.001437
     11.39127      9.59928      7.68351         0.005122      0.004104      0.001850
      9.74232      7.19726      1.67562         0.000246      0.000028      0.005682
      6.61878      3.81261      7.36095        -0.003611      0.005194     -0.001611
      5.49471      1.97706      1.57544        -0.000196     -0.005821     -0.001437
      7.58184      4.07623      3.64289         0.000689     -0.000324      0.005292
      3.85993      4.69454      5.04961        -0.002618      0.003395     -0.001584
      4.43927      6.13277      1.24211         0.000383     -0.001119      0.000415
      9.04598      6.16848      8.47850        -0.000383      0.001119     -0.000415
      9.62533      7.60671      4.67101         0.002618     -0.003395      0.001584
 -----------------------------------------------------------------------------------
    total drift:                               -0.000000     -0.000000     -0.000000
```

The levels, in eV, are:

```
on the mesh  k = 0.0000 0.0000 0.5000  highest filled 2.7790  lowest empty 4.9179
on the mesh  k = 0.0000 0.0000 0.0000  highest filled 2.7761  lowest empty 4.7633
```

The gap is 4.7633 − 2.7790 = 1.9843 eV.

Step 2:

```
point 1
DAV:  16    -0.508908650744E+03   -0.14683E-05   -0.57671E-06  3144   0.399E-02
   1 F= -.50890865E+03 E0= -.50890865E+03  d E =-.298845E-38
  in kB      -1.11450    -6.23252    -0.71417    -2.15935    -0.80549    -0.09810
  largest force 91.7 meV/Å
point 2
DAV:  13    -0.508936769628E+03   -0.14704E-05   -0.11046E-05  3552   0.371E-02
   1 F= -.50893677E+03 E0= -.50893677E+03  d E =-.258397E-27
  in kB      -2.56354    -7.45149    -0.84236    -2.62517     0.17997     0.24424
  largest force 90.2 meV/Å
point 3
DAV:  12    -0.508944174459E+03   -0.69059E-06   -0.91508E-06  3752   0.428E-02
   1 F= -.50894417E+03 E0= -.50894417E+03  d E =-.487009E-18
  in kB      -2.86356    -7.74525    -0.64454    -2.65793     0.52225     0.23197
  largest force 57.5 meV/Å
point 4
DAV:  10    -0.508949022103E+03    0.67004E-07   -0.14090E-05  4392   0.574E-02
   1 F= -.50894902E+03 E0= -.50894902E+03  d E =-.144643E-12
  in kB      -2.49779    -7.59328    -0.44645    -2.54914     0.54842     0.05000
  largest force 44.8 meV/Å
point 5
DAV:  13    -0.508957002241E+03    0.80899E-06   -0.14869E-06  2688   0.378E-02
   1 F= -.50895700E+03 E0= -.50895700E+03  d E =-.685618E-29
  in kB      -3.03491    -8.40059    -1.94018    -2.42768     0.37683    -0.13583
  largest force 45.0 meV/Å
point 6
DAV:  12    -0.508961680541E+03    0.14346E-05   -0.10636E-05  3976   0.441E-02
   1 F= -.50896168E+03 E0= -.50896168E+03  d E =-.548464E-27
  in kB      -2.91939    -8.88785    -2.40570    -2.66586     0.08060    -0.11836
  largest force 52.3 meV/Å
point 7
DAV:  11    -0.508963923296E+03    0.12321E-06   -0.36753E-06  2792   0.391E-02
   1 F= -.50896392E+03 E0= -.50896392E+03  d E =-.331605E-26
  in kB      -2.87685    -8.65068    -1.89762    -2.83028    -0.04175    -0.07125
  largest force 25.0 meV/Å
point 8
DAV:  13    -0.508964063777E+03   -0.21274E-06   -0.32500E-06  2776   0.152E-01
   1 F= -.50896406E+03 E0= -.50896406E+03  d E =-.121676E-24
  in kB      -2.28986    -7.99046    -0.93891    -3.13973    -0.25685     0.02629
  largest force 23.3 meV/Å
point 9
DAV:   8    -0.508964946511E+03   -0.41324E-06   -0.42061E-06  3072   0.302E-02
   1 F= -.50896495E+03 E0= -.50896495E+03  d E =-.711028E-24
  in kB      -2.50789    -7.97317    -1.31206    -2.96349    -0.18040    -0.04813
  largest force 15.3 meV/Å
point 10
DAV:  13    -0.508964613087E+03    0.49596E-06   -0.15913E-06  2448   0.443E-02
   1 F= -.50896461E+03 E0= -.50896461E+03  d E =-.279126E-24
  in kB      -2.75358    -7.68159    -1.82521    -2.67696     0.08256    -0.07823
  largest force 24.9 meV/Å
point 11
DAV:  11    -0.508965428471E+03    0.10619E-05   -0.98813E-06  3432   0.517E-02
   1 F= -.50896543E+03 E0= -.50896543E+03  d E =-.262444E-23
  in kB      -2.78692    -7.94122    -1.56026    -2.84555    -0.12711     0.00273
  largest force 14.3 meV/Å
```

The last point's cell, positions and forces are:

```
  volume of cell :      739.56
      direct lattice vectors                 reciprocal lattice vectors
     8.310872128  0.137139942 -0.036536803     0.121232280 -0.053837610  0.004452819
     4.120865713  9.282099542  0.032364166    -0.001959730  0.108735511 -0.037635693
     1.140424888  3.367897705  9.671009740     0.000464570 -0.000567282  0.103544590

 POSITION                                       TOTAL-FORCE (eV/Angst)
 -----------------------------------------------------------------------------------
      1.31487      0.85707      1.61518         0.000343     -0.000832      0.003174
      4.31755      9.90976      5.96720        -0.001283      0.000925      0.000265
      6.42752      2.41384      3.38567         0.000819     -0.001657     -0.001847
      5.91892      8.76146      4.02863         0.000644     -0.000464     -0.000672
      9.25461      2.87738      3.69963         0.001283     -0.000925     -0.000265
      7.14465     10.37329      6.28117        -0.000819      0.001657      0.001847
      7.65324      4.02568      5.63821        -0.000644      0.000464      0.000672
      3.74113      1.53919      2.73095         0.000919     -0.001356      0.000694
      2.92502      3.28845      8.10597        -0.000150      0.002485      0.000297
     12.25729     11.93007      8.05166        -0.000343      0.000832     -0.003174
      9.83103     11.24794      6.93588        -0.000919      0.001356     -0.000694
     10.64714      9.49869      1.56087         0.000150     -0.002485     -0.000297
     12.28014     10.06433      3.57109         0.000165     -0.003467     -0.000266
      4.72565      1.75252      4.81724         0.000000     -0.000000      0.000000
      1.29203      2.72281      6.09575        -0.000165      0.003467      0.000266
      0.00000      0.00000      0.00000         0.000000     -0.000000      0.000000
      6.96311      8.87809      2.33259        -0.002064     -0.001337      0.000902
      6.00414      8.57859      6.04991         0.001478     -0.002418     -0.001582
      2.08101      2.79605      2.01056        -0.003769     -0.012160      0.006449
      3.71799      5.19716      8.00376        -0.003890     -0.000878      0.000370
      8.07330     10.69780      8.12388         0.000235     -0.004817     -0.004079
     11.49116      9.99108      7.65628         0.003769      0.012160     -0.006449
      9.85417      7.58998      1.66308         0.003890      0.000878     -0.000370
      6.60905      3.90904      7.33425         0.002064      0.001337     -0.000902
      5.49886      2.08934      1.54296        -0.000235      0.004817      0.004079
      7.56803      4.20854      3.61693        -0.001478      0.002418      0.001582
      3.82230      4.80172      5.01717        -0.001289     -0.001391      0.000847
      4.51361      6.44091      1.31081         0.007154      0.003311     -0.000920
      9.05856      6.34622      8.35602        -0.007154     -0.003311      0.000920
      9.74986      7.98541      4.64967         0.001289      0.001391     -0.000847
 -----------------------------------------------------------------------------------
    total drift:                                0.000000     -0.000000     -0.000000
```

The levels, in eV, are:

```
on the mesh  k = 0.0000 0.0000 0.0000  highest filled 2.6004  lowest empty 4.6062
```

The gap is 4.6062 − 2.6004 = 2.0058 eV.

Step 3:

```
point 1
DAV:  14    -0.508641513638E+03   -0.90923E-06   -0.60233E-06  3120   0.438E-02
   1 F= -.50864151E+03 E0= -.50864151E+03  d E =-.284757E-22
  in kB     -15.20001   -34.19614    -9.63545    -9.97363    -0.36828    -0.49862
  largest force 745.4 meV/Å
point 2
DAV:  15    -0.508831950950E+03   -0.20449E-07   -0.12945E-06  2640   0.232E-02
   1 F= -.50883195E+03 E0= -.50883195E+03  d E =-.915844E-37
  in kB      -1.65922    -5.39413    -1.22997    -2.05233     0.05212    -0.35181
  largest force 193.0 meV/Å
point 3
DAV:  14    -0.508848263484E+03   -0.10843E-06   -0.90328E-06  3904   0.399E-02
   1 F= -.50884826E+03 E0= -.50884826E+03  d E =-.201076E-37
  in kB      -2.93247    -8.99383    -1.70154    -3.39532    -0.34944    -0.35726
  largest force 60.2 meV/Å
point 4
DAV:  11    -0.508852321588E+03   -0.12136E-06   -0.12501E-05  3600   0.565E-02
   1 F= -.50885232E+03 E0= -.50885232E+03  d E =-.323986E-35
  in kB      -3.04404    -9.33324    -1.62732    -3.42820    -0.28181    -0.10089
  largest force 53.9 meV/Å
point 5
DAV:  10    -0.508854459908E+03    0.85287E-06   -0.12243E-05  3760   0.104E-01
   1 F= -.50885446E+03 E0= -.50885446E+03  d E =-.385299E-34
  in kB      -2.69000    -8.01359    -1.31745    -2.91651    -0.03790     0.14284
  largest force 26.8 meV/Å
point 6
DAV:   8    -0.508854709243E+03   -0.86729E-06   -0.91179E-06  3752   0.752E-02
   1 F= -.50885471E+03 E0= -.50885471E+03  d E =-.298005E-32
  in kB      -2.47347    -7.27448    -1.33817    -2.79372    -0.04703    -0.00659
  largest force 19.0 meV/Å
point 7
DAV:   8    -0.508854727054E+03   -0.13012E-06   -0.17314E-06  2640   0.454E-02
   1 F= -.50885473E+03 E0= -.50885473E+03  d E =-.240815E-30
  in kB      -2.71063    -7.71256    -1.54606    -2.90031    -0.06197     0.00346
  largest force 15.5 meV/Å
point 8
DAV:   8    -0.508854803505E+03    0.11478E-05   -0.15294E-06  2656   0.434E-02
   1 F= -.50885480E+03 E0= -.50885480E+03  d E =-.487798E-29
  in kB      -2.47132    -7.60162    -1.24799    -2.93328    -0.05652     0.01204
  largest force 4.7 meV/Å
```

The last point's cell, positions and forces are:

```
  volume of cell :      756.71
      direct lattice vectors                 reciprocal lattice vectors
     8.313344133  0.229979029 -0.066507816     0.121813649 -0.053712659  0.004901669
     4.220018868  9.571948124  0.016093944    -0.003233346  0.105960921 -0.037756910
     1.141607922  3.468366669  9.635855079     0.000846173 -0.000547709  0.103875956

 POSITION                                       TOTAL-FORCE (eV/Angst)
 -----------------------------------------------------------------------------------
      1.31652      0.90393      1.59130        -0.000135      0.003531      0.000077
      4.43147     10.25464      5.94084        -0.000540     -0.000310      0.000436
      6.41843      2.52405      3.34569         0.001765      0.001684     -0.000050
      6.04489      9.12417      3.99872         0.000533      0.000254      0.000518
      9.24350      3.01565      3.64460         0.000540      0.000310     -0.000436
      7.25654     10.74625      6.23975        -0.001765     -0.001684      0.000050
      7.63008      4.14612      5.58672        -0.000533     -0.000254     -0.000518
      3.74260      1.61478      2.69927        -0.000119      0.001057     -0.000086
      2.91752      3.38211      8.06471         0.001026     -0.001738      0.000994
     12.35845     12.36637      7.99414         0.000135     -0.003531     -0.000077
      9.93237     11.65552      6.88617         0.000119     -0.001057      0.000086
     10.75746      9.88818      1.52073        -0.001026      0.001738     -0.000994
     12.39057     10.48672      3.51419        -0.004014      0.000334      0.002383
      4.72748      1.84917      4.78467        -0.000000     -0.000000     -0.000000
      1.28440      2.78357      6.07125         0.004014     -0.000334     -0.002383
      0.00000      0.00000      0.00000        -0.000000     -0.000000     -0.000000
      7.07908      9.23484      2.29665         0.001307      0.002194      0.000703
      6.13145      8.93832      6.01893         0.001185      0.002237      0.000486
      2.06374      2.85161      1.98434        -0.001761     -0.004055      0.000102
      3.67898      5.30185      7.94231         0.000236     -0.001473     -0.000237
      8.18336     11.09070      8.07769        -0.000447      0.000643     -0.000390
     11.61123     10.41868      7.60110         0.001761      0.004055     -0.000102
      9.99599      7.96844      1.64313        -0.000236      0.001473      0.000237
      6.59589      4.03545      7.28879        -0.001307     -0.002194     -0.000703
      5.49161      2.17959      1.50775         0.000447     -0.000643      0.000390
      7.54352      4.33197      3.56652        -0.001185     -0.002237     -0.000486
      3.76569      4.89200      4.95718        -0.000437     -0.002062      0.001040
      4.63852      6.75287      1.34401        -0.000410      0.001584      0.000655
      9.03645      6.51742      8.24143         0.000410     -0.001584     -0.000655
      9.90928      8.37829      4.62826         0.000437      0.002062     -0.001040
 -----------------------------------------------------------------------------------
    total drift:                               -0.000000      0.000000      0.000000
```

The levels, in eV, are:

```
on the mesh  k = 0.0000 0.0000 0.0000  highest filled 2.4211  lowest empty 4.4294
```

The gap is 4.4294 − 2.4211 = 2.0083 eV.

The table follows the longest of each kind of bond that the unstrained crystal has, which are the contacts within 1.2 times an atom's nearest distance and under 1 Å longer than the sum of the covalent radii, or else under 1.1 times that sum, counting only a cation's distances to anions. Together, the steps are:

| strain (%) | stress (GPa) | energy (meV/atom) | volume (Å³/atom) | space group | gap on the mesh (eV) | longest Ca–I (Å) | longest Ca–O (Å) | longest Sn–I (Å) | longest Sn–O (Å) |
| --- | --- | --- | --- | --- | --- | --- | --- | --- | --- |
| 0.00 | 0.014 | 0.00 | 23.509 | P-1 | 1.951 | 3.418 | 2.673 | 3.043 | 2.193 |
| 3.00 | 0.537 | 1.31 | 24.088 | P-1 | 1.984 | 3.439 | 2.660 | 3.026 | 2.198 |
| 6.08 | 0.799 | 4.34 | 24.652 | P-1 | 2.006 | 3.448 | 2.651 | 3.014 | 2.203 |
| 9.26 | 0.775 | 8.03 | 25.224 | P-1 | 2.008 | 3.441 | 2.646 | 3.014 | 2.204 |

In the relaxed steps the other five stresses stay within 0.016 GPa of the unstrained cell's. The first step's rise in stress over its strain is 17.5 GPa, where the elastic tensor, calculated separately, gives 23.3 for a very small one. The work of a step is the mean of stress times volume at its two ends, times its logarithmic strain, summed over the components. Up to step 2 that comes to 4.2 meV per atom, against a rise in energy of 4.3.

The highest stress is 0.80 GPa, at step 2, so the peak lies at a strain between 3.0 and 9.3%. If the curve bends downwards, no step rises by more than the one before it, so the peak is at most 2 × 0.537 − 0.014 = 1.06 GPa. The strength is then 0.80 to 1.06 GPa. At step 3 the bond that has stretched most in proportion, which need not be the longest, is Ca–I, from 3.14 Å at rest to 3.20.

### The pull along [1 0 0]

In Cartesian axes the pull is along (1.00, 0.00, 0.00). Each step adds a strain of 3% to the last cell. At step 5 the stress fell when the relaxation started from the guess, so that run is set aside, and from that step on the listings are of runs without one.

Step 1:

```
point 1
DAV:  14    -0.508968115837E+03    0.10804E-05   -0.10830E-05  3872   0.311E-02
   1 F= -.50896812E+03 E0= -.50896812E+03  d E =-.263745E-16
  in kB     -18.81449    -0.04802    -0.96407    -0.47416    -0.10576     0.39005
  largest force 37.0 meV/Å
point 2
DAV:  12    -0.508972081857E+03    0.32622E-06   -0.40261E-06  2888   0.278E-02
   1 F= -.50897208E+03 E0= -.50897208E+03  d E =-.771512E-33
  in kB     -19.63462    -1.32721    -1.32516    -0.20934    -0.01022     0.31231
  largest force 29.8 meV/Å
point 3
DAV:  11    -0.508972982077E+03    0.67029E-06   -0.34706E-06  2976   0.302E-02
   1 F= -.50897298E+03 E0= -.50897298E+03  d E =-.118922E-25
  in kB     -19.65105    -1.49729    -1.43090    -0.06659    -0.07776     0.16659
  largest force 25.5 meV/Å
point 4
DAV:   8    -0.508973518517E+03   -0.92159E-06   -0.40425E-06  3056   0.320E-02
   1 F= -.50897352E+03 E0= -.50897352E+03  d E =-.131383E-23
  in kB     -20.06048    -2.04564    -1.95350    -0.04711    -0.14343     0.10959
  largest force 16.5 meV/Å
point 5
DAV:   8    -0.508973828869E+03    0.12161E-06   -0.51812E-06  3144   0.397E-02
   1 F= -.50897383E+03 E0= -.50897383E+03  d E =-.202067E-22
  in kB     -19.25565    -1.18707    -0.97753    -0.02185    -0.10640     0.03490
  largest force 8.1 meV/Å
point 6
DAV:   7    -0.508973997066E+03   -0.12256E-05   -0.10391E-05  4096   0.420E-02
   1 F= -.50897400E+03 E0= -.50897400E+03  d E =-.218045E-21
  in kB     -19.53112    -1.33371    -1.31551     0.01563    -0.04448    -0.00352
  largest force 10.2 meV/Å
point 7
DAV:   8    -0.508974080150E+03   -0.97321E-06   -0.19191E-06  2672   0.330E-02
   1 F= -.50897408E+03 E0= -.50897408E+03  d E =-.158142E-20
  in kB     -19.51604    -1.28656    -1.41495     0.02595    -0.02347     0.00515
  largest force 10.5 meV/Å
point 8
DAV:   7    -0.508974034928E+03    0.99003E-06   -0.53604E-06  3272   0.339E-02
   1 F= -.50897403E+03 E0= -.50897403E+03  d E =-.750449E-20
  in kB     -19.53770    -1.30458    -1.45431     0.02462    -0.02974    -0.00492
  largest force 5.2 meV/Å
```

The last point's cell, positions and forces are:

```
  volume of cell :      714.72
      direct lattice vectors                 reciprocal lattice vectors
     8.552473797  0.022038452  0.014962906     0.117063240 -0.055661567  0.003101209
     4.116218713  8.654824167 -0.037670162    -0.000234007  0.115495548 -0.036356702
     1.190358853  3.041343516  9.653875874    -0.000182354  0.000536944  0.103438665

 POSITION                                       TOTAL-FORCE (eV/Angst)
 -----------------------------------------------------------------------------------
      1.38103      0.66804      1.65491        -0.000076     -0.002980      0.000752
      4.35336      9.12696      5.88655         0.000569     -0.000138      0.000014
      6.63134      2.12843      3.43793        -0.000120     -0.001088      0.001113
      5.95191      7.95006      3.97282         0.000950     -0.001942      0.000038
      9.50569      2.59125      3.74462        -0.000569      0.000138     -0.000014
      7.22771      9.58978      6.19323         0.000120      0.001088     -0.001113
      7.90715      3.76814      5.65835        -0.000950      0.001942     -0.000038
      3.85381      1.32920      2.75869        -0.000912     -0.001920     -0.000246
      3.00600      3.06251      8.10486        -0.000086      0.001553      0.000905
     12.47802     11.05016      7.97626         0.000076      0.002980     -0.000752
     10.00525     10.38901      6.87248         0.000912      0.001920      0.000246
     10.85305      8.65570      1.52631         0.000086     -0.001553     -0.000905
     12.53314      9.14960      3.55585         0.000313     -0.004814      0.001940
      4.87142      1.53169      4.83442        -0.000000      0.000000      0.000000
      1.32591      2.56861      6.07532        -0.000313      0.004814     -0.001940
      0.00000      0.00000      0.00000        -0.000000      0.000000      0.000000
      7.02858      8.04558      2.28936        -0.001623     -0.002165      0.000828
      6.05827      7.81222      5.99658        -0.000539      0.000645      0.000207
      2.17108      2.58446      2.05156         0.000464     -0.000738      0.000760
      3.83586      4.94576      8.02479        -0.000779      0.002825      0.000589
      8.18988      9.86375      8.03139         0.000999      0.001420     -0.000946
     11.68797      9.13375      7.57960        -0.000464      0.000738     -0.000760
     10.02319      6.77244      1.60638         0.000779     -0.002825     -0.000589
      6.83047      3.67263      7.34181         0.001623      0.002165     -0.000828
      5.66917      1.85445      1.59977        -0.000999     -0.001420      0.000946
      7.80079      3.90599      3.63459         0.000539     -0.000645     -0.000207
      4.01164      4.54248      5.01885        -0.001451     -0.000437      0.001896
      4.47949      5.77102      1.09756        -0.000309     -0.000387     -0.000783
      9.37956      5.94719      8.53360         0.000309      0.000387      0.000783
      9.84741      7.17573      4.61232         0.001451      0.000437     -0.001896
 -----------------------------------------------------------------------------------
    total drift:                                0.000000      0.000000     -0.000000
```

The levels, in eV, are:

```
on the mesh  k = 0.3333 0.0000 0.0000  highest filled 2.7936  lowest empty 4.9126
on the mesh  k = 0.0000 0.0000 0.0000  highest filled 2.7574  lowest empty 4.8283
```

The gap is 4.8283 − 2.7936 = 2.0347 eV.

Step 2:

```
point 1
DAV:  18    -0.508615057126E+03   -0.51094E-06   -0.79260E-07  2472   0.172E-02
   1 F= -.50861506E+03 E0= -.50861506E+03  d E =-.421179E-34
  in kB     -34.41475     0.09111    -1.20356     0.03371    -0.03372    -0.12331
  largest force 39.6 meV/Å
point 2
DAV:  13    -0.508620513651E+03   -0.32051E-06   -0.33927E-06  2896   0.204E-02
   1 F= -.50862051E+03 E0= -.50862051E+03  d E =-.167956E-22
  in kB     -35.22916    -0.84488    -1.54853    -0.08823     0.13813    -0.17672
  largest force 20.1 meV/Å
point 3
DAV:  11    -0.508622380012E+03    0.11968E-05   -0.13795E-05  3792   0.483E-02
   1 F= -.50862238E+03 E0= -.50862238E+03  d E =-.782932E-19
  in kB     -35.75022    -1.53476    -1.83569     0.01574     0.05461    -0.17501
  largest force 14.5 meV/Å
point 4
DAV:  10    -0.508623018366E+03   -0.23454E-07   -0.29601E-06  2656   0.385E-02
   1 F= -.50862302E+03 E0= -.50862302E+03  d E =-.157357E-16
  in kB     -35.63515    -1.47651    -1.44410     0.01736    -0.03809    -0.01546
  largest force 9.4 meV/Å
point 5
DAV:  10    -0.508623216110E+03    0.12427E-05   -0.66078E-06  3200   0.109E-01
   1 F= -.50862322E+03 E0= -.50862322E+03  d E =-.763343E-15
  in kB     -35.54918    -1.31590    -1.31360     0.05583    -0.07667     0.05910
  largest force 10.5 meV/Å
point 6
DAV:   8    -0.508623256953E+03    0.82393E-07   -0.43804E-06  2976   0.870E-02
   1 F= -.50862326E+03 E0= -.50862326E+03  d E =-.389964E-13
  in kB     -35.45797    -1.26375    -1.36185     0.01198    -0.06505     0.02396
  largest force 20.2 meV/Å
point 7
DAV:   8    -0.508623277380E+03   -0.88944E-06   -0.29424E-06  2912   0.609E-02
   1 F= -.50862328E+03 E0= -.50862328E+03  d E =-.864261E-12
  in kB     -35.55380    -1.32492    -1.40131     0.00915    -0.07053     0.02320
  largest force 6.6 meV/Å
```

The last point's cell, positions and forces are:

```
  volume of cell :      726.98
      direct lattice vectors                 reciprocal lattice vectors
     8.809221272  0.062189765  0.011357105     0.113913891 -0.056653540  0.002694392
     4.279225655  8.599067248 -0.109724983    -0.000774686  0.116223794 -0.035532837
     1.235802247  2.941074111  9.592969646    -0.000143723  0.001396447  0.103833390

 POSITION                                       TOTAL-FORCE (eV/Angst)
 -----------------------------------------------------------------------------------
      1.44918      0.68296      1.61511         0.000046     -0.001256      0.000556
      4.56779      9.00749      5.76848        -0.000132     -0.000131     -0.000418
      6.82800      2.10266      3.45179         0.000178     -0.000491      0.000644
      6.18499      7.89335      3.83474         0.000294      0.000306     -0.000261
      9.75646      2.59485      3.72612         0.000132      0.000131      0.000418
      7.49625      9.49968      6.04281        -0.000178      0.000491     -0.000644
      8.13926      3.70899      5.65987        -0.000294     -0.000306      0.000261
      3.97790      1.33101      2.72416         0.000038     -0.001071     -0.000360
      3.05792      2.96147      8.05517         0.000047      0.000236      0.000179
     12.87507     10.91937      7.87949        -0.000046      0.001256     -0.000556
     10.34635     10.27132      6.77044        -0.000038      0.001071      0.000360
     11.26632      8.64086      1.43943        -0.000047     -0.000236     -0.000179
     12.98124      9.09510      3.44680        -0.000597     -0.005533     -0.003592
      5.02251      1.50163      4.80216        -0.000000     -0.000000     -0.000000
      1.34301      2.50723      6.04780         0.000597      0.005533      0.003592
      0.00000      0.00000      0.00000        -0.000000     -0.000000     -0.000000
      7.28574      8.00610      2.16044         0.000001     -0.001248     -0.000568
      6.31105      7.72298      5.85259        -0.000066      0.000071     -0.000297
      2.23239      2.58505      2.07885         0.001616      0.000926      0.001079
      3.88341      4.84325      8.03078        -0.000838      0.004369      0.001386
      8.46571      9.73435      7.88381        -0.000203     -0.001158     -0.002504
     12.09186      9.01728      7.41575        -0.001616     -0.000926     -0.001079
     10.44084      6.75908      1.46382         0.000838     -0.004369     -0.001386
      7.03851      3.59623      7.33416        -0.000001      0.001248      0.000568
      5.85854      1.86798      1.61079         0.000203      0.001158      0.002504
      8.01320      3.87935      3.64202         0.000066     -0.000071      0.000297
      4.13558      4.50326      5.02737         0.000172      0.000816      0.001201
      4.58637      5.71669      1.03849        -0.000727     -0.001522     -0.001430
      9.73788      5.88564      8.45611         0.000727      0.001522      0.001430
     10.18867      7.09907      4.46723        -0.000172     -0.000816     -0.001201
 -----------------------------------------------------------------------------------
    total drift:                                0.000000      0.000000      0.000000
```

The levels, in eV, are:

```
on the mesh  k = 0.3333 0.0000 0.0000  highest filled 2.6680  lowest empty 4.8047
on the mesh  k = 0.0000 0.0000 0.5000  highest filled 2.5956  lowest empty 4.7099
```

The gap is 4.7099 − 2.6680 = 2.0419 eV.

Step 3:

```
point 1
DAV:  15    -0.507965942127E+03   -0.10762E-05   -0.31096E-06  2688   0.482E-02
   1 F= -.50796594E+03 E0= -.50796594E+03  d E =-.239353E-25
  in kB     -62.40833   -12.36928   -12.08375     0.22937     0.21789     0.73295
  largest force 456.2 meV/Å
point 2
DAV:  14    -0.508051466467E+03   -0.18084E-06   -0.37653E-06  3208   0.253E-02
   1 F= -.50805147E+03 E0= -.50805147E+03  d E =-.300201E-15
  in kB     -47.19201    -1.63793    -0.44308    -0.24028    -0.18487     0.42458
  largest force 127.5 meV/Å
point 3
DAV:  13    -0.508060978461E+03    0.78151E-06   -0.62174E-06  3352   0.329E-02
   1 F= -.50806098E+03 E0= -.50806098E+03  d E =-.129505E-37
  in kB     -49.04273     0.41517    -0.62138     0.18492    -0.34389    -0.00581
  largest force 94.3 meV/Å
point 4
DAV:  13    -0.508068526919E+03   -0.13955E-05   -0.29084E-06  2832   0.274E-02
   1 F= -.50806853E+03 E0= -.50806853E+03  d E =-.301482E-31
  in kB     -49.26623    -1.47997    -1.80102     0.09825    -0.17442     0.09723
  largest force 16.5 meV/Å
point 5
DAV:  10    -0.508069937223E+03   -0.47600E-06   -0.54950E-06  3040   0.740E-02
   1 F= -.50806994E+03 E0= -.50806994E+03  d E =-.167057E-32
  in kB     -48.66867    -1.46220    -1.65430    -0.14601    -0.07707     0.06989
  largest force 13.0 meV/Å
point 6
DAV:  13    -0.508070188447E+03    0.98659E-06   -0.19918E-06  2736   0.219E-02
   1 F= -.50807019E+03 E0= -.50807019E+03  d E =-.847375E-33
  in kB     -47.55646    -1.38182    -1.42395    -0.48639     0.05111     0.17097
  largest force 31.7 meV/Å
point 7
DAV:   8    -0.508071148415E+03    0.13896E-05   -0.12781E-05  3736   0.353E-02
   1 F= -.50807115E+03 E0= -.50807115E+03  d E =-.152530E-30
  in kB     -48.19543    -1.65275    -1.76970    -0.33300    -0.01077     0.07388
  largest force 16.1 meV/Å
point 8
DAV:  11    -0.508071181053E+03   -0.13658E-05   -0.98001E-06  3968   0.361E-02
   1 F= -.50807118E+03 E0= -.50807118E+03  d E =-.157611E-28
  in kB     -48.24011    -1.08027    -0.97471    -0.13058    -0.03888     0.06986
  largest force 11.5 meV/Å
point 9
DAV:  10    -0.508071274610E+03   -0.20026E-06   -0.36078E-06  2904   0.356E-02
   1 F= -.50807127E+03 E0= -.50807127E+03  d E =-.105146E-28
  in kB     -47.81875    -1.02825    -1.09303    -0.19685    -0.04669     0.09325
  largest force 9.6 meV/Å
```

The last point's cell, positions and forces are:

```
  volume of cell :      738.43
      direct lattice vectors                 reciprocal lattice vectors
     9.074274916  0.148808163 -0.029366537     0.111168210 -0.058428582  0.002596540
     4.491118600  8.535347860 -0.216189570    -0.002035879  0.117359943 -0.034393122
     1.258891451  2.819442545  9.546288491     0.000295873  0.002478047  0.103981858

 POSITION                                       TOTAL-FORCE (eV/Angst)
 -----------------------------------------------------------------------------------
      1.51459      0.79874      1.53101         0.000304     -0.000501     -0.000083
      4.83480      8.83729      5.59627         0.000156     -0.000779      0.000723
      7.00759      2.13139      3.46167         0.000373     -0.000541     -0.000471
      6.47476      7.89162      3.59742        -0.000780     -0.001050      0.000424
      9.98949      2.66631      3.70446        -0.000156      0.000779     -0.000723
      7.81669      9.37221      5.83907        -0.000373      0.000541      0.000471
      8.34952      3.61198      5.70331         0.000780      0.001050     -0.000424
      4.09130      1.40886      2.67452        -0.001367      0.000390      0.000718
      3.07373      2.78951      8.02327         0.000327      0.001270     -0.000716
     13.30969     10.70486      7.76973        -0.000304      0.000501      0.000083
     10.73299     10.09474      6.62622         0.001367     -0.000390     -0.000718
     11.75055      8.71409      1.27746        -0.000327     -0.001270      0.000716
     13.47841      9.10460      3.24860         0.000448     -0.006963      0.006656
      5.16658      1.48413      4.75846        -0.000000      0.000000      0.000000
      1.34587      2.39900      6.05213        -0.000448      0.006963     -0.006656
      0.00000      0.00000      0.00000        -0.000000      0.000000      0.000000
      7.59672      8.05661      1.93423         0.000175     -0.001548      0.002107
      6.63093      7.59618      5.59600        -0.001741      0.000959      0.002587
      2.26161      2.67479      2.14492         0.000883     -0.000750     -0.001870
      3.90153      4.66772      8.12120         0.001596      0.001929     -0.003059
      8.77292      9.53801      7.69173         0.001890     -0.001495      0.002635
     12.56267      8.82881      7.15581        -0.000883      0.000750      0.001870
     10.92275      6.83588      1.17953        -0.001596     -0.001929      0.003059
      7.22757      3.44699      7.36650        -0.000175      0.001548     -0.002107
      6.05136      1.96559      1.60901        -0.001890      0.001495     -0.002635
      8.19335      3.90742      3.70474         0.001741     -0.000959     -0.002587
      4.25596      4.47091      5.12500         0.000720     -0.001423     -0.002768
      4.74725      5.69037      1.03290        -0.001193      0.002204     -0.001068
     10.07703      5.81323      8.26784         0.001193     -0.002204      0.001068
     10.56833      7.03269      4.17573        -0.000720      0.001423      0.002768
 -----------------------------------------------------------------------------------
    total drift:                               -0.000000      0.000000     -0.000000
```

The levels, in eV, are:

```
on the mesh  k = 0.3333 0.0000 0.0000  highest filled 2.5246  lowest empty 4.8599
on the mesh  k = 0.0000 0.0000 0.5000  highest filled 2.4493  lowest empty 4.5263
```

The gap is 4.5263 − 2.5246 = 2.0017 eV.

Step 4:

```
point 1
DAV:  16    -0.507244079487E+03   -0.17177E-06   -0.22281E-06  2736   0.239E-02
   1 F= -.50724408E+03 E0= -.50724408E+03  d E =-.283136E-34
  in kB     -73.01788   -11.90736   -11.30654    -0.50854     0.27655     0.35900
  largest force 464.1 meV/Å
point 2
DAV:  14    -0.507344169337E+03   -0.11112E-05   -0.32024E-06  2968   0.293E-02
   1 F= -.50734417E+03 E0= -.50734417E+03  d E =-.461540E-12
  in kB     -56.62210    -1.07763    -1.30345     0.06613    -0.50971    -0.03149
  largest force 88.8 meV/Å
point 3
DAV:  12    -0.507350414335E+03    0.21163E-06   -0.32126E-06  2824   0.283E-02
   1 F= -.50735041E+03 E0= -.50735041E+03  d E =-.752886E-32
  in kB     -59.05595    -0.86999    -0.98794     0.19487    -0.17445     0.07789
  largest force 45.1 meV/Å
point 4
DAV:  10    -0.507352337122E+03    0.65586E-06   -0.70183E-06  3456   0.428E-02
   1 F= -.50735234E+03 E0= -.50735234E+03  d E =-.213211E-27
  in kB     -58.70594    -1.29140    -1.35962     0.02881    -0.10619     0.13107
  largest force 10.5 meV/Å
point 5
DAV:  10    -0.507352626181E+03    0.13788E-05   -0.44105E-06  2760   0.410E-02
   1 F= -.50735263E+03 E0= -.50735263E+03  d E =-.356191E-24
  in kB     -58.29533    -1.28741    -1.37473    -0.02115    -0.09314     0.09398
  largest force 15.3 meV/Å
point 6
DAV:   7    -0.507352658698E+03   -0.42333E-06   -0.10899E-05  4040   0.369E-02
   1 F= -.50735266E+03 E0= -.50735266E+03  d E =-.229665E-22
  in kB     -58.50765    -1.39652    -1.52202    -0.02469    -0.05993     0.12578
  largest force 14.8 meV/Å
point 7
DAV:   9    -0.507352903034E+03   -0.73046E-06   -0.13180E-05  4168   0.348E-02
   1 F= -.50735290E+03 E0= -.50735290E+03  d E =-.248832E-21
  in kB     -58.57603    -1.40777    -1.59459    -0.01351    -0.03196     0.19581
  largest force 16.3 meV/Å
point 8
DAV:   8    -0.507352844961E+03   -0.20661E-06   -0.13080E-05  4032   0.534E-02
   1 F= -.50735284E+03 E0= -.50735284E+03  d E =-.120586E-19
  in kB     -58.49777    -1.30936    -1.39727    -0.01310    -0.06789     0.14220
  largest force 12.3 meV/Å
point 9
DAV:   9    -0.507353010519E+03   -0.10427E-05   -0.83720E-06  3592   0.324E-02
   1 F= -.50735301E+03 E0= -.50735301E+03  d E =-.549379E-19
  in kB     -58.63073    -1.30859    -1.36228     0.01780    -0.10013     0.14561
  largest force 12.1 meV/Å
point 10
DAV:   9    -0.507353052870E+03   -0.45676E-06   -0.83949E-06  3792   0.342E-02
   1 F= -.50735305E+03 E0= -.50735305E+03  d E =-.900115E-19
  in kB     -58.62184    -1.17942    -1.24064     0.03721    -0.15726     0.12404
  largest force 23.0 meV/Å
point 11
DAV:   8    -0.507353247135E+03    0.12096E-05   -0.88698E-06  3576   0.440E-02
   1 F= -.50735325E+03 E0= -.50735325E+03  d E =-.635095E-19
  in kB     -58.44377    -1.33280    -1.57300    -0.03704    -0.19774     0.04270
  largest force 33.2 meV/Å
point 12
DAV:   8    -0.507353667890E+03    0.14666E-05   -0.86912E-06  3648   0.424E-02
   1 F= -.50735367E+03 E0= -.50735367E+03  d E =-.792053E-19
  in kB     -58.13738    -1.05745    -1.12344    -0.00481    -0.15693     0.13014
  largest force 16.9 meV/Å
```

The last point's cell, positions and forces are:

```
  volume of cell :      748.20
      direct lattice vectors                 reciprocal lattice vectors
     9.347096332  0.170785341 -0.076832679     0.108093968 -0.059428560  0.002800964
     4.648565885  8.441641417 -0.288237362    -0.002446123  0.118651868 -0.033841700
     1.256093318  2.731845988  9.487291454     0.000801081  0.003123531  0.104398686

 POSITION                                       TOTAL-FORCE (eV/Angst)
 -----------------------------------------------------------------------------------
      1.58788      0.86470      1.44256        -0.001364      0.004327     -0.005782
      5.02842      8.68303      5.48177         0.001234      0.001131     -0.000977
      7.18144      2.12242      3.44556         0.001759     -0.000203      0.002435
      6.66590      7.84689      3.42749        -0.000036      0.006403     -0.009756
     10.22334      2.66125      3.64045        -0.001234     -0.001131      0.000977
      8.07031      9.22185      5.67667        -0.001759      0.000203     -0.002435
      8.58586      3.49738      5.69474         0.000036     -0.006403      0.009756
      4.19463      1.42140      2.63346        -0.001368      0.001722      0.001039
      3.05607      2.66742      7.96488        -0.001051     -0.006837     -0.001049
     13.66387     10.47957      7.67966         0.001364     -0.004327      0.005782
     11.05712      9.92287      6.48876         0.001368     -0.001722     -0.001039
     12.19569      8.67686      1.15734         0.001051      0.006837      0.001049
     13.90025      9.01315      3.09965        -0.007892     -0.004382      0.014332
      5.30159      1.45132      4.70523         0.000000     -0.000000      0.000000
      1.35151      2.33112      6.02258         0.007892      0.004382     -0.014332
      0.00000      0.00000      0.00000        -0.000000     -0.000000      0.000000
      7.83224      8.01670      1.78356         0.002718     -0.006730      0.004018
      6.85567      7.46460      5.40712        -0.000162     -0.007574      0.014664
      2.29860      2.70666      2.18912         0.003837      0.007726     -0.005363
      3.89119      4.53521      8.17163        -0.001517      0.004606     -0.008085
      9.00837      9.37004      7.53186        -0.002011      0.004455      0.005906
     12.95316      8.63762      6.93310        -0.003837     -0.007726      0.005363
     11.36056      6.80906      0.95059         0.001517     -0.004606      0.008085
      7.41952      3.32758      7.33866        -0.002718      0.006730     -0.004018
      6.24339      1.97423      1.59036         0.002011     -0.004455     -0.005906
      8.39609      3.87967      3.71510         0.000162      0.007574     -0.014664
      4.34070      4.41471      5.16258        -0.001359     -0.000551     -0.000856
      4.86507      5.60721      0.98874        -0.003152      0.001808     -0.000529
     10.38668      5.73706      8.13348         0.003152     -0.001808      0.000529
     10.91105      6.92957      3.95964         0.001359      0.000551      0.000856
 -----------------------------------------------------------------------------------
    total drift:                                0.000000      0.000000      0.000000
```

The levels, in eV, are:

```
on the mesh  k = 0.0000 0.3333 0.0000  highest filled 2.4256  lowest empty 4.6507
on the mesh  k = 0.0000 0.0000 0.5000  highest filled 2.3563  lowest empty 4.3277
```

The gap is 4.3277 − 2.4256 = 1.9021 eV.

Step 5:

```
point 1
DAV:  16    -0.506382547310E+03    0.14101E-05   -0.14068E-06  2640   0.258E-02
   1 F= -.50638255E+03 E0= -.50638255E+03  d E =-.143570E-35
  in kB     -81.65350   -11.77622   -11.05647    -0.90910     0.13363    -0.09595
  largest force 463.2 meV/Å
point 2
DAV:  16    -0.506507077726E+03   -0.47520E-06   -0.19898E-06  2640   0.280E-02
   1 F= -.50650708E+03 E0= -.50650708E+03  d E =-.148015E-22
  in kB     -65.33042    -1.99727    -1.91063     0.07906    -0.22586    -0.48660
  largest force 62.8 meV/Å
point 3
DAV:  14    -0.506538425859E+03   -0.20204E-06   -0.30690E-06  2944   0.398E-02
   1 F= -.50653843E+03 E0= -.50653843E+03  d E =-.363151E-14
  in kB     -62.27222    -0.49537    -0.00975     0.27291    -0.14306    -0.07959
  largest force 113.2 meV/Å
point 4
DAV:  14    -0.506594138515E+03   -0.12080E-05   -0.10404E-05  3936   0.469E-02
   1 F= -.50659414E+03 E0= -.50659414E+03  d E =-.100400E-14
  in kB     -57.09109     2.31236     4.59403     0.16343    -0.25376     0.33342
  largest force 258.8 meV/Å
point 5
DAV:  15    -0.506580788390E+03    0.15031E-06   -0.46123E-06  2968   0.305E-02
   1 F= -.50658079E+03 E0= -.50658079E+03  d E =-.283496E-21
  in kB     -50.10989     8.07001    14.11972    -0.48650    -0.20683     0.53734
  largest force 616.7 meV/Å
point 6
DAV:  14    -0.506645555304E+03    0.19559E-06   -0.25765E-06  2952   0.330E-02
   1 F= -.50664556E+03 E0= -.50664556E+03  d E =-.211650E-39
  in kB     -57.80276     1.07599     1.92773     0.44375     0.66112     0.51780
  largest force 181.0 meV/Å
point 7
DAV:  12    -0.506710377843E+03   -0.10178E-05   -0.48557E-06  3312   0.345E-02
   1 F= -.50671038E+03 E0= -.50671038E+03  d E =-.533053E-12
  in kB     -56.71884    -1.89718    -1.26603     0.38930     0.49831    -0.32474
  largest force 147.8 meV/Å
point 8
DAV:  14    -0.506786490088E+03   -0.79947E-06   -0.17183E-06  2784   0.255E-02
   1 F= -.50678649E+03 E0= -.50678649E+03  d E =-.119877E-11
  in kB     -51.79776    -1.35787    -0.33637    -0.79830     0.41512    -0.48615
  largest force 160.7 meV/Å
point 9
DAV:  13    -0.506837060512E+03   -0.13358E-05   -0.53847E-06  3192   0.238E-02
   1 F= -.50683706E+03 E0= -.50683706E+03  d E =-.504142E-40
  in kB     -46.08887    -0.99129    -0.40979    -1.23457     0.56120     0.82488
  largest force 208.3 meV/Å
point 10
DAV:  13    -0.506872617070E+03   -0.55835E-06   -0.10147E-05  3744   0.280E-02
   1 F= -.50687262E+03 E0= -.50687262E+03  d E =-.992383E-12
  in kB     -41.38131    -1.97589    -0.46705    -0.14265     0.03486     0.63474
  largest force 229.4 meV/Å
point 11
DAV:  13    -0.506897642825E+03    0.30962E-06   -0.76552E-06  3360   0.436E-02
   1 F= -.50689764E+03 E0= -.50689764E+03  d E =-.658079E-34
  in kB     -34.95479    -1.93031    -2.07157    -2.48020    -0.45600     1.02730
  largest force 194.9 meV/Å
point 12
DAV:  12    -0.506918473954E+03   -0.12294E-05   -0.96852E-06  4008   0.361E-02
   1 F= -.50691847E+03 E0= -.50691847E+03  d E =-.424756E-37
  in kB     -35.48242    -3.37045    -2.32482    -1.00699    -0.77598     1.24955
  largest force 156.3 meV/Å
point 13
DAV:  14    -0.506910434524E+03    0.32319E-06   -0.23479E-06  2752   0.252E-02
   1 F= -.50691043E+03 E0= -.50691043E+03  d E =-.872894E-31
  in kB     -38.84159    -2.89690     0.11304     2.40170     2.32718    -0.07337
  largest force 246.9 meV/Å
point 14
DAV:  15    -0.506939668897E+03   -0.56972E-06   -0.99407E-07  2640   0.193E-02
   1 F= -.50693967E+03 E0= -.50693967E+03  d E =-.186610E-31
  in kB     -34.89859    -0.58272    -0.93588    -0.17041    -0.04717     0.35605
  largest force 64.2 meV/Å
point 15
DAV:  12    -0.506950627327E+03    0.40810E-06   -0.30506E-06  2856   0.379E-02
   1 F= -.50695063E+03 E0= -.50695063E+03  d E =-.165973E-33
  in kB     -35.65564    -1.88903    -1.91346    -0.06982     0.67226     0.64170
  largest force 57.1 meV/Å
point 16
DAV:  12    -0.506961873496E+03   -0.91122E-06   -0.67235E-06  3504   0.492E-02
   1 F= -.50696187E+03 E0= -.50696187E+03  d E =-.172244E-27
  in kB     -33.86575    -1.89334    -1.43712     0.14319     0.47352    -0.32235
  largest force 73.0 meV/Å
point 17
DAV:  16    -0.506983942105E+03    0.85483E-06   -0.18737E-06  2472   0.237E-02
   1 F= -.50698394E+03 E0= -.50698394E+03  d E =-.976920E-29
  in kB     -32.61053    -0.90916    -1.43415     0.76399     0.29893    -1.09837
  largest force 146.3 meV/Å
point 18
DAV:  15    -0.507026645509E+03    0.58809E-06   -0.17250E-06  2640   0.250E-02
   1 F= -.50702665E+03 E0= -.50702665E+03  d E =-.836542E-37
  in kB     -30.97085    -0.47477    -1.74325     0.46463     0.36010    -1.02060
  largest force 208.1 meV/Å
```

The last point's cell, positions and forces are:

```
  volume of cell :      717.82
      direct lattice vectors                 reciprocal lattice vectors
     9.623889906 -0.069654264 -0.190120388     0.103618097 -0.059995646  0.007301197
     4.590637945  7.938239252  0.080346642     0.000102823  0.126328829 -0.041078112
     1.106997744  3.055913344  9.400718858     0.002094696 -0.002293069  0.106873592

 POSITION                                       TOTAL-FORCE (eV/Angst)
 -----------------------------------------------------------------------------------
      1.89348      1.03245      0.98311        -0.012298      0.018350      0.032070
      4.91999      8.46633      5.95328         0.056949     -0.074298     -0.011876
      7.42396      2.01457      3.24420        -0.023119      0.043969     -0.040130
      6.31760      7.49659      3.70192         0.043755     -0.016034     -0.060210
     10.40154      2.45816      3.33766        -0.056949      0.074298      0.011876
      7.89757      8.90993      6.04674         0.023119     -0.043969      0.040130
      9.00392      3.42791      5.58903        -0.043755      0.016034      0.060210
      3.81528      1.48392      2.91934         0.079197     -0.033783      0.021478
      2.64084      3.11121      7.74079         0.038944     -0.066101      0.051937
     13.42804      9.89205      8.30784         0.012298     -0.018350     -0.032070
     11.50624      9.44058      6.37160        -0.079197      0.033783     -0.021478
     12.68069      7.81329      1.55016        -0.038944      0.066101     -0.051937
     13.82374      8.34550      3.54649         0.036602      0.007341      0.059459
      5.36544      1.49313      4.60530         0.000000     -0.000000     -0.000000
      1.49779      2.57900      5.74445        -0.036602     -0.007341     -0.059459
      0.00000      0.00000      0.00000         0.000000     -0.000000     -0.000000
      7.76762      7.58081      2.25907        -0.041066      0.046843      0.024139
      6.66188      7.14672      5.71658        -0.098302      0.014236      0.003210
      2.38328      2.81468      2.23696        -0.057061      0.090854     -0.111876
      3.71864      4.74917      8.43989         0.171818      0.001970     -0.025683
      8.56829      9.29861      7.93070        -0.009981      0.185191     -0.030621
     12.93825      8.10982      7.05399         0.057061     -0.090854      0.111876
     11.60289      6.17533      0.85105        -0.171818     -0.001970      0.025683
      7.55390      3.34369      7.03187         0.041066     -0.046843     -0.024139
      6.75323      1.62589      1.36025         0.009981     -0.185191      0.030621
      8.65965      3.77778      3.57436         0.098302     -0.014236     -0.003210
      4.43033      4.40990      4.90984        -0.009939      0.011060     -0.062934
      5.25736      4.95022      0.39845         0.158178     -0.133317      0.022485
     10.06417      5.97428      8.89250        -0.158178      0.133317     -0.022485
     10.89119      6.51460      4.38110         0.009939     -0.011060      0.062934
 -----------------------------------------------------------------------------------
    total drift:                                0.000000      0.000000     -0.000000
```

The levels, in eV, are:

```
on the mesh  k = -0.3333 0.3333 0.0000  highest filled 2.9271  lowest empty 4.5407
on the mesh  k = 0.0000 0.0000 0.5000  highest filled 2.7378  lowest empty 4.3099
```

The gap is 4.3099 − 2.9271 = 1.3828 eV.

The table follows the longest of each kind of bond that the unstrained crystal has, which are the contacts within 1.2 times an atom's nearest distance and under 1 Å longer than the sum of the covalent radii, or else under 1.1 times that sum, counting only a cation's distances to anions. Together, the steps are:

| strain (%) | stress (GPa) | energy (meV/atom) | volume (Å³/atom) | space group | gap on the mesh (eV) | longest Ca–I (Å) | longest Ca–O (Å) | longest Sn–I (Å) | longest Sn–O (Å) |
| --- | --- | --- | --- | --- | --- | --- | --- | --- | --- |
| 0.00 | 0.009 | 0.00 | 23.509 | P-1 | 1.951 | 3.418 | 2.673 | 3.043 | 2.193 |
| 3.00 | 1.828 | 4.05 | 23.824 | P-1 | 2.035 | 3.496 | 2.681 | 3.038 | 2.217 |
| 6.09 | 3.432 | 15.74 | 24.233 | P-1 | 2.042 | 3.581 | 2.679 | 3.033 | 2.250 |
| 9.28 | 4.660 | 34.14 | 24.614 | P-1 | 2.002 | 3.691 | 2.650 | 3.024 | 2.299 |
| 12.56 | 5.694 | 58.06 | 24.940 | P-1 | 1.902 | 3.744 | 2.672 | 3.045 | 2.365 |
| 15.90 | 2.972 | 68.97 | 23.927 | P-1 | 1.383 | 3.556 | 3.560 | 3.617 | 3.329 |

At step 5 the atoms were still moving when the relaxation stopped, with a force of 208 meV/Å, so that row is no relaxed state. In the relaxed steps the other five stresses stay within 0.032 GPa of the unstrained cell's. The first step's rise in stress over its strain is 60.7 GPa, where the elastic tensor, calculated separately, gives 63.7 for a very small one. The work of a step is the mean of stress times volume at its two ends, times its logarithmic strain, summed over the components. Up to step 4 that comes to 57.6 meV per atom, against a rise in energy of 58.1.

The stress was at its highest in the last relaxed step, and the next step did not settle, so that stress, 5.69 GPa at a strain of 12.6%, is only a lower bound on this path's strength.

### The shear on (0 0 −1) along [1 0 0]

In Cartesian axes the plane's normal is (0.00, 0.00, -1.00), and the side that it faces slides along (1.00, 0.00, 0.00). Each step adds a strain of 4% to the last cell. At step 5 the stress fell when the relaxation started from the guess, so that run is set aside, and from that step on the listings are of runs without one.

Step 1:

```
point 1
DAV:  14    -0.509021841191E+03    0.41086E-06   -0.58354E-06  2992   0.270E-02
   1 F= -.50902184E+03 E0= -.50902184E+03  d E =-.705505E-22
  in kB      -1.15303    -1.14057    -1.53816     0.05225     0.00888     7.61182
  largest force 36.8 meV/Å
point 2
DAV:  11    -0.509024922342E+03   -0.13537E-05   -0.63369E-06  3216   0.404E-02
   1 F= -.50902492E+03 E0= -.50902492E+03  d E =-.400899E-36
  in kB      -1.64770    -1.40228    -1.56296    -0.13212     0.13427     7.79577
  largest force 18.2 meV/Å
point 3
DAV:   8    -0.509025610602E+03    0.10237E-05   -0.11244E-05  3728   0.643E-02
   1 F= -.50902561E+03 E0= -.50902561E+03  d E =-.849262E-31
  in kB      -1.33744    -1.18072    -1.16925    -0.08838     0.06566     7.85434
  largest force 13.7 meV/Å
point 4
DAV:   8    -0.509025686494E+03   -0.23985E-06   -0.51878E-06  3256   0.504E-02
   1 F= -.50902569E+03 E0= -.50902569E+03  d E =-.405488E-32
  in kB      -1.64783    -1.65623    -1.71256    -0.04868    -0.04407     7.82611
  largest force 17.3 meV/Å
point 5
DAV:  10    -0.509026184478E+03    0.62693E-07   -0.11304E-05  3848   0.503E-02
   1 F= -.50902618E+03 E0= -.50902618E+03  d E =-.232335E-29
  in kB      -1.53891    -1.63586    -1.77179    -0.04602    -0.07892     7.76068
  largest force 21.3 meV/Å
point 6
DAV:   7    -0.509026220675E+03    0.58770E-06   -0.10011E-05  4304   0.317E-02
   1 F= -.50902622E+03 E0= -.50902622E+03  d E =-.578198E-28
  in kB      -0.91056    -0.91438    -1.09593    -0.02439    -0.05409     7.77494
  largest force 5.8 meV/Å
point 7
DAV:   7    -0.509026192122E+03   -0.43045E-06   -0.11211E-05  4072   0.399E-02
   1 F= -.50902619E+03 E0= -.50902619E+03  d E =-.904283E-27
  in kB      -1.59870    -1.51836    -1.64800    -0.03337    -0.06332     7.79842
  largest force 15.5 meV/Å
point 8
DAV:   7    -0.509026319070E+03    0.42133E-06   -0.94865E-06  4072   0.307E-02
   1 F= -.50902632E+03 E0= -.50902632E+03  d E =-.224076E-26
  in kB      -1.13682    -1.15795    -1.18413    -0.03683    -0.06693     7.82040
  largest force 7.3 meV/Å
point 9
DAV:   8    -0.509026370564E+03   -0.10509E-06   -0.23268E-06  2768   0.440E-02
   1 F= -.50902637E+03 E0= -.50902637E+03  d E =-.883316E-26
  in kB      -1.50037    -1.56904    -1.61179    -0.01477    -0.11016     7.81746
  largest force 17.0 meV/Å
```

The last point's cell, positions and forces are:

```
  volume of cell :      704.11
      direct lattice vectors                 reciprocal lattice vectors
     8.285091424  0.042673183  0.001171888     0.120983880 -0.055598537  0.008585039
     4.011203166  8.733902143  0.035090718    -0.000586633  0.114914814 -0.037093433
     0.757474110  3.156284764  9.766136137    -0.000012410 -0.000406229  0.102526891

 POSITION                                       TOTAL-FORCE (eV/Angst)
 -----------------------------------------------------------------------------------
      1.19731      0.72810      1.71739         0.001288     -0.000767     -0.000072
      3.98628      9.25918      6.00296        -0.000995     -0.001561     -0.001109
      6.25432      2.21736      3.43918        -0.000639      0.002701      0.000271
      5.63282      8.06511      4.10413        -0.000534     -0.000924     -0.004118
      9.06749      2.67368      3.79944         0.000995      0.001561      0.001109
      6.79944      9.71550      6.36322         0.000639     -0.002701     -0.000271
      7.42095      3.86775      5.69827         0.000534      0.000924      0.004118
      3.59805      1.38132      2.79377        -0.000101     -0.002310      0.000645
      2.63692      3.16526      8.21777         0.000332     -0.004090      0.002259
     11.85645     11.20476      8.08501        -0.001288      0.000767      0.000072
      9.45572     10.55154      7.00863         0.000101      0.002310     -0.000645
     10.41685      8.76760      1.58462        -0.000332      0.004090     -0.002259
     11.98526      9.30788      3.64515         0.004699      0.014161     -0.008127
      4.52128      1.59948      4.88365         0.000000      0.000000     -0.000000
      1.06851      2.62498      6.15725        -0.004699     -0.014161      0.008127
      0.00000      0.00000      0.00000         0.000000      0.000000      0.000000
      6.71036      8.16676      2.42520         0.000236     -0.001640      0.002189
      5.66731      7.92543      6.13173        -0.000570      0.002073      0.004588
      1.95679      2.66021      2.09165         0.001341     -0.001230      0.000235
      3.47843      5.04399      8.10003        -0.000302     -0.002092      0.001169
      7.70173     10.03674      8.21432         0.001607      0.001422     -0.000449
     11.09698      9.27265      7.71075        -0.001341      0.001230     -0.000235
      9.57533      6.88887      1.70237         0.000302      0.002092     -0.001169
      6.34341      3.76610      7.37720        -0.000236      0.001640     -0.002189
      5.35204      1.89612      1.58808        -0.001607     -0.001422      0.000449
      7.38646      4.00743      3.67067         0.000570     -0.002073     -0.004588
      3.66765      4.60288      5.08445         0.000767      0.000370     -0.002484
      4.38365      5.85824      1.18394        -0.000967     -0.000647      0.001884
      8.67012      6.07462      8.61846         0.000967      0.000647     -0.001884
      9.38612      7.32998      4.71794        -0.000767     -0.000370      0.002484
 -----------------------------------------------------------------------------------
    total drift:                               -0.000000      0.000000     -0.000000
```

The levels, in eV, are:

```
on the mesh  k = 0.0000 0.0000 0.5000  highest filled 2.9274  lowest empty 5.0643
on the mesh  k = 0.0000 0.0000 0.0000  highest filled 2.9135  lowest empty 4.8929
```

The gap is 4.8929 − 2.9274 = 1.9655 eV.

Step 2:

```
point 1
DAV:  16    -0.508821654428E+03   -0.14645E-05   -0.24698E-06  2640   0.313E-02
   1 F= -.50882165E+03 E0= -.50882165E+03  d E =-.155698E-17
  in kB      -1.57091    -1.42983    -1.43574    -0.26643    -0.40578    14.84436
  largest force 75.7 meV/Å
point 2
DAV:  11    -0.508824425492E+03   -0.10631E-05   -0.87986E-06  3456   0.360E-02
   1 F= -.50882443E+03 E0= -.50882443E+03  d E =-.616586E-34
  in kB      -1.50670    -1.38795    -1.72850     0.04668    -0.14528    15.05083
  largest force 14.8 meV/Å
point 3
DAV:   8    -0.508824746757E+03   -0.48511E-06   -0.25397E-06  2712   0.440E-02
   1 F= -.50882475E+03 E0= -.50882475E+03  d E =-.867848E-30
  in kB      -1.39359    -1.36151    -1.49025    -0.05892    -0.08374    14.90809
  largest force 10.4 meV/Å
point 4
DAV:   7    -0.508824647182E+03    0.32935E-06   -0.77355E-06  3712   0.465E-02
   1 F= -.50882465E+03 E0= -.50882465E+03  d E =-.167924E-28
  in kB      -1.38474    -1.38838    -1.44448    -0.08637    -0.06018    14.93860
  largest force 14.0 meV/Å
point 5
DAV:   7    -0.508824742927E+03    0.14422E-06   -0.18881E-06  2712   0.286E-02
   1 F= -.50882474E+03 E0= -.50882474E+03  d E =-.158539E-31
  in kB      -1.35094    -1.36388    -1.45482    -0.07037    -0.07816    14.93867
  largest force 3.7 meV/Å
```

The last point's cell, positions and forces are:

```
  volume of cell :      702.50
      direct lattice vectors                 reciprocal lattice vectors
     8.257831857  0.074029118  0.001319161     0.121598311 -0.056145255  0.013625468
     4.029709114  8.744353573  0.069585860    -0.001026123  0.115130926 -0.037515507
     0.377666132  3.194847080  9.794301130    -0.000009087 -0.000810412  0.102364892

 POSITION                                       TOTAL-FORCE (eV/Angst)
 -----------------------------------------------------------------------------------
      1.07886      0.74319      1.76068         0.000260     -0.000752      0.000568
      3.79199      9.29262      6.04349         0.000136      0.000404      0.000602
      6.07079      2.25786      3.43338        -0.000386      0.001027     -0.000049
      5.49198      8.08578      4.16958         0.000987     -0.000893      0.001249
      8.87322      2.72061      3.82172        -0.000136     -0.000404     -0.000602
      6.59442      9.75537      6.43182         0.000386     -0.001027      0.000049
      7.17323      3.92745      5.69563        -0.000987      0.000893     -0.001249
      3.46058      1.38610      2.80279         0.000196     -0.000711      0.000105
      2.34947      3.22089      8.24637         0.000324     -0.001587      0.001044
     11.58634     11.27004      8.10453        -0.000260      0.000752     -0.000568
      9.20462     10.62713      7.06242        -0.000196      0.000711     -0.000105
     10.31574      8.79234      1.61884        -0.000324      0.001587     -0.001044
     11.82561      9.36650      3.68262         0.003104      0.000438     -0.001911
      4.31775      1.63444      4.89781        -0.000000      0.000000     -0.000000
      0.83960      2.64673      6.18259        -0.003104     -0.000438      0.001911
      0.00000      0.00000      0.00000        -0.000000      0.000000     -0.000000
      6.59808      8.18090      2.50746         0.001740     -0.000621      0.000091
      5.47258      7.95980      6.20055         0.000292      0.001267      0.000359
      1.81752      2.68421      2.12712         0.000407     -0.001955     -0.000053
      3.20627      5.08835      8.09820         0.000040     -0.001962      0.000558
      7.46554     10.11776      8.28399         0.000328      0.000442      0.000096
     10.84769      9.32902      7.73809        -0.000407      0.001955      0.000053
      9.45894      6.92488      1.76701        -0.000040      0.001962     -0.000558
      6.06713      3.83233      7.35774        -0.001740      0.000621     -0.000091
      5.19967      1.89547      1.58122        -0.000328     -0.000442     -0.000096
      7.19263      4.05343      3.66466        -0.000292     -0.001267     -0.000359
      3.45326      4.61900      5.06847        -0.001016     -0.000201     -0.000962
      4.36302      5.85780      1.17085         0.001372      0.000379      0.000242
      8.30219      6.15543      8.69436        -0.001372     -0.000379     -0.000242
      9.21195      7.39423      4.79674         0.001016      0.000201      0.000962
 -----------------------------------------------------------------------------------
    total drift:                                0.000000     -0.000000     -0.000000
```

The levels, in eV, are:

```
on the mesh  k = 0.0000 0.0000 0.5000  highest filled 2.9776  lowest empty 5.0744
on the mesh  k = 0.0000 0.0000 0.0000  highest filled 2.9341  lowest empty 4.8881
```

The gap is 4.8881 − 2.9776 = 1.9105 eV.

Step 3:

```
point 1
DAV:  18    -0.508509280450E+03   -0.48250E-06   -0.11541E-06  2400   0.180E-02
   1 F= -.50850928E+03 E0= -.50850928E+03  d E =-.888178E-26
  in kB      -1.15008    -1.19715    -1.37643    -0.02373    -0.20610    20.59255
  largest force 28.4 meV/Å
point 2
DAV:  11    -0.508510858905E+03   -0.10708E-06   -0.24328E-06  2768   0.399E-02
   1 F= -.50851086E+03 E0= -.50851086E+03  d E =-.262162E-16
  in kB      -1.43395    -1.37047    -1.31076    -0.04007    -0.03921    20.60548
  largest force 10.9 meV/Å
point 3
DAV:   8    -0.508510909713E+03   -0.60583E-06   -0.49783E-06  3272   0.419E-02
   1 F= -.50851091E+03 E0= -.50851091E+03  d E =-.312864E-13
  in kB      -1.65100    -1.64666    -1.81591    -0.08321    -0.08232    20.40998
  largest force 9.5 meV/Å
point 4
DAV:   7    -0.508511123134E+03   -0.44866E-06   -0.13883E-05  4680   0.477E-02
   1 F= -.50851112E+03 E0= -.50851112E+03  d E =-.445842E-13
  in kB      -0.93204    -1.03338    -1.17988    -0.08819    -0.05249    20.52951
  largest force 8.1 meV/Å
point 5
DAV:   7    -0.508511036175E+03   -0.32920E-06   -0.38376E-06  3000   0.335E-02
   1 F= -.50851104E+03 E0= -.50851104E+03  d E =-.371974E-12
  in kB      -1.68167    -1.59235    -1.75298    -0.05182    -0.06088    20.50329
  largest force 3.8 meV/Å
point 6
DAV:   7    -0.508511124374E+03   -0.29872E-06   -0.37747E-06  2984   0.266E-02
   1 F= -.50851112E+03 E0= -.50851112E+03  d E =-.755589E-12
  in kB      -1.20798    -1.21838    -1.25243    -0.06855    -0.06619    20.48867
  largest force 2.3 meV/Å
```

The last point's cell, positions and forces are:

```
  volume of cell :      705.37
      direct lattice vectors                 reciprocal lattice vectors
     8.230652508  0.098877724  0.001302062     0.122172855 -0.056496074  0.018343906
     4.039997295  8.758451886  0.067605213    -0.001376820  0.115098124 -0.037260964
    -0.004409305  3.193236090  9.863984111    -0.000006691 -0.000781395  0.101631870

 POSITION                                       TOTAL-FORCE (eV/Angst)
 -----------------------------------------------------------------------------------
      0.94002      0.75430      1.81427         0.000798     -0.000413      0.000081
      3.59466      9.30680      6.06325        -0.000121      0.000506      0.000117
      5.88218      2.27478      3.44878        -0.000180     -0.000358      0.000042
      5.34235      8.10271      4.20891        -0.000375     -0.000390      0.000050
      8.67158      2.74376      3.86964         0.000121     -0.000506     -0.000117
      6.38406      9.77578      6.48411         0.000180      0.000358     -0.000042
      6.92389      3.94785      5.72398         0.000375      0.000390     -0.000050
      3.31122      1.38515      2.82676         0.000741     -0.001347      0.000339
      2.08937      3.23849      8.30811         0.001051     -0.000132     -0.000220
     11.32622     11.29627      8.11862        -0.000798      0.000413     -0.000081
      8.95503     10.66541      7.10613        -0.000741      0.001347     -0.000339
     10.17687      8.81207      1.62478        -0.001051      0.000132      0.000220
     11.64903      9.40299      3.70063         0.002228      0.000350     -0.000451
      4.11312      1.64606      4.93264         0.000000     -0.000000      0.000000
      0.61721      2.64757      6.23226        -0.002228     -0.000350      0.000451
      0.00000      0.00000      0.00000         0.000000     -0.000000      0.000000
      6.46404      8.19361      2.55717        -0.000599      0.000671      0.000365
      5.27417      7.97505      6.24002        -0.000770     -0.000425      0.001617
      1.66287      2.70195      2.18514         0.000590      0.001658     -0.000478
      2.95306      5.09951      8.14406        -0.000565     -0.000063     -0.001034
      7.23075     10.16307      8.33585        -0.001594     -0.000054      0.000214
     10.60337      9.34862      7.74775        -0.000590     -0.001658      0.000478
      9.31318      6.95106      1.78884         0.000565      0.000063      0.001034
      5.80220      3.85695      7.37572         0.000599     -0.000671     -0.000365
      5.03549      1.88749      1.59705         0.001594      0.000054     -0.000214
      6.99207      4.07552      3.69287         0.000770      0.000425     -0.001617
      3.23720      4.61497      5.09050        -0.001019     -0.000201     -0.000728
      4.29943      5.86946      1.16895        -0.000488     -0.000456      0.000452
      7.96681      6.18111      8.76394         0.000488      0.000456     -0.000452
      9.02904      7.43560      4.84239         0.001019      0.000201      0.000728
 -----------------------------------------------------------------------------------
    total drift:                                0.000000     -0.000000     -0.000000
```

The levels, in eV, are:

```
on the mesh  k = 0.0000 0.3333 0.0000  highest filled 2.9916  lowest empty 4.9860
on the mesh  k = 0.0000 0.0000 0.0000  highest filled 2.9529  lowest empty 4.8852
```

The gap is 4.8852 − 2.9916 = 1.8936 eV.

Step 4:

```
point 1
DAV:  14    -0.508081405307E+03    0.54075E-07   -0.55118E-06  3000   0.335E-02
   1 F= -.50808141E+03 E0= -.50808141E+03  d E =-.633118E-15
  in kB      -1.09105    -1.74767    -1.57020    -0.14701    -0.78945    23.04982
  largest force 58.5 meV/Å
point 2
DAV:  14    -0.508104940245E+03   -0.78071E-08   -0.15863E-06  2688   0.199E-02
   1 F= -.50810494E+03 E0= -.50810494E+03  d E =-.101434E-37
  in kB      -1.41269    -1.30294    -1.98586    -0.52558    -0.72763    23.06073
  largest force 47.3 meV/Å
point 3
DAV:  13    -0.508115572852E+03    0.39427E-06   -0.13298E-06  2680   0.190E-02
   1 F= -.50811557E+03 E0= -.50811557E+03  d E =-.684392E-32
  in kB      -1.25184    -1.16985    -1.59172    -0.17540    -0.36507    23.19290
  largest force 37.2 meV/Å
point 4
DAV:  13    -0.508119315689E+03   -0.99666E-06   -0.30436E-06  2824   0.334E-02
   1 F= -.50811932E+03 E0= -.50811932E+03  d E =-.189728E-23
  in kB      -1.11599    -1.08055    -1.37609    -0.06644    -0.16406    23.37598
  largest force 23.0 meV/Å
point 5
DAV:  10    -0.508120880807E+03    0.96938E-07   -0.77505E-06  3288   0.457E-02
   1 F= -.50812088E+03 E0= -.50812088E+03  d E =-.433440E-22
  in kB      -0.86274    -1.09729    -1.17476    -0.15585    -0.11606    23.21128
  largest force 13.8 meV/Å
point 6
DAV:  16    -0.508122149375E+03   -0.12565E-05   -0.37368E-06  2856   0.577E-02
   1 F= -.50812215E+03 E0= -.50812215E+03  d E =-.232282E-20
  in kB      -1.22414    -1.72134    -1.67313    -0.25283    -0.00856    22.74223
  largest force 23.4 meV/Å
point 7
DAV:  11    -0.508122920901E+03    0.39335E-06   -0.42674E-06  2896   0.385E-02
   1 F= -.50812292E+03 E0= -.50812292E+03  d E =-.195416E-19
  in kB      -0.63519    -1.04960    -1.07614    -0.37608     0.01764    22.47645
  largest force 17.9 meV/Å
point 8
DAV:  16    -0.508121112313E+03   -0.10233E-06   -0.11130E-06  2464   0.176E-02
   1 F= -.50812111E+03 E0= -.50812111E+03  d E =-.191566E-17
  in kB      -1.31743    -1.32504    -1.71801    -0.51129    -0.09826    21.81753
  largest force 40.7 meV/Å
point 9
DAV:  14    -0.508123332760E+03   -0.59215E-06   -0.13837E-05  3880   0.360E-02
   1 F= -.50812333E+03 E0= -.50812333E+03  d E =-.695305E-20
  in kB      -2.10586    -1.29960    -1.58451    -0.29716    -0.16093    22.50119
  largest force 19.7 meV/Å
point 10
DAV:  10    -0.508124350606E+03   -0.78484E-06   -0.70081E-06  3208   0.673E-02
   1 F= -.50812435E+03 E0= -.50812435E+03  d E =-.296150E-19
  in kB      -1.41041    -1.11098    -1.42793    -0.25993    -0.15062    22.48952
  largest force 16.7 meV/Å
```

The last point's cell, positions and forces are:

```
  volume of cell :      717.04
      direct lattice vectors                 reciprocal lattice vectors
     8.226766891  0.144371234  0.000166560     0.122554123 -0.056991634  0.022507801
     4.084017786  8.788475743  0.015833262    -0.002013646  0.114786015 -0.036021767
    -0.380492295  3.132967598 10.004701888     0.000001146 -0.000180709  0.100009636

 POSITION                                       TOTAL-FORCE (eV/Angst)
 -----------------------------------------------------------------------------------
      0.77594      0.77192      1.87446         0.001914      0.001349      0.003820
      3.44769      9.29728      6.06427        -0.000977      0.000224     -0.002661
      5.69973      2.27931      3.51457        -0.002730     -0.005858     -0.002906
      5.22789      8.13271      4.21184        -0.002081      0.004652      0.004979
      8.48260      2.76853      3.95643         0.000977     -0.000224      0.002661
      6.23056      9.78650      6.50613         0.002730      0.005858      0.002906
      6.70241      3.93311      5.80886         0.002081     -0.004652     -0.004979
      3.14811      1.39049      2.88259         0.000579      0.003948      0.004327
      1.86780      3.20049      8.40938         0.003622     -0.001468     -0.000126
     11.15436     11.29389      8.14625        -0.001914     -0.001349     -0.003820
      8.78218     10.67532      7.13811        -0.000579     -0.003948     -0.004327
     10.06249      8.86533      1.61132        -0.003622      0.001468      0.000126
     11.52407      9.45343      3.69722        -0.016421      0.001867     -0.002335
      3.92314      1.63867      5.00243         0.000000      0.000000      0.000000
      0.40622      2.61239      6.32348         0.016421     -0.001867      0.002335
      0.00000      0.00000      0.00000         0.000000      0.000000     -0.000000
      6.35441      8.22664      2.56373        -0.008796     -0.006174     -0.003305
      5.13708      7.97767      6.23894         0.003689     -0.004518      0.014803
      1.48951      2.71577      2.28285        -0.002486      0.006785     -0.001192
      2.69014      5.07705      8.26938         0.000446      0.003678      0.001620
      7.06149     10.17598      8.35989        -0.004712     -0.015009     -0.004367
     10.44078      9.35004      7.73785         0.002486     -0.006785      0.001192
      9.24016      6.98877      1.75132        -0.000446     -0.003678     -0.001620
      5.57588      3.83917      7.45697         0.008796      0.006174      0.003305
      4.86880      1.88984      1.66081         0.004712      0.015009      0.004367
      6.79321      4.08814      3.78176        -0.003689      0.004518     -0.014803
      3.04018      4.59115      5.19206        -0.006793      0.008961      0.001642
      4.13719      5.90837      1.22245         0.002507     -0.000163     -0.004746
      7.79310      6.15744      8.79825        -0.002507      0.000163      0.004746
      8.89012      7.47466      4.82865         0.006793     -0.008961     -0.001642
 -----------------------------------------------------------------------------------
    total drift:                                0.000000      0.000000      0.000000
```

The levels, in eV, are:

```
on the mesh  k = 0.0000 0.3333 0.0000  highest filled 2.9096  lowest empty 4.9211
on the mesh  k = 0.0000 0.0000 0.0000  highest filled 2.8463  lowest empty 4.8502
```

The gap is 4.8502 − 2.9096 = 1.9406 eV.

Step 5:

```
point 1
DAV:  16    -0.507591025744E+03   -0.69103E-06   -0.12902E-06  2616   0.233E-02
   1 F= -.50759103E+03 E0= -.50759103E+03  d E =-.447181E-14
  in kB      -3.21643     0.72263    -0.75504     0.06986     0.99031    36.88138
  largest force 487.7 meV/Å
point 2
DAV:  15    -0.507730542900E+03    0.84910E-08   -0.14904E-06  2720   0.303E-02
   1 F= -.50773054E+03 E0= -.50773054E+03  d E =-.308905E-22
  in kB      -0.46403    -1.10303    -0.28741     0.09583    -0.20621    22.33768
  largest force 73.0 meV/Å
point 3
DAV:  14    -0.507744282789E+03   -0.45398E-06   -0.12720E-06  2664   0.289E-02
   1 F= -.50774428E+03 E0= -.50774428E+03  d E =-.149442E-11
  in kB      -0.90968    -1.49221    -1.30204     0.16081    -0.13336    19.41891
  largest force 33.2 meV/Å
point 4
DAV:  11    -0.507746649834E+03   -0.37141E-06   -0.24883E-06  2888   0.202E-02
   1 F= -.50774665E+03 E0= -.50774665E+03  d E =-.362482E-33
  in kB      -1.22119    -1.45189    -1.60091    -0.01040    -0.14842    18.54398
  largest force 23.5 meV/Å
point 5
DAV:   8    -0.507746935921E+03   -0.69089E-06   -0.27092E-06  2808   0.671E-02
   1 F= -.50774694E+03 E0= -.50774694E+03  d E =-.252686E-31
  in kB      -1.51978    -1.45371    -1.59969    -0.07216    -0.14815    18.60239
  largest force 7.6 meV/Å
```

The last point's cell, positions and forces are:

```
  volume of cell :      729.82
      direct lattice vectors                 reciprocal lattice vectors
     8.242587743  0.135697582  0.000049766     0.122259680 -0.057020016  0.026870289
     4.082651459  8.758729628  0.010392104    -0.001894625  0.115096901 -0.035367429
    -0.785312631  3.118595965 10.190975651     0.000001335 -0.000117090  0.098161966

 POSITION                                       TOTAL-FORCE (eV/Angst)
 -----------------------------------------------------------------------------------
      0.55767      0.78350      1.94726         0.000677      0.001718      0.001042
      3.25551      9.26020      6.14418        -0.000198     -0.000546      0.000624
      5.49728      2.26528      3.61169        -0.002329     -0.001546     -0.002969
      5.01532      8.10839      4.29217         0.000372      0.002388     -0.001047
      8.28442      2.75283      4.05724         0.000198      0.000546     -0.000624
      6.04264      9.74775      6.58973         0.002329      0.001546      0.002969
      6.52461      3.90464      5.90924        -0.000372     -0.002388      0.001047
      2.93317      1.39637      2.97702         0.001950     -0.001241     -0.002467
      1.72611      3.18614      8.47070        -0.001688     -0.002458      0.000486
     10.98226     11.22953      8.25416        -0.000677     -0.001718     -0.001042
      8.60675     10.61665      7.22440        -0.001950      0.001241      0.002467
      9.81382      8.82689      1.73072         0.001688      0.002458     -0.000486
     11.32076      9.40710      3.76988        -0.001786      0.006750      0.003052
      3.72864      1.62715      5.09551         0.000000      0.000000      0.000000
      0.21917      2.60592      6.43154         0.001786     -0.006750     -0.003052
      0.00000      0.00000      0.00000        -0.000000      0.000000      0.000000
      6.14190      8.20329      2.65104        -0.001157      0.003488      0.001932
      4.94491      7.94361      6.31927        -0.000947      0.001994      0.004037
      1.27592      2.72619      2.38858        -0.000784      0.003771      0.002024
      2.50524      5.07241      8.38425        -0.005482      0.003973     -0.002127
      6.87986     10.13573      8.44031        -0.002444     -0.001606      0.003802
     10.26400      9.28683      7.81284         0.000784     -0.003771     -0.002024
      9.03468      6.94061      1.81716         0.005482     -0.003973      0.002127
      5.39803      3.80973      7.55038         0.001157     -0.003488     -0.001932
      4.66007      1.87729      1.76111         0.002444      0.001606     -0.003802
      6.59502      4.06941      3.88215         0.000947     -0.001994     -0.004037
      2.87250      4.59079      5.28641         0.002347     -0.000709     -0.000381
      3.86593      5.91661      1.29856        -0.002396      0.000591      0.003583
      7.67400      6.09642      8.90286         0.002396     -0.000591     -0.003583
      8.66743      7.42223      4.91501        -0.002347      0.000709      0.000381
 -----------------------------------------------------------------------------------
    total drift:                               -0.000000     -0.000000     -0.000000
```

The levels, in eV, are:

```
on the mesh  k = 0.0000 0.3333 0.0000  highest filled 2.7966  lowest empty 4.9009
on the mesh  k = 0.0000 0.3333 0.5000  highest filled 2.7593  lowest empty 4.8396
```

The gap is 4.8396 − 2.7966 = 2.0430 eV.

The table follows the longest of each kind of bond that the unstrained crystal has, which are the contacts within 1.2 times an atom's nearest distance and under 1 Å longer than the sum of the covalent radii, or else under 1.1 times that sum, counting only a cation's distances to anions. Together, the steps are:

| strain (%) | stress (GPa) | energy (meV/atom) | volume (Å³/atom) | space group | gap on the mesh (eV) | longest Ca–I (Å) | longest Ca–O (Å) | longest Sn–I (Å) | longest Sn–O (Å) |
| --- | --- | --- | --- | --- | --- | --- | --- | --- | --- |
| 0.00 | 0.001 | 0.00 | 23.509 | P-1 | 1.951 | 3.418 | 2.673 | 3.043 | 2.193 |
| 3.99 | 0.782 | 2.31 | 23.470 | P-1 | 1.966 | 3.438 | 2.645 | 3.054 | 2.196 |
| 7.97 | 1.494 | 9.03 | 23.417 | P-1 | 1.911 | 3.459 | 2.621 | 3.076 | 2.200 |
| 11.94 | 2.049 | 19.48 | 23.512 | P-1 | 1.894 | 3.470 | 2.613 | 3.105 | 2.205 |
| 15.96 | 2.249 | 32.38 | 23.901 | P-1 | 1.941 | 3.483 | 2.758 | 3.135 | 2.206 |
| 20.11 | 1.860 | 44.96 | 24.327 | P-1 | 2.043 | 3.506 | 3.045 | 3.156 | 2.205 |

In the relaxed steps the other five stresses stay within 0.025 GPa of the unstrained cell's. The first step's rise in stress over its strain is 19.6 GPa, where the elastic tensor, calculated separately, gives 19.6 for a very small one. The work of a step is the mean of stress times volume at its two ends, times its logarithmic strain, summed over the components. Up to step 4 that comes to 31.9 meV per atom, against a rise in energy of 32.4.

The highest stress is 2.25 GPa, at step 4, so the peak lies at a strain between 11.9 and 20.1%. If the curve bends downwards, no step rises by more than the one before it, so the peak is at most 2 × 2.049 − 1.494 = 2.60 GPa. The strength is then 2.25 to 2.60 GPa. At step 5 the bond that has stretched most in proportion, which need not be the longest, is Ca–O, from 2.39 Å at rest to 3.04.

### All the loads

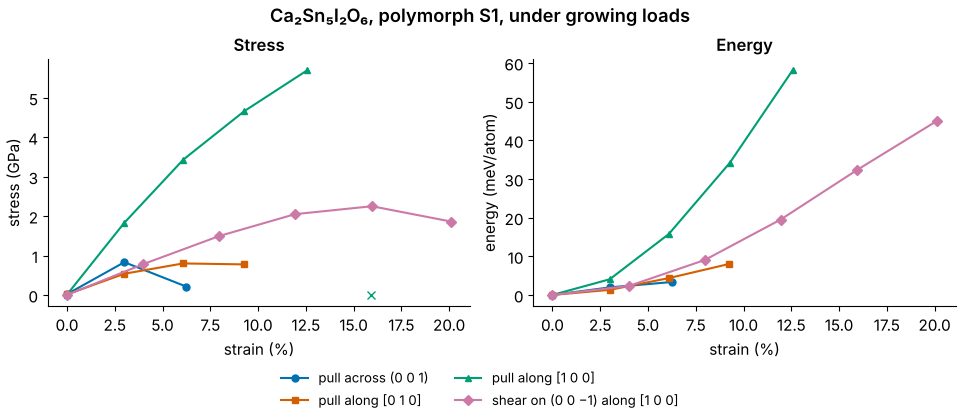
The stress (left) and the energy (right) of polymorph S1 along each load, with the other strains and the atoms relaxed at every step. A curve's peak, which lies near its highest point, is its ideal strength. A curve that ends without a peak gives only a lower bound on its strength. A cross at zero stress marks the strain of a further step, which isn't drawn since its atoms didn't settle.

In the pull along [1 0 0], the atoms were still moving when the last step stopped, with a force of 208 meV/Å. By then the volume had changed by -4.1% in that step and one Sn–O contact had come from 3.82 Å at rest to a bond's 2.18, so the structure may have been changing into another. These strengths are for a perfect crystal at 0 K, with its symmetry kept, and along these loads alone. The weakest direction may be another, and vibrations and flaws would lower them all. Their ranges come from the steps' size alone, and leave out the k-mesh and the functional's error.

## Vibrations at the zone centre, in DFT: polymorph S1 of Ca2Sn5I2O6

### The relaxed cell

Frequencies are curvatures of the energy at its minimum, and a low one moves a lot with a small error in the structure. So the cell and the atoms were relaxed again with the settings that give the forces: r²SCAN+rVV10 in our DFT code, with projector-augmented waves up to 500 eV and a mesh of 4×4×3 k-points through Γ. All the runs here are without spin polarisation or spin–orbit coupling. Our DFT code's steps follow, between which the energy can also shift slightly as the basis follows the cell. The aim was forces under 0.004 eV/Å and stresses under 0.01 GPa.

| Step | Energy above the lowest (meV/atom) | Largest force component (eV/Å) | Pressure (GPa) |
| --- | --- | --- | --- |
| 1 | 0.160 | 0.0519 | -0.206 |
| 2 | 0.144 | 0.0746 | 0.119 |
| 3 | 0.026 | 0.0216 | -0.007 |
| 4 | 0.006 | 0.0085 | -0.007 |
| 5 | 0.001 | 0.0035 | -0.007 |
| 6 | 0.000 | 0.0021 | -0.002 |

The volume went from 23.556 to 23.405 Å³ per atom. The total energy at rest is -3486.4866 eV per atom, which compares only with runs of the same build and settings. The space group is P-1 and the point group -1. The gap on this mesh is 1.95 eV. The primitive cell that it returned, averaged over that symmetry, has these vectors, as rows in Å. They fix the Cartesian axes x, y and z of every tensor below:

```
 8.2958  -0.0116   0.0021
 3.9595   8.6937   0.0105
 1.1286   3.1177   9.7332
```

| Atom | Fractional coordinates in the primitive cell |
| --- | --- |
| O1 | 0.12611 0.01631 0.17346 |
| O2 | 0.01514 0.83917 0.61331 |
| O3 | 0.66762 0.12311 0.35183 |
| O4 | 0.26569 0.77069 0.41745 |
| O5 | 0.98486 0.16083 0.38669 |
| O6 | 0.33238 0.87689 0.64817 |
| O7 | 0.73431 0.22931 0.58255 |
| O8 | 0.38509 0.05197 0.28624 |
| O9 | 0.21184 0.05837 0.83960 |
| O10 | 0.87389 0.98369 0.82654 |
| O11 | 0.61491 0.94803 0.71376 |
| O12 | 0.78816 0.94163 0.16040 |
| Ca1 | 0.96490 0.92514 0.37113 |
| Ca2 | 0.50000 0.00000 0.50000 |
| Ca3 | 0.03510 0.07486 0.62887 |
| Ca4 | 0.00000 0.00000 0.00000 |
| Sn1 | 0.38022 0.84379 0.24318 |
| Sn2 | 0.29016 0.68101 0.62552 |
| Sn3 | 0.11690 0.22426 0.21023 |
| Sn4 | 0.20860 0.27928 0.82789 |
| Sn5 | 0.43618 0.84421 0.83688 |
| Sn6 | 0.88310 0.77574 0.78977 |
| Sn7 | 0.79140 0.72072 0.17211 |
| Sn8 | 0.61978 0.15621 0.75682 |
| Sn9 | 0.56382 0.15579 0.16312 |
| Sn10 | 0.70984 0.31899 0.37448 |
| I1 | 0.23406 0.34016 0.51912 |
| I2 | 0.21151 0.62723 0.12115 |
| I3 | 0.78849 0.37277 0.87885 |
| I4 | 0.76594 0.65984 0.48088 |

### Displaced cells and force constants

Each atom that symmetry doesn't relate to an earlier one was moved by 0.015 Å, in as many directions as its site's symmetry needs, and in both senses unless symmetry turns one into the other. That takes 90 cells, where there would be 180 without symmetry. Our DFT code returned these energies in eV (at zero smearing) and forces along x, y and z in eV/Å, with the shifts in Å:

```
at rest; energy -104594.599027
O1 -0.00098 0.00030 0.00037
O2 -0.00060 -0.00049 -0.00056
O3 -0.00031 0.00046 0.00034
O4 -0.00174 -0.00081 -0.00070
O5 0.00060 0.00049 0.00056
O6 0.00031 -0.00046 -0.00034
O7 0.00174 0.00081 0.00070
O8 -0.00025 0.00140 -0.00073
O9 0.00090 0.00057 0.00087
O10 0.00098 -0.00030 -0.00037
O11 0.00025 -0.00140 0.00073
O12 -0.00090 -0.00057 -0.00087
Ca1 0.00065 0.00019 0.00015
Ca2 0.00000 0.00000 0.00000
Ca3 -0.00065 -0.00019 -0.00015
Ca4 0.00000 0.00000 0.00000
Sn1 0.00194 -0.00050 -0.00144
Sn2 0.00045 -0.00035 0.00169
Sn3 0.00072 -0.00209 0.00023
Sn4 0.00074 0.00044 0.00011
Sn5 0.00008 0.00002 -0.00064
Sn6 -0.00072 0.00209 -0.00023
Sn7 -0.00074 -0.00044 -0.00011
Sn8 -0.00194 0.00050 0.00144
Sn9 -0.00008 -0.00002 0.00064
Sn10 -0.00045 0.00035 -0.00169
I1 0.00099 -0.00176 0.00013
I2 0.00028 0.00013 -0.00097
I3 -0.00028 -0.00013 0.00097
I4 -0.00099 0.00176 -0.00013

O1 moved by 0.01500 -0.00002 0.00000; energy -104594.597743
O1 -0.17073 -0.00773 -0.06922
O2 -0.00247 0.00119 -0.00421
O3 0.00510 -0.00181 0.00044
O4 -0.01161 0.00002 0.00622
O5 -0.00549 -0.00980 -0.00267
O6 -0.00033 0.00007 0.00023
O7 0.00205 0.00027 0.00250
O8 0.02979 0.01340 0.00794
O9 -0.00302 0.00021 0.00135
O10 0.00819 0.00269 0.00693
O11 0.00205 -0.00053 0.00179
O12 0.01783 0.00683 -0.00125
Ca1 0.00846 -0.00010 0.00538
Ca2 -0.00205 -0.00092 -0.00377
Ca3 0.00066 -0.00032 -0.00109
Ca4 0.01970 0.00745 0.01811
Sn1 0.08473 -0.04721 0.01745
Sn2 0.00147 -0.00150 -0.00071
Sn3 0.03779 0.03552 0.00561
Sn4 0.00216 0.00089 -0.00007
Sn5 0.00009 -0.00092 -0.00052
Sn6 -0.00227 -0.00049 -0.00025
Sn7 -0.01356 -0.00569 0.00318
Sn8 -0.00428 0.00156 -0.00018
Sn9 -0.01128 0.00091 0.00585
Sn10 -0.00087 0.00355 -0.00264
I1 0.00103 -0.00182 0.00081
I2 0.00440 0.00462 -0.00174
I3 0.00045 -0.00247 0.00320
I4 0.00202 0.00213 0.00133

O1 moved by -0.01500 0.00002 0.00000; energy -104594.597789
O1 0.16553 0.01176 0.06793
O2 0.00131 -0.00218 0.00314
O3 -0.00571 0.00279 0.00027
O4 0.00804 -0.00154 -0.00776
O5 0.00685 0.01070 0.00372
O6 0.00093 -0.00099 -0.00091
O7 0.00146 0.00134 -0.00112
O8 -0.02942 -0.01022 -0.00887
O9 0.00485 0.00096 0.00042
O10 -0.00630 -0.00330 -0.00773
O11 -0.00156 -0.00228 -0.00031
O12 -0.01990 -0.00810 -0.00051
Ca1 -0.00773 0.00042 -0.00442
Ca2 0.00207 0.00091 0.00372
Ca3 -0.00197 -0.00007 0.00084
Ca4 -0.02031 -0.00803 -0.01950
Sn1 -0.07694 0.04216 -0.01824
Sn2 -0.00059 0.00083 0.00412
Sn3 -0.03646 -0.03873 -0.00489
Sn4 -0.00068 -0.00002 0.00027
Sn5 0.00009 0.00095 -0.00076
Sn6 0.00084 0.00469 -0.00021
Sn7 0.01208 0.00492 -0.00338
Sn8 0.00040 -0.00057 0.00308
Sn9 0.01116 -0.00101 -0.00452
Sn10 -0.00011 -0.00287 -0.00077
I1 0.00094 -0.00170 -0.00056
I2 -0.00387 -0.00438 -0.00019
I3 -0.00100 0.00221 -0.00129
I4 -0.00400 0.00138 -0.00157

O1 moved by 0.00622 0.01365 0.00002; energy -104594.597630
O1 -0.08173 -0.16925 -0.04342
O2 -0.00129 -0.00198 -0.00175
O3 0.00088 -0.00185 0.00114
O4 -0.00701 0.00254 -0.01738
O5 -0.01248 0.00629 0.01757
O6 -0.00014 -0.00219 0.00064
O7 0.00011 0.00085 0.00538
O8 0.02451 -0.00641 0.00653
O9 -0.00176 -0.00213 0.00396
O10 0.00671 0.00138 0.00647
O11 0.00086 -0.00292 0.00230
O12 0.00947 -0.00296 -0.00081
Ca1 0.00388 0.01274 0.00171
Ca2 -0.00107 0.00206 -0.00447
Ca3 -0.00088 0.00203 -0.00591
Ca4 0.01782 0.01268 0.01865
Sn1 -0.00305 0.03044 -0.00428
Sn2 0.00061 0.00066 0.00527
Sn3 0.04503 0.10276 0.01020
Sn4 0.00101 0.00324 0.00106
Sn5 0.00097 0.00027 -0.00194
Sn6 -0.00200 0.00141 -0.00024
Sn7 0.00252 -0.00571 -0.00143
Sn8 -0.00283 0.00342 -0.00090
Sn9 -0.00697 0.00434 0.00488
Sn10 0.00639 -0.00374 -0.00258
I1 0.00124 -0.00164 0.00165
I2 0.00170 0.01287 0.00008
I3 -0.00053 -0.00084 -0.00040
I4 -0.00195 0.00163 -0.00200

O1 moved by -0.00622 -0.01365 -0.00002; energy -104594.597686
O1 0.07611 0.16001 0.04259
O2 0.00011 0.00096 0.00059
O3 -0.00148 0.00275 -0.00045
O4 0.00361 -0.00407 0.01594
O5 0.01354 -0.00529 -0.01620
O6 0.00075 0.00126 -0.00132
O7 0.00337 0.00077 -0.00395
O8 -0.02472 0.00910 -0.00780
O9 0.00356 0.00328 -0.00216
O10 -0.00476 -0.00201 -0.00721
O11 -0.00037 0.00011 -0.00084
O12 -0.01129 0.00184 -0.00091
Ca1 -0.00274 -0.01231 -0.00123
Ca2 0.00107 -0.00204 0.00446
Ca3 -0.00043 -0.00240 0.00560
Ca4 -0.01846 -0.01260 -0.01973
Sn1 0.00724 -0.03147 0.00156
Sn2 0.00030 -0.00134 -0.00182
Sn3 -0.03961 -0.09700 -0.00785
Sn4 0.00049 -0.00232 -0.00087
Sn5 -0.00080 -0.00024 0.00068
Sn6 0.00055 0.00278 -0.00020
Sn7 -0.00385 0.00479 0.00117
Sn8 -0.00106 -0.00241 0.00378
Sn9 0.00677 -0.00434 -0.00363
Sn10 -0.00727 0.00443 -0.00080
I1 0.00074 -0.00187 -0.00139
I2 -0.00131 -0.01283 -0.00204
I3 -0.00003 0.00058 0.00231
I4 -0.00004 0.00188 0.00173

O1 moved by 0.00165 0.00455 0.01420; energy -104594.597797
O1 -0.08598 -0.06953 -0.14092
O2 -0.00141 -0.00019 0.00445
O3 -0.00160 0.00214 -0.00039
O4 0.00562 -0.01574 0.01842
O5 -0.00456 0.02421 0.01376
O6 0.00182 0.00129 0.00249
O7 -0.00014 0.00097 0.00615
O8 0.02261 0.00435 -0.00008
O9 -0.00425 0.00127 0.01192
O10 0.00954 0.00408 0.01035
O11 0.00073 -0.00104 0.00249
O12 0.00494 -0.00209 -0.00522
Ca1 -0.00168 0.00248 0.01330
Ca2 -0.00070 -0.00006 -0.00406
Ca3 -0.00151 -0.00072 -0.00710
Ca4 0.02653 0.01613 0.03950
Sn1 0.01280 0.00035 0.02213
Sn2 -0.00043 -0.00195 -0.00332
Sn3 0.01527 0.03197 0.02221
Sn4 0.00507 0.00633 -0.00348
Sn5 0.00175 -0.00414 -0.00321
Sn6 -0.00033 -0.00082 -0.00263
Sn7 -0.00112 -0.00193 0.00057
Sn8 -0.00389 0.00267 -0.00188
Sn9 -0.00442 0.00123 0.00639
Sn10 0.00501 -0.00383 -0.00244
I1 0.00096 -0.00147 0.00166
I2 0.00083 0.00541 -0.00199
I3 0.00050 -0.00249 0.00189
I4 -0.00197 0.00112 -0.00099

O1 moved by -0.00165 -0.00455 -0.01420; energy -104594.597775
O1 0.08680 0.06952 0.14408
O2 0.00024 -0.00082 -0.00561
O3 0.00100 -0.00121 0.00107
O4 -0.00905 0.01385 -0.01973
O5 0.00565 -0.02270 -0.01240
O6 -0.00120 -0.00223 -0.00320
O7 0.00361 0.00066 -0.00479
O8 -0.02280 -0.00152 -0.00144
O9 0.00614 -0.00016 -0.01042
O10 -0.00775 -0.00477 -0.01130
O11 -0.00024 -0.00179 -0.00105
O12 -0.00677 0.00091 0.00356
Ca1 0.00220 -0.00224 -0.01217
Ca2 0.00071 0.00007 0.00410
Ca3 0.00021 0.00034 0.00687
Ca4 -0.02927 -0.01733 -0.04238
Sn1 -0.00908 -0.00136 -0.02530
Sn2 0.00132 0.00126 0.00675
Sn3 -0.01310 -0.03433 -0.02189
Sn4 -0.00365 -0.00555 0.00376
Sn5 -0.00161 0.00425 0.00195
Sn6 -0.00110 0.00508 0.00219
Sn7 -0.00021 0.00109 -0.00083
Sn8 0.00004 -0.00169 0.00480
Sn9 0.00430 -0.00125 -0.00515
Sn10 -0.00590 0.00452 -0.00089
I1 0.00102 -0.00206 -0.00143
I2 -0.00037 -0.00521 0.00010
I3 -0.00106 0.00225 0.00004
I4 -0.00003 0.00239 0.00072

O2 moved by 0.01500 -0.00002 0.00000; energy -104594.597863
O1 -0.00289 0.00040 -0.00030
O2 -0.15517 0.03110 0.05948
O3 0.00153 -0.00092 0.00308
O4 0.00696 -0.00631 -0.02519
O5 -0.00242 0.00330 -0.00380
O6 0.03105 0.00510 0.00971
O7 -0.00027 -0.00272 0.00179
O8 0.00127 0.00214 -0.00188
O9 0.00094 0.00026 0.00251
O10 -0.00514 -0.01182 -0.00146
O11 0.01553 -0.00494 -0.00491
O12 -0.00067 -0.00173 -0.00076
Ca1 0.01258 0.00002 0.00106
Ca2 -0.00914 0.00025 0.00114
Ca3 0.01606 0.00456 0.00009
Ca4 0.00265 0.00109 0.00093
Sn1 -0.00092 -0.00193 0.00540
Sn2 0.05177 -0.03501 0.01275
Sn3 0.00051 -0.00270 0.00176
Sn4 0.00187 0.00043 -0.00052
Sn5 -0.00905 -0.00238 -0.00771
Sn6 0.04582 0.00855 -0.05359
Sn7 -0.00263 0.00240 0.00170
Sn8 -0.00501 0.00876 0.00075
Sn9 -0.00178 0.00020 0.00024
Sn10 0.00103 0.00094 -0.00208
I1 0.00136 -0.00251 0.00006
I2 -0.00032 -0.00006 -0.00269
I3 0.00038 -0.00035 0.00112
I4 0.00409 0.00387 0.00131

O2 moved by -0.01500 0.00002 0.00000; energy -104594.597898
O1 0.00090 0.00020 0.00106
O2 0.15050 -0.02895 -0.06428
O3 -0.00213 0.00184 -0.00243
O4 -0.01040 0.00455 0.02358
O5 0.00357 -0.00236 0.00499
O6 -0.02967 -0.00598 -0.01023
O7 0.00377 0.00431 -0.00039
O8 -0.00178 0.00067 0.00041
O9 0.00083 0.00089 -0.00078
O10 0.00720 0.01116 0.00060
O11 -0.01520 0.00226 0.00661
O12 -0.00110 0.00060 -0.00096
Ca1 -0.01125 0.00038 -0.00071
Ca2 0.00918 -0.00029 -0.00107
Ca3 -0.01713 -0.00432 -0.00032
Ca4 -0.00263 -0.00110 -0.00092
Sn1 0.00484 0.00090 -0.00832
Sn2 -0.04695 0.03070 -0.00901
Sn3 0.00095 -0.00148 -0.00132
Sn4 -0.00038 0.00044 0.00073
Sn5 0.00923 0.00243 0.00634
Sn6 -0.04864 -0.00436 0.05639
Sn7 0.00113 -0.00329 -0.00194
Sn8 0.00105 -0.00777 0.00210
Sn9 0.00161 -0.00024 0.00104
Sn10 -0.00195 -0.00022 -0.00131
I1 0.00061 -0.00102 0.00020
I2 0.00087 0.00033 0.00076
I3 -0.00092 0.00011 0.00082
I4 -0.00612 -0.00041 -0.00162

O2 moved by 0.00622 0.01365 0.00002; energy -104594.598288
O1 -0.00024 -0.00185 0.00093
O2 -0.03774 -0.09111 0.01952
O3 -0.00153 -0.00014 -0.00136
O4 -0.00283 -0.00537 0.00282
O5 0.00193 0.00630 -0.01225
O6 0.01954 -0.01088 0.00480
O7 -0.00365 0.00802 0.00002
O8 0.00008 -0.00027 -0.00085
O9 0.00382 0.00053 0.00366
O10 -0.01096 0.00503 0.01975
O11 0.00019 -0.00359 0.00516
O12 -0.00161 -0.00265 0.00032
Ca1 0.00568 0.00980 0.00628
Ca2 -0.00111 0.00192 0.00117
Ca3 0.00853 0.01719 0.00126
Ca4 -0.00063 -0.00027 -0.00273
Sn1 0.00124 0.00155 -0.00300
Sn2 -0.01601 0.04158 -0.00348
Sn3 -0.00145 -0.00103 0.00314
Sn4 0.00072 -0.00185 -0.00018
Sn5 -0.00223 0.00241 -0.00503
Sn6 0.03030 0.02492 -0.04414
Sn7 -0.00042 0.00193 -0.00036
Sn8 0.00256 -0.00265 -0.00076
Sn9 -0.00002 0.00092 0.00129
Sn10 0.00220 -0.00308 0.00216
I1 0.00241 -0.00110 -0.00048
I2 -0.00038 0.00000 -0.00132
I3 -0.00099 0.00092 0.00104
I4 0.00257 0.00284 0.00264

O2 moved by -0.00622 -0.01365 -0.00002; energy -104594.598329
O1 -0.00173 0.00241 -0.00016
O2 0.03451 0.08649 -0.02111
O3 0.00093 0.00103 0.00204
O4 -0.00074 0.00377 -0.00408
O5 -0.00075 -0.00529 0.01319
O6 -0.01869 0.00989 -0.00543
O7 0.00700 -0.00631 0.00137
O8 -0.00058 0.00306 -0.00061
O9 -0.00195 0.00062 -0.00186
O10 0.01281 -0.00552 -0.02029
O11 0.00034 0.00072 -0.00370
O12 -0.00018 0.00150 -0.00203
Ca1 -0.00432 -0.00930 -0.00591
Ca2 0.00107 -0.00190 -0.00118
Ca3 -0.00834 -0.01485 -0.00132
Ca4 0.00063 0.00026 0.00270
Sn1 0.00268 -0.00253 0.00007
Sn2 0.01725 -0.04208 0.00681
Sn3 0.00287 -0.00313 -0.00265
Sn4 0.00073 0.00267 0.00038
Sn5 0.00235 -0.00234 0.00374
Sn6 -0.03158 -0.02023 0.04371
Sn7 -0.00106 -0.00280 0.00015
Sn8 -0.00640 0.00366 0.00359
Sn9 -0.00015 -0.00095 -0.00001
Sn10 -0.00307 0.00378 -0.00548
I1 -0.00040 -0.00239 0.00073
I2 0.00092 0.00027 -0.00063
I3 0.00044 -0.00115 0.00090
I4 -0.00461 0.00066 -0.00295

O2 moved by 0.00165 0.00455 0.01420; energy -104594.597754
O1 -0.00410 -0.00005 0.00586
O2 0.05280 -0.03651 -0.17316
O3 0.00409 -0.00379 0.00260
O4 -0.02474 0.01193 0.01596
O5 -0.00303 -0.00895 0.00444
O6 0.00383 -0.00530 -0.00654
O7 0.00200 0.00186 -0.00543
O8 -0.00132 -0.00001 -0.00051
O9 0.00168 0.00301 0.00126
O10 -0.00593 0.02092 0.01387
O11 -0.00603 0.00429 -0.00511
O12 0.00108 0.00144 0.00329
Ca1 0.00342 0.00514 0.01418
Ca2 -0.00196 0.00168 0.00443
Ca3 0.00543 0.01233 0.01386
Ca4 -0.00320 -0.00168 -0.00732
Sn1 0.00351 0.00039 -0.00739
Sn2 0.01378 -0.00160 0.02208
Sn3 0.00259 0.00028 -0.00231
Sn4 0.00087 -0.00038 -0.00018
Sn5 0.00289 -0.00016 -0.00108
Sn6 -0.05134 -0.00024 0.10164
Sn7 0.00193 -0.00467 -0.00533
Sn8 0.00161 -0.00668 0.00718
Sn9 -0.00028 0.00070 -0.00257
Sn10 -0.00158 0.00349 0.00109
I1 0.00084 -0.00186 -0.00120
I2 -0.00030 0.00031 0.00092
I3 -0.00138 -0.00086 0.00186
I4 0.00284 0.00495 0.00365

O2 moved by -0.00165 -0.00455 -0.01420; energy -104594.597784
O1 0.00226 0.00065 -0.00517
O2 -0.04902 0.03498 0.17004
O3 -0.00476 0.00478 -0.00190
O4 0.02170 -0.01376 -0.01755
O5 0.00426 0.01002 -0.00325
O6 -0.00342 0.00428 0.00573
O7 0.00152 -0.00028 0.00686
O8 0.00082 0.00282 -0.00093
O9 0.00012 -0.00187 0.00044
O10 0.00764 -0.02107 -0.01427
O11 0.00643 -0.00700 0.00654
O12 -0.00294 -0.00261 -0.00507
Ca1 -0.00258 -0.00473 -0.01669
Ca2 0.00201 -0.00167 -0.00449
Ca3 -0.00653 -0.01231 -0.01428
Ca4 0.00317 0.00168 0.00737
Sn1 0.00039 -0.00138 0.00446
Sn2 -0.01321 0.00120 -0.01893
Sn3 -0.00117 -0.00451 0.00277
Sn4 0.00059 0.00124 0.00040
Sn5 -0.00268 0.00020 -0.00010
Sn6 0.04552 0.00400 -0.09693
Sn7 -0.00341 0.00383 0.00506
Sn8 -0.00548 0.00765 -0.00422
Sn9 0.00014 -0.00077 0.00386
Sn10 0.00068 -0.00282 -0.00452
I1 0.00113 -0.00166 0.00146
I2 0.00085 -0.00005 -0.00286
I3 0.00082 0.00061 0.00007
I4 -0.00485 -0.00144 -0.00386

O3 moved by 0.01500 -0.00002 0.00000; energy -104594.597835
O1 0.00442 -0.00088 -0.00128
O2 0.00122 -0.00269 0.00462
O3 -0.15874 -0.04858 -0.03735
O4 0.00477 -0.00272 -0.00002
O5 0.03134 0.00784 -0.00138
O6 0.00743 0.00223 -0.00550
O7 0.00003 0.00234 0.01558
O8 0.02560 0.00840 0.01043
O9 0.00139 0.00097 0.00072
O10 0.00034 -0.00049 0.00136
O11 -0.00294 -0.00133 -0.00218
O12 -0.00756 0.00607 -0.00323
Ca1 0.01385 -0.00800 0.00005
Ca2 0.02344 0.00522 -0.00924
Ca3 -0.00476 0.00067 -0.00495
Ca4 0.00095 0.00023 0.00066
Sn1 -0.00297 -0.00766 -0.00085
Sn2 -0.00184 -0.00090 -0.00044
Sn3 -0.01176 0.00214 0.00637
Sn4 0.00008 0.00027 0.00100
Sn5 0.00037 -0.00014 0.00100
Sn6 0.00113 0.00180 -0.00171
Sn7 -0.00350 -0.00415 0.00020
Sn8 0.00317 0.00050 -0.00387
Sn9 0.04040 0.00336 0.03701
Sn10 0.03276 0.03417 -0.00578
I1 0.00314 -0.00362 -0.00195
I2 0.00046 0.00034 -0.00113
I3 -0.00169 -0.00034 0.00202
I4 -0.00054 0.00495 -0.00018

O3 moved by -0.01500 0.00002 0.00000; energy -104594.597845
O1 -0.00639 0.00144 0.00199
O2 -0.00244 0.00170 -0.00572
O3 0.15786 0.04936 0.03780
O4 -0.00820 0.00109 -0.00137
O5 -0.02940 -0.00656 0.00259
O6 -0.00689 -0.00318 0.00489
O7 0.00344 -0.00068 -0.01417
O8 -0.02667 -0.00589 -0.01225
O9 0.00041 0.00017 0.00102
O10 0.00160 -0.00009 -0.00210
O11 0.00349 -0.00145 0.00364
O12 0.00576 -0.00710 0.00159
Ca1 -0.01157 0.00711 0.00034
Ca2 -0.02489 -0.00587 0.01076
Ca3 0.00349 -0.00108 0.00463
Ca4 -0.00092 -0.00021 -0.00065
Sn1 0.00685 0.00676 -0.00200
Sn2 0.00274 0.00022 0.00381
Sn3 0.01320 -0.00639 -0.00582
Sn4 0.00137 0.00061 -0.00079
Sn5 -0.00023 0.00017 -0.00230
Sn6 -0.00257 0.00238 0.00125
Sn7 0.00200 0.00323 -0.00040
Sn8 -0.00707 0.00049 0.00680
Sn9 -0.04098 -0.00372 -0.03751
Sn10 -0.03265 -0.03124 0.00276
I1 -0.00115 0.00012 0.00224
I2 0.00008 -0.00007 -0.00082
I3 0.00114 0.00007 -0.00010
I4 -0.00144 -0.00143 -0.00009

O3 moved by 0.00622 0.01365 0.00002; energy -104594.597674
O1 -0.00086 -0.00154 0.00199
O2 -0.00109 -0.00140 -0.00240
O3 -0.11314 -0.14863 -0.03239
O4 -0.00452 0.00196 -0.00194
O5 0.01831 -0.00926 -0.00141
O6 0.00572 0.00141 -0.00525
O7 0.00032 -0.00075 0.02103
O8 0.02291 0.00291 0.01017
O9 0.00077 -0.00023 0.00151
O10 0.00120 -0.00233 0.00261
O11 -0.00228 -0.00351 -0.00247
O12 0.00237 0.02142 0.01709
Ca1 0.00559 0.00968 0.00152
Ca2 0.01146 0.00981 -0.00313
Ca3 -0.00395 0.00362 -0.00384
Ca4 0.00190 0.00011 -0.00247
Sn1 0.00079 -0.00806 -0.00285
Sn2 -0.00015 -0.00191 0.00194
Sn3 -0.00827 0.00512 0.00452
Sn4 0.00111 0.00049 -0.00050
Sn5 0.00040 0.00056 0.00107
Sn6 -0.00032 0.00235 0.00066
Sn7 -0.00756 -0.01096 0.00102
Sn8 0.00267 0.00265 -0.00625
Sn9 0.01368 0.01811 0.00850
Sn10 0.05139 0.09951 -0.01055
I1 0.00013 -0.00193 0.00162
I2 0.00049 0.00040 -0.00088
I3 -0.00125 -0.00010 0.00211
I4 0.00214 0.01048 -0.00104

O3 moved by -0.00622 -0.01365 -0.00002; energy -104594.597712
O1 -0.00115 0.00213 -0.00124
O2 -0.00010 0.00043 0.00125
O3 0.10781 0.14157 0.03200
O4 0.00099 -0.00356 0.00053
O5 -0.01693 0.01013 0.00252
O6 -0.00513 -0.00235 0.00457
O7 0.00316 0.00239 -0.01935
O8 -0.02364 0.00001 -0.01180
O9 0.00103 0.00139 0.00023
O10 0.00076 0.00173 -0.00335
O11 0.00279 0.00073 0.00393
O12 -0.00410 -0.02256 -0.01915
Ca1 -0.00401 -0.00940 -0.00115
Ca2 -0.01219 -0.00987 0.00391
Ca3 0.00264 -0.00399 0.00354
Ca4 -0.00189 -0.00012 0.00245
Sn1 0.00312 0.00698 -0.00002
Sn2 0.00105 0.00121 0.00143
Sn3 0.00967 -0.00928 -0.00403
Sn4 0.00034 0.00037 0.00070
Sn5 -0.00024 -0.00054 -0.00235
Sn6 -0.00113 0.00182 -0.00111
Sn7 0.00599 0.00995 -0.00120
Sn8 -0.00650 -0.00167 0.00910
Sn9 -0.01399 -0.01803 -0.00775
Sn10 -0.04683 -0.09058 0.00812
I1 0.00185 -0.00159 -0.00136
I2 0.00006 -0.00014 -0.00105
I3 0.00068 -0.00017 -0.00015
I4 -0.00414 -0.00700 0.00079

O3 moved by 0.00165 0.00455 0.01420; energy -104594.597739
O1 -0.00101 0.00051 -0.00002
O2 0.00180 -0.00371 0.00156
O3 -0.06576 -0.06325 -0.15246
O4 -0.00066 -0.00013 -0.00386
O5 0.01495 -0.00192 -0.00761
O6 -0.00300 -0.00277 0.00418
O7 0.00727 0.01230 0.01751
O8 0.01412 0.00327 -0.01024
O9 0.00051 0.00193 0.00215
O10 0.00161 -0.00020 0.00310
O11 -0.00113 -0.00139 0.00831
O12 -0.00206 0.02596 0.00773
Ca1 -0.00276 0.00700 0.00988
Ca2 -0.00415 0.00027 0.01297
Ca3 -0.00351 0.00096 -0.00258
Ca4 0.00324 -0.00071 -0.00420
Sn1 -0.00028 -0.00605 0.00044
Sn2 0.00008 0.00139 0.00337
Sn3 -0.00601 0.00130 0.00546
Sn4 -0.00100 -0.00058 -0.00327
Sn5 0.00149 -0.00007 -0.00389
Sn6 -0.00150 0.00370 -0.00385
Sn7 -0.00618 -0.00994 0.00316
Sn8 0.00238 -0.00323 -0.01026
Sn9 0.04658 0.01449 0.10687
Sn10 0.00699 0.01801 0.01158
I1 -0.00030 0.00070 0.00455
I2 -0.00003 0.00052 -0.00037
I3 -0.00103 0.00006 0.00266
I4 -0.00064 0.00158 -0.00289

O3 moved by -0.00165 -0.00455 -0.01420; energy -104594.597681
O1 -0.00096 0.00008 0.00080
O2 -0.00297 0.00269 -0.00272
O3 0.07007 0.06479 0.16193
O4 -0.00292 -0.00145 0.00244
O5 -0.01394 0.00290 0.00870
O6 0.00363 0.00187 -0.00489
O7 -0.00351 -0.01038 -0.01593
O8 -0.01477 -0.00047 0.00892
O9 0.00129 -0.00080 -0.00042
O10 0.00035 -0.00040 -0.00386
O11 0.00159 -0.00145 -0.00679
O12 0.00025 -0.02766 -0.00975
Ca1 0.00405 -0.00654 -0.00953
Ca2 0.00368 -0.00048 -0.01278
Ca3 0.00219 -0.00134 0.00233
Ca4 -0.00326 0.00070 0.00419
Sn1 0.00419 0.00509 -0.00336
Sn2 0.00081 -0.00209 0.00004
Sn3 0.00755 -0.00548 -0.00511
Sn4 0.00253 0.00147 0.00353
Sn5 -0.00130 0.00012 0.00263
Sn6 0.00004 0.00051 0.00340
Sn7 0.00476 0.00911 -0.00345
Sn8 -0.00629 0.00425 0.01315
Sn9 -0.05182 -0.01579 -0.11459
Sn10 -0.00722 -0.01639 -0.01493
I1 0.00226 -0.00423 -0.00434
I2 0.00059 -0.00026 -0.00156
I3 0.00046 -0.00032 -0.00071
I4 -0.00133 0.00196 0.00265

O4 moved by 0.01500 -0.00002 0.00000; energy -104594.598076
O1 -0.01080 -0.00107 0.00977
O2 0.00809 -0.00548 -0.02432
O3 0.00612 -0.00546 0.00269
O4 -0.12483 0.01788 0.08232
O5 -0.00138 -0.00444 0.00263
O6 -0.00146 -0.00127 0.00578
O7 0.00209 0.00023 0.00070
O8 0.00565 0.01103 -0.00571
O9 0.00066 0.00168 0.00033
O10 0.00127 -0.00221 -0.00177
O11 0.00238 -0.00127 0.00052
O12 0.00315 0.00135 0.00096
Ca1 0.02461 -0.00758 0.00288
Ca2 -0.00435 -0.00369 -0.00194
Ca3 0.00105 0.00165 0.00084
Ca4 0.00041 0.00005 -0.00008
Sn1 0.07861 -0.00122 -0.09452
Sn2 0.01689 -0.00024 0.01322
Sn3 0.00486 -0.00345 -0.00053
Sn4 0.00024 -0.00009 0.00104
Sn5 -0.00061 -0.00087 0.00061
Sn6 -0.00460 0.00158 0.00409
Sn7 -0.00900 -0.00018 0.00074
Sn8 -0.00246 0.00095 0.00167
Sn9 -0.00486 -0.00168 -0.00005
Sn10 -0.00063 0.00287 -0.00222
I1 0.00138 -0.00148 -0.00045
I2 0.00277 0.00064 0.00059
I3 -0.00005 -0.00017 0.00052
I4 0.00483 0.00195 -0.00030

O4 moved by -0.01500 0.00002 0.00000; energy -104594.598120
O1 0.00887 0.00169 -0.00895
O2 -0.00928 0.00465 0.02353
O3 -0.00684 0.00651 -0.00202
O4 0.12295 -0.02166 -0.07806
O5 0.00266 0.00544 -0.00149
O6 0.00195 0.00030 -0.00647
O7 0.00139 0.00137 0.00073
O8 -0.00612 -0.00811 0.00414
O9 0.00115 -0.00053 0.00140
O10 0.00068 0.00163 0.00103
O11 -0.00189 -0.00154 0.00097
O12 -0.00497 -0.00252 -0.00274
Ca1 -0.02558 0.00950 -0.00323
Ca2 0.00438 0.00364 0.00187
Ca3 -0.00239 -0.00200 -0.00113
Ca4 -0.00042 -0.00005 0.00011
Sn1 -0.07376 0.00036 0.08746
Sn2 -0.01630 -0.00033 -0.01099
Sn3 -0.00341 -0.00072 0.00098
Sn4 0.00122 0.00095 -0.00083
Sn5 0.00081 0.00093 -0.00184
Sn6 0.00315 0.00262 -0.00455
Sn7 0.00756 -0.00065 -0.00094
Sn8 -0.00141 0.00005 0.00120
Sn9 0.00472 0.00164 0.00137
Sn10 -0.00028 -0.00221 -0.00117
I1 0.00060 -0.00204 0.00071
I2 -0.00224 -0.00038 -0.00253
I3 -0.00050 -0.00009 0.00142
I4 -0.00668 0.00155 0.00005

O4 moved by 0.00622 0.01365 0.00002; energy -104594.598655
O1 -0.00435 0.00267 -0.01103
O2 -0.00194 -0.00493 0.00318
O3 0.00066 0.00150 0.00102
O4 -0.03502 -0.03682 0.05625
O5 -0.00346 0.00710 0.00003
O6 0.00100 -0.00296 0.01377
O7 0.00136 0.00097 0.00164
O8 0.00975 0.00694 -0.01104
O9 0.00151 0.00213 0.00029
O10 0.00061 -0.00083 -0.00083
O11 0.00103 -0.00160 0.00144
O12 -0.00070 -0.00190 -0.00084
Ca1 -0.00010 0.00874 -0.00241
Ca2 -0.00442 -0.00324 -0.00300
Ca3 -0.00004 -0.00207 -0.00260
Ca4 0.00098 0.00146 0.00165
Sn1 0.03098 0.01330 -0.03868
Sn2 0.00694 0.01606 -0.01405
Sn3 0.00094 -0.00819 0.00279
Sn4 -0.00040 -0.00042 0.00158
Sn5 -0.00014 0.00032 -0.00178
Sn6 -0.00192 0.00280 -0.00013
Sn7 -0.00294 0.00007 -0.00014
Sn8 -0.00137 0.00001 0.00142
Sn9 -0.00352 -0.00033 0.00225
Sn10 0.00139 -0.00211 -0.00206
I1 0.00147 -0.00067 -0.00071
I2 0.00120 0.00067 0.00155
I3 -0.00014 0.00009 0.00017
I4 0.00064 0.00123 0.00025

O4 moved by -0.00622 -0.01365 -0.00002; energy -104594.598696
O1 0.00235 -0.00213 0.01170
O2 0.00081 0.00390 -0.00438
O3 -0.00124 -0.00063 -0.00033
O4 0.03166 0.03573 -0.05629
O5 0.00460 -0.00605 0.00106
O6 -0.00035 0.00207 -0.01424
O7 0.00212 0.00064 -0.00022
O8 -0.01003 -0.00398 0.00932
O9 0.00029 -0.00098 0.00145
O10 0.00134 0.00022 0.00008
O11 -0.00052 -0.00121 0.00003
O12 -0.00109 0.00074 -0.00089
Ca1 0.00153 -0.00848 0.00274
Ca2 0.00434 0.00321 0.00296
Ca3 -0.00124 0.00169 0.00227
Ca4 -0.00099 -0.00147 -0.00166
Sn1 -0.02745 -0.01493 0.03582
Sn2 -0.00608 -0.01655 0.01624
Sn3 0.00052 0.00399 -0.00227
Sn4 0.00187 0.00129 -0.00138
Sn5 0.00031 -0.00028 0.00050
Sn6 0.00046 0.00139 -0.00029
Sn7 0.00152 -0.00095 -0.00008
Sn8 -0.00252 0.00100 0.00144
Sn9 0.00332 0.00032 -0.00096
Sn10 -0.00228 0.00284 -0.00133
I1 0.00049 -0.00289 0.00098
I2 -0.00069 -0.00041 -0.00351
I3 -0.00041 -0.00035 0.00176
I4 -0.00262 0.00228 -0.00051

O4 moved by 0.00165 0.00455 0.01420; energy -104594.596698
O1 0.00473 -0.01900 0.02100
O2 -0.02457 0.01237 0.01643
O3 0.00050 -0.00062 -0.00221
O4 0.06366 0.01089 -0.33889
O5 0.00034 0.00160 -0.00555
O6 0.01477 0.01339 0.01471
O7 0.00160 0.00186 -0.00307
O8 -0.00406 -0.00860 -0.00703
O9 -0.00136 0.00138 0.00408
O10 0.00257 0.00367 0.00349
O11 -0.00059 -0.00052 0.00028
O12 -0.00223 -0.00226 -0.00045
Ca1 0.00378 0.00014 0.01452
Ca2 -0.00406 -0.00200 0.00722
Ca3 0.00077 -0.00775 0.00118
Ca4 -0.00279 -0.00012 -0.00905
Sn1 -0.07208 0.00395 0.12827
Sn2 0.00499 -0.01919 0.16358
Sn3 0.00056 0.00613 0.00408
Sn4 0.00389 0.00307 -0.00113
Sn5 -0.00352 -0.00117 -0.01145
Sn6 0.00532 0.00126 -0.00815
Sn7 0.00954 -0.00331 -0.00042
Sn8 -0.00318 0.00008 0.00217
Sn9 0.00333 0.00372 -0.00059
Sn10 -0.00019 0.00013 0.00210
I1 0.00091 -0.00259 -0.00052
I2 -0.00254 0.00344 0.00584
I3 -0.00021 -0.00090 0.00277
I4 0.00009 0.00095 -0.00318

O4 moved by -0.00165 -0.00455 -0.01420; energy -104594.596763
O1 -0.00675 0.02003 -0.02055
O2 0.02296 -0.01312 -0.01728
O3 -0.00104 0.00147 0.00291
O4 -0.07323 -0.01259 0.33151
O5 0.00084 -0.00073 0.00669
O6 -0.01397 -0.01410 -0.01510
O7 0.00189 -0.00023 0.00443
O8 0.00348 0.01139 0.00570
O9 0.00314 -0.00020 -0.00235
O10 -0.00060 -0.00422 -0.00423
O11 0.00109 -0.00225 0.00116
O12 0.00049 0.00114 -0.00125
Ca1 -0.00241 0.00025 -0.01413
Ca2 0.00408 0.00202 -0.00714
Ca3 -0.00207 0.00734 -0.00141
Ca4 0.00278 0.00011 0.00902
Sn1 0.08211 -0.00401 -0.13895
Sn2 -0.00383 0.01678 -0.14679
Sn3 0.00088 -0.01025 -0.00373
Sn4 -0.00239 -0.00218 0.00138
Sn5 0.00367 0.00123 0.01018
Sn6 -0.00676 0.00292 0.00773
Sn7 -0.01105 0.00246 0.00014
Sn8 -0.00072 0.00090 0.00075
Sn9 -0.00349 -0.00378 0.00180
Sn10 -0.00071 0.00059 -0.00545
I1 0.00107 -0.00093 0.00075
I2 0.00301 -0.00326 -0.00789
I3 -0.00035 0.00064 -0.00083
I4 -0.00207 0.00258 0.00294

O8 moved by 0.01500 -0.00002 0.00000; energy -104594.597799
O1 0.02815 0.01372 0.01628
O2 0.00093 -0.00083 -0.00176
O3 0.02617 0.01429 0.00823
O4 0.00415 0.00730 -0.00795
O5 0.01587 -0.00648 -0.00556
O6 -0.00291 -0.00178 -0.00099
O7 0.00387 0.00069 -0.00036
O8 -0.16343 -0.02177 -0.02460
O9 0.00053 0.00022 0.00173
O10 0.00278 -0.00045 -0.00003
O11 0.00193 -0.00245 0.00603
O12 0.00515 -0.01459 -0.00294
Ca1 -0.01035 0.00161 0.00189
Ca2 0.01619 0.00217 0.01110
Ca3 -0.00159 0.00102 0.00294
Ca4 -0.00690 -0.00044 -0.00298
Sn1 0.02226 0.00107 0.00161
Sn2 0.00103 0.00031 0.00665
Sn3 0.02946 -0.01372 0.01353
Sn4 0.00164 0.00049 -0.00183
Sn5 0.00177 0.00037 -0.00179
Sn6 -0.00216 0.00310 -0.00037
Sn7 0.00446 0.00743 0.00103
Sn8 -0.00320 0.00094 0.00209
Sn9 0.03185 0.01363 -0.01873
Sn10 -0.01171 -0.00430 -0.00264
I1 0.00028 -0.00113 0.00044
I2 -0.00078 0.00007 -0.00045
I3 0.00527 0.00032 -0.00068
I4 -0.00072 -0.00084 0.00009

O8 moved by -0.01500 0.00002 0.00000; energy -104594.597807
O1 -0.03105 -0.01342 -0.01615
O2 -0.00212 -0.00018 0.00065
O3 -0.02611 -0.01303 -0.00746
O4 -0.00762 -0.00906 0.00659
O5 -0.01485 0.00764 0.00666
O6 0.00353 0.00086 0.00029
O7 -0.00039 0.00094 0.00183
O8 0.16292 0.02212 0.02704
O9 0.00128 0.00091 -0.00002
O10 -0.00084 -0.00016 -0.00073
O11 -0.00143 -0.00037 -0.00459
O12 -0.00677 0.01331 0.00109
Ca1 0.01162 -0.00116 -0.00166
Ca2 -0.01617 -0.00209 -0.01051
Ca3 0.00027 -0.00140 -0.00325
Ca4 0.00688 0.00047 0.00303
Sn1 -0.01881 -0.00280 -0.00469
Sn2 -0.00015 -0.00103 -0.00325
Sn3 -0.03066 0.01162 -0.01432
Sn4 -0.00014 0.00038 0.00207
Sn5 -0.00160 -0.00031 0.00050
Sn6 0.00073 0.00110 -0.00009
Sn7 -0.00583 -0.00820 -0.00124
Sn8 -0.00068 0.00007 0.00078
Sn9 -0.02872 -0.01265 0.01751
Sn10 0.01079 0.00489 -0.00074
I1 0.00170 -0.00241 -0.00021
I2 0.00134 0.00020 -0.00147
I3 -0.00584 -0.00058 0.00266
I4 -0.00126 0.00433 -0.00031

O8 moved by 0.00622 0.01365 0.00002; energy -104594.598040
O1 0.02184 -0.00669 0.01262
O2 0.00070 -0.00258 -0.00186
O3 0.01717 0.00459 0.00510
O4 0.00929 0.00399 -0.01471
O5 0.00372 -0.00309 0.00403
O6 -0.00097 -0.00314 0.00009
O7 0.00275 0.00051 0.00113
O8 -0.08720 -0.10499 -0.00577
O9 0.00058 -0.00277 0.00233
O10 0.00252 -0.00223 0.00064
O11 -0.00001 -0.00436 0.00444
O12 -0.00089 -0.01559 0.00352
Ca1 -0.00651 0.00669 0.00059
Ca2 0.00935 0.00880 0.00641
Ca3 -0.00136 0.00245 -0.00087
Ca4 -0.00423 0.00318 -0.00362
Sn1 0.00641 0.04318 0.01214
Sn2 0.00058 -0.00053 0.01056
Sn3 -0.00405 0.02868 -0.01151
Sn4 0.00089 0.00376 0.00054
Sn5 0.00151 0.00274 -0.00348
Sn6 -0.00167 0.00374 -0.00008
Sn7 0.00946 0.00329 -0.00104
Sn8 -0.00228 0.00380 0.00178
Sn9 0.02369 0.02878 -0.01893
Sn10 -0.00363 -0.00648 -0.00271
I1 0.00049 -0.00012 0.00200
I2 0.00231 0.00241 0.00179
I3 0.00223 -0.00030 -0.00348
I4 -0.00267 0.00229 -0.00164

O8 moved by -0.00622 -0.01365 -0.00002; energy -104594.597972
O1 -0.02418 0.00737 -0.01208
O2 -0.00190 0.00162 0.00075
O3 -0.01753 -0.00372 -0.00444
O4 -0.01302 -0.00578 0.01355
O5 -0.00243 0.00409 -0.00295
O6 0.00160 0.00226 -0.00082
O7 0.00074 0.00110 0.00024
O8 0.08844 0.11427 0.00693
O9 0.00121 0.00392 -0.00061
O10 -0.00057 0.00164 -0.00139
O11 0.00049 0.00157 -0.00305
O12 -0.00086 0.01440 -0.00522
Ca1 0.00784 -0.00636 -0.00030
Ca2 -0.00943 -0.00898 -0.00631
Ca3 0.00006 -0.00284 0.00061
Ca4 0.00424 -0.00319 0.00364
Sn1 -0.00524 -0.05031 -0.01654
Sn2 0.00030 -0.00021 -0.00726
Sn3 0.00536 -0.03298 0.01196
Sn4 0.00061 -0.00291 -0.00034
Sn5 -0.00135 -0.00271 0.00225
Sn6 0.00025 0.00043 -0.00038
Sn7 -0.01101 -0.00419 0.00083
Sn8 -0.00163 -0.00279 0.00111
Sn9 -0.02236 -0.02862 0.01901
Sn10 0.00270 0.00722 -0.00066
I1 0.00149 -0.00338 -0.00169
I2 -0.00173 -0.00219 -0.00375
I3 -0.00282 0.00004 0.00547
I4 0.00073 0.00122 0.00144

O8 moved by 0.00165 0.00455 0.01420; energy -104594.598081
O1 0.01366 0.00140 0.00259
O2 -0.00129 -0.00082 -0.00074
O3 0.01556 0.00800 -0.01124
O4 -0.00287 -0.00784 -0.00834
O5 -0.00428 0.00658 -0.00559
O6 -0.00283 -0.00343 0.00844
O7 0.00181 0.00155 0.00020
O8 -0.05005 -0.02939 -0.11833
O9 -0.00011 0.00092 0.00241
O10 0.00245 0.00025 0.00124
O11 0.00520 -0.00075 0.01300
O12 0.00101 0.00087 -0.00163
Ca1 -0.00030 0.00166 0.00355
Ca2 0.01341 0.00550 0.02801
Ca3 0.00259 -0.00143 -0.00230
Ca4 -0.00025 -0.00073 -0.00381
Sn1 0.01095 0.04002 0.02682
Sn2 0.00251 0.00170 0.00226
Sn3 0.02219 -0.01384 0.02802
Sn4 0.00285 -0.00014 -0.00300
Sn5 0.00073 0.00060 -0.00636
Sn6 -0.00242 0.00375 -0.00217
Sn7 0.00261 0.00028 0.00133
Sn8 -0.00470 -0.00189 -0.00030
Sn9 -0.02612 -0.00968 0.03944
Sn10 -0.00086 -0.00405 0.00024
I1 0.00103 0.00147 0.00407
I2 0.00080 0.00059 0.00065
I3 -0.00281 -0.00007 0.00401
I4 -0.00046 -0.00108 -0.00247

O8 moved by -0.00165 -0.00455 -0.01420; energy -104594.598106
O1 -0.01591 -0.00080 -0.00179
O2 0.00010 -0.00017 -0.00038
O3 -0.01600 -0.00708 0.01187
O4 -0.00062 0.00627 0.00689
O5 0.00542 -0.00560 0.00667
O6 0.00336 0.00245 -0.00897
O7 0.00168 0.00007 0.00121
O8 0.04806 0.03304 0.11328
O9 0.00190 0.00025 -0.00066
O10 -0.00047 -0.00083 -0.00197
O11 -0.00459 -0.00202 -0.01127
O12 -0.00279 -0.00195 -0.00014
Ca1 0.00158 -0.00126 -0.00322
Ca2 -0.01173 -0.00528 -0.02503
Ca3 -0.00384 0.00102 0.00199
Ca4 0.00026 0.00071 0.00379
Sn1 -0.00775 -0.04259 -0.02967
Sn2 -0.00158 -0.00235 0.00115
Sn3 -0.02080 0.00981 -0.02726
Sn4 -0.00135 0.00098 0.00315
Sn5 -0.00054 -0.00056 0.00500
Sn6 0.00094 0.00047 0.00168
Sn7 -0.00408 -0.00117 -0.00151
Sn8 0.00076 0.00282 0.00315
Sn9 0.02666 0.00989 -0.03820
Sn10 -0.00008 0.00474 -0.00360
I1 0.00095 -0.00493 -0.00374
I2 -0.00024 -0.00031 -0.00258
I3 0.00223 -0.00019 -0.00201
I4 -0.00152 0.00458 0.00219

O9 moved by 0.01500 -0.00002 0.00000; energy -104594.598259
O1 -0.00488 -0.00083 -0.00431
O2 -0.00052 0.00262 -0.00076
O3 0.00018 0.00009 -0.00001
O4 -0.00199 -0.00003 -0.00328
O5 0.00082 -0.00039 0.00292
O6 -0.00634 0.00615 -0.00290
O7 0.00580 -0.00082 -0.00072
O8 -0.00063 0.00123 -0.00168
O9 -0.10301 -0.01146 0.02546
O10 0.01969 0.00246 0.00271
O11 0.00626 -0.00420 0.00289
O12 0.00518 -0.00002 -0.00521
Ca1 0.00067 -0.00022 0.00144
Ca2 -0.00028 0.00078 0.00210
Ca3 -0.00320 -0.00345 -0.01324
Ca4 0.01203 -0.00026 -0.00209
Sn1 0.00332 -0.00195 0.00012
Sn2 0.00268 -0.00170 0.00305
Sn3 0.00220 -0.00016 0.00071
Sn4 0.04208 0.05365 -0.00227
Sn5 0.03702 -0.04066 0.00159
Sn6 -0.00499 -0.00096 -0.00165
Sn7 -0.00197 -0.00269 0.00033
Sn8 -0.00915 0.00605 0.00040
Sn9 -0.00120 0.00181 0.00096
Sn10 -0.00094 0.00063 -0.00120
I1 0.00022 -0.00164 -0.00429
I2 -0.00080 0.00231 -0.00162
I3 0.00261 -0.00822 0.00101
I4 -0.00082 0.00189 -0.00045

O9 moved by -0.01500 0.00002 0.00000; energy -104594.598226
O1 0.00299 0.00142 0.00503
O2 -0.00064 -0.00367 -0.00037
O3 -0.00080 0.00082 0.00070
O4 -0.00149 -0.00159 0.00192
O5 0.00039 0.00137 -0.00184
O6 0.00698 -0.00697 0.00226
O7 -0.00231 0.00243 0.00204
O8 0.00012 0.00157 0.00024
O9 0.10615 0.01287 -0.02460
O10 -0.01802 -0.00318 -0.00349
O11 -0.00569 0.00123 -0.00147
O12 -0.00708 -0.00113 0.00355
Ca1 0.00062 0.00061 -0.00116
Ca2 0.00032 -0.00079 -0.00210
Ca3 0.00162 0.00302 0.01280
Ca4 -0.01327 0.00023 0.00325
Sn1 0.00058 0.00095 -0.00301
Sn2 -0.00185 0.00101 0.00032
Sn3 -0.00077 -0.00402 -0.00025
Sn4 -0.04068 -0.05119 0.00237
Sn5 -0.03645 0.03897 -0.00289
Sn6 0.00356 0.00525 0.00119
Sn7 0.00052 0.00185 -0.00056
Sn8 0.00536 -0.00502 0.00253
Sn9 0.00105 -0.00187 0.00030
Sn10 0.00006 0.00007 -0.00214
I1 0.00171 -0.00187 0.00457
I2 0.00135 -0.00206 -0.00030
I3 -0.00318 0.00805 0.00094
I4 -0.00116 0.00163 0.00020

O9 moved by 0.00622 0.01365 0.00002; energy -104594.597433
O1 -0.00296 -0.00274 -0.00005
O2 -0.00085 0.00090 0.00171
O3 0.00026 -0.00068 0.00179
O4 -0.00084 0.00061 -0.00149
O5 -0.00038 -0.00148 0.00415
O6 0.00366 0.02141 0.01743
O7 0.00521 -0.00200 -0.00105
O8 -0.00073 -0.00189 0.00026
O9 -0.05736 -0.21050 0.01246
O10 0.01559 -0.00460 0.00044
O11 -0.01006 -0.01172 0.00739
O12 0.00216 -0.00243 -0.00263
Ca1 0.00048 0.00105 -0.00082
Ca2 0.00190 0.00402 -0.00534
Ca3 -0.00560 0.00729 -0.01056
Ca4 0.00407 0.00725 0.00104
Sn1 0.00171 0.00197 -0.00050
Sn2 -0.00244 -0.01181 0.00083
Sn3 0.00197 0.00134 -0.00077
Sn4 0.05868 0.13485 -0.00028
Sn5 -0.00770 0.04878 -0.01300
Sn6 0.00147 -0.00060 0.00024
Sn7 0.00001 -0.00004 0.00147
Sn8 -0.00308 0.01321 0.00261
Sn9 -0.00083 0.00273 -0.00071
Sn10 -0.00084 0.00025 -0.00115
I1 0.00354 -0.00385 -0.01170
I2 0.00040 0.00185 -0.00366
I3 -0.00625 0.00514 0.00282
I4 -0.00121 0.00170 -0.00092

O9 moved by -0.00622 -0.01365 -0.00002; energy -104594.597464
O1 0.00099 0.00328 0.00072
O2 -0.00032 -0.00188 -0.00284
O3 -0.00087 0.00158 -0.00110
O4 -0.00266 -0.00223 0.00007
O5 0.00157 0.00244 -0.00301
O6 -0.00285 -0.02255 -0.01830
O7 -0.00167 0.00359 0.00241
O8 0.00021 0.00466 -0.00171
O9 0.05212 0.20227 -0.00941
O10 -0.01361 0.00405 -0.00117
O11 0.01043 0.00896 -0.00598
O12 -0.00391 0.00127 0.00087
Ca1 0.00081 -0.00066 0.00111
Ca2 -0.00189 -0.00402 0.00528
Ca3 0.00406 -0.00778 0.01006
Ca4 -0.00422 -0.00720 -0.00091
Sn1 0.00220 -0.00298 -0.00236
Sn2 0.00330 0.01106 0.00257
Sn3 -0.00050 -0.00546 0.00122
Sn4 -0.05177 -0.12143 -0.00016
Sn5 0.00970 -0.05161 0.01166
Sn6 -0.00287 0.00472 -0.00064
Sn7 -0.00149 -0.00085 -0.00170
Sn8 -0.00073 -0.01209 0.00029
Sn9 0.00065 -0.00273 0.00196
Sn10 -0.00006 0.00045 -0.00222
I1 -0.00157 0.00023 0.01173
I2 0.00014 -0.00160 0.00175
I3 0.00555 -0.00529 -0.00086
I4 -0.00076 0.00182 0.00067

O9 moved by 0.00165 0.00455 0.01420; energy -104594.598500
O1 -0.00111 0.00231 0.01065
O2 0.00087 0.00202 -0.00025
O3 -0.00028 0.00082 0.00190
O4 -0.00194 -0.00074 0.00252
O5 0.00036 0.00105 0.00546
O6 -0.00065 0.02626 0.00823
O7 0.00450 -0.00084 0.00062
O8 0.00044 0.00147 0.00070
O9 0.00989 -0.06692 -0.05490
O10 0.00496 -0.00159 -0.00460
O11 -0.00523 0.00062 0.00065
O12 -0.00422 -0.00114 0.00160
Ca1 0.00135 0.00012 -0.00289
Ca2 0.00242 -0.00036 -0.00455
Ca3 -0.01062 -0.00010 -0.00544
Ca4 -0.00643 0.00414 0.01584
Sn1 -0.00037 0.00207 -0.00597
Sn2 -0.00231 -0.00651 0.00030
Sn3 0.00024 -0.00576 -0.00270
Sn4 0.01493 0.04039 0.01412
Sn5 0.00043 0.00445 0.01521
Sn6 -0.00021 -0.00019 0.00207
Sn7 -0.00057 0.00092 -0.00031
Sn8 -0.00072 0.00431 0.00344
Sn9 -0.00011 -0.00075 -0.00055
Sn10 -0.00047 0.00015 -0.00291
I1 -0.00265 -0.00935 0.00179
I2 0.00091 -0.00068 -0.00083
I3 -0.00247 0.00199 0.00022
I4 -0.00094 0.00183 0.00059

O9 moved by -0.00165 -0.00455 -0.01420; energy -104594.598464
O1 -0.00090 -0.00169 -0.00969
O2 -0.00208 -0.00305 -0.00084
O3 -0.00034 0.00010 -0.00122
O4 -0.00155 -0.00089 -0.00389
O5 0.00083 -0.00004 -0.00438
O6 0.00131 -0.02774 -0.00910
O7 -0.00107 0.00248 0.00081
O8 -0.00092 0.00134 -0.00216
O9 -0.00698 0.06849 0.05715
O10 -0.00301 0.00101 0.00387
O11 0.00574 -0.00348 0.00084
O12 0.00240 0.00000 -0.00332
Ca1 -0.00002 0.00027 0.00316
Ca2 -0.00245 0.00038 0.00455
Ca3 0.00899 -0.00042 0.00465
Ca4 0.00579 -0.00418 -0.01542
Sn1 0.00424 -0.00303 0.00304
Sn2 0.00320 0.00582 0.00305
Sn3 0.00117 0.00151 0.00316
Sn4 -0.01345 -0.03940 -0.01435
Sn5 -0.00031 -0.00427 -0.01639
Sn6 -0.00119 0.00438 -0.00256
Sn7 -0.00092 -0.00178 0.00010
Sn8 -0.00316 -0.00331 -0.00059
Sn9 -0.00007 0.00070 0.00184
Sn10 -0.00042 0.00054 -0.00046
I1 0.00465 0.00589 -0.00159
I2 -0.00035 0.00094 -0.00112
I3 0.00190 -0.00224 0.00168
I4 -0.00103 0.00168 -0.00084

Ca1 moved by 0.01500 -0.00002 0.00000; energy -104594.598109
O1 0.00745 0.00026 -0.00297
O2 0.01133 -0.00047 0.00130
O3 0.01190 0.00041 -0.00462
O4 0.02453 -0.01394 0.00390
O5 0.01737 0.00250 0.00441
O6 -0.00381 -0.00220 -0.00235
O7 0.00345 0.00069 0.00205
O8 -0.01124 -0.00151 0.00051
O9 0.00092 0.00037 0.00164
O10 0.00229 -0.00113 -0.00115
O11 -0.00069 -0.00176 0.00433
O12 -0.00345 -0.00480 -0.00967
Ca1 -0.12328 0.02174 -0.00151
Ca2 0.01630 -0.00311 -0.00630
Ca3 -0.00155 0.00567 0.00681
Ca4 -0.00716 -0.00070 -0.00120
Sn1 0.02898 -0.00991 -0.01595
Sn2 0.00621 -0.00478 0.02094
Sn3 0.01265 0.01222 -0.00828
Sn4 0.00135 0.00068 -0.00117
Sn5 0.00218 0.00027 -0.00073
Sn6 -0.00297 0.00280 -0.00192
Sn7 0.00592 0.00875 0.00463
Sn8 -0.00184 0.00028 0.00024
Sn9 0.01581 -0.00659 0.01263
Sn10 -0.01316 -0.00698 -0.00366
I1 0.00036 -0.00125 0.00056
I2 0.00011 0.00020 -0.00045
I3 0.00006 -0.00036 0.00148
I4 -0.00002 0.00264 -0.00350

Ca1 moved by -0.01500 0.00002 0.00000; energy -104594.598100
O1 -0.00874 0.00039 0.00296
O2 -0.01250 -0.00058 -0.00223
O3 -0.01355 0.00149 0.00520
O4 -0.02566 0.01076 -0.00475
O5 -0.01581 -0.00082 -0.00328
O6 0.00445 0.00129 0.00160
O7 0.00001 0.00094 -0.00066
O8 0.01074 0.00427 -0.00190
O9 0.00088 0.00077 0.00008
O10 -0.00034 0.00058 0.00043
O11 0.00117 -0.00103 -0.00291
O12 0.00138 0.00363 0.00780
Ca1 0.12262 -0.02129 0.00223
Ca2 -0.01650 0.00322 0.00644
Ca3 0.00016 -0.00607 -0.00709
Ca4 0.00717 0.00071 0.00127
Sn1 -0.02473 0.00868 0.01277
Sn2 -0.00540 0.00403 -0.01734
Sn3 -0.01123 -0.01619 0.00862
Sn4 0.00012 0.00019 0.00139
Sn5 -0.00201 -0.00023 -0.00053
Sn6 0.00163 0.00136 0.00140
Sn7 -0.00738 -0.00970 -0.00492
Sn8 -0.00203 0.00071 0.00264
Sn9 -0.01609 0.00669 -0.01156
Sn10 0.01237 0.00760 0.00030
I1 0.00163 -0.00227 -0.00031
I2 0.00045 0.00007 -0.00148
I3 -0.00061 0.00009 0.00046
I4 -0.00221 0.00072 0.00336

Ca1 moved by 0.00622 0.01365 0.00002; energy -104594.598364
O1 0.00224 0.01294 -0.00267
O2 0.00418 0.00914 0.00185
O3 -0.00195 0.01296 0.00155
O4 0.00087 0.00627 -0.00196
O5 0.01231 0.01676 0.00917
O6 -0.00060 0.00228 -0.00126
O7 0.00414 -0.00189 -0.00538
O8 -0.00354 0.00618 -0.00086
O9 0.00053 0.00152 0.00082
O10 0.00141 0.00163 -0.00193
O11 0.00096 0.00061 0.00024
O12 -0.00495 0.00650 -0.00692
Ca1 -0.03132 -0.08399 0.00768
Ca2 0.00115 -0.00543 0.00182
Ca3 0.00437 0.00325 0.01426
Ca4 -0.00338 -0.00342 0.00210
Sn1 0.00326 -0.01063 0.00329
Sn2 -0.00242 -0.00335 -0.00353
Sn3 0.02015 0.00632 -0.01652
Sn4 0.00061 -0.00008 -0.00143
Sn5 0.00006 -0.00127 -0.00012
Sn6 -0.00068 0.00017 -0.00135
Sn7 0.00646 0.00663 0.00630
Sn8 -0.00325 -0.00077 0.00448
Sn9 -0.00020 -0.00717 -0.00412
Sn10 -0.01200 0.02416 -0.00031
I1 0.00057 -0.00201 0.00007
I2 0.00054 -0.00147 -0.00292
I3 0.00003 -0.00042 0.00178
I4 0.00044 0.00460 -0.00409

Ca1 moved by -0.00622 -0.01365 -0.00002; energy -104594.598368
O1 -0.00404 -0.01227 0.00326
O2 -0.00539 -0.01016 -0.00301
O3 0.00121 -0.01194 -0.00090
O4 -0.00444 -0.00779 0.00051
O5 -0.00959 -0.01297 -0.00776
O6 0.00123 -0.00316 0.00057
O7 -0.00061 0.00348 0.00671
O8 0.00302 -0.00333 -0.00057
O9 0.00126 -0.00037 0.00089
O10 0.00055 -0.00219 0.00118
O11 -0.00048 -0.00339 0.00123
O12 0.00295 -0.00775 0.00503
Ca1 0.03174 0.08105 -0.00720
Ca2 -0.00108 0.00542 -0.00183
Ca3 -0.00562 -0.00362 -0.01431
Ca4 0.00339 0.00345 -0.00202
Sn1 0.00046 0.00966 -0.00607
Sn2 0.00322 0.00272 0.00678
Sn3 -0.01837 -0.01040 0.01663
Sn4 0.00086 0.00095 0.00166
Sn5 0.00012 0.00130 -0.00116
Sn6 -0.00071 0.00401 0.00082
Sn7 -0.00804 -0.00751 -0.00663
Sn8 -0.00065 0.00175 -0.00156
Sn9 0.00012 0.00708 0.00543
Sn10 0.01085 -0.02307 -0.00306
I1 0.00140 -0.00150 0.00017
I2 0.00002 0.00175 0.00102
I3 -0.00058 0.00015 0.00016
I4 -0.00279 -0.00136 0.00402

Ca1 moved by 0.00165 0.00455 0.01420; energy -104594.598350
O1 0.00481 0.00393 0.01137
O2 0.00172 0.00869 0.01506
O3 -0.00130 0.00602 0.01010
O4 0.00120 -0.00208 0.01401
O5 0.00408 0.00683 0.01692
O6 -0.00444 -0.00127 -0.00195
O7 0.00342 -0.00309 0.00081
O8 0.00064 0.00276 0.00246
O9 0.00199 -0.00068 -0.00184
O10 0.00018 -0.00521 -0.00597
O11 0.00347 -0.00283 -0.00136
O12 -0.01459 -0.00324 -0.00487
Ca1 -0.00869 -0.01940 -0.08867
Ca2 -0.00366 0.00065 -0.00385
Ca3 0.00773 0.01276 0.00974
Ca4 -0.00038 0.00245 0.02096
Sn1 -0.01046 0.00632 -0.00895
Sn2 0.01733 -0.01208 0.00637
Sn3 -0.00181 -0.01327 -0.00683
Sn4 -0.00071 -0.00002 0.00140
Sn5 -0.00108 0.00064 0.00331
Sn6 -0.00752 0.00327 0.01329
Sn7 0.00639 0.01071 0.00089
Sn8 -0.00260 0.00283 0.00400
Sn9 0.00887 -0.01053 0.00161
Sn10 -0.00491 0.00682 -0.00768
I1 0.00076 -0.00194 0.00014
I2 0.00112 -0.00199 -0.00343
I3 -0.00007 0.00044 -0.00041
I4 -0.00147 0.00251 0.00334

Ca1 moved by -0.00165 -0.00455 -0.01420; energy -104594.598349
O1 -0.00608 -0.00327 -0.01159
O2 -0.00249 -0.00961 -0.01333
O3 0.00074 -0.00519 -0.00951
O4 -0.00489 0.00054 -0.01547
O5 -0.00265 -0.00542 -0.01579
O6 0.00500 0.00036 0.00127
O7 0.00008 0.00461 0.00065
O8 -0.00115 0.00003 -0.00394
O9 -0.00021 0.00180 0.00357
O10 0.00180 0.00459 0.00521
O11 -0.00292 0.00002 0.00280
O12 0.01255 0.00196 0.00258
Ca1 0.00882 0.01949 0.08762
Ca2 0.00369 -0.00067 0.00376
Ca3 -0.00883 -0.01288 -0.00987
Ca4 0.00044 -0.00248 -0.02133
Sn1 0.01437 -0.00729 0.00620
Sn2 -0.01620 0.01117 -0.00303
Sn3 0.00318 0.00906 0.00741
Sn4 0.00218 0.00090 -0.00118
Sn5 0.00124 -0.00060 -0.00457
Sn6 0.00602 0.00089 -0.01351
Sn7 -0.00798 -0.01166 -0.00110
Sn8 -0.00132 -0.00178 -0.00112
Sn9 -0.00909 0.01060 -0.00024
Sn10 0.00402 -0.00623 0.00416
I1 0.00121 -0.00159 0.00013
I2 -0.00057 0.00231 0.00150
I3 -0.00049 -0.00072 0.00236
I4 -0.00048 0.00102 -0.00362

Ca2 moved by 0.01500 -0.00002 0.00000; energy -104594.598254
O1 -0.00306 0.00006 -0.00004
O2 -0.00978 0.00252 -0.00260
O3 0.02465 0.00276 -0.00799
O4 -0.00609 -0.00358 -0.00356
O5 -0.00853 0.00343 -0.00137
O6 0.02368 0.00122 -0.00717
O7 -0.00263 -0.00206 -0.00220
O8 0.01589 0.00429 0.00938
O9 0.00059 0.00277 0.00276
O10 -0.00107 -0.00054 -0.00081
O11 0.01648 0.00156 0.01151
O12 -0.00119 0.00165 0.00104
Ca1 0.01713 -0.00609 -0.00372
Ca2 -0.10308 -0.00698 0.01035
Ca3 0.01566 -0.00637 -0.00386
Ca4 0.00215 0.00005 -0.00046
Sn1 0.00410 0.00618 0.00632
Sn2 0.01155 0.00826 -0.00030
Sn3 0.00679 -0.00558 0.00608
Sn4 -0.00038 -0.00059 -0.00126
Sn5 -0.01143 -0.00199 -0.01181
Sn6 0.00530 -0.00142 0.00575
Sn7 -0.00185 -0.00147 -0.00145
Sn8 0.00013 0.00719 0.00930
Sn9 -0.01172 -0.00204 -0.01047
Sn10 0.01070 0.00911 -0.00379
I1 0.00404 -0.00786 0.00099
I2 0.00025 0.00007 -0.00161
I3 -0.00030 -0.00020 0.00032
I4 0.00201 -0.00434 0.00070

Ca2 moved by 0.00622 0.01365 0.00002; energy -104594.598373
O1 -0.00267 0.00261 -0.00055
O2 -0.00412 0.00253 -0.00038
O3 0.01514 0.00889 -0.00580
O4 -0.00685 -0.00365 -0.00287
O5 -0.00296 0.00353 0.00076
O6 0.01498 0.00784 -0.00574
O7 -0.00345 -0.00209 -0.00150
O8 0.00844 0.01069 0.00598
O9 0.00150 0.00519 0.00002
O10 -0.00070 0.00205 -0.00130
O11 0.00890 0.00775 0.00752
O12 -0.00030 0.00402 -0.00170
Ca1 0.00451 -0.00649 0.00086
Ca2 -0.04914 -0.07346 0.00690
Ca3 0.00328 -0.00690 0.00056
Ca4 0.00035 -0.00023 0.00094
Sn1 0.00719 0.00296 0.00845
Sn2 0.01133 0.00889 -0.00260
Sn3 0.00264 -0.00634 0.00011
Sn4 -0.00119 0.00074 0.00503
Sn5 -0.00569 -0.00747 -0.00937
Sn6 0.00113 -0.00213 -0.00039
Sn7 -0.00266 -0.00014 0.00479
Sn8 0.00332 0.00396 0.01150
Sn9 -0.00593 -0.00756 -0.00798
Sn10 0.01059 0.00967 -0.00612
I1 -0.00325 0.01685 -0.00301
I2 0.00054 -0.00042 -0.00136
I3 0.00000 -0.00069 0.00057
I4 -0.00490 0.01942 -0.00332

Ca2 moved by 0.00165 0.00455 0.01420; energy -104594.597854
O1 -0.00502 -0.00195 -0.00262
O2 -0.00048 0.00118 0.00367
O3 -0.00526 0.00391 0.01223
O4 -0.00513 -0.00395 0.00674
O5 0.00073 0.00215 0.00477
O6 -0.00499 0.00282 0.01189
O7 -0.00167 -0.00237 0.00819
O8 0.01161 0.00620 0.02430
O9 0.00310 -0.00439 -0.00220
O10 -0.00307 -0.00254 -0.00337
O11 0.01373 0.00363 0.02902
O12 0.00128 -0.00550 -0.00391
Ca1 -0.00455 0.00279 -0.00407
Ca2 -0.00368 -0.02137 -0.15796
Ca3 -0.00581 0.00238 -0.00442
Ca4 -0.00102 0.00147 0.00631
Sn1 0.01369 0.01553 0.00474
Sn2 -0.00210 -0.00613 -0.00699
Sn3 0.01182 -0.01010 0.00584
Sn4 -0.00067 0.00483 0.00335
Sn5 -0.01309 -0.00481 0.02979
Sn6 0.01050 -0.00601 0.00545
Sn7 -0.00214 0.00391 0.00316
Sn8 0.00996 0.01675 0.00773
Sn9 -0.01297 -0.00466 0.03058
Sn10 -0.00306 -0.00545 -0.01038
I1 -0.00061 0.00469 0.00146
I2 0.00103 -0.00044 -0.00324
I3 0.00047 -0.00072 -0.00129
I4 -0.00256 0.00813 0.00121

Ca4 moved by 0.01500 -0.00002 0.00000; energy -104594.598102
O1 0.01940 0.01139 0.02477
O2 0.00205 -0.00239 -0.00363
O3 0.00062 0.00211 0.00313
O4 -0.00131 0.00009 -0.00399
O5 0.00323 -0.00139 -0.00250
O6 0.00125 0.00119 0.00247
O7 0.00214 0.00170 -0.00257
O8 -0.00712 -0.00013 0.00028
O9 0.01425 -0.00060 -0.00732
O10 0.02062 0.01017 0.02256
O11 -0.00666 -0.00293 0.00175
O12 0.01104 -0.00180 -0.00778
Ca1 -0.00650 -0.00027 0.00064
Ca2 0.00215 -0.00059 -0.00114
Ca3 -0.00783 -0.00064 0.00044
Ca4 -0.12329 -0.02342 -0.03658
Sn1 0.01409 -0.00656 0.00977
Sn2 -0.00171 -0.00008 0.00231
Sn3 0.00556 0.00737 0.00547
Sn4 0.01286 0.01538 -0.00791
Sn5 0.01130 -0.01114 -0.00820
Sn6 0.00415 0.01153 0.00500
Sn7 0.01133 0.01438 -0.00801
Sn8 0.01017 -0.00553 0.01253
Sn9 0.01106 -0.01108 -0.00682
Sn10 -0.00261 0.00063 -0.00108
I1 -0.00016 -0.00147 0.00159
I2 0.00127 -0.00382 0.00079
I3 0.00078 -0.00416 0.00272
I4 -0.00213 0.00204 0.00132

Ca4 moved by 0.00622 0.01365 0.00002; energy -104594.598220
O1 0.01471 0.01419 0.02298
O2 0.00149 -0.00200 -0.00334
O3 0.00029 0.00117 0.00080
O4 -0.00152 0.00101 -0.00265
O5 0.00269 -0.00101 -0.00223
O6 0.00089 0.00024 0.00010
O7 0.00196 0.00263 -0.00126
O8 -0.00352 0.00416 -0.00204
O9 0.00599 0.00738 -0.00061
O10 0.01602 0.01361 0.02120
O11 -0.00301 0.00132 -0.00058
O12 0.00405 0.00628 -0.00224
Ca1 -0.00297 -0.00315 0.00380
Ca2 0.00094 -0.00050 0.00103
Ca3 -0.00427 -0.00351 0.00360
Ca4 -0.07255 -0.08517 -0.03426
Sn1 0.00597 -0.01085 0.00253
Sn2 -0.00102 0.00131 0.00198
Sn3 0.00730 0.00709 0.00662
Sn4 0.01601 0.00640 -0.00895
Sn5 -0.00015 -0.00456 0.00038
Sn6 0.00578 0.01123 0.00607
Sn7 0.01438 0.00554 -0.00904
Sn8 0.00212 -0.00986 0.00545
Sn9 -0.00026 -0.00467 0.00162
Sn10 -0.00193 0.00201 -0.00140
I1 0.00031 -0.00105 0.00152
I2 -0.00362 0.01877 -0.00690
I3 -0.00442 0.01950 -0.00544
I4 -0.00167 0.00246 0.00126

Ca4 moved by 0.00165 0.00455 0.01420; energy -104594.597717
O1 0.02273 0.01708 0.04371
O2 0.00090 -0.00414 -0.00783
O3 0.00050 -0.00220 -0.00294
O4 -0.00178 0.00156 -0.01085
O5 0.00209 -0.00319 -0.00669
O6 0.00107 -0.00310 -0.00364
O7 0.00174 0.00314 -0.00944
O8 -0.00399 -0.00010 -0.00386
O9 0.00003 0.00504 0.01555
O10 0.02202 0.01520 0.03984
O11 -0.00349 -0.00293 -0.00242
O12 -0.00244 0.00386 0.01439
Ca1 -0.00155 0.00176 0.02198
Ca2 -0.00018 0.00102 0.00636
Ca3 -0.00280 0.00135 0.02131
Ca4 -0.05535 -0.04740 -0.16287
Sn1 0.01417 -0.01093 0.00970
Sn2 -0.00015 0.00199 0.00708
Sn3 0.00721 0.01323 0.00686
Sn4 -0.00066 -0.00802 -0.00157
Sn5 -0.00522 0.00812 -0.00002
Sn6 0.00563 0.01728 0.00636
Sn7 -0.00203 -0.00884 -0.00187
Sn8 0.01013 -0.00983 0.01253
Sn9 -0.00543 0.00807 0.00118
Sn10 -0.00107 0.00272 0.00370
I1 0.00098 -0.00152 -0.00183
I2 -0.00078 -0.00043 0.00267
I3 -0.00129 -0.00082 0.00465
I4 -0.00100 0.00201 -0.00206

Sn1 moved by 0.01500 -0.00002 0.00000; energy -104594.597323
O1 0.07771 -0.04003 0.01523
O2 -0.00351 0.00003 0.00125
O3 -0.00519 0.00141 -0.00175
O4 0.07378 -0.00336 -0.08787
O5 -0.00245 0.00679 0.00267
O6 0.00544 0.00224 0.00278
O7 0.00122 0.00168 -0.00081
O8 0.02051 -0.00123 0.00775
O9 0.00226 -0.00033 -0.00146
O10 -0.00136 -0.00021 -0.00220
O11 -0.00100 -0.00119 -0.00208
O12 -0.00814 0.00140 0.00065
Ca1 0.02734 -0.01032 -0.01256
Ca2 0.00208 0.00483 0.01069
Ca3 -0.00056 -0.00167 -0.00037
Ca4 0.01214 -0.00105 0.01173
Sn1 -0.22815 0.06409 0.08670
Sn2 -0.00010 -0.00325 -0.00830
Sn3 -0.01917 -0.01767 -0.00629
Sn4 0.00024 -0.00021 0.00149
Sn5 -0.00235 0.00242 -0.00201
Sn6 0.00182 0.00206 0.00043
Sn7 0.02907 -0.01700 -0.01027
Sn8 -0.00147 0.00003 0.00219
Sn9 0.01605 0.00916 -0.00688
Sn10 0.00260 -0.00096 -0.00014
I1 0.00075 -0.00197 -0.00057
I2 0.00488 0.00125 -0.00170
I3 -0.00130 0.00110 0.00082
I4 -0.00312 0.00195 0.00087

Sn1 moved by -0.01500 0.00002 0.00000; energy -104594.597240
O1 -0.08397 0.04512 -0.01646
O2 0.00224 -0.00100 -0.00238
O3 0.00461 -0.00052 0.00244
O4 -0.07858 0.00168 0.09092
O5 0.00362 -0.00582 -0.00151
O6 -0.00481 -0.00314 -0.00347
O7 0.00227 -0.00006 0.00221
O8 -0.02054 0.00490 -0.00911
O9 -0.00048 0.00147 0.00316
O10 0.00332 -0.00039 0.00147
O11 0.00152 -0.00162 0.00353
O12 0.00639 -0.00258 -0.00233
Ca1 -0.02637 0.01100 0.01310
Ca2 -0.00215 -0.00476 -0.01068
Ca3 -0.00073 0.00127 0.00007
Ca4 -0.01214 0.00111 -0.01185
Sn1 0.23700 -0.07014 -0.09190
Sn2 0.00099 0.00253 0.01160
Sn3 0.02070 0.01332 0.00673
Sn4 0.00123 0.00107 -0.00123
Sn5 0.00251 -0.00236 0.00082
Sn6 -0.00325 0.00214 -0.00087
Sn7 -0.02975 0.01551 0.00970
Sn8 -0.00243 0.00098 0.00070
Sn9 -0.01622 -0.00894 0.00813
Sn10 -0.00348 0.00167 -0.00326
I1 0.00122 -0.00154 0.00081
I2 -0.00454 -0.00111 -0.00029
I3 0.00075 -0.00136 0.00109
I4 0.00108 0.00158 -0.00115

Sn1 moved by 0.00622 0.01365 0.00002; energy -104594.597973
O1 -0.00817 0.03218 -0.00342
O2 -0.00311 0.00237 0.00039
O3 -0.00893 -0.00367 -0.00368
O4 0.02918 0.01289 -0.03817
O5 0.00687 -0.00343 -0.00423
O6 0.00245 0.00284 -0.00335
O7 0.00194 0.00049 -0.00018
O8 0.01151 0.04936 0.02855
O9 0.00015 0.00328 0.00150
O10 0.00098 0.00221 0.00006
O11 0.00013 0.00180 -0.00375
O12 0.00121 0.01062 -0.00048
Ca1 0.00340 -0.01056 0.00434
Ca2 0.00699 0.00268 0.01912
Ca3 -0.00081 -0.00199 0.00239
Ca4 -0.00042 -0.00824 -0.00189
Sn1 -0.03490 -0.14050 0.03080
Sn2 0.00030 -0.00099 -0.00791
Sn3 -0.02405 0.04266 -0.00739
Sn4 0.00158 -0.00053 -0.00166
Sn5 -0.00082 -0.00311 0.00384
Sn6 0.00030 -0.00023 0.00055
Sn7 -0.00661 -0.00483 -0.00201
Sn8 -0.00218 -0.00151 0.00151
Sn9 0.02789 0.00564 -0.01388
Sn10 -0.00167 0.00881 -0.00215
I1 0.00082 -0.00236 -0.00051
I2 -0.00214 0.00062 -0.00366
I3 -0.00118 -0.00044 0.00371
I4 -0.00071 0.00391 0.00158

Sn1 moved by -0.00622 -0.01365 -0.00002; energy -104594.598006
O1 0.00596 -0.03148 0.00405
O2 0.00184 -0.00330 -0.00143
O3 0.00827 0.00460 0.00435
O4 -0.03238 -0.01392 0.03701
O5 -0.00566 0.00450 0.00534
O6 -0.00180 -0.00370 0.00266
O7 0.00155 0.00113 0.00153
O8 -0.00924 -0.03995 -0.02821
O9 0.00164 -0.00213 0.00019
O10 0.00097 -0.00280 -0.00080
O11 0.00037 -0.00461 0.00520
O12 -0.00288 -0.01174 -0.00125
Ca1 -0.00188 0.01086 -0.00410
Ca2 -0.00694 -0.00266 -0.01896
Ca3 -0.00048 0.00157 -0.00266
Ca4 0.00053 0.00834 0.00198
Sn1 0.03607 0.13117 -0.03542
Sn2 0.00058 0.00028 0.01109
Sn3 0.02501 -0.04626 0.00770
Sn4 -0.00010 0.00137 0.00191
Sn5 0.00098 0.00316 -0.00512
Sn6 -0.00172 0.00442 -0.00106
Sn7 0.00481 0.00420 0.00189
Sn8 -0.00172 0.00252 0.00139
Sn9 -0.02773 -0.00555 0.01497
Sn10 0.00077 -0.00814 -0.00117
I1 0.00116 -0.00118 0.00074
I2 0.00264 -0.00047 0.00177
I3 0.00062 0.00018 -0.00175
I4 -0.00126 -0.00039 -0.00184

Sn1 moved by 0.00165 0.00455 0.01420; energy -104594.597432
O1 0.01127 0.00138 0.02396
O2 0.00515 -0.00410 -0.00550
O3 -0.00248 -0.00266 0.00147
O4 -0.08299 0.00356 0.13676
O5 0.00213 -0.00300 0.00535
O6 -0.00417 -0.00511 -0.01076
O7 0.00204 0.00056 0.00119
O8 0.00596 0.03081 0.03215
O9 0.00209 0.00177 -0.00361
O10 -0.00050 -0.00119 -0.00279
O11 0.00084 -0.00029 -0.00248
O12 -0.00100 0.00472 0.00080
Ca1 -0.01280 0.00797 -0.00769
Ca2 0.00974 0.00783 0.00917
Ca3 -0.00186 0.00292 0.00222
Ca4 0.01000 -0.00333 0.00916
Sn1 0.08412 -0.05188 -0.21788
Sn2 -0.00290 0.00281 0.02799
Sn3 -0.01131 0.00308 -0.01333
Sn4 -0.00102 -0.00272 0.00270
Sn5 0.00057 0.00099 0.00995
Sn6 -0.00280 0.00220 0.00407
Sn7 -0.01684 0.00208 -0.00162
Sn8 -0.00132 -0.00040 0.00231
Sn9 0.00866 -0.00153 -0.00713
Sn10 -0.00028 0.00255 -0.00270
I1 0.00082 -0.00141 -0.00118
I2 -0.00226 -0.00088 -0.00223
I3 -0.00091 0.00025 0.00130
I4 0.00203 0.00301 0.00834

Sn1 moved by -0.00165 -0.00455 -0.01420; energy -104594.597511
O1 -0.01313 -0.00076 -0.02304
O2 -0.00634 0.00313 0.00443
O3 0.00189 0.00358 -0.00075
O4 0.07317 -0.00609 -0.13014
O5 -0.00093 0.00397 -0.00415
O6 0.00480 0.00420 0.01002
O7 0.00144 0.00105 0.00024
O8 -0.00575 -0.02606 -0.03339
O9 -0.00029 -0.00069 0.00536
O10 0.00245 0.00059 0.00204
O11 -0.00039 -0.00255 0.00398
O12 -0.00076 -0.00594 -0.00256
Ca1 0.01410 -0.00760 0.00785
Ca2 -0.00958 -0.00767 -0.00917
Ca3 0.00052 -0.00328 -0.00252
Ca4 -0.01009 0.00346 -0.00909
Sn1 -0.07465 0.04990 0.20612
Sn2 0.00359 -0.00363 -0.02443
Sn3 0.01282 -0.00757 0.01370
Sn4 0.00250 0.00365 -0.00247
Sn5 -0.00038 -0.00094 -0.01133
Sn6 0.00139 0.00198 -0.00454
Sn7 0.01522 -0.00274 0.00159
Sn8 -0.00255 0.00143 0.00058
Sn9 -0.00897 0.00141 0.00848
Sn10 -0.00062 -0.00186 -0.00071
I1 0.00115 -0.00211 0.00144
I2 0.00290 0.00117 0.00028
I3 0.00035 -0.00051 0.00062
I4 -0.00387 0.00049 -0.00842

Sn2 moved by 0.01500 -0.00002 0.00000; energy -104594.598067
O1 0.00004 0.00002 -0.00060
O2 0.04673 -0.03943 0.02081
O3 -0.00260 0.00084 0.00010
O4 0.01490 -0.00126 0.00276
O5 0.00207 0.00273 -0.00152
O6 0.03349 0.03959 -0.00892
O7 0.00157 0.00291 0.00033
O8 0.00037 0.00130 0.00139
O9 0.00315 -0.00360 -0.00096
O10 0.00061 0.00736 0.00298
O11 -0.01098 0.00025 0.00110
O12 -0.00140 -0.00078 -0.00076
Ca1 0.00649 -0.00552 0.01894
Ca2 0.01113 0.00703 -0.00625
Ca3 -0.01338 -0.00701 -0.00123
Ca4 -0.00215 -0.00064 -0.00018
Sn1 0.00133 -0.00042 -0.00476
Sn2 -0.12791 -0.00218 -0.01900
Sn3 -0.00038 -0.00187 0.00052
Sn4 0.00106 0.00185 -0.00132
Sn5 0.01219 0.00847 0.01495
Sn6 0.02289 -0.00662 -0.02192
Sn7 -0.00070 -0.00105 -0.00258
Sn8 0.00109 -0.00224 0.00213
Sn9 0.00050 -0.00017 0.00063
Sn10 0.00001 -0.00084 -0.00087
I1 0.00166 -0.00019 0.00151
I2 0.00121 0.00025 -0.00069
I3 0.00049 -0.00052 0.00145
I4 -0.00348 0.00173 0.00197

Sn2 moved by -0.01500 0.00002 0.00000; energy -104594.598037
O1 -0.00202 0.00062 0.00129
O2 -0.05195 0.04231 -0.02245
O3 0.00198 0.00007 0.00059
O4 -0.01830 -0.00038 -0.00312
O5 -0.00091 -0.00173 0.00265
O6 -0.03193 -0.03813 0.00858
O7 0.00192 -0.00129 0.00108
O8 -0.00082 0.00153 -0.00286
O9 -0.00137 0.00473 0.00271
O10 0.00135 -0.00799 -0.00373
O11 0.01149 -0.00305 0.00037
O12 -0.00040 -0.00038 -0.00095
Ca1 -0.00511 0.00600 -0.01885
Ca2 -0.01112 -0.00691 0.00623
Ca3 0.01215 0.00654 0.00093
Ca4 0.00218 0.00064 0.00020
Sn1 0.00241 -0.00061 0.00203
Sn2 0.13209 -0.00516 0.02131
Sn3 0.00182 -0.00234 -0.00006
Sn4 0.00040 -0.00098 0.00157
Sn5 -0.01202 -0.00830 -0.01618
Sn6 -0.02462 0.01103 0.02171
Sn7 -0.00080 0.00018 0.00229
Sn8 -0.00498 0.00324 0.00073
Sn9 -0.00069 0.00013 0.00065
Sn10 -0.00090 0.00153 -0.00251
I1 0.00031 -0.00336 -0.00128
I2 -0.00065 0.00001 -0.00127
I3 -0.00102 0.00024 0.00050
I4 0.00151 0.00180 -0.00214

Sn2 moved by 0.00622 0.01365 0.00002; energy -104594.597594
O1 -0.00162 0.00171 -0.00196
O2 -0.01011 0.03803 -0.00721
O3 -0.00179 -0.00069 0.00240
O4 0.00525 0.01516 -0.02133
O5 0.00176 -0.00224 0.00388
O6 0.04656 0.10158 -0.01660
O7 0.00398 -0.00184 0.00120
O8 0.00062 0.00095 0.00219
O9 0.00058 -0.01200 -0.00222
O10 0.00374 -0.00249 -0.00160
O11 -0.00863 -0.00562 -0.00129
O12 -0.00085 -0.00085 -0.00098
Ca1 -0.00089 -0.00347 -0.00229
Ca2 0.01263 0.00859 -0.01095
Ca3 -0.01267 0.02381 -0.00208
Ca4 -0.00064 0.00127 0.00170
Sn1 -0.00096 0.00005 0.00046
Sn2 -0.05519 -0.18659 0.03046
Sn3 0.00068 -0.00119 -0.00127
Sn4 0.00490 0.00834 -0.00258
Sn5 0.01395 0.00911 0.02452
Sn6 0.00049 -0.00287 0.00316
Sn7 -0.00007 -0.00003 0.00063
Sn8 -0.00184 0.00834 0.00111
Sn9 0.00015 0.00056 -0.00064
Sn10 -0.00134 0.00247 -0.00105
I1 0.00166 -0.00260 0.00266
I2 0.00069 0.00070 -0.00151
I3 0.00017 -0.00104 0.00130
I4 -0.00122 0.00285 -0.00009

Sn2 moved by -0.00622 -0.01365 -0.00002; energy -104594.597650
O1 -0.00035 -0.00102 0.00264
O2 0.00858 -0.03900 0.00612
O3 0.00114 0.00165 -0.00171
O4 -0.00867 -0.01705 0.02088
O5 -0.00052 0.00326 -0.00270
O6 -0.04047 -0.09364 0.01658
O7 -0.00049 0.00347 0.00022
O8 -0.00110 0.00192 -0.00360
O9 0.00120 0.01320 0.00392
O10 -0.00179 0.00198 0.00086
O11 0.00907 0.00289 0.00272
O12 -0.00095 -0.00026 -0.00077
Ca1 0.00228 0.00373 0.00270
Ca2 -0.01242 -0.00855 0.01086
Ca3 0.01111 -0.02385 0.00181
Ca4 0.00064 -0.00128 -0.00165
Sn1 0.00478 -0.00115 -0.00323
Sn2 0.05061 0.17691 -0.02906
Sn3 0.00075 -0.00305 0.00168
Sn4 -0.00351 -0.00751 0.00291
Sn5 -0.01358 -0.00902 -0.02547
Sn6 -0.00172 0.00695 -0.00375
Sn7 -0.00144 -0.00084 -0.00086
Sn8 -0.00199 -0.00743 0.00179
Sn9 -0.00032 -0.00063 0.00191
Sn10 0.00044 -0.00177 -0.00236
I1 0.00030 -0.00090 -0.00248
I2 -0.00012 -0.00044 -0.00043
I3 -0.00070 0.00076 0.00063
I4 -0.00076 0.00068 -0.00016

Sn2 moved by 0.00165 0.00455 0.01420; energy -104594.597398
O1 -0.00349 0.00550 -0.00665
O2 0.00529 0.00331 0.01913
O3 -0.00273 0.00123 0.00254
O4 0.01130 -0.01566 0.14596
O5 0.00058 0.00364 0.00321
O6 0.01018 0.02357 0.01054
O7 0.00199 -0.00029 0.00475
O8 0.00470 0.00835 -0.00209
O9 0.00203 -0.00497 -0.00113
O10 0.00103 -0.00176 -0.00136
O11 -0.00328 -0.00352 0.00232
O12 -0.00042 -0.00030 -0.00229
Ca1 0.01794 -0.01434 0.00573
Ca2 0.00190 -0.00100 -0.01070
Ca3 -0.00612 0.01016 -0.00722
Ca4 0.00042 0.00048 0.00586
Sn1 -0.00838 -0.00590 0.02815
Sn2 -0.03272 -0.02246 -0.21794
Sn3 0.00072 -0.00703 0.00132
Sn4 -0.00028 0.00057 0.00062
Sn5 0.01247 0.01041 0.01694
Sn6 -0.00949 0.00519 0.00392
Sn7 -0.00478 0.00146 0.00153
Sn8 -0.00052 0.00201 0.00051
Sn9 -0.00232 -0.00183 0.00238
Sn10 0.00002 0.00142 -0.00524
I1 0.00294 0.00049 0.00279
I2 0.00148 -0.00111 -0.00442
I3 0.00041 0.00011 0.00005
I4 -0.00087 0.00228 0.00077

Sn2 moved by -0.00165 -0.00455 -0.01420; energy -104594.597288
O1 0.00154 -0.00490 0.00740
O2 -0.00625 -0.00455 -0.02026
O3 0.00213 -0.00032 -0.00188
O4 -0.01517 0.01591 -0.16095
O5 0.00061 -0.00267 -0.00213
O6 -0.00880 -0.02340 -0.01139
O7 0.00148 0.00191 -0.00336
O8 -0.00524 -0.00559 0.00064
O9 -0.00022 0.00617 0.00291
O10 0.00094 0.00121 0.00066
O11 0.00378 0.00073 -0.00080
O12 -0.00137 -0.00083 0.00056
Ca1 -0.01685 0.01494 -0.00546
Ca2 -0.00194 0.00097 0.01080
Ca3 0.00481 -0.01067 0.00688
Ca4 -0.00044 -0.00047 -0.00588
Sn1 0.01236 0.00495 -0.03146
Sn2 0.03302 0.01881 0.23572
Sn3 0.00071 0.00288 -0.00087
Sn4 0.00173 0.00028 -0.00041
Sn5 -0.01214 -0.01021 -0.01828
Sn6 0.00809 -0.00101 -0.00457
Sn7 0.00329 -0.00235 -0.00176
Sn8 -0.00335 -0.00105 0.00235
Sn9 0.00217 0.00179 -0.00111
Sn10 -0.00092 -0.00072 0.00191
I1 -0.00101 -0.00406 -0.00256
I2 -0.00092 0.00138 0.00249
I3 -0.00096 -0.00038 0.00189
I4 -0.00111 0.00124 -0.00105

Sn3 moved by 0.01500 -0.00002 0.00000; energy -104594.597840
O1 0.03616 0.02908 0.00153
O2 -0.00082 -0.00277 0.00218
O3 -0.01281 -0.00372 -0.00407
O4 0.00240 -0.00247 -0.00081
O5 0.04712 0.01293 -0.05822
O6 0.00217 -0.00085 -0.00124
O7 -0.00215 0.00126 0.00741
O8 0.03118 -0.01879 0.02535
O9 0.00239 0.00126 -0.00002
O10 -0.00058 -0.00099 0.00044
O11 -0.00120 -0.00179 -0.00076
O12 -0.00517 0.00380 -0.00124
Ca1 0.01260 0.01582 -0.00883
Ca2 0.00605 -0.00072 0.01136
Ca3 -0.00296 0.00088 -0.00741
Ca4 0.00488 0.00496 0.00462
Sn1 -0.01812 -0.01837 -0.00617
Sn2 -0.00065 0.00012 0.00167
Sn3 -0.15919 -0.01246 0.05237
Sn4 -0.00110 -0.00131 0.00088
Sn5 -0.00001 0.00052 -0.00069
Sn6 0.00040 0.00261 -0.00120
Sn7 -0.00263 -0.00167 0.00063
Sn8 0.00060 0.00046 -0.00106
Sn9 0.03442 -0.00185 -0.00633
Sn10 0.02325 -0.00915 -0.01057
I1 0.00162 -0.00204 -0.00119
I2 0.00317 0.00216 -0.00084
I3 0.00015 0.00042 0.00235
I4 -0.00115 0.00266 -0.00015

Sn3 moved by -0.01500 0.00002 0.00000; energy -104594.597826
O1 -0.03806 -0.02970 -0.00092
O2 -0.00038 0.00177 -0.00329
O3 0.01217 0.00462 0.00470
O4 -0.00588 0.00083 -0.00055
O5 -0.04735 -0.01210 0.06297
O6 -0.00153 -0.00007 0.00056
O7 0.00559 0.00037 -0.00596
O8 -0.02892 0.01912 -0.02531
O9 -0.00057 -0.00009 0.00173
O10 0.00252 0.00039 -0.00119
O11 0.00170 -0.00101 0.00221
O12 0.00337 -0.00486 -0.00050
Ca1 -0.01129 -0.01560 0.00926
Ca2 -0.00604 0.00067 -0.01129
Ca3 0.00164 -0.00127 0.00705
Ca4 -0.00482 -0.00497 -0.00460
Sn1 0.02177 0.01750 0.00324
Sn2 0.00155 -0.00081 0.00169
Sn3 0.15912 0.01228 -0.05710
Sn4 0.00254 0.00215 -0.00062
Sn5 0.00018 -0.00048 -0.00058
Sn6 -0.00184 0.00158 0.00074
Sn7 0.00113 0.00076 -0.00085
Sn8 -0.00447 0.00054 0.00393
Sn9 -0.03403 0.00161 0.00754
Sn10 -0.02425 0.01001 0.00738
I1 0.00036 -0.00149 0.00144
I2 -0.00262 -0.00191 -0.00110
I3 -0.00078 -0.00071 -0.00047
I4 -0.00082 0.00085 -0.00009

Sn3 moved by 0.00622 0.01365 0.00002; energy -104594.597463
O1 0.04631 0.09174 0.00108
O2 -0.00125 -0.00015 0.00252
O3 -0.00159 0.00415 -0.00041
O4 -0.00129 -0.00699 0.00899
O5 0.02603 0.02574 -0.03346
O6 0.00081 -0.00025 0.00074
O7 -0.00035 0.00192 0.00247
O8 0.00085 0.02960 -0.01183
O9 0.00327 0.00345 -0.00401
O10 -0.00201 -0.00020 -0.00271
O11 0.00056 -0.00034 0.00120
O12 -0.00547 -0.00017 -0.00246
Ca1 0.01838 0.00913 -0.01649
Ca2 -0.00070 -0.00305 -0.00183
Ca3 -0.00096 -0.00195 -0.00140
Ca4 0.01058 0.00728 0.01384
Sn1 -0.02014 0.04264 -0.01289
Sn2 0.00021 0.00068 -0.00334
Sn3 -0.07478 -0.19128 0.05197
Sn4 -0.00093 -0.00730 0.00019
Sn5 -0.00073 0.00018 -0.00057
Sn6 0.00021 0.00306 -0.00160
Sn7 -0.00650 0.00565 0.00204
Sn8 -0.00093 -0.00180 0.00125
Sn9 0.00218 -0.00852 0.00624
Sn10 0.00145 -0.00494 -0.00113
I1 0.00109 -0.00045 -0.00010
I2 0.00410 -0.00066 -0.00160
I3 0.00176 0.00176 0.00239
I4 -0.00016 0.00108 0.00091

Sn3 moved by -0.00622 -0.01365 -0.00002; energy -104594.597453
O1 -0.05242 -0.10162 -0.00189
O2 0.00004 -0.00087 -0.00364
O3 0.00097 -0.00326 0.00107
O4 -0.00221 0.00543 -0.01051
O5 -0.02483 -0.02439 0.03469
O6 -0.00019 -0.00070 -0.00139
O7 0.00379 -0.00029 -0.00098
O8 -0.00116 -0.02686 0.01033
O9 -0.00148 -0.00233 0.00578
O10 0.00399 -0.00041 0.00201
O11 -0.00007 -0.00250 0.00029
O12 0.00372 -0.00102 0.00070
Ca1 -0.01739 -0.00884 0.01708
Ca2 0.00065 0.00308 0.00174
Ca3 -0.00035 0.00159 0.00100
Ca4 -0.01067 -0.00730 -0.01400
Sn1 0.02448 -0.04427 0.01013
Sn2 0.00069 -0.00138 0.00678
Sn3 0.08025 0.19804 -0.05025
Sn4 0.00237 0.00830 0.00030
Sn5 0.00091 -0.00013 -0.00074
Sn6 -0.00166 0.00114 0.00113
Sn7 0.00497 -0.00647 -0.00223
Sn8 -0.00294 0.00284 0.00161
Sn9 -0.00256 0.00849 -0.00488
Sn10 -0.00212 0.00549 -0.00233
I1 0.00089 -0.00311 0.00020
I2 -0.00349 0.00093 -0.00035
I3 -0.00235 -0.00202 -0.00051
I4 -0.00182 0.00243 -0.00118

Sn3 moved by 0.00165 0.00455 0.01420; energy -104594.597888
O1 0.01898 0.03778 0.02005
O2 0.00066 0.00204 -0.00307
O3 0.00542 0.00365 0.00426
O4 -0.00243 0.00012 0.00564
O5 -0.04668 -0.01392 0.10597
O6 -0.00099 0.00120 -0.00393
O7 0.00524 -0.00060 -0.00672
O8 0.01249 -0.00709 0.02674
O9 0.00211 0.00029 -0.00333
O10 0.00000 -0.00024 -0.00359
O11 0.00027 -0.00080 -0.00105
O12 -0.00364 0.00051 0.00074
Ca1 -0.00172 -0.01082 -0.00708
Ca2 0.00522 -0.00374 0.00490
Ca3 -0.00230 -0.00126 0.01343
Ca4 0.00833 0.00656 0.00918
Sn1 -0.01106 0.00961 -0.01632
Sn2 0.00067 -0.00168 0.00158
Sn3 0.03405 -0.03542 -0.15332
Sn4 -0.00355 0.00019 0.00839
Sn5 -0.00017 0.00038 0.00220
Sn6 -0.00136 0.00139 0.00180
Sn7 -0.00116 -0.00090 -0.00114
Sn8 -0.00107 0.00026 0.00550
Sn9 0.00020 0.00035 -0.00773
Sn10 -0.02121 0.01187 0.00122
I1 0.00080 -0.00305 -0.00351
I2 0.00257 0.00134 -0.00197
I3 0.00065 0.00021 0.00006
I4 -0.00033 0.00174 0.00109

Sn3 moved by -0.00165 -0.00455 -0.01420; energy -104594.597916
O1 -0.02173 -0.03901 -0.01926
O2 -0.00184 -0.00302 0.00196
O3 -0.00598 -0.00269 -0.00356
O4 -0.00108 -0.00174 -0.00696
O5 0.04329 0.01430 -0.09948
O6 0.00158 -0.00210 0.00323
O7 -0.00177 0.00223 0.00820
O8 -0.01274 0.00948 -0.02832
O9 -0.00031 0.00088 0.00506
O10 0.00195 -0.00034 0.00283
O11 0.00024 -0.00198 0.00252
O12 0.00187 -0.00167 -0.00249
Ca1 0.00307 0.01124 0.00726
Ca2 -0.00516 0.00367 -0.00499
Ca3 0.00092 0.00084 -0.01361
Ca4 -0.00839 -0.00668 -0.00913
Sn1 0.01500 -0.01030 0.01346
Sn2 0.00022 0.00098 0.00176
Sn3 -0.02717 0.03396 0.14837
Sn4 0.00508 0.00065 -0.00825
Sn5 0.00034 -0.00036 -0.00345
Sn6 -0.00008 0.00279 -0.00226
Sn7 -0.00031 0.00002 0.00092
Sn8 -0.00283 0.00071 -0.00263
Sn9 -0.00063 -0.00042 0.00914
Sn10 0.02019 -0.01117 -0.00464
I1 0.00116 -0.00048 0.00376
I2 -0.00204 -0.00110 -0.00001
I3 -0.00120 -0.00047 0.00187
I4 -0.00164 0.00177 -0.00133

Sn4 moved by 0.01500 -0.00002 0.00000; energy -104594.598563
O1 0.00042 -0.00009 0.00494
O2 0.00054 -0.00103 -0.00037
O3 -0.00096 0.00117 -0.00171
O4 -0.00224 -0.00184 0.00302
O5 -0.00131 0.00168 0.00325
O6 -0.00246 -0.00667 -0.00382
O7 -0.00654 0.00212 0.01214
O8 0.00067 0.00114 0.00145
O9 0.04221 0.04125 -0.00224
O10 -0.01182 0.00906 -0.00235
O11 0.00542 0.00753 0.00082
O12 -0.00214 0.00084 -0.00098
Ca1 0.00127 -0.00022 -0.00132
Ca2 -0.00113 -0.00158 -0.00084
Ca3 0.00602 0.00470 0.00506
Ca4 0.01208 0.01109 -0.00635
Sn1 0.00145 0.00066 -0.00363
Sn2 0.00078 0.00412 -0.00085
Sn3 -0.00108 -0.00303 -0.00382
Sn4 -0.06259 -0.04855 0.00357
Sn5 -0.00793 0.00582 0.00544
Sn6 -0.00261 -0.00338 0.00130
Sn7 -0.00130 -0.00109 0.00031
Sn8 0.02790 -0.01940 -0.01279
Sn9 0.00029 -0.00235 0.00072
Sn10 -0.00039 0.00109 -0.00620
I1 0.00514 -0.00009 0.00444
I2 0.00053 -0.00091 -0.00052
I3 0.00067 -0.00354 0.00134
I4 -0.00089 0.00150 0.00002

Sn4 moved by -0.01500 0.00002 0.00000; energy -104594.598539
O1 -0.00242 0.00066 -0.00417
O2 -0.00171 0.00000 -0.00074
O3 0.00033 -0.00026 0.00233
O4 -0.00125 0.00022 -0.00438
O5 0.00245 -0.00071 -0.00208
O6 0.00305 0.00567 0.00311
O7 0.01003 -0.00050 -0.01071
O8 -0.00112 0.00166 -0.00295
O9 -0.04051 -0.04189 0.00410
O10 0.01377 -0.00961 0.00161
O11 -0.00487 -0.01026 0.00064
O12 0.00033 -0.00194 -0.00075
Ca1 0.00005 0.00061 0.00161
Ca2 0.00110 0.00163 0.00085
Ca3 -0.00727 -0.00515 -0.00540
Ca4 -0.01209 -0.01128 0.00645
Sn1 0.00243 -0.00165 0.00071
Sn2 0.00011 -0.00479 0.00421
Sn3 0.00256 -0.00109 0.00425
Sn4 0.06441 0.05172 -0.00340
Sn5 0.00798 -0.00559 -0.00668
Sn6 0.00115 0.00753 -0.00174
Sn7 -0.00018 0.00019 -0.00053
Sn8 -0.03091 0.01988 0.01533
Sn9 -0.00050 0.00225 0.00061
Sn10 -0.00049 -0.00038 0.00281
I1 -0.00311 -0.00349 -0.00409
I2 0.00002 0.00119 -0.00143
I3 -0.00225 0.00340 0.00068
I4 -0.00109 0.00202 -0.00026

Sn4 moved by 0.00622 0.01365 0.00002; energy -104594.597691
O1 0.00002 0.00270 0.00710
O2 -0.00011 -0.00299 -0.00054
O3 -0.00072 0.00087 -0.00150
O4 -0.00243 -0.00189 0.00369
O5 0.00241 0.00216 -0.00310
O6 -0.00422 -0.01197 -0.00767
O7 -0.00144 0.00174 0.00245
O8 0.00016 0.00458 -0.00142
O9 0.06314 0.11776 -0.00131
O10 -0.00910 0.00045 -0.00110
O11 0.00947 0.00276 0.00048
O12 -0.00347 0.00133 0.00019
Ca1 0.00111 -0.00058 -0.00074
Ca2 -0.00139 0.00009 0.00369
Ca3 0.01043 0.00509 0.01070
Ca4 0.01845 0.00443 -0.01220
Sn1 0.00118 -0.00069 -0.00514
Sn2 0.00184 0.00888 -0.00177
Sn3 -0.00160 -0.00957 0.00076
Sn4 -0.06850 -0.16261 -0.00414
Sn5 -0.01230 0.03220 0.00597
Sn6 -0.00259 0.00643 -0.00202
Sn7 -0.00155 -0.00018 -0.00018
Sn8 -0.00463 -0.00526 -0.00102
Sn9 0.00077 -0.00244 0.00212
Sn10 -0.00100 0.00132 -0.00186
I1 0.00245 0.00353 0.00752
I2 -0.00025 -0.00146 -0.00022
I3 0.00477 0.00151 0.00084
I4 -0.00093 0.00181 0.00040

Sn4 moved by -0.00622 -0.01365 -0.00002; energy -104594.597597
O1 -0.00199 -0.00217 -0.00634
O2 -0.00103 0.00196 -0.00057
O3 0.00013 0.00002 0.00220
O4 -0.00106 0.00025 -0.00495
O5 -0.00122 -0.00121 0.00424
O6 0.00481 0.01098 0.00703
O7 0.00500 -0.00017 -0.00115
O8 -0.00068 -0.00183 -0.00003
O9 -0.06706 -0.12953 0.00371
O10 0.01116 -0.00119 0.00037
O11 -0.00903 -0.00561 0.00098
O12 0.00169 -0.00250 -0.00193
Ca1 0.00016 0.00100 0.00101
Ca2 0.00141 -0.00003 -0.00377
Ca3 -0.01188 -0.00548 -0.01113
Ca4 -0.01866 -0.00446 0.01235
Sn1 0.00275 -0.00027 0.00220
Sn2 -0.00103 -0.00949 0.00505
Sn3 0.00308 0.00541 -0.00038
Sn4 0.07600 0.17683 0.00367
Sn5 0.01252 -0.03262 -0.00716
Sn6 0.00116 -0.00219 0.00156
Sn7 0.00007 -0.00068 -0.00003
Sn8 0.00060 0.00658 0.00399
Sn9 -0.00096 0.00244 -0.00089
Sn10 0.00009 -0.00062 -0.00149
I1 -0.00048 -0.00710 -0.00726
I2 0.00081 0.00174 -0.00175
I3 -0.00529 -0.00176 0.00111
I4 -0.00106 0.00171 -0.00065

Sn4 moved by 0.00165 0.00455 0.01420; energy -104594.598516
O1 -0.00083 0.00223 -0.00145
O2 -0.00107 -0.00132 -0.00079
O3 0.00043 -0.00043 -0.00340
O4 -0.00107 0.00001 -0.00111
O5 0.00301 -0.00001 -0.00585
O6 -0.00084 -0.00309 0.00021
O7 0.00171 0.00069 0.00067
O8 -0.00201 0.00381 -0.00431
O9 0.01916 0.04129 0.01452
O10 0.00107 -0.00308 0.00066
O11 0.00427 -0.00173 0.00238
O12 -0.00131 0.00150 -0.00122
Ca1 -0.00043 -0.00113 0.00168
Ca2 -0.00171 0.00574 0.00286
Ca3 0.00738 0.00605 0.00236
Ca4 -0.00166 -0.00474 -0.00294
Sn1 0.00298 -0.00306 0.00062
Sn2 -0.00045 0.00034 0.00205
Sn3 0.00071 -0.00502 0.00895
Sn4 -0.01819 -0.05971 -0.05072
Sn5 -0.00173 0.00776 -0.00187
Sn6 -0.00058 0.00558 -0.00258
Sn7 -0.00060 -0.00059 0.00131
Sn8 -0.01313 0.00142 -0.00015
Sn9 0.00099 -0.00164 0.00444
Sn10 -0.00295 0.00249 -0.00028
I1 0.00288 0.00402 0.03432
I2 -0.00031 -0.00037 -0.00168
I3 0.00573 0.00112 0.00260
I4 -0.00144 0.00188 -0.00128

Sn4 moved by -0.00165 -0.00455 -0.01420; energy -104594.598495
O1 -0.00111 -0.00158 0.00223
O2 -0.00013 0.00034 -0.00036
O3 -0.00103 0.00134 0.00406
O4 -0.00242 -0.00161 -0.00034
O5 -0.00175 0.00102 0.00687
O6 0.00145 0.00216 -0.00098
O7 0.00180 0.00092 0.00061
O8 0.00145 -0.00095 0.00283
O9 -0.01743 -0.04048 -0.01237
O10 0.00089 0.00243 -0.00141
O11 -0.00375 -0.00109 -0.00098
O12 -0.00051 -0.00261 -0.00050
Ca1 0.00172 0.00149 -0.00137
Ca2 0.00170 -0.00575 -0.00284
Ca3 -0.00873 -0.00651 -0.00256
Ca4 0.00174 0.00477 0.00278
Sn1 0.00092 0.00202 -0.00350
Sn2 0.00135 -0.00105 0.00139
Sn3 0.00074 0.00070 -0.00837
Sn4 0.01971 0.06143 0.05304
Sn5 0.00181 -0.00757 0.00070
Sn6 -0.00086 -0.00140 0.00214
Sn7 -0.00088 -0.00028 -0.00154
Sn8 0.00916 -0.00029 0.00319
Sn9 -0.00113 0.00158 -0.00317
Sn10 0.00202 -0.00176 -0.00307
I1 -0.00085 -0.00811 -0.03666
I2 0.00085 0.00061 -0.00025
I3 -0.00622 -0.00139 -0.00061
I4 -0.00053 0.00164 0.00103

Sn5 moved by 0.01500 -0.00002 0.00000; energy -104594.597862
O1 -0.00098 0.00126 0.00185
O2 -0.00976 0.00116 0.00295
O3 0.00000 0.00067 0.00171
O4 -0.00246 -0.00074 -0.00446
O5 -0.00111 0.00134 0.00027
O6 0.04078 -0.00399 0.04688
O7 -0.00305 -0.00078 0.00538
O8 0.00145 0.00221 -0.00052
O9 0.03740 -0.02481 0.00540
O10 -0.01023 -0.00278 -0.00288
O11 0.03224 0.01069 -0.03577
O12 -0.00203 -0.00088 -0.00066
Ca1 0.00275 -0.00079 -0.00102
Ca2 -0.01165 -0.00110 -0.01202
Ca3 0.01528 -0.00759 0.00980
Ca4 0.01119 -0.00526 -0.00519
Sn1 -0.00049 -0.00037 -0.00070
Sn2 0.01261 0.00922 0.01017
Sn3 0.00063 -0.00295 0.00025
Sn4 -0.00729 -0.00968 0.00238
Sn5 -0.15589 0.02103 -0.01831
Sn6 0.03379 -0.01097 0.00033
Sn7 -0.00033 0.00033 0.00073
Sn8 0.01428 0.02382 0.00141
Sn9 -0.00111 -0.00019 0.00083
Sn10 0.00015 0.00033 -0.00413
I1 0.00239 -0.00262 -0.00123
I2 0.00354 0.00052 -0.00422
I3 -0.00177 0.00100 0.00014
I4 -0.00031 0.00191 0.00063

Sn5 moved by -0.01500 0.00002 0.00000; energy -104594.597873
O1 -0.00099 -0.00067 -0.00110
O2 0.00851 -0.00211 -0.00401
O3 -0.00060 0.00025 -0.00102
O4 -0.00105 -0.00089 0.00302
O5 0.00228 -0.00035 0.00086
O6 -0.04057 0.00282 -0.04970
O7 0.00653 0.00238 -0.00393
O8 -0.00193 0.00060 -0.00095
O9 -0.03611 0.02794 -0.00374
O10 0.01221 0.00210 0.00216
O11 -0.02833 -0.01236 0.03440
O12 0.00023 -0.00027 -0.00108
Ca1 -0.00143 0.00117 0.00129
Ca2 0.01150 0.00109 0.01210
Ca3 -0.01662 0.00730 -0.01028
Ca4 -0.01119 0.00535 0.00528
Sn1 0.00437 -0.00063 -0.00219
Sn2 -0.01161 -0.00996 -0.00686
Sn3 0.00082 -0.00124 0.00021
Sn4 0.00867 0.01042 -0.00214
Sn5 0.15321 -0.02387 0.02214
Sn6 -0.03462 0.01496 -0.00092
Sn7 -0.00113 -0.00121 -0.00092
Sn8 -0.01802 -0.02256 0.00139
Sn9 0.00093 0.00016 0.00045
Sn10 -0.00104 0.00036 0.00074
I1 -0.00039 -0.00091 0.00147
I2 -0.00314 -0.00028 0.00241
I3 0.00120 -0.00123 0.00179
I4 -0.00167 0.00161 -0.00088

Sn5 moved by 0.00622 0.01365 0.00002; energy -104594.598051
O1 -0.00183 0.00134 -0.00316
O2 -0.00656 0.00353 -0.00013
O3 -0.00032 0.00117 0.00062
O4 -0.00288 -0.00012 -0.00350
O5 0.00009 0.00170 0.00085
O6 0.02038 0.01482 0.02841
O7 -0.00176 0.00053 0.00632
O8 0.00076 0.00433 -0.00097
O9 -0.02114 0.05784 -0.01027
O10 -0.00279 0.00267 -0.00158
O11 0.02567 0.02674 -0.03282
O12 0.00031 0.00127 -0.00230
Ca1 0.00174 -0.00160 0.00070
Ca2 -0.00667 -0.00717 -0.00708
Ca3 -0.00003 -0.00769 -0.00402
Ca4 -0.00546 -0.00223 0.00678
Sn1 0.00315 -0.00460 0.00086
Sn2 0.01308 0.00927 0.01236
Sn3 0.00114 -0.00251 0.00057
Sn4 0.00262 0.02643 -0.00180
Sn5 -0.04339 -0.12385 0.01024
Sn6 0.01178 -0.01104 0.00307
Sn7 -0.00274 -0.00158 -0.00061
Sn8 0.01307 0.01192 -0.00155
Sn9 -0.00067 -0.00107 0.00111
Sn10 -0.00034 0.00100 -0.00464
I1 0.00085 -0.00243 0.00305
I2 0.00117 0.00075 -0.00174
I3 0.00073 -0.00158 0.00038
I4 0.00003 0.00216 0.00089

Sn5 moved by -0.00622 -0.01365 -0.00002; energy -104594.598064
O1 -0.00013 -0.00075 0.00391
O2 0.00540 -0.00457 -0.00101
O3 -0.00029 -0.00024 0.00003
O4 -0.00066 -0.00153 0.00218
O5 0.00110 -0.00069 0.00026
O6 -0.01990 -0.01553 -0.02957
O7 0.00523 0.00112 -0.00488
O8 -0.00126 -0.00150 -0.00053
O9 0.02074 -0.05368 0.01184
O10 0.00474 -0.00320 0.00085
O11 -0.02336 -0.02933 0.03269
O12 -0.00210 -0.00241 0.00057
Ca1 -0.00044 0.00200 -0.00039
Ca2 0.00663 0.00709 0.00725
Ca3 -0.00117 0.00723 0.00378
Ca4 0.00552 0.00220 -0.00682
Sn1 0.00084 0.00354 -0.00377
Sn2 -0.01228 -0.00987 -0.00921
Sn3 0.00031 -0.00169 -0.00010
Sn4 -0.00125 -0.02534 0.00204
Sn5 0.04420 0.12029 -0.00919
Sn6 -0.01339 0.01526 -0.00353
Sn7 0.00112 0.00075 0.00035
Sn8 -0.01680 -0.01097 0.00436
Sn9 0.00049 0.00101 0.00019
Sn10 -0.00057 -0.00031 0.00125
I1 0.00114 -0.00108 -0.00280
I2 -0.00054 -0.00049 -0.00024
I3 -0.00132 0.00133 0.00156
I4 -0.00198 0.00136 -0.00110

Sn5 moved by 0.00165 0.00455 0.01420; energy -104594.597582
O1 -0.00113 -0.00081 -0.00297
O2 -0.00894 -0.00074 0.00023
O3 0.00123 0.00175 -0.00338
O4 -0.00092 -0.00229 -0.01201
O5 0.00010 0.00171 -0.00278
O6 0.03859 -0.00349 0.11224
O7 0.00007 0.00274 0.00063
O8 -0.00105 -0.00017 -0.00556
O9 -0.00503 0.00605 0.01700
O10 0.00496 0.00295 0.00380
O11 -0.00919 -0.00421 0.03523
O12 -0.00017 -0.00150 -0.00208
Ca1 0.00086 0.00021 0.00414
Ca2 -0.01232 -0.00651 0.03047
Ca3 0.01047 -0.01261 0.00116
Ca4 -0.00926 0.00371 0.00238
Sn1 0.00104 0.00344 0.00847
Sn2 0.01896 0.02171 0.01473
Sn3 0.00080 -0.00208 0.00313
Sn4 0.00732 0.01351 -0.00389
Sn5 -0.02695 -0.02184 -0.19086
Sn6 -0.00416 0.00690 -0.00961
Sn7 -0.00132 0.00070 0.00301
Sn8 -0.00460 -0.00818 -0.00274
Sn9 -0.00006 0.00005 0.00318
Sn10 -0.00044 -0.00075 -0.00040
I1 0.00044 -0.00067 0.00227
I2 0.00173 -0.00054 -0.00284
I3 -0.00040 0.00073 0.00077
I4 -0.00064 0.00023 -0.00372

Sn5 moved by -0.00165 -0.00455 -0.01420; energy -104594.597545
O1 -0.00079 0.00137 0.00374
O2 0.00783 -0.00028 -0.00141
O3 -0.00187 -0.00085 0.00407
O4 -0.00254 0.00065 0.01048
O5 0.00109 -0.00073 0.00389
O6 -0.04309 0.00163 -0.12249
O7 0.00347 -0.00110 0.00067
O8 0.00054 0.00290 0.00412
O9 0.00680 -0.00499 -0.01531
O10 -0.00298 -0.00352 -0.00453
O11 0.01047 0.00170 -0.03419
O12 -0.00165 0.00032 0.00037
Ca1 0.00044 0.00020 -0.00382
Ca2 0.01257 0.00668 -0.03095
Ca3 -0.01187 0.01228 -0.00139
Ca4 0.00923 -0.00366 -0.00252
Sn1 0.00279 -0.00434 -0.01124
Sn2 -0.01831 -0.02263 -0.01143
Sn3 0.00062 -0.00208 -0.00268
Sn4 -0.00590 -0.01274 0.00412
Sn5 0.03180 0.02271 0.20027
Sn6 0.00248 -0.00262 0.00919
Sn7 -0.00012 -0.00155 -0.00323
Sn8 0.00060 0.00901 0.00565
Sn9 -0.00008 -0.00006 -0.00194
Sn10 -0.00045 0.00145 -0.00292
I1 0.00153 -0.00287 -0.00205
I2 -0.00109 0.00081 0.00084
I3 -0.00016 -0.00100 0.00120
I4 -0.00136 0.00331 0.00348

I1 moved by 0.01500 -0.00002 0.00000; energy -104594.598828
O1 -0.00093 0.00055 0.00025
O2 -0.00022 0.00086 -0.00121
O3 0.00184 -0.00147 -0.00066
O4 -0.00135 -0.00044 -0.00094
O5 0.00569 0.00207 0.00349
O6 0.00077 0.00279 -0.00107
O7 0.00756 -0.00004 0.00146
O8 -0.00096 0.00117 -0.00053
O9 0.00019 0.00375 -0.00392
O10 0.00400 -0.00273 -0.00096
O11 0.00052 -0.00341 0.00191
O12 -0.00073 -0.00089 -0.00074
Ca1 0.00001 0.00003 0.00004
Ca2 0.00300 -0.00588 -0.00016
Ca3 0.00030 0.00097 -0.00114
Ca4 -0.00116 -0.00023 0.00020
Sn1 0.00171 -0.00058 -0.00156
Sn2 0.00112 0.00011 0.00356
Sn3 0.00135 -0.00229 0.00002
Sn4 0.00484 0.00016 0.00163
Sn5 0.00148 -0.00079 -0.00112
Sn6 -0.00088 0.00309 0.00017
Sn7 -0.00063 -0.00041 -0.00061
Sn8 -0.00402 0.00175 0.00444
Sn9 0.00060 0.00078 0.00068
Sn10 -0.00292 0.00124 -0.00156
I1 -0.02749 0.00692 -0.00270
I2 0.00016 0.00024 -0.00117
I3 0.00009 -0.00010 0.00087
I4 0.00607 -0.00722 0.00134

I1 moved by -0.01500 0.00002 0.00000; energy -104594.598797
O1 -0.00102 0.00004 0.00049
O2 -0.00098 -0.00188 0.00007
O3 -0.00244 0.00236 0.00132
O4 -0.00213 -0.00116 -0.00046
O5 -0.00451 -0.00115 -0.00241
O6 -0.00013 -0.00368 0.00039
O7 -0.00395 0.00162 -0.00003
O8 0.00045 0.00164 -0.00093
O9 0.00167 -0.00255 0.00562
O10 -0.00202 0.00211 0.00023
O11 -0.00002 0.00059 -0.00044
O12 -0.00107 -0.00025 -0.00100
Ca1 0.00129 0.00036 0.00026
Ca2 -0.00306 0.00588 0.00015
Ca3 -0.00189 -0.00157 0.00098
Ca4 0.00113 0.00023 -0.00020
Sn1 0.00218 -0.00043 -0.00131
Sn2 -0.00023 -0.00077 -0.00017
Sn3 0.00009 -0.00193 0.00042
Sn4 -0.00340 0.00070 -0.00154
Sn5 -0.00130 0.00079 -0.00015
Sn6 -0.00055 0.00111 -0.00063
Sn7 -0.00084 -0.00046 0.00039
Sn8 0.00017 -0.00076 -0.00148
Sn9 -0.00076 -0.00081 0.00058
Sn10 0.00207 -0.00053 -0.00183
I1 0.02970 -0.01032 0.00295
I2 0.00039 0.00003 -0.00076
I3 -0.00064 -0.00017 0.00109
I4 -0.00819 0.01098 -0.00162

I1 moved by 0.00622 0.01365 0.00002; energy -104594.598692
O1 -0.00102 0.00054 0.00057
O2 -0.00113 0.00102 -0.00116
O3 -0.00113 0.00028 0.00231
O4 -0.00131 0.00036 -0.00197
O5 0.00463 0.00135 0.00456
O6 0.00342 0.00831 -0.00353
O7 0.00430 -0.00014 0.00040
O8 0.00005 0.00266 0.00192
O9 0.00070 -0.00018 -0.00778
O10 0.00256 -0.00157 -0.00117
O11 -0.00199 -0.00061 -0.00175
O12 -0.00071 -0.00081 -0.00072
Ca1 0.00085 -0.00035 0.00003
Ca2 -0.00410 0.01777 0.00010
Ca3 0.00050 0.00277 -0.00071
Ca4 -0.00022 0.00049 0.00010
Sn1 0.00165 -0.00103 -0.00096
Sn2 0.00221 -0.00165 0.00502
Sn3 0.00073 -0.00073 -0.00155
Sn4 0.00400 0.00495 0.00497
Sn5 -0.00012 -0.00065 0.00040
Sn6 0.00004 0.00145 0.00015
Sn7 -0.00093 -0.00027 -0.00022
Sn8 -0.00263 0.00308 0.00320
Sn9 0.00033 0.00064 -0.00095
Sn10 -0.00152 0.00182 -0.00149
I1 -0.00307 -0.04613 0.00210
I2 0.00047 0.00022 -0.00184
I3 -0.00023 -0.00010 0.00074
I4 -0.00634 0.00649 -0.00077

I1 moved by -0.00622 -0.01365 -0.00002; energy -104594.598723
O1 -0.00095 0.00005 0.00017
O2 -0.00009 -0.00201 0.00002
O3 0.00051 0.00066 -0.00163
O4 -0.00215 -0.00192 0.00052
O5 -0.00350 -0.00039 -0.00347
O6 -0.00278 -0.00921 0.00288
O7 -0.00083 0.00175 0.00101
O8 -0.00054 0.00013 -0.00340
O9 0.00111 0.00139 0.00951
O10 -0.00062 0.00100 0.00044
O11 0.00249 -0.00217 0.00321
O12 -0.00108 -0.00032 -0.00101
Ca1 0.00046 0.00073 0.00027
Ca2 0.00445 -0.01867 -0.00016
Ca3 -0.00216 -0.00344 0.00059
Ca4 0.00021 -0.00050 -0.00009
Sn1 0.00224 0.00003 -0.00190
Sn2 -0.00123 0.00100 -0.00154
Sn3 0.00071 -0.00348 0.00196
Sn4 -0.00253 -0.00406 -0.00477
Sn5 0.00028 0.00064 -0.00170
Sn6 -0.00146 0.00272 -0.00063
Sn7 -0.00055 -0.00061 0.00001
Sn8 -0.00124 -0.00210 -0.00033
Sn9 -0.00051 -0.00069 0.00223
Sn10 0.00061 -0.00111 -0.00190
I1 0.00507 0.04372 -0.00190
I2 0.00008 0.00004 -0.00010
I3 -0.00032 -0.00017 0.00119
I4 0.00430 -0.00299 0.00050

I1 moved by 0.00165 0.00455 0.01420; energy -104594.598608
O1 -0.00035 0.00162 0.00151
O2 -0.00084 -0.00062 -0.00187
O3 -0.00260 0.00288 0.00494
O4 -0.00217 -0.00107 -0.00146
O5 0.00315 0.00299 0.00472
O6 0.00129 0.00147 -0.00387
O7 0.00225 0.00099 -0.00262
O8 0.00018 0.00354 0.00344
O9 -0.00337 -0.01010 0.00356
O10 0.00281 -0.00324 -0.00083
O11 -0.00033 -0.00275 -0.00197
O12 -0.00115 -0.00134 0.00015
Ca1 0.00115 -0.00021 0.00013
Ca2 -0.00070 0.00254 0.00245
Ca3 -0.00351 -0.00195 0.00439
Ca4 0.00134 0.00099 -0.00233
Sn1 0.00120 -0.00101 -0.00242
Sn2 0.00234 0.00130 0.00458
Sn3 -0.00051 -0.00119 -0.00401
Sn4 0.00571 0.00793 0.03604
Sn5 -0.00130 0.00343 0.00090
Sn6 -0.00048 0.00295 0.00076
Sn7 -0.00067 0.00011 -0.00147
Sn8 -0.00108 0.00265 0.00990
Sn9 0.00074 0.00091 -0.00381
Sn10 0.00122 -0.00005 -0.00069
I1 -0.00228 -0.01366 -0.05449
I2 -0.00018 -0.00177 0.00418
I3 -0.00031 0.00037 0.00074
I4 -0.00154 0.00228 -0.00053

I1 moved by -0.00165 -0.00455 -0.01420; energy -104594.598628
O1 -0.00162 -0.00109 -0.00074
O2 -0.00034 -0.00037 0.00075
O3 0.00202 -0.00200 -0.00421
O4 -0.00133 -0.00056 0.00010
O5 -0.00205 -0.00203 -0.00353
O6 -0.00067 -0.00233 0.00316
O7 0.00119 0.00063 0.00401
O8 -0.00067 -0.00086 -0.00493
O9 0.00514 0.01115 -0.00188
O10 -0.00083 0.00260 0.00006
O11 0.00080 -0.00001 0.00337
O12 -0.00065 0.00018 -0.00188
Ca1 0.00016 0.00061 0.00014
Ca2 0.00073 -0.00263 -0.00247
Ca3 0.00216 0.00153 -0.00470
Ca4 -0.00133 -0.00099 0.00235
Sn1 0.00268 0.00005 -0.00050
Sn2 -0.00141 -0.00193 -0.00122
Sn3 0.00201 -0.00294 0.00439
Sn4 -0.00429 -0.00671 -0.03341
Sn5 0.00146 -0.00342 -0.00212
Sn6 -0.00094 0.00123 -0.00119
Sn7 -0.00080 -0.00098 0.00124
Sn8 -0.00264 -0.00167 -0.00679
Sn9 -0.00093 -0.00092 0.00507
Sn10 -0.00210 0.00073 -0.00274
I1 0.00412 0.01005 0.05247
I2 0.00076 0.00211 -0.00627
I3 -0.00023 -0.00064 0.00117
I4 -0.00039 0.00120 0.00030

I2 moved by 0.01500 -0.00002 0.00000; energy -104594.598834
O1 0.00310 0.00007 0.00058
O2 -0.00118 -0.00093 -0.00096
O3 -0.00012 0.00061 -0.00006
O4 0.00073 -0.00090 -0.00385
O5 0.00125 -0.00059 -0.00033
O6 -0.00112 -0.00087 -0.00083
O7 0.00196 0.00086 0.00075
O8 -0.00130 0.00415 -0.00092
O9 -0.00019 0.00120 0.00146
O10 0.00173 -0.00091 0.00058
O11 0.00583 -0.00114 -0.00267
O12 0.00205 -0.00831 -0.00102
Ca1 0.00048 0.00057 0.00095
Ca2 -0.00002 0.00030 0.00069
Ca3 -0.00032 -0.00002 -0.00003
Ca4 0.00105 -0.00490 0.00037
Sn1 0.00672 -0.00533 -0.00321
Sn2 0.00138 -0.00032 0.00283
Sn3 0.00359 0.00071 0.00143
Sn4 0.00099 -0.00026 -0.00031
Sn5 0.00348 -0.00056 0.00062
Sn6 -0.00030 0.00412 0.00000
Sn7 0.00024 0.00454 0.00452
Sn8 -0.00298 -0.00002 0.00105
Sn9 -0.00157 0.00176 0.00012
Sn10 0.00032 0.00049 -0.00109
I1 0.00087 -0.00149 -0.00044
I2 -0.02579 0.00523 -0.00131
I3 -0.00029 0.00029 0.00125
I4 -0.00061 0.00164 -0.00015

I2 moved by -0.01500 0.00002 0.00000; energy -104594.598823
O1 -0.00515 0.00056 0.00013
O2 0.00001 -0.00005 -0.00016
O3 -0.00050 0.00031 0.00073
O4 -0.00427 -0.00071 0.00254
O5 -0.00004 0.00157 0.00146
O6 0.00171 -0.00004 0.00015
O7 0.00152 0.00075 0.00068
O8 0.00082 -0.00125 -0.00054
O9 0.00196 -0.00005 0.00028
O10 0.00027 0.00031 -0.00130
O11 -0.00529 -0.00163 0.00410
O12 -0.00374 0.00730 -0.00072
Ca1 0.00082 -0.00015 -0.00064
Ca2 0.00002 -0.00032 -0.00070
Ca3 -0.00099 -0.00037 -0.00028
Ca4 -0.00100 0.00493 -0.00035
Sn1 -0.00269 0.00421 0.00026
Sn2 -0.00049 -0.00036 0.00051
Sn3 -0.00219 -0.00501 -0.00094
Sn4 0.00048 0.00113 0.00053
Sn5 -0.00319 0.00061 -0.00196
Sn6 -0.00123 0.00004 -0.00054
Sn7 -0.00269 -0.00516 -0.00465
Sn8 -0.00092 0.00101 0.00182
Sn9 0.00139 -0.00185 0.00119
Sn10 -0.00119 0.00022 -0.00228
I1 0.00111 -0.00202 0.00068
I2 0.02707 -0.00529 -0.00064
I3 -0.00025 -0.00058 0.00070
I4 -0.00135 0.00189 -0.00006

I2 moved by 0.00622 0.01365 0.00002; energy -104594.598725
O1 0.00487 0.01122 0.00160
O2 -0.00102 -0.00073 -0.00051
O3 -0.00004 0.00071 0.00048
O4 -0.00023 -0.00052 0.00106
O5 0.00064 0.00119 -0.00082
O6 -0.00047 -0.00051 -0.00037
O7 0.00180 0.00106 -0.00010
O8 -0.00074 0.00487 -0.00111
O9 0.00245 0.00164 -0.00016
O10 -0.00084 -0.00031 -0.00209
O11 0.00296 -0.00167 -0.00054
O12 -0.00708 0.00475 -0.00079
Ca1 0.00064 -0.00127 -0.00108
Ca2 -0.00007 -0.00040 -0.00010
Ca3 -0.00072 -0.00030 0.00054
Ca4 -0.00329 0.01925 -0.00690
Sn1 0.00506 -0.00237 -0.00328
Sn2 0.00095 0.00018 0.00079
Sn3 0.00371 -0.00260 0.00218
Sn4 -0.00011 -0.00101 -0.00003
Sn5 0.00185 0.00024 -0.00098
Sn6 -0.00002 0.00460 -0.00039
Sn7 -0.00337 0.00469 0.00242
Sn8 -0.00126 -0.00051 0.00178
Sn9 0.00031 -0.00120 0.00174
Sn10 -0.00047 -0.00035 -0.00093
I1 0.00104 -0.00160 -0.00199
I2 -0.00588 -0.04199 0.00881
I3 0.00011 0.00123 0.00044
I4 -0.00080 0.00172 0.00034

I2 moved by -0.00622 -0.01365 -0.00002; energy -104594.598723
O1 -0.00677 -0.01055 -0.00082
O2 -0.00017 -0.00026 -0.00061
O3 -0.00057 0.00021 0.00021
O4 -0.00323 -0.00110 -0.00244
O5 0.00052 -0.00018 0.00201
O6 0.00108 -0.00041 -0.00030
O7 0.00169 0.00054 0.00150
O8 0.00025 -0.00203 -0.00034
O9 -0.00064 -0.00052 0.00189
O10 0.00282 -0.00032 0.00136
O11 -0.00246 -0.00115 0.00200
O12 0.00532 -0.00597 -0.00094
Ca1 0.00066 0.00171 0.00136
Ca2 0.00007 0.00041 0.00009
Ca3 -0.00058 -0.00007 -0.00084
Ca4 0.00307 -0.01826 0.00647
Sn1 -0.00099 0.00148 0.00042
Sn2 -0.00005 -0.00088 0.00259
Sn3 -0.00238 -0.00168 -0.00178
Sn4 0.00158 0.00190 0.00028
Sn5 -0.00164 -0.00019 -0.00036
Sn6 -0.00144 -0.00041 -0.00009
Sn7 0.00173 -0.00547 -0.00257
Sn8 -0.00264 0.00154 0.00110
Sn9 -0.00049 0.00115 -0.00048
Sn10 -0.00041 0.00103 -0.00245
I1 0.00094 -0.00191 0.00225
I2 0.00657 0.04110 -0.01042
I3 -0.00067 -0.00149 0.00148
I4 -0.00117 0.00179 -0.00058

I2 moved by 0.00165 0.00455 0.01420; energy -104594.598921
O1 0.00013 0.00537 -0.00066
O2 -0.00235 -0.00018 0.00141
O3 -0.00037 0.00069 0.00096
O4 0.00020 0.00128 0.00607
O5 0.00074 0.00076 0.00098
O6 0.00110 0.00025 0.00101
O7 0.00133 0.00026 0.00248
O8 0.00010 0.00511 -0.00015
O9 0.00081 -0.00161 0.00155
O10 0.00247 -0.00263 0.00047
O11 -0.00059 -0.00540 0.00483
O12 -0.00301 0.00332 -0.00219
Ca1 0.00114 -0.00258 -0.00206
Ca2 -0.00063 -0.00028 -0.00219
Ca3 -0.00020 0.00038 -0.00155
Ca4 0.00057 -0.00083 0.00353
Sn1 0.00219 -0.00349 -0.00236
Sn2 0.00086 -0.00085 -0.00190
Sn3 0.00178 -0.00301 0.00009
Sn4 0.00088 0.00057 -0.00089
Sn5 -0.00255 0.00076 -0.00246
Sn6 0.00082 0.00374 -0.00164
Sn7 -0.00132 0.00084 0.00226
Sn8 -0.00182 0.00306 0.00100
Sn9 -0.00069 -0.00070 0.00098
Sn10 -0.00003 0.00026 -0.00246
I1 0.00080 -0.00256 0.00500
I2 -0.00142 -0.00372 -0.01265
I3 0.00011 -0.00036 0.00067
I4 -0.00105 0.00157 -0.00011

I2 moved by -0.00165 -0.00455 -0.01420; energy -104594.598948
O1 -0.00206 -0.00478 0.00139
O2 0.00117 -0.00081 -0.00255
O3 -0.00024 0.00023 -0.00028
O4 -0.00361 -0.00283 -0.00742
O5 0.00045 0.00023 0.00013
O6 -0.00047 -0.00117 -0.00168
O7 0.00216 0.00136 -0.00109
O8 -0.00061 -0.00234 -0.00132
O9 0.00097 0.00277 0.00020
O10 -0.00052 0.00208 -0.00121
O11 0.00109 0.00266 -0.00342
O12 0.00122 -0.00449 0.00044
Ca1 0.00016 0.00297 0.00238
Ca2 0.00063 0.00027 0.00222
Ca3 -0.00110 -0.00078 0.00127
Ca4 -0.00055 0.00074 -0.00353
Sn1 0.00178 0.00255 -0.00048
Sn2 0.00003 0.00016 0.00530
Sn3 -0.00033 -0.00114 0.00038
Sn4 0.00060 0.00030 0.00110
Sn5 0.00275 -0.00072 0.00119
Sn6 -0.00230 0.00039 0.00117
Sn7 -0.00018 -0.00169 -0.00246
Sn8 -0.00209 -0.00208 0.00189
Sn9 0.00052 0.00069 0.00029
Sn10 -0.00086 0.00043 -0.00090
I1 0.00116 -0.00100 -0.00463
I2 0.00183 0.00396 0.01048
I3 -0.00066 0.00008 0.00128
I4 -0.00095 0.00196 -0.00014
```

The force constants are Φ(iα, jβ) = −ΔF(jβ)/Δu(iα), with the forces at rest taken off. In the first cell the force on O1 changes by -0.16976 eV/Å along its shift, so its spring that way is 0.16976/0.015 = 11.317 eV/Å² from this one sense. The two senses are averaged, and symmetry supplies the other atoms.

An exact Φ is symmetric, and each row sums to zero over the atoms, since moving the whole crystal costs nothing. The raw one is asymmetric by 0.0007 eV/Å² in root mean square and 0.0072 at most, and its sums miss zero by up to 0.00035. Both faults were taken out. That repair, weighted by the masses and applied to a mode's eigenvector, measures the mode's noise, which is taken as no less than the root-mean-square asymmetry divided by the mode's mean mass, weighted by the squared displacements. For the lowest mode its size is 1.74e-05 eV/Å²/amu, which is worth 521.47 × √1.74e-05 = 2.2 cm⁻¹. A mode whose frequency is under its own noise can't be told from zero.

Each site's own block of Φ gives the springs that hold it when all other atoms stand still, and the frequencies at which it would rattle alone:

| Site | Atoms | Principal springs (eV/Å²) | Lone frequencies (cm⁻¹) |
| --- | --- | --- | --- |
| O1 | 2 | 5.48 11.38 15.27 | 305 440 509 |
| O2 | 2 | 5.75 8.42 15.87 | 313 378 519 |
| O3 | 2 | 6.35 8.87 14.86 | 329 388 503 |
| O4 | 2 | 2.47 7.40 26.43 | 205 355 670 |
| O8 | 2 | 6.24 8.05 12.01 | 326 370 452 |
| O9 | 2 | 3.37 7.66 14.83 | 239 361 502 |
| Ca1 | 2 | 5.56 6.59 9.12 | 194 212 249 |
| Ca2 | 1 | 5.04 6.88 11.39 | 185 216 278 |
| Ca4 | 1 | 4.79 6.91 12.79 | 180 217 295 |
| Sn1 | 2 | 7.30 13.12 22.60 | 129 173 228 |
| Sn2 | 2 | 8.42 11.86 18.46 | 139 165 206 |
| Sn3 | 2 | 7.38 12.24 16.59 | 130 167 195 |
| Sn4 | 2 | 2.69 3.70 12.31 | 78 92 168 |
| Sn5 | 2 | 8.43 10.49 15.05 | 139 155 186 |
| I1 | 2 | 1.72 3.49 4.06 | 61 87 93 |
| I2 | 2 | 0.82 1.70 3.48 | 42 60 86 |

### The modes

Dividing Φ by the square roots of the two masses gives the dynamical matrix, whose eigenvalues are the squared frequencies. Three are the crystal's rigid translations, which leaves 87 optical modes. The matrix was first split by the point group's representations, so that each mode has a label however close two frequencies lie. By symmetry the optical modes are 42Ag, allowed in Raman spectra alone; 45Au, allowed in infrared spectra alone.

For the highest mode the eigenvalue is 1.8349 eV/Å²/amu, and 521.47 × √1.8349 = 706.4 cm⁻¹. These are transverse frequencies, without the field of a long polar wave. The number of atoms that take part is the inverse of the sum of the squares of their shares of the kinetic energy.

| Mode | cm⁻¹ | THz | Symmetry | Allowed in | Atoms taking part | Kinetic energy and motion |
| --- | --- | --- | --- | --- | --- | --- |
| 1 | 19.4 | 0.58 | Ag | Raman | 10.9 | Sn 50%, I 44% |
| 2 | 31.9 | 0.96 | Au | infrared | 9.8 | I 47%, Sn 41% |
| 3 | 40.3 | 1.21 | Au | infrared | 3.0 | I 85% |
| 4 | 41.7 | 1.25 | Ag | Raman | 10.6 | Sn 53%, I 41% |
| 5 | 42.3 | 1.27 | Ag | Raman | 5.8 | I 63%, Sn 35% |
| 6 | 52.4 | 1.57 | Au | infrared | 5.4 | I 74%, Sn 21% |
| 7 | 54.8 | 1.64 | Au | infrared | 11.5 | I 48%, Sn 43% |
| 8 | 54.9 | 1.65 | Ag | Raman | 3.7 | I 74%, Sn 24% |
| 9 | 57.0 | 1.71 | Au | infrared | 7.5 | Sn 61%, I 30% |
| 10 | 57.2 | 1.71 | Ag | Raman | 5.9 | Sn 80% |
| 11 | 59.7 | 1.79 | Ag | Raman | 3.1 | I 85% |
| 12 | 63.1 | 1.89 | Ag | Raman | 13.1 | Sn 71%, I 21% |
| 13 | 65.0 | 1.95 | Au | infrared | 11.4 | I 48%, Sn 40% |
| 14 | 66.5 | 1.99 | Au | infrared | 12.6 | Sn 48%, I 44% |
| 15 | 68.0 | 2.04 | Au | infrared | 13.0 | Sn 69%, I 22% |
| 16 | 78.7 | 2.36 | Ag | Raman | 9.1 | Sn 82% |
| 17 | 79.6 | 2.39 | Au | infrared | 15.6 | Sn 71% |
| 18 | 81.0 | 2.43 | Ag | Raman | 11.1 | Sn 88% |
| 19 | 86.1 | 2.58 | Ag | Raman | 3.6 | I 74%, Sn 24% |
| 20 | 86.9 | 2.60 | Au | infrared | 11.4 | Sn 69% |
| 21 | 91.8 | 2.75 | Au | infrared | 12.8 | Sn 67%, I 16% |
| 22 | 92.6 | 2.78 | Au | infrared | 17.0 | Sn 65% |
| 23 | 98.1 | 2.94 | Ag | Raman | 6.7 | I 48%, Sn 45% |
| 24 | 98.9 | 2.96 | Ag | Raman | 12.2 | Sn 70%, I 19% |
| 25 | 100.6 | 3.02 | Ag | Raman | 8.5 | Sn 49%, I 44% |
| 26 | 102.4 | 3.07 | Au | infrared | 8.7 | Sn 79% |
| 27 | 107.1 | 3.21 | Ag | Raman | 6.1 | Sn 82% |
| 28 | 110.1 | 3.30 | Ag | Raman | 13.0 | Sn 84% |
| 29 | 112.3 | 3.37 | Au | infrared | 5.9 | Sn 52%, I 44% |
| 30 | 113.8 | 3.41 | Ag | Raman | 11.4 | Sn 63%, I 26% |
| 31 | 119.8 | 3.59 | Au | infrared | 11.4 | Sn 79% |
| 32 | 120.9 | 3.63 | Ag | Raman | 12.0 | Sn 75%, I 18% |
| 33 | 123.5 | 3.70 | Au | infrared | 13.2 | Sn 60%, Ca 22%, O 15% |
| 34 | 128.4 | 3.85 | Ag | Raman | 11.2 | Sn 80%, O 16% |
| 35 | 136.8 | 4.10 | Ag | Raman | 8.5 | Sn 83% |
| 36 | 143.4 | 4.30 | Au | infrared | 9.3 | Sn 53%, Ca 38% |
| 37 | 151.9 | 4.55 | Au | infrared | 11.2 | Sn 54%, Ca 34% |
| 38 | 155.9 | 4.67 | Ag | Raman | 8.5 | Sn 70% |
| 39 | 168.0 | 5.04 | Au | infrared | 8.7 | Sn 65%, Ca 24% |
| 40 | 170.0 | 5.10 | Ag | Raman | 7.5 | Sn 74% |
| 41 | 171.3 | 5.14 | Au | infrared | 10.0 | O 38%, Sn 36%, Ca 25% |
| 42 | 180.6 | 5.41 | Au | infrared | 4.1 | Ca 59%, O 21%, Sn 17% |
| 43 | 187.5 | 5.62 | Ag | Raman | 5.9 | O 62%, Sn 21%, Ca 17% |
| 44 | 192.8 | 5.78 | Au | infrared | 2.6 | Ca 72% |
| 45 | 196.1 | 5.88 | Au | infrared | 3.6 | Ca 63%, O 22% |
| 46 | 202.0 | 6.06 | Ag | Raman | 7.7 | Ca 45%, O 36%, Sn 18% |
| 47 | 217.1 | 6.51 | Au | infrared | 7.3 | Ca 52%, O 33% |
| 48 | 217.2 | 6.51 | Ag | Raman | 3.9 | Ca 70%, Sn 24% |
| 49 | 224.7 | 6.74 | Au | infrared | 7.9 | Ca 67%, O 24% |
| 50 | 236.2 | 7.08 | Ag | Raman | 10.5 | O 48%, Ca 36%, Sn 16% |
| 51 | 242.2 | 7.26 | Au | infrared | 6.6 | Ca 53%, O 25%, Sn 21% |
| 52 | 253.2 | 7.59 | Au | infrared | 11.9 | O 51%, Ca 36% |
| 53 | 266.0 | 7.97 | Ag | Raman | 5.4 | Ca 58%, Sn 22%, O 19% |
| 54 | 268.7 | 8.06 | Au | infrared | 7.5 | Ca 58%, O 25%, Sn 17% |
| 55 | 274.2 | 8.22 | Ag | Raman | 7.6 | O 93% |
| 56 | 284.9 | 8.54 | Au | infrared | 6.2 | Ca 65%, Sn 18%, O 17% |
| 57 | 297.1 | 8.91 | Au | infrared | 5.3 | Ca 50%, O 41% |
| 58 | 311.9 | 9.35 | Ag | Raman | 8.5 | O 91% |
| 59 | 312.0 | 9.35 | Au | infrared | 13.6 | O 69%, Ca 21% |
| 60 | 322.0 | 9.65 | Au | infrared | 4.2 | O 91%; stretches Sn–O |
| 61 | 322.7 | 9.67 | Ag | Raman | 3.9 | O 91%; stretches Sn–O |
| 62 | 353.9 | 10.61 | Au | infrared | 9.6 | O 83%; stretches Sn–O |
| 63 | 355.4 | 10.65 | Ag | Raman | 11.0 | O 86% |
| 64 | 356.7 | 10.69 | Au | infrared | 6.7 | O 87% |
| 65 | 359.1 | 10.76 | Ag | Raman | 9.3 | O 93%; stretches Sn–O |
| 66 | 370.7 | 11.11 | Ag | Raman | 5.7 | O 94% |
| 67 | 372.4 | 11.17 | Au | infrared | 9.7 | O 91% |
| 68 | 380.6 | 11.41 | Ag | Raman | 12.1 | O 90%; stretches Sn–O |
| 69 | 388.9 | 11.66 | Au | infrared | 8.9 | O 86% |
| 70 | 401.2 | 12.03 | Ag | Raman | 10.5 | O 94%; stretches Sn–O |
| 71 | 406.3 | 12.18 | Au | infrared | 13.3 | O 86%; stretches Sn–O |
| 72 | 415.7 | 12.46 | Au | infrared | 11.3 | O 87%; stretches Sn–O |
| 73 | 433.2 | 12.99 | Ag | Raman | 7.9 | O 93%; stretches Sn–O |
| 74 | 435.7 | 13.06 | Au | infrared | 8.8 | O 89%; stretches Sn–O |
| 75 | 450.0 | 13.49 | Ag | Raman | 12.4 | O 91%; stretches Sn–O |
| 76 | 455.5 | 13.66 | Au | infrared | 5.6 | O 92%; stretches Sn–O |
| 77 | 476.2 | 14.28 | Ag | Raman | 9.9 | O 90%; stretches Sn–O |
| 78 | 499.9 | 14.99 | Ag | Raman | 6.5 | O 95%; stretches Sn–O |
| 79 | 501.0 | 15.02 | Au | infrared | 7.6 | O 93%; stretches Sn–O |
| 80 | 505.1 | 15.14 | Au | infrared | 7.5 | O 93%; stretches Sn–O |
| 81 | 528.7 | 15.85 | Ag | Raman | 7.8 | O 95%; stretches Sn–O |
| 82 | 556.1 | 16.67 | Au | infrared | 9.7 | O 95%; stretches Sn–O |
| 83 | 560.1 | 16.79 | Ag | Raman | 5.6 | O 94%; stretches Sn–O |
| 84 | 567.5 | 17.01 | Au | infrared | 8.0 | O 93%; stretches Sn–O |
| 85 | 569.7 | 17.08 | Ag | Raman | 8.2 | O 96%; stretches Sn–O |
| 86 | 701.8 | 21.04 | Ag | Raman | 2.7 | O 95%; stretches Sn–O |
| 87 | 706.4 | 21.18 | Au | infrared | 2.6 | O 94%; stretches Sn–O |

The eigenvectors of the lowest and highest modes follow, weighted by mass and of unit length, with one partner of any degenerate set:

| Atom | 19 cm⁻¹ (Ag) | 32 cm⁻¹ (Au) | 40 cm⁻¹ (Au) | 702 cm⁻¹ (Ag) | 706 cm⁻¹ (Au) |
| --- | --- | --- | --- | --- | --- |
| O1 | -0.006 0.077 -0.023 | -0.008 0.008 0.036 | 0.013 0.006 -0.048 | 0.044 -0.047 0.052 | -0.056 0.049 -0.066 |
| O2 | 0.002 -0.028 -0.022 | -0.002 -0.018 0.049 | -0.009 -0.007 -0.046 | -0.107 0.042 0.109 | 0.085 -0.044 -0.059 |
| O3 | 0.000 0.021 0.013 | 0.003 -0.049 0.072 | -0.004 -0.013 -0.029 | -0.070 -0.054 -0.048 | -0.061 -0.055 -0.032 |
| O4 | 0.022 0.046 -0.042 | 0.019 0.002 0.044 | 0.011 0.012 -0.034 | 0.191 0.030 -0.626 | -0.183 -0.035 0.633 |
| O5 | -0.002 0.028 0.022 | -0.002 -0.018 0.049 | -0.009 -0.007 -0.046 | 0.107 -0.042 -0.109 | 0.085 -0.044 -0.059 |
| O6 | 0.000 -0.021 -0.013 | 0.003 -0.049 0.072 | -0.004 -0.013 -0.029 | 0.070 0.054 0.048 | -0.061 -0.055 -0.032 |
| O7 | -0.022 -0.046 0.042 | 0.019 0.002 0.044 | 0.011 0.012 -0.034 | -0.191 -0.030 0.626 | -0.183 -0.035 0.633 |
| O8 | -0.001 0.072 -0.018 | 0.000 -0.018 0.035 | -0.003 -0.010 -0.014 | -0.021 -0.034 -0.005 | 0.040 0.044 0.012 |
| O9 | 0.018 -0.069 0.039 | -0.026 0.049 -0.040 | -0.024 -0.002 -0.032 | 0.004 -0.003 0.004 | 0.014 0.030 -0.005 |
| O10 | 0.006 -0.077 0.023 | -0.008 0.008 0.036 | 0.013 0.006 -0.048 | -0.044 0.047 -0.052 | -0.056 0.049 -0.066 |
| O11 | 0.001 -0.072 0.018 | 0.000 -0.018 0.035 | -0.003 -0.010 -0.014 | 0.021 0.034 0.005 | 0.040 0.044 0.012 |
| O12 | -0.018 0.069 -0.039 | -0.026 0.049 -0.040 | -0.024 -0.002 -0.032 | -0.004 0.003 -0.004 | 0.014 0.030 -0.005 |
| Ca1 | 0.005 0.042 -0.029 | 0.013 -0.033 0.054 | 0.000 -0.022 -0.086 | -0.002 0.008 0.013 | -0.001 0.011 -0.013 |
| Ca2 | 0.000 0.000 0.000 | 0.011 -0.192 0.069 | 0.016 -0.070 -0.043 | 0.000 0.000 0.000 | 0.007 0.000 -0.025 |
| Ca3 | -0.005 -0.042 0.029 | 0.013 -0.033 0.054 | 0.000 -0.022 -0.086 | 0.002 -0.008 -0.013 | -0.001 0.011 -0.013 |
| Ca4 | 0.000 0.000 0.000 | -0.006 0.156 -0.002 | -0.021 -0.020 -0.033 | 0.000 0.000 0.000 | 0.016 0.003 0.032 |
| Sn1 | 0.009 0.210 -0.132 | -0.030 -0.027 0.056 | -0.001 -0.004 -0.112 | -0.073 0.004 0.105 | 0.074 -0.010 -0.103 |
| Sn2 | 0.027 -0.059 -0.132 | -0.040 -0.084 0.125 | -0.020 -0.031 -0.115 | 0.000 -0.024 0.093 | 0.000 0.026 -0.099 |
| Sn3 | -0.040 0.206 0.040 | 0.012 -0.001 0.154 | 0.035 0.011 -0.088 | -0.018 0.010 0.024 | -0.011 -0.009 0.014 |
| Sn4 | 0.061 -0.189 0.188 | -0.019 0.109 -0.310 | -0.065 -0.013 -0.052 | -0.007 0.005 -0.002 | -0.014 -0.005 0.002 |
| Sn5 | -0.023 -0.220 -0.001 | -0.019 0.129 0.163 | -0.050 -0.002 -0.080 | -0.013 -0.006 -0.013 | 0.002 -0.004 0.016 |
| Sn6 | 0.040 -0.206 -0.040 | 0.012 -0.001 0.154 | 0.035 0.011 -0.088 | 0.018 -0.010 -0.024 | -0.011 -0.009 0.014 |
| Sn7 | -0.061 0.189 -0.188 | -0.019 0.109 -0.310 | -0.065 -0.013 -0.052 | 0.007 -0.005 0.002 | -0.014 -0.005 0.002 |
| Sn8 | -0.009 -0.210 0.132 | -0.030 -0.027 0.056 | -0.001 -0.004 -0.112 | 0.073 -0.004 -0.105 | 0.074 -0.010 -0.103 |
| Sn9 | 0.023 0.220 0.001 | -0.019 0.129 0.163 | -0.050 -0.002 -0.080 | 0.013 0.006 0.013 | 0.002 -0.004 0.016 |
| Sn10 | -0.027 0.059 0.132 | -0.040 -0.084 0.125 | -0.020 -0.031 -0.115 | 0.000 0.024 -0.093 | 0.000 0.026 -0.099 |
| I1 | -0.026 -0.006 0.223 | 0.223 -0.277 -0.222 | 0.030 -0.132 -0.023 | 0.000 -0.001 0.003 | 0.001 0.002 0.003 |
| I2 | -0.023 0.177 0.372 | -0.134 0.192 -0.079 | 0.075 0.212 0.597 | -0.002 0.002 0.002 | 0.002 -0.002 -0.004 |
| I3 | 0.023 -0.177 -0.372 | -0.134 0.192 -0.079 | 0.075 0.212 0.597 | 0.002 -0.002 -0.002 | 0.002 -0.002 -0.004 |
| I4 | 0.026 0.006 -0.223 | 0.223 -0.277 -0.222 | 0.030 -0.132 -0.023 | 0.000 0.001 -0.003 | 0.001 0.002 0.003 |

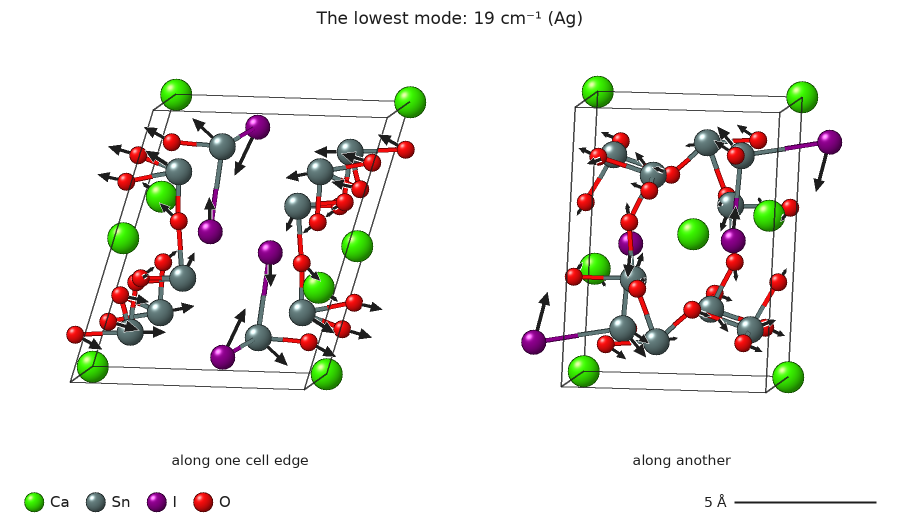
The lowest mode of polymorph S1 of Ca2Sn5I2O6, at 19 cm⁻¹ (Ag). Its kinetic energy and motion: Sn 50%, I 44%. The arrows give the atoms' displacements, much enlarged and seen along two edges of the cell. Those under 15% of the largest are left out.

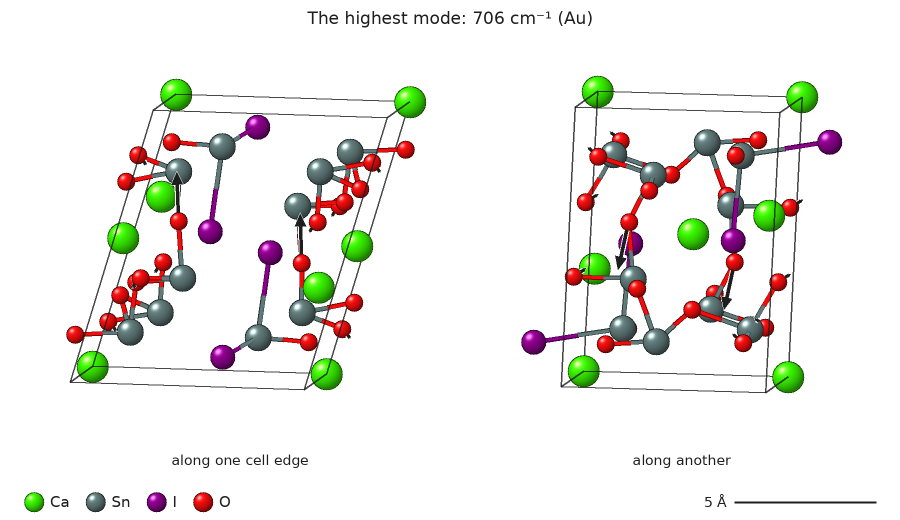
The highest mode of polymorph S1 of Ca2Sn5I2O6, at 706 cm⁻¹ (Au). Its kinetic energy and motion: O 94%; stretches Sn–O. The arrows give the atoms' displacements, much enlarged and seen along two edges of the cell. Those under 15% of the largest are left out.

### Convergence and error bars

To test the settings, a mode was frozen in, by 0.03 Å for the atom that moves most, in both senses. The table has its normal coordinate Q in Å √amu, and the returned forces projected on it, in eV/(Å √amu). The frequency is 521.47 times the root of (F₋ − F₊)/2Q.

| Mode | k-mesh | Cutoff (eV) | Q | F₊ | F₋ | cm⁻¹ |
| --- | --- | --- | --- | --- | --- | --- |
| 57 cm⁻¹ (Au) | 4×4×3 | 500 | 0.68278 | -0.008194 | 0.008194 | 57.13 |
| 57 cm⁻¹ (Au) | 6×5×5 | 500 | 0.68278 | -0.008196 | 0.008196 | 57.13 |
| 57 cm⁻¹ (Au) | 4×4×3 | 650 | 0.68278 | -0.008194 | 0.008194 | 57.13 |
| 706 cm⁻¹ (Au) | 4×4×3 | 500 | 0.18175 | -0.334480 | 0.334480 | 707.42 |
| 706 cm⁻¹ (Au) | 6×5×5 | 500 | 0.18175 | -0.334480 | 0.334480 | 707.42 |
| 706 cm⁻¹ (Au) | 4×4×3 | 650 | 0.18175 | -0.334137 | 0.334137 | 707.06 |

So the mode at 57 cm⁻¹ (Au) moves by 0.01 for the finer mesh, 0.00 for the higher cutoff, 0.18 for freezing the mode in place of single atoms and 0.07 for the noise in the force constants, which add in quadrature to ±0.2 cm⁻¹.

So the mode at 706 cm⁻¹ (Au) moves by 0.00 for the finer mesh, 0.36 for the higher cutoff, 1.05 for freezing the mode in place of single atoms and 0.03 for the noise in the force constants, which add in quadrature to ±1.2 cm⁻¹.

The error bars are numerical, and rounded up. They leave out the functional's own error, which is usually the larger, and all effects of temperature.

### Against the learned potential

The search for structures calculated the same modes in its learned interatomic potential, which is neither PET-MAD nor PET-OMat, and returned the frequencies in the last column.

| Place | DFT (cm⁻¹) | Potential (cm⁻¹) |
| --- | --- | --- |
| 1 | 19 | 20 |
| 2 | 32 | 32 |
| 3 | 40 | 41 |
| 4 | 42 | 42 |
| 5 | 42 | 43 |
| 6 | 52 | 53 |
| 7 | 55 | 55 |
| 8 | 55 | 55 |
| 9 | 57 | 57 |
| 10 | 57 | 59 |
| 11 | 60 | 62 |
| 12 | 63 | 63 |
| 13 | 65 | 66 |
| 14 | 66 | 69 |
| 15 | 68 | 69 |
| 16 | 79 | 80 |
| 17 | 80 | 81 |
| 18 | 81 | 82 |
| 19 | 86 | 88 |
| 20 | 87 | 88 |
| 21 | 92 | 93 |
| 22 | 93 | 94 |
| 23 | 98 | 99 |
| 24 | 99 | 100 |
| 25 | 101 | 102 |
| 26 | 102 | 104 |
| 27 | 107 | 108 |
| 28 | 110 | 111 |
| 29 | 112 | 116 |
| 30 | 114 | 118 |
| 31 | 120 | 123 |
| 32 | 121 | 125 |
| 33 | 124 | 126 |
| 34 | 128 | 130 |
| 35 | 137 | 138 |
| 36 | 143 | 145 |
| 37 | 152 | 154 |
| 38 | 156 | 158 |
| 39 | 168 | 170 |
| 40 | 170 | 171 |
| 41 | 171 | 173 |
| 42 | 181 | 184 |
| 43 | 188 | 189 |
| 44 | 193 | 195 |
| 45 | 196 | 200 |
| 46 | 202 | 203 |
| 47 | 217 | 220 |
| 48 | 217 | 220 |
| 49 | 225 | 229 |
| 50 | 236 | 238 |
| 51 | 242 | 246 |
| 52 | 253 | 256 |
| 53 | 266 | 270 |
| 54 | 269 | 272 |
| 55 | 274 | 278 |
| 56 | 285 | 289 |
| 57 | 297 | 300 |
| 58 | 312 | 316 |
| 59 | 312 | 317 |
| 60 | 322 | 328 |
| 61 | 323 | 328 |
| 62 | 354 | 363 |
| 63 | 355 | 363 |
| 64 | 357 | 363 |
| 65 | 359 | 364 |
| 66 | 371 | 374 |
| 67 | 372 | 380 |
| 68 | 381 | 386 |
| 69 | 389 | 398 |
| 70 | 401 | 407 |
| 71 | 406 | 411 |
| 72 | 416 | 426 |
| 73 | 433 | 439 |
| 74 | 436 | 443 |
| 75 | 450 | 455 |
| 76 | 455 | 463 |
| 77 | 476 | 483 |
| 78 | 500 | 505 |
| 79 | 501 | 509 |
| 80 | 505 | 514 |
| 81 | 529 | 535 |
| 82 | 556 | 566 |
| 83 | 560 | 568 |
| 84 | 567 | 577 |
| 85 | 570 | 578 |
| 86 | 702 | 712 |
| 87 | 706 | 717 |

Paired in order of frequency, the learned potential's 87 optical modes differ from DFT's by 5 cm⁻¹ in root mean square, and by 11 at most. Above 100 cm⁻¹ the potential is 1.4% higher at the median. Its lowest is 20 cm⁻¹ and its highest 717. Each method is on its own relaxed cell.

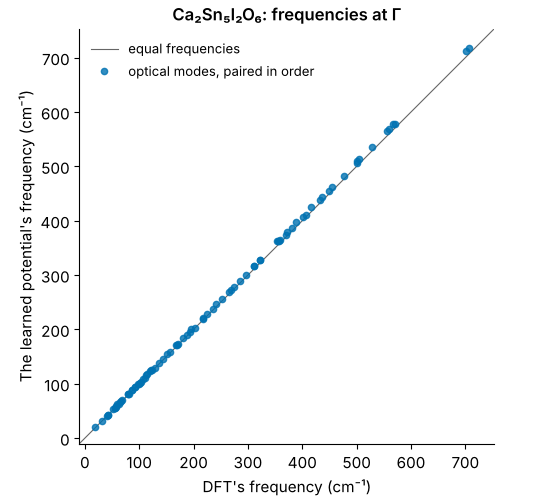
The optical frequencies at Γ of polymorph S1 of Ca2Sn5I2O6, in the learned potential against DFT, paired in order of frequency and not by symmetry. An imaginary frequency is drawn as negative.

```
Our DFT code, r²SCAN+rVV10, a relaxation of the cell and the atoms: 30 atoms (P-1 at rest), 4×4×3 k-points, 500 eV, 8 s on one NVIDIA H100 GPU
Our DFT code, r²SCAN+rVV10, the forces and stress at rest: 30 atoms (P-1 at rest), 4×4×3 k-points, 500 eV, 4 s on one NVIDIA H100 GPU
Our DFT code, r²SCAN+rVV10, the forces of a displaced cell: 30 atoms (P-1 at rest), 4×4×3 k-points, 500 eV, 4 s (median of 90 runs) on one NVIDIA H100 GPU
Our DFT code, r²SCAN+rVV10, the forces of a frozen mode: 30 atoms (P-1 at rest), 4×4×3 k-points, 500 eV, 4 s (median of 4 runs) on one NVIDIA H100 GPU
Our DFT code, r²SCAN+rVV10, the forces of a frozen mode: 30 atoms (P-1 at rest), 6×5×5 k-points, 500 eV, 8 s (median of 4 runs) on one NVIDIA H100 GPU
Our DFT code, r²SCAN+rVV10, the forces of a frozen mode: 30 atoms (P-1 at rest), 4×4×3 k-points, 650 eV, 5 s (median of 4 runs) on one NVIDIA H100 GPU
```

### Limits

Only Γ was calculated, so these modes say nothing of distortions that enlarge the cell. They are harmonic, at 0 K.

## The vibrations under pressure: polymorph S1 of Ca2Sn5I2O6

The modes are from r²SCAN+rVV10, in our DFT code.

Pressure shortens bonds and usually raises their frequencies, and a mode that falls instead may point to a coming distortion. The elastic constants and the atoms' shifts under strain, from strained cells, gave the cell and the atoms for a small pressure of each sign. Each of those cells then had its force constants calculated as the relaxed one had, by displacements of 0.015 Å in r²SCAN+rVV10, in our DFT code.

### The squeezed cell

Its vectors, as rows in Å, are:

```
 8.2865  -0.0070  -0.0016
 3.9597   8.6323   0.0262
 1.1248   3.1150   9.7043
```

It returned this stress in GPa, positive in tension:

```
-0.1722  -0.0008   0.0000
-0.0008  -0.1724  -0.0004
 0.0000  -0.0004  -0.1751
```

So its pressure is +0.1754 GPa from the relaxed cell's -0.0022, at a volume -1.20% from it. The largest force left on an atom is 3.7 meV/Å. Its displaced cells returned these forces in eV/Å, with the shifts in Å:

```
at rest
O1 -0.00101 0.00018 0.00072
O2 -0.00058 -0.00086 -0.00006
O3 -0.00028 0.00078 -0.00028
O4 -0.00137 -0.00036 -0.00015
O5 0.00058 0.00086 0.00006
O6 0.00028 -0.00078 0.00028
O7 0.00137 0.00036 0.00015
O8 -0.00044 0.00169 -0.00056
O9 0.00002 0.00023 0.00071
O10 0.00101 -0.00018 -0.00072
O11 0.00044 -0.00169 0.00056
O12 -0.00002 -0.00023 -0.00071
Ca1 0.00040 0.00016 0.00019
Ca2 0.00000 0.00000 0.00000
Ca3 -0.00040 -0.00016 -0.00019
Ca4 0.00000 0.00000 0.00000
Sn1 0.00250 0.00051 -0.00145
Sn2 0.00075 0.00169 -0.00019
Sn3 0.00078 -0.00360 0.00041
Sn4 0.00166 -0.00061 0.00086
Sn5 0.00019 0.00170 -0.00073
Sn6 -0.00078 0.00360 -0.00041
Sn7 -0.00166 0.00061 -0.00086
Sn8 -0.00250 -0.00051 0.00145
Sn9 -0.00019 -0.00170 0.00073
Sn10 -0.00075 -0.00169 0.00019
I1 0.00126 -0.00259 -0.00037
I2 0.00065 0.00097 -0.00173
I3 -0.00065 -0.00097 0.00173
I4 -0.00126 0.00259 0.00037

O1 moved by 0.01500 -0.00001 0.00000
O1 -0.17324 -0.00831 -0.07006
O2 -0.00246 0.00080 -0.00380
O3 0.00515 -0.00153 -0.00016
O4 -0.01118 0.00038 0.00671
O5 -0.00547 -0.00959 -0.00315
O6 -0.00038 -0.00027 0.00084
O7 0.00167 -0.00019 0.00196
O8 0.03021 0.01383 0.00830
O9 -0.00393 -0.00019 0.00113
O10 0.00838 0.00277 0.00675
O11 0.00228 -0.00082 0.00163
O12 0.01879 0.00722 -0.00107
Ca1 0.00853 -0.00002 0.00496
Ca2 -0.00207 -0.00092 -0.00380
Ca3 0.00093 -0.00025 -0.00116
Ca4 0.02043 0.00785 0.01934
Sn1 0.08583 -0.04640 0.01760
Sn2 0.00177 0.00055 -0.00256
Sn3 0.03793 0.03437 0.00564
Sn4 0.00301 -0.00015 0.00068
Sn5 0.00019 0.00081 -0.00061
Sn6 -0.00237 0.00098 -0.00043
Sn7 -0.01449 -0.00469 0.00258
Sn8 -0.00486 0.00061 -0.00020
Sn9 -0.01141 -0.00079 0.00601
Sn10 -0.00110 0.00156 -0.00081
I1 0.00132 -0.00264 0.00032
I2 0.00462 0.00545 -0.00247
I3 0.00016 -0.00338 0.00393
I4 0.00176 0.00296 0.00190

O1 moved by -0.01500 0.00001 0.00000
O1 0.16798 0.01214 0.06948
O2 0.00133 -0.00252 0.00373
O3 -0.00569 0.00315 -0.00037
O4 0.00836 -0.00102 -0.00714
O5 0.00680 0.01121 0.00321
O6 0.00093 -0.00129 -0.00028
O7 0.00108 0.00092 -0.00168
O8 -0.03020 -0.01007 -0.00889
O9 0.00399 0.00067 0.00032
O10 -0.00643 -0.00315 -0.00824
O11 -0.00141 -0.00257 -0.00049
O12 -0.01911 -0.00781 -0.00037
Ca1 -0.00833 0.00027 -0.00390
Ca2 0.00209 0.00091 0.00375
Ca3 -0.00174 -0.00007 0.00082
Ca4 -0.02104 -0.00843 -0.02077
Sn1 -0.07690 0.04333 -0.01838
Sn2 -0.00030 0.00286 0.00220
Sn3 -0.03649 -0.04059 -0.00456
Sn4 0.00033 -0.00107 0.00102
Sn5 0.00020 0.00258 -0.00085
Sn6 0.00082 0.00623 -0.00040
Sn7 0.01116 0.00601 -0.00428
Sn8 -0.00012 -0.00165 0.00311
Sn9 0.01107 -0.00267 -0.00451
Sn10 -0.00047 -0.00495 0.00118
I1 0.00120 -0.00253 -0.00106
I2 -0.00336 -0.00355 -0.00097
I3 -0.00145 0.00146 -0.00051
I4 -0.00429 0.00221 -0.00116

O1 moved by 0.00625 0.01363 0.00004
O1 -0.08369 -0.17037 -0.04378
O2 -0.00129 -0.00227 -0.00129
O3 0.00097 -0.00141 0.00053
O4 -0.00681 0.00306 -0.01693
O5 -0.01245 0.00702 0.01698
O6 -0.00017 -0.00244 0.00125
O7 -0.00024 0.00048 0.00471
O8 0.02476 -0.00552 0.00680
O9 -0.00263 -0.00239 0.00374
O10 0.00681 0.00160 0.00619
O11 0.00111 -0.00311 0.00212
O12 0.01046 -0.00226 -0.00063
Ca1 0.00380 0.01255 0.00158
Ca2 -0.00112 0.00197 -0.00447
Ca3 -0.00061 0.00198 -0.00593
Ca4 0.01846 0.01254 0.01965
Sn1 -0.00233 0.03100 -0.00432
Sn2 0.00093 0.00269 0.00335
Sn3 0.04540 0.10176 0.01028
Sn4 0.00184 0.00209 0.00186
Sn5 0.00111 0.00189 -0.00200
Sn6 -0.00209 0.00282 -0.00038
Sn7 0.00153 -0.00493 -0.00232
Sn8 -0.00341 0.00235 -0.00086
Sn9 -0.00710 0.00249 0.00508
Sn10 0.00608 -0.00589 -0.00058
I1 0.00152 -0.00246 0.00113
I2 0.00224 0.01392 -0.00058
I3 -0.00086 -0.00163 0.00031
I4 -0.00223 0.00247 -0.00151

O1 moved by -0.00625 -0.01363 -0.00004
O1 0.07799 0.16075 0.04371
O2 0.00014 0.00053 0.00113
O3 -0.00151 0.00295 -0.00107
O4 0.00416 -0.00370 0.01660
O5 0.01347 -0.00529 -0.01661
O6 0.00072 0.00087 -0.00069
O7 0.00297 0.00026 -0.00439
O8 -0.02534 0.00879 -0.00773
O9 0.00267 0.00285 -0.00226
O10 -0.00480 -0.00200 -0.00763
O11 -0.00023 -0.00027 -0.00100
O12 -0.01052 0.00182 -0.00077
Ca1 -0.00316 -0.01219 -0.00101
Ca2 0.00112 -0.00195 0.00446
Ca3 -0.00019 -0.00227 0.00554
Ca4 -0.01911 -0.01243 -0.02074
Sn1 0.00761 -0.02999 0.00158
Sn2 0.00057 0.00071 -0.00368
Sn3 -0.03983 -0.09890 -0.00762
Sn4 0.00152 -0.00328 -0.00017
Sn5 -0.00073 0.00150 0.00056
Sn6 0.00052 0.00438 -0.00042
Sn7 -0.00472 0.00610 0.00056
Sn8 -0.00159 -0.00336 0.00376
Sn9 0.00669 -0.00585 -0.00366
Sn10 -0.00755 0.00250 0.00097
I1 0.00100 -0.00272 -0.00185
I2 -0.00111 -0.01222 -0.00290
I3 -0.00044 -0.00029 0.00311
I4 -0.00031 0.00270 0.00222

O1 moved by 0.00165 0.00456 0.01420
O1 -0.08750 -0.06991 -0.14272
O2 -0.00137 -0.00053 0.00499
O3 -0.00154 0.00254 -0.00104
O4 0.00597 -0.01537 0.01923
O5 -0.00455 0.02479 0.01307
O6 0.00177 0.00095 0.00308
O7 -0.00048 0.00053 0.00549
O8 0.02275 0.00494 0.00004
O9 -0.00516 0.00076 0.01188
O10 0.00974 0.00419 0.01020
O11 0.00095 -0.00134 0.00234
O12 0.00580 -0.00163 -0.00508
Ca1 -0.00234 0.00233 0.01378
Ca2 -0.00072 -0.00008 -0.00406
Ca3 -0.00123 -0.00070 -0.00714
Ca4 0.02792 0.01651 0.04112
Sn1 0.01355 0.00107 0.02208
Sn2 -0.00019 0.00007 -0.00529
Sn3 0.01530 0.03028 0.02217
Sn4 0.00597 0.00541 -0.00253
Sn5 0.00188 -0.00246 -0.00333
Sn6 -0.00041 0.00063 -0.00281
Sn7 -0.00207 -0.00091 -0.00019
Sn8 -0.00450 0.00174 -0.00185
Sn9 -0.00453 -0.00054 0.00655
Sn10 0.00467 -0.00589 -0.00044
I1 0.00123 -0.00235 0.00108
I2 0.00120 0.00633 -0.00268
I3 0.00015 -0.00333 0.00256
I4 -0.00225 0.00195 -0.00051

O1 moved by -0.00165 -0.00456 -0.01420
O1 0.08839 0.06971 0.14667
O2 0.00023 -0.00121 -0.00514
O3 0.00099 -0.00096 0.00047
O4 -0.00865 0.01436 -0.01943
O5 0.00560 -0.02255 -0.01271
O6 -0.00122 -0.00254 -0.00255
O7 0.00320 0.00021 -0.00523
O8 -0.02332 -0.00154 -0.00123
O9 0.00531 -0.00034 -0.01071
O10 -0.00789 -0.00466 -0.01185
O11 -0.00009 -0.00206 -0.00124
O12 -0.00588 0.00114 0.00375
Ca1 0.00233 -0.00216 -0.01255
Ca2 0.00073 0.00009 0.00410
Ca3 0.00044 0.00040 0.00682
Ca4 -0.03074 -0.01772 -0.04408
Sn1 -0.00872 -0.00005 -0.02526
Sn2 0.00167 0.00331 0.00496
Sn3 -0.01302 -0.03568 -0.02150
Sn4 -0.00270 -0.00673 0.00431
Sn5 -0.00154 0.00594 0.00189
Sn6 -0.00114 0.00663 0.00200
Sn7 -0.00111 0.00217 -0.00157
Sn8 -0.00046 -0.00279 0.00478
Sn9 0.00420 -0.00285 -0.00513
Sn10 -0.00616 0.00251 0.00088
I1 0.00129 -0.00283 -0.00184
I2 0.00000 -0.00447 -0.00072
I3 -0.00145 0.00143 0.00088
I4 -0.00030 0.00322 0.00122

O2 moved by 0.01500 -0.00001 0.00000
O1 -0.00292 0.00027 0.00007
O2 -0.15537 0.03138 0.05999
O3 0.00158 -0.00056 0.00247
O4 0.00737 -0.00608 -0.02450
O5 -0.00246 0.00364 -0.00431
O6 0.03113 0.00470 0.01037
O7 -0.00056 -0.00311 0.00115
O8 0.00106 0.00237 -0.00171
O9 0.00004 -0.00022 0.00234
O10 -0.00508 -0.01167 -0.00177
O11 0.01564 -0.00530 -0.00517
O12 0.00022 -0.00137 -0.00057
Ca1 0.01230 0.00001 0.00125
Ca2 -0.00910 0.00029 0.00114
Ca3 0.01610 0.00441 0.00005
Ca4 0.00264 0.00110 0.00089
Sn1 -0.00039 -0.00087 0.00534
Sn2 0.05200 -0.03283 0.01098
Sn3 0.00058 -0.00419 0.00194
Sn4 0.00300 -0.00056 0.00024
Sn5 -0.00888 -0.00067 -0.00777
Sn6 0.04599 0.00955 -0.05417
Sn7 -0.00366 0.00351 0.00105
Sn8 -0.00567 0.00794 0.00079
Sn9 -0.00187 -0.00146 0.00030
Sn10 0.00073 -0.00118 -0.00010
I1 0.00163 -0.00338 -0.00047
I2 0.00002 0.00081 -0.00347
I3 0.00006 -0.00121 0.00192
I4 0.00386 0.00467 0.00176

O2 moved by -0.01500 0.00001 0.00000
O1 0.00087 0.00010 0.00138
O2 0.15074 -0.02997 -0.06383
O3 -0.00211 0.00211 -0.00307
O4 -0.01006 0.00520 0.02399
O5 0.00357 -0.00199 0.00450
O6 -0.02980 -0.00621 -0.00964
O7 0.00331 0.00381 -0.00085
O8 -0.00196 0.00102 0.00057
O9 -0.00003 0.00068 -0.00093
O10 0.00719 0.01124 0.00022
O11 -0.01493 0.00205 0.00653
O12 -0.00023 0.00093 -0.00083
Ca1 -0.01148 0.00032 -0.00081
Ca2 0.00914 -0.00032 -0.00107
Ca3 -0.01667 -0.00410 -0.00036
Ca4 -0.00262 -0.00111 -0.00088
Sn1 0.00542 0.00187 -0.00827
Sn2 -0.04658 0.03260 -0.01099
Sn3 0.00100 -0.00301 -0.00113
Sn4 0.00034 -0.00067 0.00148
Sn5 0.00928 0.00408 0.00623
Sn6 -0.04894 -0.00233 0.05662
Sn7 0.00031 -0.00230 -0.00279
Sn8 0.00060 -0.00897 0.00207
Sn9 0.00149 -0.00194 0.00116
Sn10 -0.00224 -0.00217 0.00048
I1 0.00089 -0.00180 -0.00026
I2 0.00127 0.00113 0.00003
I3 -0.00134 -0.00069 0.00153
I4 -0.00644 0.00045 -0.00108

O2 moved by 0.00625 0.01363 0.00004
O1 -0.00030 -0.00189 0.00130
O2 -0.03747 -0.09065 0.01940
O3 -0.00145 0.00023 -0.00196
O4 -0.00258 -0.00478 0.00335
O5 0.00187 0.00666 -0.01276
O6 0.01971 -0.01102 0.00550
O7 -0.00394 0.00752 -0.00060
O8 -0.00010 0.00008 -0.00070
O9 0.00296 0.00023 0.00351
O10 -0.01106 0.00558 0.01948
O11 0.00033 -0.00365 0.00491
O12 -0.00071 -0.00224 0.00050
Ca1 0.00550 0.00967 0.00649
Ca2 -0.00116 0.00188 0.00123
Ca3 0.00858 0.01674 0.00120
Ca4 -0.00063 -0.00029 -0.00278
Sn1 0.00178 0.00252 -0.00300
Sn2 -0.01546 0.04328 -0.00530
Sn3 -0.00137 -0.00261 0.00331
Sn4 0.00156 -0.00294 0.00062
Sn5 -0.00212 0.00402 -0.00515
Sn6 0.03008 0.02586 -0.04402
Sn7 -0.00148 0.00296 -0.00101
Sn8 0.00205 -0.00385 -0.00067
Sn9 -0.00013 -0.00080 0.00136
Sn10 0.00191 -0.00516 0.00403
I1 0.00267 -0.00197 -0.00100
I2 -0.00001 0.00084 -0.00210
I3 -0.00136 0.00009 0.00178
I4 0.00233 0.00367 0.00308

O2 moved by -0.00625 -0.01363 -0.00004
O1 -0.00173 0.00223 0.00017
O2 0.03428 0.08530 -0.01995
O3 0.00090 0.00129 0.00140
O4 -0.00023 0.00407 -0.00351
O5 -0.00072 -0.00492 0.01269
O6 -0.01892 0.00939 -0.00489
O7 0.00654 -0.00669 0.00088
O8 -0.00078 0.00328 -0.00043
O9 -0.00285 0.00023 -0.00203
O10 0.01297 -0.00584 -0.02071
O11 0.00059 0.00021 -0.00379
O12 0.00068 0.00178 -0.00189
Ca1 -0.00465 -0.00925 -0.00603
Ca2 0.00112 -0.00186 -0.00123
Ca3 -0.00790 -0.01436 -0.00136
Ca4 0.00064 0.00028 0.00275
Sn1 0.00326 -0.00147 0.00006
Sn2 0.01728 -0.03970 0.00487
Sn3 0.00291 -0.00457 -0.00246
Sn4 0.00175 0.00167 0.00107
Sn5 0.00244 -0.00059 0.00368
Sn6 -0.03147 -0.01817 0.04319
Sn7 -0.00186 -0.00173 -0.00071
Sn8 -0.00699 0.00283 0.00352
Sn9 -0.00024 -0.00260 0.00010
Sn10 -0.00337 0.00178 -0.00359
I1 -0.00010 -0.00318 0.00027
I2 0.00129 0.00109 -0.00136
I3 0.00007 -0.00199 0.00168
I4 -0.00491 0.00148 -0.00241

O2 moved by 0.00165 0.00456 0.01420
O1 -0.00422 -0.00015 0.00626
O2 0.05301 -0.03724 -0.17398
O3 0.00413 -0.00347 0.00202
O4 -0.02441 0.01251 0.01653
O5 -0.00305 -0.00860 0.00404
O6 0.00385 -0.00552 -0.00589
O7 0.00163 0.00138 -0.00587
O8 -0.00154 0.00028 -0.00030
O9 0.00078 0.00269 0.00106
O10 -0.00593 0.02112 0.01338
O11 -0.00574 0.00389 -0.00529
O12 0.00203 0.00180 0.00349
Ca1 0.00328 0.00510 0.01493
Ca2 -0.00198 0.00165 0.00438
Ca3 0.00558 0.01221 0.01375
Ca4 -0.00322 -0.00167 -0.00731
Sn1 0.00411 0.00136 -0.00742
Sn2 0.01429 0.00025 0.02029
Sn3 0.00267 -0.00118 -0.00219
Sn4 0.00179 -0.00143 0.00057
Sn5 0.00298 0.00150 -0.00119
Sn6 -0.05180 0.00195 0.10214
Sn7 0.00109 -0.00374 -0.00621
Sn8 0.00111 -0.00767 0.00723
Sn9 -0.00038 -0.00096 -0.00255
Sn10 -0.00191 0.00149 0.00287
I1 0.00108 -0.00271 -0.00171
I2 0.00006 0.00109 0.00017
I3 -0.00181 -0.00174 0.00264
I4 0.00253 0.00582 0.00416

O2 moved by -0.00165 -0.00456 -0.01420
O1 0.00231 0.00052 -0.00488
O2 -0.04914 0.03497 0.17187
O3 -0.00475 0.00510 -0.00257
O4 0.02212 -0.01347 -0.01701
O5 0.00425 0.01039 -0.00385
O6 -0.00350 0.00386 0.00631
O7 0.00113 -0.00069 0.00619
O8 0.00066 0.00311 -0.00082
O9 -0.00073 -0.00224 0.00032
O10 0.00771 -0.02103 -0.01448
O11 0.00652 -0.00717 0.00638
O12 -0.00214 -0.00228 -0.00495
Ca1 -0.00296 -0.00477 -0.01741
Ca2 0.00202 -0.00165 -0.00444
Ca3 -0.00618 -0.01211 -0.01426
Ca4 0.00320 0.00166 0.00735
Sn1 0.00090 -0.00033 0.00449
Sn2 -0.01312 0.00343 -0.02091
Sn3 -0.00113 -0.00605 0.00301
Sn4 0.00153 0.00019 0.00115
Sn5 -0.00256 0.00191 -0.00016
Sn6 0.04584 0.00485 -0.09776
Sn7 -0.00442 0.00500 0.00443
Sn8 -0.00609 0.00661 -0.00426
Sn9 0.00004 -0.00247 0.00402
Sn10 0.00041 -0.00490 -0.00254
I1 0.00144 -0.00246 0.00099
I2 0.00123 0.00083 -0.00364
I3 0.00051 -0.00017 0.00080
I4 -0.00510 -0.00065 -0.00339

O3 moved by 0.01500 -0.00001 0.00000
O1 0.00440 -0.00095 -0.00090
O2 0.00126 -0.00301 0.00513
O3 -0.15906 -0.04914 -0.03776
O4 0.00504 -0.00224 0.00058
O5 0.03142 0.00830 -0.00188
O6 0.00730 0.00186 -0.00486
O7 -0.00033 0.00200 0.01489
O8 0.02531 0.00890 0.01046
O9 0.00052 0.00064 0.00054
O10 0.00035 -0.00037 0.00100
O11 -0.00273 -0.00158 -0.00234
O12 -0.00666 0.00644 -0.00308
Ca1 0.01355 -0.00807 0.00014
Ca2 0.02340 0.00518 -0.00925
Ca3 -0.00446 0.00066 -0.00497
Ca4 0.00094 0.00028 0.00071
Sn1 -0.00229 -0.00682 -0.00089
Sn2 -0.00153 0.00117 -0.00235
Sn3 -0.01168 0.00055 0.00651
Sn4 0.00088 -0.00073 0.00177
Sn5 0.00047 0.00152 0.00093
Sn6 0.00105 0.00327 -0.00188
Sn7 -0.00461 -0.00318 -0.00053
Sn8 0.00267 -0.00057 -0.00383
Sn9 0.04053 0.00206 0.03709
Sn10 0.03276 0.03261 -0.00394
I1 0.00346 -0.00449 -0.00249
I2 0.00084 0.00115 -0.00189
I3 -0.00208 -0.00123 0.00274
I4 -0.00074 0.00580 0.00036

O3 moved by -0.01500 0.00001 0.00000
O1 -0.00643 0.00128 0.00231
O2 -0.00244 0.00130 -0.00522
O3 0.15822 0.05056 0.03697
O4 -0.00773 0.00149 -0.00086
O5 -0.02950 -0.00630 0.00209
O6 -0.00682 -0.00345 0.00549
O7 0.00304 -0.00122 -0.01459
O8 -0.02677 -0.00583 -0.01194
O9 -0.00048 -0.00019 0.00087
O10 0.00166 0.00002 -0.00243
O11 0.00366 -0.00177 0.00347
O12 0.00662 -0.00677 0.00176
Ca1 -0.01180 0.00712 0.00034
Ca2 -0.02483 -0.00582 0.01076
Ca3 0.00371 -0.00100 0.00457
Ca4 -0.00090 -0.00026 -0.00071
Sn1 0.00728 0.00794 -0.00197
Sn2 0.00302 0.00222 0.00195
Sn3 0.01324 -0.00781 -0.00560
Sn4 0.00242 -0.00048 -0.00005
Sn5 -0.00011 0.00187 -0.00241
Sn6 -0.00261 0.00392 0.00106
Sn7 0.00126 0.00436 -0.00117
Sn8 -0.00767 -0.00046 0.00676
Sn9 -0.04133 -0.00579 -0.03741
Sn10 -0.03324 -0.03372 0.00468
I1 -0.00093 -0.00066 0.00180
I2 0.00044 0.00078 -0.00157
I3 0.00079 -0.00070 0.00070
I4 -0.00178 -0.00062 0.00035

O3 moved by 0.00625 0.01363 0.00004
O1 -0.00091 -0.00149 0.00236
O2 -0.00102 -0.00172 -0.00190
O3 -0.11440 -0.14975 -0.03359
O4 -0.00415 0.00247 -0.00135
O5 0.01836 -0.00863 -0.00187
O6 0.00561 0.00110 -0.00462
O7 0.00001 -0.00084 0.02020
O8 0.02277 0.00357 0.01021
O9 -0.00010 -0.00050 0.00133
O10 0.00120 -0.00214 0.00223
O11 -0.00206 -0.00367 -0.00262
O12 0.00342 0.02249 0.01725
Ca1 0.00526 0.00953 0.00155
Ca2 0.01147 0.00972 -0.00309
Ca3 -0.00363 0.00353 -0.00384
Ca4 0.00189 0.00010 -0.00243
Sn1 0.00156 -0.00748 -0.00289
Sn2 0.00015 0.00016 0.00001
Sn3 -0.00820 0.00349 0.00465
Sn4 0.00190 -0.00058 0.00025
Sn5 0.00050 0.00218 0.00101
Sn6 -0.00040 0.00375 0.00047
Sn7 -0.00901 -0.01022 0.00035
Sn8 0.00212 0.00151 -0.00616
Sn9 0.01421 0.01653 0.00940
Sn10 0.05178 0.09807 -0.00883
I1 0.00038 -0.00272 0.00119
I2 0.00095 0.00118 -0.00166
I3 -0.00163 -0.00098 0.00285
I4 0.00194 0.01136 -0.00048

O3 moved by -0.00625 -0.01363 -0.00004
O1 -0.00116 0.00186 -0.00092
O2 -0.00014 0.00002 0.00175
O3 0.10910 0.14326 0.03204
O4 0.00138 -0.00319 0.00104
O5 -0.01700 0.01023 0.00198
O6 -0.00507 -0.00268 0.00519
O7 0.00272 0.00161 -0.01962
O8 -0.02389 -0.00008 -0.01152
O9 0.00014 0.00097 0.00008
O10 0.00082 0.00177 -0.00367
O11 0.00295 0.00032 0.00375
O12 -0.00339 -0.02296 -0.01899
Ca1 -0.00420 -0.00932 -0.00110
Ca2 -0.01220 -0.00978 0.00386
Ca3 0.00284 -0.00382 0.00346
Ca4 -0.00188 -0.00011 0.00241
Sn1 0.00347 0.00843 0.00000
Sn2 0.00135 0.00322 -0.00040
Sn3 0.00973 -0.01067 -0.00379
Sn4 0.00139 -0.00065 0.00145
Sn5 -0.00013 0.00121 -0.00247
Sn6 -0.00117 0.00343 -0.00128
Sn7 0.00558 0.01131 -0.00202
Sn8 -0.00706 -0.00255 0.00902
Sn9 -0.01475 -0.01980 -0.00854
Sn10 -0.04775 -0.09311 0.01014
I1 0.00215 -0.00245 -0.00191
I2 0.00034 0.00074 -0.00179
I3 0.00033 -0.00096 0.00062
I4 -0.00448 -0.00623 0.00122

O3 moved by 0.00165 0.00456 0.01420
O1 -0.00103 0.00044 0.00032
O2 0.00185 -0.00406 0.00209
O3 -0.06587 -0.06379 -0.15243
O4 -0.00029 0.00030 -0.00318
O5 0.01495 -0.00142 -0.00808
O6 -0.00303 -0.00310 0.00480
O7 0.00676 0.01191 0.01668
O8 0.01365 0.00355 -0.01011
O9 -0.00036 0.00155 0.00197
O10 0.00162 -0.00008 0.00272
O11 -0.00095 -0.00160 0.00820
O12 -0.00107 0.02640 0.00779
Ca1 -0.00304 0.00691 0.00987
Ca2 -0.00417 0.00026 0.01297
Ca3 -0.00321 0.00096 -0.00262
Ca4 0.00321 -0.00068 -0.00413
Sn1 0.00040 -0.00513 0.00043
Sn2 0.00036 0.00346 0.00137
Sn3 -0.00588 -0.00030 0.00562
Sn4 -0.00023 -0.00156 -0.00259
Sn5 0.00159 0.00162 -0.00398
Sn6 -0.00157 0.00517 -0.00407
Sn7 -0.00730 -0.00894 0.00238
Sn8 0.00187 -0.00435 -0.01023
Sn9 0.04675 0.01365 0.10657
Sn10 0.00693 0.01601 0.01350
I1 -0.00004 -0.00008 0.00417
I2 0.00035 0.00131 -0.00112
I3 -0.00133 -0.00082 0.00336
I4 -0.00095 0.00242 -0.00231

O3 moved by -0.00165 -0.00456 -0.01420
O1 -0.00100 -0.00008 0.00116
O2 -0.00299 0.00231 -0.00225
O3 0.07024 0.06605 0.16063
O4 -0.00253 -0.00100 0.00287
O5 -0.01397 0.00313 0.00817
O6 0.00360 0.00155 -0.00426
O7 -0.00375 -0.01087 -0.01620
O8 -0.01468 -0.00018 0.00912
O9 0.00040 -0.00111 -0.00057
O10 0.00040 -0.00030 -0.00417
O11 0.00179 -0.00182 -0.00701
O12 0.00101 -0.02741 -0.00949
Ca1 0.00382 -0.00651 -0.00944
Ca2 0.00369 -0.00047 -0.01277
Ca3 0.00240 -0.00127 0.00228
Ca4 -0.00323 0.00068 0.00412
Sn1 0.00462 0.00620 -0.00337
Sn2 0.00113 -0.00008 -0.00173
Sn3 0.00754 -0.00690 -0.00490
Sn4 0.00362 0.00035 0.00436
Sn5 -0.00119 0.00180 0.00254
Sn6 -0.00001 0.00205 0.00325
Sn7 0.00403 0.01021 -0.00416
Sn8 -0.00689 0.00335 0.01314
Sn9 -0.05221 -0.01837 -0.11409
Sn10 -0.00776 -0.01847 -0.01309
I1 0.00254 -0.00511 -0.00494
I2 0.00094 0.00061 -0.00233
I3 0.00001 -0.00111 0.00011
I4 -0.00157 0.00277 0.00305

O4 moved by 0.01500 -0.00001 0.00000
O1 -0.01077 -0.00139 0.01013
O2 0.00813 -0.00600 -0.02383
O3 0.00605 -0.00514 0.00208
O4 -0.12499 0.01798 0.08347
O5 -0.00132 -0.00402 0.00213
O6 -0.00147 -0.00154 0.00624
O7 0.00169 -0.00021 0.00019
O8 0.00540 0.01124 -0.00553
O9 -0.00021 0.00135 0.00018
O10 0.00130 -0.00208 -0.00209
O11 0.00256 -0.00149 0.00031
O12 0.00405 0.00177 0.00111
Ca1 0.02394 -0.00755 0.00287
Ca2 -0.00424 -0.00372 -0.00190
Ca3 0.00124 0.00166 0.00079
Ca4 0.00036 0.00005 -0.00012
Sn1 0.07979 0.00009 -0.09511
Sn2 0.01717 0.00188 0.01156
Sn3 0.00490 -0.00488 -0.00033
Sn4 0.00112 -0.00111 0.00185
Sn5 -0.00048 0.00073 0.00054
Sn6 -0.00466 0.00303 0.00390
Sn7 -0.00986 0.00088 0.00010
Sn8 -0.00297 -0.00010 0.00165
Sn9 -0.00492 -0.00340 0.00010
Sn10 -0.00090 0.00091 -0.00039
I1 0.00176 -0.00212 -0.00101
I2 0.00303 0.00141 -0.00028
I3 -0.00043 -0.00101 0.00126
I4 0.00469 0.00278 0.00015

O4 moved by -0.01500 0.00001 0.00000
O1 0.00878 0.00178 -0.00861
O2 -0.00929 0.00444 0.02403
O3 -0.00672 0.00682 -0.00265
O4 0.12376 -0.02084 -0.07808
O5 0.00256 0.00575 -0.00199
O6 0.00190 -0.00007 -0.00570
O7 0.00103 0.00093 0.00014
O8 -0.00625 -0.00775 0.00429
O9 0.00027 -0.00089 0.00123
O10 0.00071 0.00172 0.00066
O11 -0.00170 -0.00189 0.00085
O12 -0.00412 -0.00225 -0.00257
Ca1 -0.02540 0.00939 -0.00313
Ca2 0.00427 0.00366 0.00184
Ca3 -0.00207 -0.00193 -0.00117
Ca4 -0.00038 -0.00005 0.00016
Sn1 -0.07381 0.00107 0.08799
Sn2 -0.01599 0.00162 -0.01309
Sn3 -0.00333 -0.00230 0.00115
Sn4 0.00219 -0.00013 -0.00014
Sn5 0.00089 0.00269 -0.00195
Sn6 0.00309 0.00418 -0.00473
Sn7 0.00657 0.00039 -0.00180
Sn8 -0.00201 -0.00093 0.00123
Sn9 0.00457 -0.00001 0.00139
Sn10 -0.00061 -0.00432 0.00076
I1 0.00077 -0.00306 0.00029
I2 -0.00175 0.00051 -0.00318
I3 -0.00086 -0.00092 0.00219
I4 -0.00708 0.00237 0.00058

O4 moved by 0.00625 0.01363 0.00004
O1 -0.00445 0.00257 -0.01069
O2 -0.00211 -0.00513 0.00372
O3 0.00071 0.00187 0.00037
O4 -0.03532 -0.03626 0.05585
O5 -0.00339 0.00740 -0.00049
O6 0.00110 -0.00297 0.01430
O7 0.00098 0.00055 0.00102
O8 0.00951 0.00727 -0.01083
O9 0.00064 0.00190 0.00010
O10 0.00063 -0.00063 -0.00118
O11 0.00120 -0.00178 0.00122
O12 0.00019 -0.00150 -0.00068
Ca1 -0.00030 0.00859 -0.00227
Ca2 -0.00438 -0.00335 -0.00290
Ca3 0.00016 -0.00216 -0.00254
Ca4 0.00097 0.00141 0.00162
Sn1 0.03200 0.01430 -0.03909
Sn2 0.00733 0.01761 -0.01441
Sn3 0.00102 -0.00969 0.00292
Sn4 0.00047 -0.00149 0.00241
Sn5 -0.00005 0.00191 -0.00189
Sn6 -0.00194 0.00423 -0.00036
Sn7 -0.00382 0.00109 -0.00086
Sn8 -0.00189 -0.00108 0.00148
Sn9 -0.00363 -0.00210 0.00236
Sn10 0.00112 -0.00419 -0.00011
I1 0.00191 -0.00119 -0.00134
I2 0.00143 0.00147 0.00066
I3 -0.00050 -0.00073 0.00091
I4 0.00041 0.00208 0.00073

O4 moved by -0.00625 -0.01363 -0.00004
O1 0.00239 -0.00225 0.01206
O2 0.00101 0.00337 -0.00392
O3 -0.00123 -0.00035 -0.00091
O4 0.03271 0.03609 -0.05477
O5 0.00450 -0.00562 0.00059
O6 -0.00051 0.00143 -0.01353
O7 0.00174 0.00017 -0.00070
O8 -0.01018 -0.00374 0.00945
O9 -0.00059 -0.00145 0.00133
O10 0.00138 0.00025 -0.00026
O11 -0.00031 -0.00160 -0.00008
O12 -0.00022 0.00103 -0.00072
Ca1 0.00122 -0.00841 0.00268
Ca2 0.00430 0.00332 0.00287
Ca3 -0.00092 0.00185 0.00212
Ca4 -0.00097 -0.00142 -0.00163
Sn1 -0.02736 -0.01391 0.03621
Sn2 -0.00588 -0.01405 0.01282
Sn3 0.00056 0.00249 -0.00204
Sn4 0.00285 0.00027 -0.00071
Sn5 0.00042 0.00150 0.00044
Sn6 0.00036 0.00297 -0.00043
Sn7 0.00054 0.00013 -0.00086
Sn8 -0.00312 0.00007 0.00139
Sn9 0.00322 -0.00128 -0.00090
Sn10 -0.00260 0.00084 0.00049
I1 0.00058 -0.00404 0.00063
I2 -0.00018 0.00045 -0.00414
I3 -0.00079 -0.00120 0.00254
I4 -0.00294 0.00309 0.00000

O4 moved by 0.00165 0.00456 0.01420
O1 0.00464 -0.01925 0.02163
O2 -0.02449 0.01203 0.01696
O3 0.00057 -0.00026 -0.00273
O4 0.06426 0.01052 -0.33842
O5 0.00026 0.00194 -0.00592
O6 0.01464 0.01290 0.01512
O7 0.00126 0.00135 -0.00364
O8 -0.00423 -0.00825 -0.00672
O9 -0.00232 0.00061 0.00379
O10 0.00260 0.00368 0.00306
O11 -0.00049 -0.00103 0.00021
O12 -0.00137 -0.00195 -0.00027
Ca1 0.00342 0.00017 0.01450
Ca2 -0.00395 -0.00195 0.00708
Ca3 0.00098 -0.00758 0.00118
Ca4 -0.00278 -0.00011 -0.00899
Sn1 -0.07182 0.00475 0.12808
Sn2 0.00537 -0.01594 0.16175
Sn3 0.00067 0.00466 0.00414
Sn4 0.00511 0.00225 -0.00029
Sn5 -0.00342 0.00073 -0.01153
Sn6 0.00526 0.00291 -0.00832
Sn7 0.00867 -0.00237 -0.00141
Sn8 -0.00382 -0.00067 0.00229
Sn9 0.00320 0.00206 -0.00064
Sn10 -0.00047 -0.00198 0.00403
I1 0.00119 -0.00349 -0.00104
I2 -0.00223 0.00423 0.00511
I3 -0.00058 -0.00176 0.00358
I4 -0.00012 0.00181 -0.00260

O4 moved by -0.00165 -0.00456 -0.01420
O1 -0.00672 0.02007 -0.02049
O2 0.02290 -0.01350 -0.01682
O3 -0.00105 0.00174 0.00219
O4 -0.07312 -0.01145 0.33204
O5 0.00089 -0.00033 0.00606
O6 -0.01390 -0.01424 -0.01428
O7 0.00148 -0.00061 0.00389
O8 0.00327 0.01162 0.00573
O9 0.00234 -0.00013 -0.00238
O10 -0.00058 -0.00401 -0.00450
O11 0.00137 -0.00231 0.00090
O12 0.00138 0.00153 -0.00111
Ca1 -0.00256 0.00014 -0.01402
Ca2 0.00397 0.00197 -0.00700
Ca3 -0.00177 0.00724 -0.00150
Ca4 0.00278 0.00010 0.00897
Sn1 0.08296 -0.00278 -0.13875
Sn2 -0.00359 0.01771 -0.14865
Sn3 0.00089 -0.01179 -0.00343
Sn4 -0.00175 -0.00345 0.00204
Sn5 0.00378 0.00268 0.01008
Sn6 -0.00682 0.00428 0.00752
Sn7 -0.01204 0.00361 -0.00038
Sn8 -0.00119 -0.00038 0.00064
Sn9 -0.00356 -0.00548 0.00202
Sn10 -0.00103 -0.00138 -0.00361
I1 0.00134 -0.00168 0.00028
I2 0.00345 -0.00238 -0.00867
I3 -0.00073 -0.00016 -0.00013
I4 -0.00240 0.00338 0.00335

O8 moved by 0.01500 -0.00001 0.00000
O1 0.02872 0.01370 0.01686
O2 0.00093 -0.00118 -0.00128
O3 0.02610 0.01465 0.00732
O4 0.00446 0.00774 -0.00738
O5 0.01577 -0.00619 -0.00591
O6 -0.00291 -0.00207 -0.00039
O7 0.00349 0.00023 -0.00100
O8 -0.16467 -0.02174 -0.02550
O9 -0.00035 -0.00012 0.00158
O10 0.00285 -0.00030 -0.00036
O11 0.00215 -0.00270 0.00594
O12 0.00593 -0.01402 -0.00271
Ca1 -0.01055 0.00154 0.00200
Ca2 0.01635 0.00228 0.01186
Ca3 -0.00134 0.00108 0.00291
Ca4 -0.00690 -0.00048 -0.00304
Sn1 0.02295 0.00219 0.00161
Sn2 0.00134 0.00234 0.00478
Sn3 0.02990 -0.01513 0.01379
Sn4 0.00266 -0.00060 -0.00107
Sn5 0.00190 0.00204 -0.00190
Sn6 -0.00223 0.00460 -0.00055
Sn7 0.00353 0.00841 0.00027
Sn8 -0.00378 -0.00009 0.00214
Sn9 0.03130 0.01152 -0.01855
Sn10 -0.01193 -0.00633 -0.00068
I1 0.00054 -0.00193 -0.00007
I2 -0.00043 0.00101 -0.00119
I3 0.00520 -0.00039 -0.00003
I4 -0.00099 -0.00005 0.00057

O8 moved by -0.01500 0.00001 0.00000
O1 -0.03170 -0.01364 -0.01604
O2 -0.00208 -0.00055 0.00118
O3 -0.02598 -0.01274 -0.00779
O4 -0.00718 -0.00862 0.00713
O5 -0.01479 0.00808 0.00602
O6 0.00347 0.00050 0.00093
O7 -0.00077 0.00052 0.00136
O8 0.16384 0.02267 0.02830
O9 0.00041 0.00055 -0.00018
O10 -0.00084 -0.00008 -0.00110
O11 -0.00128 -0.00069 -0.00482
O12 -0.00579 0.01343 0.00118
Ca1 0.01131 -0.00116 -0.00169
Ca2 -0.01634 -0.00220 -0.01126
Ca3 0.00053 -0.00138 -0.00330
Ca4 0.00688 0.00052 0.00309
Sn1 -0.01839 -0.00189 -0.00470
Sn2 0.00013 0.00102 -0.00515
Sn3 -0.03099 0.01004 -0.01423
Sn4 0.00070 -0.00063 0.00281
Sn5 -0.00152 0.00139 0.00043
Sn6 0.00068 0.00261 -0.00029
Sn7 -0.00676 -0.00708 -0.00199
Sn8 -0.00122 -0.00092 0.00075
Sn9 -0.02841 -0.01392 0.01751
Sn10 0.01042 0.00284 0.00107
I1 0.00198 -0.00327 -0.00069
I2 0.00173 0.00092 -0.00225
I3 -0.00651 -0.00153 0.00352
I4 -0.00154 0.00520 0.00019

O8 moved by 0.00625 0.01363 0.00004
O1 0.02227 -0.00622 0.01322
O2 0.00065 -0.00286 -0.00139
O3 0.01744 0.00524 0.00424
O4 0.00956 0.00451 -0.01412
O5 0.00364 -0.00250 0.00336
O6 -0.00097 -0.00334 0.00075
O7 0.00244 0.00013 0.00029
O8 -0.08844 -0.10505 -0.00654
O9 -0.00031 -0.00302 0.00214
O10 0.00257 -0.00201 0.00026
O11 0.00025 -0.00458 0.00439
O12 0.00010 -0.01487 0.00374
Ca1 -0.00673 0.00647 0.00070
Ca2 0.00957 0.00873 0.00713
Ca3 -0.00106 0.00239 -0.00084
Ca4 -0.00424 0.00310 -0.00363
Sn1 0.00734 0.04430 0.01204
Sn2 0.00090 0.00142 0.00868
Sn3 -0.00383 0.02678 -0.01120
Sn4 0.00184 0.00262 0.00142
Sn5 0.00166 0.00438 -0.00361
Sn6 -0.00175 0.00520 -0.00024
Sn7 0.00860 0.00424 -0.00197
Sn8 -0.00290 0.00275 0.00192
Sn9 0.02312 0.02636 -0.01869
Sn10 -0.00397 -0.00872 -0.00057
I1 0.00074 -0.00089 0.00146
I2 0.00256 0.00324 0.00117
I3 0.00192 -0.00097 -0.00293
I4 -0.00298 0.00316 -0.00119

O8 moved by -0.00625 -0.01363 -0.00004
O1 -0.02468 0.00668 -0.01200
O2 -0.00182 0.00117 0.00128
O3 -0.01773 -0.00373 -0.00481
O4 -0.01254 -0.00542 0.01406
O5 -0.00238 0.00422 -0.00328
O6 0.00154 0.00182 -0.00024
O7 0.00030 0.00060 -0.00002
O8 0.08931 0.11498 0.00802
O9 0.00034 0.00348 -0.00074
O10 -0.00056 0.00165 -0.00171
O11 0.00062 0.00122 -0.00335
O12 -0.00010 0.01437 -0.00512
Ca1 0.00755 -0.00621 -0.00033
Ca2 -0.00964 -0.00893 -0.00701
Ca3 0.00027 -0.00271 0.00049
Ca4 0.00425 -0.00311 0.00365
Sn1 -0.00508 -0.04948 -0.01645
Sn2 0.00057 0.00192 -0.00915
Sn3 0.00527 -0.03410 0.01202
Sn4 0.00152 -0.00387 0.00028
Sn5 -0.00129 -0.00099 0.00220
Sn6 0.00020 0.00198 -0.00059
Sn7 -0.01201 -0.00305 0.00026
Sn8 -0.00211 -0.00377 0.00098
Sn9 -0.02201 -0.02956 0.01895
Sn10 0.00243 0.00538 0.00098
I1 0.00178 -0.00427 -0.00214
I2 -0.00124 -0.00136 -0.00465
I3 -0.00324 -0.00095 0.00644
I4 0.00049 0.00200 0.00197

O8 moved by 0.00165 0.00456 0.01420
O1 0.01392 0.00146 0.00294
O2 -0.00129 -0.00117 -0.00020
O3 0.01550 0.00836 -0.01193
O4 -0.00251 -0.00733 -0.00765
O5 -0.00442 0.00702 -0.00613
O6 -0.00283 -0.00372 0.00912
O7 0.00141 0.00109 -0.00033
O8 -0.05152 -0.02952 -0.11983
O9 -0.00098 0.00057 0.00225
O10 0.00249 0.00038 0.00091
O11 0.00547 -0.00095 0.01307
O12 0.00196 0.00129 -0.00152
Ca1 -0.00054 0.00157 0.00360
Ca2 0.01408 0.00569 0.02917
Ca3 0.00288 -0.00143 -0.00239
Ca4 -0.00024 -0.00076 -0.00376
Sn1 0.01170 0.04123 0.02673
Sn2 0.00280 0.00376 0.00025
Sn3 0.02264 -0.01559 0.02840
Sn4 0.00381 -0.00124 -0.00231
Sn5 0.00085 0.00229 -0.00652
Sn6 -0.00250 0.00529 -0.00243
Sn7 0.00165 0.00138 0.00051
Sn8 -0.00531 -0.00298 -0.00037
Sn9 -0.02633 -0.01136 0.03960
Sn10 -0.00115 -0.00606 0.00221
I1 0.00137 0.00066 0.00361
I2 0.00113 0.00134 -0.00003
I3 -0.00334 -0.00097 0.00497
I4 -0.00071 -0.00029 -0.00193

O8 moved by -0.00165 -0.00456 -0.01420
O1 -0.01623 -0.00109 -0.00144
O2 0.00013 -0.00055 0.00008
O3 -0.01588 -0.00680 0.01132
O4 -0.00024 0.00664 0.00731
O5 0.00552 -0.00532 0.00621
O6 0.00331 0.00209 -0.00842
O7 0.00133 -0.00035 0.00064
O8 0.04909 0.03371 0.11506
O9 0.00102 -0.00009 -0.00082
O10 -0.00045 -0.00073 -0.00233
O11 -0.00449 -0.00239 -0.01166
O12 -0.00199 -0.00169 0.00006
Ca1 0.00130 -0.00124 -0.00320
Ca2 -0.01235 -0.00546 -0.02612
Ca3 -0.00362 0.00108 0.00199
Ca4 0.00025 0.00075 0.00374
Sn1 -0.00739 -0.04178 -0.02957
Sn2 -0.00127 -0.00033 -0.00061
Sn3 -0.02114 0.00856 -0.02728
Sn4 -0.00046 -0.00002 0.00396
Sn5 -0.00045 0.00111 0.00498
Sn6 0.00090 0.00194 0.00157
Sn7 -0.00497 -0.00016 -0.00219
Sn8 0.00027 0.00189 0.00323
Sn9 0.02669 0.00823 -0.03820
Sn10 -0.00038 0.00267 -0.00181
I1 0.00116 -0.00578 -0.00425
I2 0.00017 0.00060 -0.00342
I3 0.00202 -0.00095 -0.00145
I4 -0.00181 0.00545 0.00263

O9 moved by 0.01500 -0.00001 0.00000
O1 -0.00493 -0.00090 -0.00402
O2 -0.00053 0.00229 -0.00029
O3 0.00022 0.00042 -0.00062
O4 -0.00160 0.00042 -0.00282
O5 0.00081 -0.00002 0.00249
O6 -0.00635 0.00605 -0.00223
O7 0.00545 -0.00128 -0.00129
O8 -0.00083 0.00151 -0.00151
O9 -0.10472 -0.01221 0.02530
O10 0.01981 0.00259 0.00233
O11 0.00635 -0.00435 0.00278
O12 0.00610 0.00041 -0.00509
Ca1 0.00041 -0.00028 0.00150
Ca2 -0.00027 0.00077 0.00209
Ca3 -0.00284 -0.00344 -0.01324
Ca4 0.01225 -0.00019 -0.00231
Sn1 0.00385 -0.00096 0.00014
Sn2 0.00308 0.00033 0.00119
Sn3 0.00228 -0.00165 0.00090
Sn4 0.04278 0.05273 -0.00149
Sn5 0.03749 -0.03922 0.00160
Sn6 -0.00508 0.00047 -0.00176
Sn7 -0.00288 -0.00170 -0.00047
Sn8 -0.00961 0.00504 0.00040
Sn9 -0.00131 0.00011 0.00104
Sn10 -0.00125 -0.00140 0.00068
I1 0.00052 -0.00243 -0.00477
I2 -0.00051 0.00318 -0.00233
I3 0.00244 -0.00904 0.00172
I4 -0.00109 0.00273 0.00006

O9 moved by -0.01500 0.00001 0.00000
O1 0.00299 0.00126 0.00544
O2 -0.00061 -0.00406 0.00017
O3 -0.00078 0.00114 0.00007
O4 -0.00112 -0.00116 0.00256
O5 0.00036 0.00173 -0.00242
O6 0.00694 -0.00751 0.00283
O7 -0.00271 0.00200 0.00150
O8 -0.00006 0.00186 0.00040
O9 0.10609 0.01292 -0.02478
O10 -0.01809 -0.00309 -0.00380
O11 -0.00539 0.00080 -0.00169
O12 -0.00625 -0.00087 0.00374
Ca1 0.00037 0.00060 -0.00113
Ca2 0.00031 -0.00078 -0.00210
Ca3 0.00177 0.00309 0.01270
Ca4 -0.01350 0.00014 0.00347
Sn1 0.00116 0.00198 -0.00304
Sn2 -0.00166 0.00306 -0.00159
Sn3 -0.00073 -0.00555 -0.00007
Sn4 -0.03950 -0.05233 0.00309
Sn5 -0.03670 0.04087 -0.00306
Sn6 0.00353 0.00683 0.00093
Sn7 -0.00042 0.00296 -0.00126
Sn8 0.00472 -0.00604 0.00254
Sn9 0.00095 -0.00353 0.00039
Sn10 -0.00023 -0.00199 -0.00026
I1 0.00195 -0.00274 0.00407
I2 0.00181 -0.00126 -0.00110
I3 -0.00375 0.00721 0.00174
I4 -0.00144 0.00245 0.00068

O9 moved by 0.00625 0.01363 0.00004
O1 -0.00305 -0.00272 0.00010
O2 -0.00096 0.00066 0.00220
O3 0.00031 -0.00029 0.00111
O4 -0.00045 0.00117 -0.00142
O5 -0.00037 -0.00106 0.00368
O6 0.00363 0.02190 0.01789
O7 0.00492 -0.00243 -0.00167
O8 -0.00091 -0.00151 0.00040
O9 -0.05902 -0.20934 0.01251
O10 0.01575 -0.00415 0.00009
O11 -0.00967 -0.01164 0.00720
O12 0.00315 -0.00195 -0.00255
Ca1 0.00026 0.00090 -0.00068
Ca2 0.00185 0.00390 -0.00521
Ca3 -0.00528 0.00712 -0.01062
Ca4 0.00423 0.00703 0.00099
Sn1 0.00220 0.00287 -0.00031
Sn2 -0.00180 -0.01005 -0.00082
Sn3 0.00203 -0.00021 -0.00049
Sn4 0.05915 0.13271 0.00048
Sn5 -0.00749 0.04913 -0.01315
Sn6 0.00139 0.00078 0.00014
Sn7 -0.00086 0.00089 0.00079
Sn8 -0.00366 0.01197 0.00245
Sn9 -0.00094 0.00098 -0.00056
Sn10 -0.00115 -0.00182 0.00080
I1 0.00384 -0.00463 -0.01197
I2 0.00071 0.00278 -0.00449
I3 -0.00632 0.00450 0.00358
I4 -0.00148 0.00253 -0.00046

O9 moved by -0.00625 -0.01363 -0.00004
O1 0.00103 0.00304 0.00126
O2 -0.00018 -0.00236 -0.00233
O3 -0.00086 0.00184 -0.00166
O4 -0.00229 -0.00190 0.00111
O5 0.00153 0.00274 -0.00354
O6 -0.00287 -0.02370 -0.01753
O7 -0.00213 0.00313 0.00192
O8 0.00002 0.00486 -0.00152
O9 0.05203 0.20041 -0.00983
O10 -0.01371 0.00382 -0.00152
O11 0.01042 0.00831 -0.00613
O12 -0.00314 0.00148 0.00111
Ca1 0.00052 -0.00058 0.00106
Ca2 -0.00183 -0.00389 0.00515
Ca3 0.00424 -0.00755 0.01003
Ca4 -0.00438 -0.00698 -0.00085
Sn1 0.00281 -0.00186 -0.00256
Sn2 0.00325 0.01338 0.00046
Sn3 -0.00044 -0.00692 0.00132
Sn4 -0.05035 -0.12141 0.00058
Sn5 0.00966 -0.04855 0.01166
Sn6 -0.00291 0.00635 -0.00091
Sn7 -0.00247 0.00031 -0.00252
Sn8 -0.00126 -0.01288 0.00046
Sn9 0.00056 -0.00435 0.00199
Sn10 -0.00035 -0.00156 -0.00040
I1 -0.00133 -0.00065 0.01103
I2 0.00058 -0.00087 0.00107
I3 0.00489 -0.00632 -0.00010
I4 -0.00104 0.00265 0.00119

O9 moved by 0.00165 0.00456 0.01420
O1 -0.00121 0.00217 0.01108
O2 0.00083 0.00170 0.00022
O3 -0.00026 0.00116 0.00125
O4 -0.00155 -0.00030 0.00280
O5 0.00037 0.00143 0.00500
O6 -0.00069 0.02624 0.00869
O7 0.00414 -0.00128 0.00007
O8 0.00026 0.00174 0.00086
O9 0.00883 -0.06667 -0.05538
O10 0.00503 -0.00136 -0.00498
O11 -0.00492 0.00049 0.00041
O12 -0.00334 -0.00081 0.00175
Ca1 0.00111 0.00007 -0.00284
Ca2 0.00239 -0.00043 -0.00447
Ca3 -0.01019 -0.00010 -0.00529
Ca4 -0.00669 0.00403 0.01610
Sn1 0.00008 0.00317 -0.00592
Sn2 -0.00183 -0.00457 -0.00144
Sn3 0.00028 -0.00733 -0.00255
Sn4 0.01568 0.03905 0.01473
Sn5 0.00074 0.00550 0.01511
Sn6 -0.00031 0.00126 0.00195
Sn7 -0.00146 0.00193 -0.00105
Sn8 -0.00124 0.00322 0.00341
Sn9 -0.00021 -0.00242 -0.00046
Sn10 -0.00076 -0.00187 -0.00105
I1 -0.00240 -0.01007 0.00148
I2 0.00129 0.00020 -0.00160
I3 -0.00276 0.00119 0.00101
I4 -0.00121 0.00266 0.00107

O9 moved by -0.00165 -0.00456 -0.01420
O1 -0.00086 -0.00178 -0.00942
O2 -0.00201 -0.00346 -0.00030
O3 -0.00031 0.00040 -0.00181
O4 -0.00119 -0.00044 -0.00307
O5 0.00078 0.00030 -0.00492
O6 0.00129 -0.02837 -0.00832
O7 -0.00146 0.00203 0.00025
O8 -0.00112 0.00164 -0.00200
O9 -0.00764 0.06752 0.05732
O10 -0.00302 0.00100 0.00356
O11 0.00581 -0.00392 0.00075
O12 0.00328 0.00036 -0.00315
Ca1 -0.00030 0.00025 0.00319
Ca2 -0.00242 0.00044 0.00447
Ca3 0.00906 -0.00035 0.00440
Ca4 0.00605 -0.00407 -0.01568
Sn1 0.00489 -0.00210 0.00297
Sn2 0.00331 0.00796 0.00102
Sn3 0.00125 0.00007 0.00337
Sn4 -0.01233 -0.04015 -0.01345
Sn5 -0.00043 -0.00194 -0.01648
Sn6 -0.00121 0.00593 -0.00280
Sn7 -0.00188 -0.00069 -0.00066
Sn8 -0.00374 -0.00424 -0.00055
Sn9 -0.00018 -0.00099 0.00193
Sn10 -0.00072 -0.00152 0.00144
I1 0.00495 0.00496 -0.00227
I2 0.00001 0.00172 -0.00187
I3 0.00144 -0.00309 0.00241
I4 -0.00131 0.00251 -0.00034

Ca1 moved by 0.01500 -0.00001 0.00000
O1 0.00776 0.00018 -0.00311
O2 0.01132 -0.00077 0.00190
O3 0.01189 0.00066 -0.00524
O4 0.02447 -0.01333 0.00433
O5 0.01715 0.00271 0.00388
O6 -0.00380 -0.00245 -0.00170
O7 0.00301 0.00021 0.00147
O8 -0.01137 -0.00118 0.00069
O9 0.00004 0.00007 0.00149
O10 0.00234 -0.00100 -0.00148
O11 -0.00051 -0.00200 0.00419
O12 -0.00246 -0.00440 -0.00935
Ca1 -0.12346 0.02162 -0.00111
Ca2 0.01632 -0.00319 -0.00628
Ca3 -0.00128 0.00574 0.00675
Ca4 -0.00719 -0.00072 -0.00126
Sn1 0.02962 -0.00904 -0.01581
Sn2 0.00657 -0.00272 0.01902
Sn3 0.01272 0.01076 -0.00817
Sn4 0.00227 -0.00040 -0.00041
Sn5 0.00229 0.00193 -0.00085
Sn6 -0.00305 0.00427 -0.00214
Sn7 0.00504 0.00983 0.00385
Sn8 -0.00238 -0.00078 0.00023
Sn9 0.01568 -0.00827 0.01272
Sn10 -0.01340 -0.00901 -0.00170
I1 0.00063 -0.00206 0.00006
I2 0.00041 0.00106 -0.00120
I3 -0.00033 -0.00119 0.00224
I4 -0.00030 0.00346 -0.00302

Ca1 moved by -0.01500 0.00001 0.00000
O1 -0.00910 0.00025 0.00377
O2 -0.01246 -0.00101 -0.00183
O3 -0.01347 0.00188 0.00458
O4 -0.02487 0.01104 -0.00409
O5 -0.01562 -0.00031 -0.00376
O6 0.00438 0.00090 0.00219
O7 -0.00030 0.00054 -0.00117
O8 0.01049 0.00452 -0.00174
O9 0.00000 0.00038 -0.00009
O10 -0.00033 0.00068 0.00006
O11 0.00137 -0.00137 -0.00310
O12 0.00215 0.00391 0.00779
Ca1 0.12230 -0.02125 0.00196
Ca2 -0.01652 0.00330 0.00642
Ca3 0.00041 -0.00607 -0.00712
Ca4 0.00720 0.00073 0.00133
Sn1 -0.02425 0.00983 0.01262
Sn2 -0.00516 0.00604 -0.01918
Sn3 -0.01117 -0.01774 0.00888
Sn4 0.00106 -0.00082 0.00213
Sn5 -0.00192 0.00148 -0.00059
Sn6 0.00158 0.00290 0.00125
Sn7 -0.00836 -0.00868 -0.00563
Sn8 -0.00260 -0.00025 0.00266
Sn9 -0.01617 0.00501 -0.01148
Sn10 0.01202 0.00555 0.00211
I1 0.00190 -0.00312 -0.00079
I2 0.00089 0.00087 -0.00226
I3 -0.00096 -0.00074 0.00121
I4 -0.00248 0.00156 0.00387

Ca1 moved by 0.00625 0.01363 0.00004
O1 0.00247 0.01263 -0.00257
O2 0.00424 0.00871 0.00244
O3 -0.00194 0.01316 0.00089
O4 0.00120 0.00663 -0.00133
O5 0.01207 0.01664 0.00866
O6 -0.00067 0.00186 -0.00063
O7 0.00371 -0.00246 -0.00576
O8 -0.00377 0.00630 -0.00068
O9 -0.00037 0.00109 0.00068
O10 0.00148 0.00164 -0.00227
O11 0.00116 0.00023 0.00009
O12 -0.00408 0.00667 -0.00670
Ca1 -0.03189 -0.08325 0.00762
Ca2 0.00119 -0.00534 0.00177
Ca3 0.00467 0.00352 0.01418
Ca4 -0.00341 -0.00339 0.00212
Sn1 0.00387 -0.00944 0.00328
Sn2 -0.00197 -0.00133 -0.00530
Sn3 0.02015 0.00491 -0.01634
Sn4 0.00161 -0.00110 -0.00078
Sn5 0.00015 0.00046 -0.00023
Sn6 -0.00078 0.00173 -0.00149
Sn7 0.00563 0.00792 0.00550
Sn8 -0.00382 -0.00170 0.00439
Sn9 -0.00021 -0.00885 -0.00394
Sn10 -0.01230 0.02211 0.00141
I1 0.00085 -0.00283 -0.00037
I2 0.00089 -0.00061 -0.00361
I3 -0.00035 -0.00126 0.00258
I4 0.00022 0.00536 -0.00360

Ca1 moved by -0.00625 -0.01363 -0.00004
O1 -0.00434 -0.01220 0.00385
O2 -0.00542 -0.01047 -0.00260
O3 0.00126 -0.01150 -0.00148
O4 -0.00402 -0.00727 0.00098
O5 -0.00940 -0.01214 -0.00827
O6 0.00125 -0.00338 0.00118
O7 -0.00093 0.00316 0.00599
O8 0.00287 -0.00288 -0.00042
O9 0.00041 -0.00062 0.00071
O10 0.00054 -0.00196 0.00082
O11 -0.00030 -0.00358 0.00104
O12 0.00384 -0.00724 0.00513
Ca1 0.03181 0.08027 -0.00703
Ca2 -0.00112 0.00533 -0.00178
Ca3 -0.00541 -0.00381 -0.01431
Ca4 0.00341 0.00342 -0.00203
Sn1 0.00096 0.01049 -0.00608
Sn2 0.00336 0.00479 0.00478
Sn3 -0.01825 -0.01200 0.01681
Sn4 0.00172 -0.00012 0.00252
Sn5 0.00023 0.00293 -0.00122
Sn6 -0.00073 0.00545 0.00060
Sn7 -0.00906 -0.00671 -0.00732
Sn8 -0.00119 0.00065 -0.00146
Sn9 -0.00008 0.00539 0.00543
Sn10 0.01056 -0.02510 -0.00103
I1 0.00167 -0.00234 -0.00037
I2 0.00040 0.00255 0.00019
I3 -0.00093 -0.00067 0.00087
I4 -0.00311 -0.00045 0.00451

Ca1 moved by 0.00165 0.00456 0.01420
O1 0.00442 0.00375 0.01213
O2 0.00188 0.00840 0.01630
O3 -0.00125 0.00627 0.00942
O4 0.00151 -0.00156 0.01449
O5 0.00399 0.00702 0.01636
O6 -0.00446 -0.00157 -0.00133
O7 0.00302 -0.00346 0.00032
O8 0.00052 0.00302 0.00263
O9 0.00112 -0.00096 -0.00201
O10 0.00020 -0.00509 -0.00632
O11 0.00367 -0.00308 -0.00159
O12 -0.01367 -0.00296 -0.00449
Ca1 -0.00866 -0.01936 -0.09041
Ca2 -0.00371 0.00067 -0.00384
Ca3 0.00798 0.01282 0.00963
Ca4 -0.00039 0.00245 0.02121
Sn1 -0.00995 0.00745 -0.00899
Sn2 0.01770 -0.01009 0.00464
Sn3 -0.00182 -0.01485 -0.00650
Sn4 0.00020 -0.00112 0.00215
Sn5 -0.00100 0.00229 0.00327
Sn6 -0.00759 0.00473 0.01321
Sn7 0.00550 0.01189 0.00021
Sn8 -0.00313 0.00179 0.00398
Sn9 0.00879 -0.01223 0.00184
Sn10 -0.00522 0.00465 -0.00583
I1 0.00104 -0.00274 -0.00035
I2 0.00149 -0.00109 -0.00422
I3 -0.00045 -0.00036 0.00033
I4 -0.00173 0.00333 0.00378

Ca1 moved by -0.00165 -0.00456 -0.01420
O1 -0.00574 -0.00331 -0.01166
O2 -0.00261 -0.01004 -0.01351
O3 0.00076 -0.00479 -0.01007
O4 -0.00443 0.00091 -0.01484
O5 -0.00259 -0.00489 -0.01623
O6 0.00496 0.00002 0.00190
O7 -0.00028 0.00411 0.00003
O8 -0.00141 0.00034 -0.00378
O9 -0.00110 0.00140 0.00342
O10 0.00185 0.00469 0.00486
O11 -0.00275 -0.00031 0.00269
O12 0.01337 0.00236 0.00250
Ca1 0.00826 0.01938 0.08942
Ca2 0.00374 -0.00069 0.00375
Ca3 -0.00857 -0.01286 -0.00984
Ca4 0.00045 -0.00247 -0.02158
Sn1 0.01496 -0.00639 0.00623
Sn2 -0.01598 0.01326 -0.00507
Sn3 0.00331 0.00762 0.00745
Sn4 0.00313 -0.00010 -0.00043
Sn5 0.00136 0.00111 -0.00471
Sn6 0.00596 0.00243 -0.01379
Sn7 -0.00894 -0.01075 -0.00192
Sn8 -0.00190 -0.00277 -0.00108
Sn9 -0.00922 0.00894 -0.00029
Sn10 0.00374 -0.00814 0.00609
I1 0.00149 -0.00244 -0.00036
I2 -0.00021 0.00307 0.00077
I3 -0.00084 -0.00158 0.00313
I4 -0.00077 0.00186 -0.00307

Ca2 moved by 0.01500 -0.00001 0.00000
O1 -0.00310 -0.00009 0.00030
O2 -0.00973 0.00211 -0.00212
O3 0.02462 0.00307 -0.00863
O4 -0.00561 -0.00313 -0.00292
O5 -0.00850 0.00375 -0.00188
O6 0.02360 0.00089 -0.00657
O7 -0.00290 -0.00250 -0.00266
O8 0.01586 0.00468 0.01016
O9 -0.00027 0.00236 0.00258
O10 -0.00105 -0.00047 -0.00117
O11 0.01683 0.00138 0.01197
O12 -0.00030 0.00193 0.00118
Ca1 0.01690 -0.00615 -0.00372
Ca2 -0.10348 -0.00652 0.00885
Ca3 0.01594 -0.00634 -0.00395
Ca4 0.00213 0.00007 -0.00046
Sn1 0.00464 0.00736 0.00630
Sn2 0.01178 0.01031 -0.00223
Sn3 0.00690 -0.00710 0.00636
Sn4 0.00056 -0.00161 -0.00050
Sn5 -0.01136 -0.00033 -0.01176
Sn6 0.00529 0.00008 0.00566
Sn7 -0.00277 -0.00039 -0.00218
Sn8 -0.00045 0.00635 0.00928
Sn9 -0.01185 -0.00375 -0.01025
Sn10 0.01033 0.00708 -0.00195
I1 0.00428 -0.00906 0.00049
I2 0.00066 0.00090 -0.00239
I3 -0.00063 -0.00103 0.00106
I4 0.00170 -0.00388 0.00118

Ca2 moved by 0.00625 0.01363 0.00004
O1 -0.00272 0.00239 -0.00021
O2 -0.00408 0.00210 0.00010
O3 0.01513 0.00914 -0.00640
O4 -0.00646 -0.00331 -0.00219
O5 -0.00296 0.00383 0.00024
O6 0.01491 0.00745 -0.00511
O7 -0.00382 -0.00263 -0.00192
O8 0.00847 0.01092 0.00667
O9 0.00062 0.00469 -0.00017
O10 -0.00070 0.00205 -0.00165
O11 0.00931 0.00739 0.00788
O12 0.00057 0.00421 -0.00157
Ca1 0.00423 -0.00641 0.00086
Ca2 -0.04909 -0.07554 0.00512
Ca3 0.00352 -0.00676 0.00047
Ca4 0.00035 -0.00017 0.00094
Sn1 0.00785 0.00429 0.00845
Sn2 0.01162 0.01102 -0.00454
Sn3 0.00278 -0.00789 0.00037
Sn4 -0.00023 -0.00017 0.00577
Sn5 -0.00571 -0.00579 -0.00922
Sn6 0.00115 -0.00067 -0.00048
Sn7 -0.00355 0.00104 0.00402
Sn8 0.00287 0.00326 0.01152
Sn9 -0.00616 -0.00924 -0.00766
Sn10 0.01028 0.00771 -0.00429
I1 -0.00324 0.01700 -0.00346
I2 0.00088 0.00041 -0.00211
I3 -0.00041 -0.00152 0.00134
I4 -0.00542 0.02119 -0.00277

Ca2 moved by 0.00165 0.00456 0.01420
O1 -0.00509 -0.00206 -0.00228
O2 -0.00045 0.00084 0.00409
O3 -0.00524 0.00426 0.01159
O4 -0.00471 -0.00347 0.00717
O5 0.00073 0.00254 0.00420
O6 -0.00503 0.00253 0.01250
O7 -0.00201 -0.00277 0.00751
O8 0.01217 0.00679 0.02550
O9 0.00222 -0.00465 -0.00233
O10 -0.00308 -0.00243 -0.00372
O11 0.01472 0.00367 0.02996
O12 0.00215 -0.00507 -0.00372
Ca1 -0.00482 0.00276 -0.00402
Ca2 -0.00506 -0.02305 -0.16054
Ca3 -0.00556 0.00243 -0.00446
Ca4 -0.00102 0.00146 0.00625
Sn1 0.01422 0.01671 0.00474
Sn2 -0.00179 -0.00417 -0.00874
Sn3 0.01195 -0.01171 0.00619
Sn4 0.00025 0.00375 0.00414
Sn5 -0.01304 -0.00316 0.02996
Sn6 0.01051 -0.00461 0.00544
Sn7 -0.00308 0.00493 0.00245
Sn8 0.00939 0.01591 0.00775
Sn9 -0.01313 -0.00637 0.03092
Sn10 -0.00333 -0.00756 -0.00837
I1 -0.00041 0.00422 0.00087
I2 0.00138 0.00045 -0.00407
I3 0.00008 -0.00149 -0.00060
I4 -0.00291 0.00933 0.00161

Ca4 moved by 0.01500 -0.00001 0.00000
O1 0.02011 0.01156 0.02646
O2 0.00205 -0.00276 -0.00315
O3 0.00063 0.00242 0.00248
O4 -0.00098 0.00054 -0.00342
O5 0.00320 -0.00103 -0.00301
O6 0.00121 0.00087 0.00306
O7 0.00172 0.00127 -0.00312
O8 -0.00731 0.00017 0.00046
O9 0.01361 -0.00088 -0.00781
O10 0.02137 0.01056 0.02352
O11 -0.00646 -0.00320 0.00159
O12 0.01214 -0.00141 -0.00793
Ca1 -0.00679 -0.00030 0.00067
Ca2 0.00213 -0.00059 -0.00113
Ca3 -0.00761 -0.00060 0.00039
Ca4 -0.12554 -0.02374 -0.03887
Sn1 0.01474 -0.00567 0.00983
Sn2 -0.00144 0.00197 0.00042
Sn3 0.00571 0.00607 0.00570
Sn4 0.01383 0.01432 -0.00701
Sn5 0.01162 -0.00960 -0.00832
Sn6 0.00418 0.01323 0.00486
Sn7 0.01044 0.01542 -0.00862
Sn8 0.00971 -0.00666 0.01260
Sn9 0.01116 -0.01290 -0.00676
Sn10 -0.00293 -0.00140 0.00080
I1 0.00010 -0.00231 0.00101
I2 0.00153 -0.00311 0.00006
I3 0.00030 -0.00511 0.00351
I4 -0.00242 0.00286 0.00173

Ca4 moved by 0.00625 0.01363 0.00004
O1 0.01543 0.01387 0.02444
O2 0.00152 -0.00240 -0.00284
O3 0.00035 0.00146 0.00019
O4 -0.00117 0.00141 -0.00209
O5 0.00269 -0.00068 -0.00273
O6 0.00090 -0.00011 0.00073
O7 0.00156 0.00215 -0.00181
O8 -0.00378 0.00438 -0.00188
O9 0.00530 0.00681 -0.00094
O10 0.01680 0.01354 0.02195
O11 -0.00288 0.00097 -0.00075
O12 0.00511 0.00640 -0.00224
Ca1 -0.00327 -0.00316 0.00387
Ca2 0.00095 -0.00044 0.00100
Ca3 -0.00405 -0.00344 0.00358
Ca4 -0.07409 -0.08595 -0.03647
Sn1 0.00657 -0.00979 0.00257
Sn2 -0.00077 0.00340 0.00010
Sn3 0.00755 0.00579 0.00687
Sn4 0.01676 0.00560 -0.00806
Sn5 -0.00010 -0.00287 0.00025
Sn6 0.00591 0.01294 0.00594
Sn7 0.01327 0.00685 -0.00965
Sn8 0.00161 -0.01082 0.00549
Sn9 -0.00041 -0.00634 0.00167
Sn10 -0.00228 0.00003 0.00049
I1 0.00059 -0.00191 0.00097
I2 -0.00330 0.01998 -0.00766
I3 -0.00484 0.01906 -0.00468
I4 -0.00193 0.00326 0.00169

Ca4 moved by 0.00165 0.00456 0.01420
O1 0.02414 0.01728 0.04578
O2 0.00088 -0.00454 -0.00729
O3 0.00059 -0.00186 -0.00349
O4 -0.00146 0.00200 -0.01024
O5 0.00203 -0.00286 -0.00715
O6 0.00110 -0.00341 -0.00295
O7 0.00131 0.00270 -0.00993
O8 -0.00425 0.00019 -0.00365
O9 -0.00100 0.00464 0.01563
O10 0.02341 0.01563 0.04114
O11 -0.00337 -0.00321 -0.00254
O12 -0.00172 0.00415 0.01478
Ca1 -0.00186 0.00173 0.02227
Ca2 -0.00017 0.00103 0.00629
Ca3 -0.00260 0.00140 0.02151
Ca4 -0.05791 -0.04862 -0.16682
Sn1 0.01482 -0.01006 0.00971
Sn2 0.00015 0.00406 0.00515
Sn3 0.00744 0.01199 0.00700
Sn4 0.00029 -0.00903 -0.00091
Sn5 -0.00520 0.00984 -0.00027
Sn6 0.00574 0.01904 0.00613
Sn7 -0.00293 -0.00775 -0.00271
Sn8 0.00967 -0.01098 0.01255
Sn9 -0.00561 0.00643 0.00111
Sn10 -0.00136 0.00071 0.00553
I1 0.00125 -0.00234 -0.00228
I2 -0.00042 0.00053 0.00183
I3 -0.00168 -0.00152 0.00533
I4 -0.00127 0.00284 -0.00154

Sn1 moved by 0.01500 -0.00001 0.00000
O1 0.07819 -0.04045 0.01584
O2 -0.00352 -0.00034 0.00181
O3 -0.00504 0.00192 -0.00231
O4 0.07475 -0.00271 -0.08781
O5 -0.00257 0.00726 0.00219
O6 0.00546 0.00190 0.00345
O7 0.00089 0.00127 -0.00148
O8 0.02046 -0.00065 0.00802
O9 0.00135 -0.00072 -0.00171
O10 -0.00137 -0.00009 -0.00261
O11 -0.00083 -0.00153 -0.00229
O12 -0.00716 0.00171 0.00084
Ca1 0.02717 -0.01041 -0.01254
Ca2 0.00206 0.00493 0.01064
Ca3 -0.00028 -0.00166 -0.00038
Ca4 0.01223 -0.00111 0.01184
Sn1 -0.22960 0.06516 0.08719
Sn2 0.00011 -0.00126 -0.01033
Sn3 -0.01910 -0.01930 -0.00611
Sn4 0.00126 -0.00128 0.00222
Sn5 -0.00234 0.00420 -0.00200
Sn6 0.00181 0.00360 0.00030
Sn7 0.02872 -0.01628 -0.01137
Sn8 -0.00208 -0.00094 0.00227
Sn9 0.01586 0.00760 -0.00704
Sn10 0.00227 -0.00310 0.00184
I1 0.00096 -0.00278 -0.00105
I2 0.00533 0.00202 -0.00250
I3 -0.00170 0.00029 0.00160
I4 -0.00329 0.00275 0.00147

Sn1 moved by -0.01500 0.00001 0.00000
O1 -0.08454 0.04535 -0.01639
O2 0.00229 -0.00136 -0.00193
O3 0.00451 -0.00039 0.00177
O4 -0.07884 0.00191 0.09202
O5 0.00371 -0.00556 -0.00203
O6 -0.00489 -0.00344 -0.00290
O7 0.00184 -0.00053 0.00177
O8 -0.02088 0.00489 -0.00905
O9 -0.00133 0.00117 0.00309
O10 0.00338 -0.00028 0.00118
O11 0.00173 -0.00185 0.00340
O12 0.00718 -0.00219 -0.00220
Ca1 -0.02671 0.01102 0.01316
Ca2 -0.00213 -0.00486 -0.01064
Ca3 -0.00049 0.00133 0.00000
Ca4 -0.01223 0.00117 -0.01195
Sn1 0.23960 -0.06920 -0.09242
Sn2 0.00137 0.00462 0.00986
Sn3 0.02075 0.01193 0.00692
Sn4 0.00207 0.00004 -0.00046
Sn5 0.00271 -0.00077 0.00064
Sn6 -0.00336 0.00361 -0.00111
Sn7 -0.03122 0.01687 0.00929
Sn8 -0.00293 -0.00007 0.00064
Sn9 -0.01624 -0.01074 0.00846
Sn10 -0.00375 -0.00028 -0.00147
I1 0.00155 -0.00239 0.00031
I2 -0.00425 -0.00022 -0.00101
I3 0.00041 -0.00222 0.00182
I4 0.00070 0.00244 -0.00076

Sn1 moved by 0.00625 0.01363 0.00004
O1 -0.00788 0.03155 -0.00309
O2 -0.00306 0.00194 0.00088
O3 -0.00900 -0.00360 -0.00423
O4 0.03010 0.01328 -0.03797
O5 0.00696 -0.00329 -0.00460
O6 0.00240 0.00241 -0.00279
O7 0.00155 -0.00001 -0.00049
O8 0.01152 0.04987 0.02891
O9 -0.00075 0.00280 0.00140
O10 0.00104 0.00224 -0.00023
O11 0.00028 0.00147 -0.00401
O12 0.00209 0.01072 -0.00032
Ca1 0.00311 -0.01038 0.00436
Ca2 0.00716 0.00295 0.01919
Ca3 -0.00059 -0.00186 0.00231
Ca4 -0.00043 -0.00814 -0.00195
Sn1 -0.03556 -0.13961 0.03148
Sn2 0.00051 0.00107 -0.00969
Sn3 -0.02414 0.04119 -0.00755
Sn4 0.00259 -0.00145 -0.00094
Sn5 -0.00077 -0.00141 0.00383
Sn6 0.00026 0.00130 0.00039
Sn7 -0.00750 -0.00361 -0.00277
Sn8 -0.00273 -0.00246 0.00143
Sn9 0.02799 0.00438 -0.01410
Sn10 -0.00207 0.00719 -0.00061
I1 0.00107 -0.00317 -0.00100
I2 -0.00161 0.00127 -0.00453
I3 -0.00161 -0.00137 0.00459
I4 -0.00093 0.00472 0.00210

Sn1 moved by -0.00625 -0.01363 -0.00004
O1 0.00563 -0.03108 0.00443
O2 0.00182 -0.00359 -0.00091
O3 0.00841 0.00518 0.00366
O4 -0.03255 -0.01341 0.03794
O5 -0.00578 0.00508 0.00471
O6 -0.00180 -0.00391 0.00334
O7 0.00119 0.00074 0.00074
O8 -0.00961 -0.03982 -0.02825
O9 0.00078 -0.00235 -0.00004
O10 0.00097 -0.00260 -0.00122
O11 0.00059 -0.00486 0.00513
O12 -0.00201 -0.01115 -0.00110
Ca1 -0.00211 0.01060 -0.00405
Ca2 -0.00710 -0.00292 -0.01904
Ca3 -0.00019 0.00151 -0.00266
Ca4 0.00054 0.00824 0.00204
Sn1 0.03781 0.13223 -0.03613
Sn2 0.00097 0.00229 0.00910
Sn3 0.02522 -0.04781 0.00823
Sn4 0.00075 0.00019 0.00269
Sn5 0.00113 0.00483 -0.00529
Sn6 -0.00180 0.00590 -0.00127
Sn7 0.00384 0.00508 0.00115
Sn8 -0.00228 0.00145 0.00149
Sn9 -0.02803 -0.00765 0.01537
Sn10 0.00058 -0.01061 0.00106
I1 0.00145 -0.00202 0.00026
I2 0.00285 0.00053 0.00111
I3 0.00032 -0.00055 -0.00112
I4 -0.00158 0.00046 -0.00137

Sn1 moved by 0.00165 0.00456 0.01420
O1 0.01136 0.00100 0.02427
O2 0.00512 -0.00446 -0.00503
O3 -0.00253 -0.00246 0.00088
O4 -0.08292 0.00376 0.13712
O5 0.00220 -0.00266 0.00491
O6 -0.00418 -0.00536 -0.01017
O7 0.00163 0.00016 0.00082
O8 0.00582 0.03105 0.03232
O9 0.00123 0.00158 -0.00375
O10 -0.00048 -0.00106 -0.00309
O11 0.00106 -0.00046 -0.00279
O12 -0.00012 0.00483 0.00098
Ca1 -0.01296 0.00802 -0.00769
Ca2 0.00977 0.00791 0.00921
Ca3 -0.00163 0.00290 0.00216
Ca4 0.01003 -0.00334 0.00913
Sn1 0.08492 -0.05041 -0.21816
Sn2 -0.00257 0.00485 0.02636
Sn3 -0.01133 0.00144 -0.01314
Sn4 -0.00021 -0.00381 0.00345
Sn5 0.00066 0.00261 0.01016
Sn6 -0.00285 0.00366 0.00391
Sn7 -0.01798 0.00335 -0.00222
Sn8 -0.00180 -0.00152 0.00228
Sn9 0.00856 -0.00301 -0.00714
Sn10 -0.00055 0.00053 -0.00104
I1 0.00106 -0.00211 -0.00169
I2 -0.00189 -0.00014 -0.00315
I3 -0.00129 -0.00063 0.00210
I4 0.00183 0.00381 0.00901

Sn1 moved by -0.00165 -0.00456 -0.01420
O1 -0.01327 -0.00060 -0.02265
O2 -0.00628 0.00277 0.00496
O3 0.00199 0.00403 -0.00140
O4 0.07384 -0.00541 -0.12942
O5 -0.00103 0.00436 -0.00471
O6 0.00475 0.00381 0.01067
O7 0.00109 0.00056 -0.00050
O8 -0.00599 -0.02573 -0.03324
O9 -0.00119 -0.00119 0.00517
O10 0.00249 0.00068 0.00164
O11 -0.00023 -0.00295 0.00396
O12 0.00011 -0.00535 -0.00242
Ca1 0.01375 -0.00772 0.00793
Ca2 -0.00961 -0.00776 -0.00922
Ca3 0.00080 -0.00319 -0.00255
Ca4 -0.01012 0.00347 -0.00906
Sn1 -0.07434 0.05046 0.20641
Sn2 0.00384 -0.00159 -0.02657
Sn3 0.01296 -0.00894 0.01389
Sn4 0.00355 0.00264 -0.00173
Sn5 -0.00027 0.00081 -0.01172
Sn6 0.00132 0.00353 -0.00475
Sn7 0.01450 -0.00191 0.00070
Sn8 -0.00317 0.00053 0.00061
Sn9 -0.00908 -0.00047 0.00867
Sn10 -0.00094 -0.00392 0.00140
I1 0.00146 -0.00307 0.00097
I2 0.00327 0.00208 -0.00031
I3 -0.00001 -0.00129 0.00133
I4 -0.00422 0.00135 -0.00809

Sn2 moved by 0.01500 -0.00001 0.00000
O1 0.00002 -0.00007 -0.00033
O2 0.04669 -0.03967 0.02151
O3 -0.00255 0.00116 -0.00055
O4 0.01525 -0.00073 0.00327
O5 0.00205 0.00309 -0.00205
O6 0.03376 0.03991 -0.00831
O7 0.00122 0.00248 -0.00022
O8 0.00019 0.00160 0.00155
O9 0.00238 -0.00364 -0.00104
O10 0.00070 0.00743 0.00258
O11 -0.01072 -0.00007 0.00094
O12 -0.00053 -0.00044 -0.00060
Ca1 0.00630 -0.00547 0.01903
Ca2 0.01105 0.00704 -0.00624
Ca3 -0.01307 -0.00696 -0.00129
Ca4 -0.00217 -0.00068 -0.00016
Sn1 0.00179 0.00055 -0.00471
Sn2 -0.12836 -0.00122 -0.02097
Sn3 -0.00032 -0.00339 0.00073
Sn4 0.00195 0.00085 -0.00083
Sn5 0.01231 0.01014 0.01476
Sn6 0.02292 -0.00511 -0.02212
Sn7 -0.00156 -0.00007 -0.00341
Sn8 0.00052 -0.00336 0.00221
Sn9 0.00039 -0.00186 0.00073
Sn10 -0.00030 -0.00289 0.00097
I1 0.00197 -0.00086 0.00113
I2 0.00158 0.00108 -0.00144
I3 0.00028 -0.00138 0.00229
I4 -0.00372 0.00253 0.00253

Sn2 moved by -0.01500 0.00001 0.00000
O1 -0.00206 0.00048 0.00170
O2 -0.05188 0.04183 -0.02218
O3 0.00199 0.00039 0.00000
O4 -0.01790 -0.00002 -0.00254
O5 -0.00092 -0.00137 0.00218
O6 -0.03226 -0.03906 0.00919
O7 0.00151 -0.00175 0.00053
O8 -0.00102 0.00181 -0.00268
O9 -0.00235 0.00407 0.00246
O10 0.00132 -0.00784 -0.00403
O11 0.01162 -0.00329 0.00019
O12 0.00049 -0.00003 -0.00080
Ca1 -0.00543 0.00588 -0.01886
Ca2 -0.01104 -0.00693 0.00621
Ca3 0.01235 0.00656 0.00090
Ca4 0.00220 0.00068 0.00018
Sn1 0.00305 0.00045 0.00197
Sn2 0.13314 -0.00207 0.01954
Sn3 0.00188 -0.00384 0.00009
Sn4 0.00137 -0.00208 0.00259
Sn5 -0.01194 -0.00661 -0.01616
Sn6 -0.02477 0.01254 0.02154
Sn7 -0.00179 0.00129 0.00162
Sn8 -0.00551 0.00234 0.00066
Sn9 -0.00079 -0.00154 0.00072
Sn10 -0.00119 -0.00049 -0.00058
I1 0.00054 -0.00435 -0.00189
I2 -0.00028 0.00085 -0.00203
I3 -0.00155 -0.00056 0.00118
I4 0.00120 0.00266 -0.00171

Sn2 moved by 0.00625 0.01363 0.00004
O1 -0.00164 0.00161 -0.00167
O2 -0.00984 0.03731 -0.00667
O3 -0.00173 -0.00035 0.00180
O4 0.00575 0.01514 -0.01921
O5 0.00167 -0.00187 0.00341
O6 0.04709 0.10195 -0.01615
O7 0.00368 -0.00235 0.00061
O8 0.00044 0.00117 0.00240
O9 -0.00024 -0.01249 -0.00234
O10 0.00382 -0.00250 -0.00194
O11 -0.00842 -0.00612 -0.00135
O12 0.00003 -0.00055 -0.00080
Ca1 -0.00104 -0.00352 -0.00220
Ca2 0.01261 0.00869 -0.01107
Ca3 -0.01242 0.02384 -0.00229
Ca4 -0.00065 0.00130 0.00172
Sn1 -0.00051 0.00107 0.00052
Sn2 -0.05645 -0.18533 0.02719
Sn3 0.00075 -0.00261 -0.00109
Sn4 0.00619 0.00770 -0.00212
Sn5 0.01413 0.01104 0.02446
Sn6 0.00042 -0.00124 0.00298
Sn7 -0.00096 0.00101 -0.00013
Sn8 -0.00248 0.00774 0.00101
Sn9 0.00004 -0.00109 -0.00059
Sn10 -0.00165 0.00038 0.00095
I1 0.00203 -0.00327 0.00228
I2 0.00104 0.00156 -0.00227
I3 -0.00020 -0.00188 0.00211
I4 -0.00148 0.00365 0.00045

Sn2 moved by -0.00625 -0.01363 -0.00004
O1 -0.00039 -0.00115 0.00304
O2 0.00835 -0.03901 0.00658
O3 0.00114 0.00195 -0.00234
O4 -0.00840 -0.01612 0.01987
O5 -0.00046 0.00362 -0.00323
O6 -0.04099 -0.09453 0.01734
O7 -0.00094 0.00310 -0.00029
O8 -0.00130 0.00228 -0.00348
O9 0.00027 0.01300 0.00372
O10 -0.00182 0.00222 0.00050
O11 0.00924 0.00282 0.00245
O12 -0.00008 0.00013 -0.00063
Ca1 0.00192 0.00370 0.00270
Ca2 -0.01241 -0.00865 0.01098
Ca3 0.01138 -0.02382 0.00194
Ca4 0.00065 -0.00131 -0.00167
Sn1 0.00542 -0.00015 -0.00329
Sn2 0.05240 0.17961 -0.02955
Sn3 0.00080 -0.00464 0.00186
Sn4 -0.00295 -0.00897 0.00396
Sn5 -0.01356 -0.00759 -0.02559
Sn6 -0.00178 0.00832 -0.00394
Sn7 -0.00240 0.00022 -0.00159
Sn8 -0.00246 -0.00886 0.00190
Sn9 -0.00041 -0.00235 0.00204
Sn10 0.00016 -0.00376 -0.00059
I1 0.00047 -0.00189 -0.00309
I2 0.00026 0.00036 -0.00118
I3 -0.00107 -0.00006 0.00133
I4 -0.00105 0.00154 0.00029

Sn2 moved by 0.00165 0.00456 0.01420
O1 -0.00349 0.00536 -0.00640
O2 0.00541 0.00286 0.01970
O3 -0.00272 0.00152 0.00183
O4 0.01197 -0.01428 0.14652
O5 0.00062 0.00395 0.00263
O6 0.01029 0.02333 0.01120
O7 0.00159 -0.00068 0.00420
O8 0.00451 0.00861 -0.00204
O9 0.00118 -0.00516 -0.00120
O10 0.00102 -0.00155 -0.00164
O11 -0.00301 -0.00365 0.00219
O12 0.00047 0.00009 -0.00216
Ca1 0.01767 -0.01432 0.00590
Ca2 0.00185 -0.00099 -0.01059
Ca3 -0.00580 0.01006 -0.00731
Ca4 0.00042 0.00049 0.00582
Sn1 -0.00798 -0.00474 0.02838
Sn2 -0.03298 -0.02162 -0.22025
Sn3 0.00076 -0.00854 0.00160
Sn4 0.00040 -0.00071 0.00137
Sn5 0.01257 0.01208 0.01678
Sn6 -0.00956 0.00666 0.00362
Sn7 -0.00575 0.00254 0.00089
Sn8 -0.00101 0.00075 0.00037
Sn9 -0.00242 -0.00356 0.00260
Sn10 -0.00033 -0.00049 -0.00329
I1 0.00342 -0.00011 0.00250
I2 0.00187 -0.00029 -0.00522
I3 0.00013 -0.00071 0.00081
I4 -0.00112 0.00311 0.00119

Sn2 moved by -0.00165 -0.00456 -0.01420
O1 0.00148 -0.00499 0.00785
O2 -0.00634 -0.00482 -0.01983
O3 0.00218 0.00003 -0.00241
O4 -0.01512 0.01532 -0.16048
O5 0.00053 -0.00225 -0.00255
O6 -0.00897 -0.02380 -0.01081
O7 0.00113 0.00142 -0.00392
O8 -0.00543 -0.00528 0.00092
O9 -0.00113 0.00566 0.00266
O10 0.00100 0.00123 0.00024
O11 0.00388 0.00030 -0.00100
O12 -0.00050 -0.00053 0.00076
Ca1 -0.01709 0.01485 -0.00555
Ca2 -0.00189 0.00096 0.01069
Ca3 0.00501 -0.01050 0.00689
Ca4 -0.00044 -0.00048 -0.00584
Sn1 0.01306 0.00581 -0.03170
Sn2 0.03392 0.02215 0.23437
Sn3 0.00079 0.00137 -0.00078
Sn4 0.00291 -0.00054 0.00034
Sn5 -0.01204 -0.00852 -0.01830
Sn6 0.00804 0.00053 -0.00464
Sn7 0.00241 -0.00132 -0.00263
Sn8 -0.00396 -0.00181 0.00249
Sn9 0.00206 0.00015 -0.00116
Sn10 -0.00116 -0.00290 0.00372
I1 -0.00094 -0.00513 -0.00326
I2 -0.00056 0.00222 0.00177
I3 -0.00142 -0.00121 0.00264
I4 -0.00140 0.00207 -0.00048

Sn3 moved by 0.01500 -0.00001 0.00000
O1 0.03623 0.02924 0.00175
O2 -0.00079 -0.00313 0.00270
O3 -0.01276 -0.00337 -0.00463
O4 0.00275 -0.00201 -0.00020
O5 0.04734 0.01305 -0.05912
O6 0.00212 -0.00119 -0.00063
O7 -0.00253 0.00087 0.00685
O8 0.03138 -0.01866 0.02596
O9 0.00153 0.00091 -0.00021
O10 -0.00060 -0.00089 0.00008
O11 -0.00102 -0.00209 -0.00094
O12 -0.00432 0.00416 -0.00114
Ca1 0.01235 0.01574 -0.00886
Ca2 0.00610 -0.00069 0.01141
Ca3 -0.00272 0.00090 -0.00746
Ca4 0.00497 0.00511 0.00474
Sn1 -0.01755 -0.01746 -0.00620
Sn2 -0.00036 0.00217 -0.00024
Sn3 -0.16053 -0.01394 0.05266
Sn4 -0.00022 -0.00233 0.00162
Sn5 0.00009 0.00220 -0.00076
Sn6 0.00033 0.00411 -0.00140
Sn7 -0.00366 -0.00066 -0.00006
Sn8 0.00010 -0.00056 -0.00104
Sn9 0.03470 -0.00355 -0.00645
Sn10 0.02305 -0.01131 -0.00867
I1 0.00187 -0.00288 -0.00171
I2 0.00372 0.00316 -0.00164
I3 -0.00018 -0.00043 0.00324
I4 -0.00141 0.00352 0.00035

Sn3 moved by -0.01500 0.00001 0.00000
O1 -0.03818 -0.03009 -0.00043
O2 -0.00037 0.00140 -0.00281
O3 0.01218 0.00491 0.00401
O4 -0.00548 0.00125 -0.00005
O5 -0.04760 -0.01147 0.06290
O6 -0.00154 -0.00037 0.00119
O7 0.00522 -0.00011 -0.00651
O8 -0.02950 0.01954 -0.02555
O9 -0.00147 -0.00043 0.00159
O10 0.00259 0.00052 -0.00152
O11 0.00189 -0.00129 0.00206
O12 0.00427 -0.00452 -0.00029
Ca1 -0.01155 -0.01559 0.00937
Ca2 -0.00609 0.00064 -0.01134
Ca3 0.00191 -0.00122 0.00701
Ca4 -0.00491 -0.00511 -0.00473
Sn1 0.02231 0.01862 0.00326
Sn2 0.00185 0.00121 -0.00017
Sn3 0.16058 0.01076 -0.05707
Sn4 0.00352 0.00107 0.00014
Sn5 0.00028 0.00120 -0.00069
Sn6 -0.00189 0.00308 0.00057
Sn7 0.00030 0.00186 -0.00166
Sn8 -0.00508 -0.00046 0.00393
Sn9 -0.03451 -0.00006 0.00784
Sn10 -0.02464 0.00809 0.00925
I1 0.00065 -0.00231 0.00097
I2 -0.00242 -0.00123 -0.00182
I3 -0.00120 -0.00152 0.00015
I4 -0.00111 0.00165 0.00039

Sn3 moved by 0.00625 0.01363 0.00004
O1 0.04663 0.09199 0.00109
O2 -0.00121 -0.00059 0.00309
O3 -0.00166 0.00438 -0.00106
O4 -0.00083 -0.00659 0.00960
O5 0.02564 0.02565 -0.03328
O6 0.00074 -0.00067 0.00134
O7 -0.00078 0.00144 0.00207
O8 0.00098 0.02940 -0.01152
O9 0.00242 0.00304 -0.00424
O10 -0.00203 -0.00016 -0.00308
O11 0.00073 -0.00068 0.00107
O12 -0.00468 0.00011 -0.00233
Ca1 0.01816 0.00915 -0.01658
Ca2 -0.00066 -0.00306 -0.00186
Ca3 -0.00075 -0.00185 -0.00149
Ca4 0.01081 0.00744 0.01409
Sn1 -0.01977 0.04371 -0.01314
Sn2 0.00050 0.00282 -0.00526
Sn3 -0.07543 -0.19271 0.05186
Sn4 0.00015 -0.00849 0.00067
Sn5 -0.00065 0.00192 -0.00065
Sn6 0.00015 0.00468 -0.00182
Sn7 -0.00751 0.00702 0.00141
Sn8 -0.00141 -0.00281 0.00121
Sn9 0.00215 -0.01020 0.00638
Sn10 0.00122 -0.00688 0.00066
I1 0.00133 -0.00124 -0.00048
I2 0.00469 0.00037 -0.00244
I3 0.00150 0.00092 0.00326
I4 -0.00043 0.00190 0.00141

Sn3 moved by -0.00625 -0.01363 -0.00004
O1 -0.05283 -0.10220 -0.00114
O2 0.00003 -0.00116 -0.00321
O3 0.00110 -0.00285 0.00049
O4 -0.00192 0.00592 -0.01002
O5 -0.02446 -0.02358 0.03349
O6 -0.00018 -0.00092 -0.00075
O7 0.00347 -0.00070 -0.00169
O8 -0.00168 -0.02608 0.01034
O9 -0.00238 -0.00262 0.00568
O10 0.00407 -0.00023 0.00169
O11 0.00014 -0.00274 0.00009
O12 0.00469 -0.00061 0.00089
Ca1 -0.01768 -0.00893 0.01726
Ca2 0.00061 0.00309 0.00176
Ca3 -0.00005 0.00157 0.00101
Ca4 -0.01090 -0.00746 -0.01425
Sn1 0.02521 -0.04330 0.01038
Sn2 0.00101 0.00056 0.00493
Sn3 0.08105 0.19656 -0.04982
Sn4 0.00314 0.00738 0.00133
Sn5 0.00103 0.00149 -0.00084
Sn6 -0.00172 0.00254 0.00098
Sn7 0.00411 -0.00573 -0.00308
Sn8 -0.00357 0.00183 0.00166
Sn9 -0.00274 0.00681 -0.00484
Sn10 -0.00249 0.00335 -0.00035
I1 0.00120 -0.00398 -0.00040
I2 -0.00334 0.00157 -0.00103
I3 -0.00284 -0.00285 0.00013
I4 -0.00209 0.00326 -0.00070

Sn3 moved by 0.00165 0.00456 0.01420
O1 0.01894 0.03783 0.02009
O2 0.00068 0.00166 -0.00260
O3 0.00538 0.00388 0.00363
O4 -0.00202 0.00048 0.00611
O5 -0.04716 -0.01328 0.10630
O6 -0.00102 0.00085 -0.00335
O7 0.00484 -0.00109 -0.00718
O8 0.01245 -0.00692 0.02709
O9 0.00124 0.00002 -0.00357
O10 0.00002 -0.00011 -0.00396
O11 0.00047 -0.00108 -0.00129
O12 -0.00272 0.00088 0.00092
Ca1 -0.00202 -0.01079 -0.00695
Ca2 0.00532 -0.00372 0.00503
Ca3 -0.00208 -0.00117 0.01346
Ca4 0.00844 0.00663 0.00920
Sn1 -0.01058 0.01040 -0.01630
Sn2 0.00099 0.00038 -0.00022
Sn3 0.03404 -0.03726 -0.15394
Sn4 -0.00267 -0.00103 0.00916
Sn5 -0.00006 0.00203 0.00219
Sn6 -0.00143 0.00291 0.00167
Sn7 -0.00198 0.00015 -0.00200
Sn8 -0.00155 -0.00075 0.00551
Sn9 0.00015 -0.00129 -0.00777
Sn10 -0.02152 0.00994 0.00294
I1 0.00105 -0.00384 -0.00387
I2 0.00305 0.00230 -0.00280
I3 0.00037 -0.00057 0.00091
I4 -0.00060 0.00256 0.00159

Sn3 moved by -0.00165 -0.00456 -0.01420
O1 -0.02173 -0.03924 -0.01858
O2 -0.00182 -0.00336 0.00250
O3 -0.00589 -0.00228 -0.00417
O4 -0.00074 -0.00122 -0.00633
O5 0.04370 0.01440 -0.10076
O6 0.00156 -0.00239 0.00389
O7 -0.00212 0.00184 0.00756
O8 -0.01307 0.00988 -0.02834
O9 -0.00120 0.00046 0.00498
O10 0.00199 -0.00025 0.00251
O11 0.00043 -0.00227 0.00242
O12 0.00270 -0.00135 -0.00235
Ca1 0.00286 0.01115 0.00721
Ca2 -0.00526 0.00366 -0.00511
Ca3 0.00122 0.00083 -0.01373
Ca4 -0.00850 -0.00676 -0.00915
Sn1 0.01561 -0.00906 0.01343
Sn2 0.00049 0.00301 -0.00021
Sn3 -0.02703 0.03273 0.14930
Sn4 0.00606 -0.00023 -0.00752
Sn5 0.00044 0.00135 -0.00361
Sn6 -0.00012 0.00429 -0.00250
Sn7 -0.00134 0.00106 0.00028
Sn8 -0.00345 -0.00030 -0.00263
Sn9 -0.00079 -0.00213 0.00936
Sn10 0.01990 -0.01332 -0.00259
I1 0.00146 -0.00135 0.00314
I2 -0.00178 -0.00040 -0.00069
I3 -0.00166 -0.00135 0.00254
I4 -0.00191 0.00260 -0.00084

Sn4 moved by 0.01500 -0.00001 0.00000
O1 0.00031 -0.00028 0.00530
O2 0.00077 -0.00160 0.00016
O3 -0.00105 0.00141 -0.00246
O4 -0.00190 -0.00145 0.00391
O5 -0.00143 0.00196 0.00287
O6 -0.00268 -0.00748 -0.00323
O7 -0.00684 0.00170 0.01163
O8 0.00057 0.00140 0.00165
O9 0.04110 0.04049 -0.00245
O10 -0.01180 0.00916 -0.00273
O11 0.00560 0.00732 0.00058
O12 -0.00125 0.00124 -0.00081
Ca1 0.00101 -0.00018 -0.00132
Ca2 -0.00112 -0.00155 -0.00086
Ca3 0.00632 0.00480 0.00503
Ca4 0.01212 0.01087 -0.00627
Sn1 0.00210 0.00172 -0.00379
Sn2 0.00103 0.00660 -0.00314
Sn3 -0.00107 -0.00434 -0.00375
Sn4 -0.06082 -0.04908 0.00480
Sn5 -0.00795 0.00787 0.00549
Sn6 -0.00277 -0.00192 0.00126
Sn7 -0.00227 -0.00006 -0.00049
Sn8 0.02793 -0.02071 -0.01296
Sn9 0.00017 -0.00411 0.00083
Sn10 -0.00062 -0.00093 -0.00437
I1 0.00531 -0.00096 0.00377
I2 0.00094 -0.00012 -0.00128
I3 -0.00057 -0.00410 0.00210
I4 -0.00114 0.00232 0.00055

Sn4 moved by -0.01500 0.00001 0.00000
O1 -0.00237 0.00063 -0.00384
O2 -0.00189 -0.00017 -0.00027
O3 0.00048 0.00013 0.00184
O4 -0.00084 0.00071 -0.00416
O5 0.00253 -0.00026 -0.00270
O6 0.00321 0.00583 0.00376
O7 0.00958 -0.00096 -0.01131
O8 -0.00139 0.00198 -0.00282
O9 -0.04117 -0.04186 0.00400
O10 0.01382 -0.00949 0.00130
O11 -0.00469 -0.01063 0.00054
O12 0.00121 -0.00165 -0.00060
Ca1 -0.00021 0.00050 0.00170
Ca2 0.00109 0.00160 0.00087
Ca3 -0.00707 -0.00517 -0.00545
Ca4 -0.01213 -0.01107 0.00636
Sn1 0.00290 -0.00069 0.00086
Sn2 0.00044 -0.00319 0.00272
Sn3 0.00266 -0.00280 0.00455
Sn4 0.06438 0.05024 -0.00310
Sn5 0.00821 -0.00428 -0.00691
Sn6 0.00119 0.00908 -0.00206
Sn7 -0.00107 0.00126 -0.00123
Sn8 -0.03201 0.01916 0.01551
Sn9 -0.00059 0.00064 0.00067
Sn10 -0.00085 -0.00244 0.00476
I1 -0.00274 -0.00427 -0.00440
I2 0.00035 0.00206 -0.00218
I3 -0.00166 0.00228 0.00144
I4 -0.00138 0.00286 0.00019

Sn4 moved by 0.00625 0.01363 0.00004
O1 -0.00003 0.00244 0.00760
O2 0.00005 -0.00351 0.00000
O3 -0.00070 0.00113 -0.00211
O4 -0.00203 -0.00151 0.00461
O5 0.00239 0.00245 -0.00366
O6 -0.00440 -0.01277 -0.00701
O7 -0.00180 0.00129 0.00186
O8 -0.00003 0.00479 -0.00127
O9 0.06222 0.11612 -0.00148
O10 -0.00914 0.00034 -0.00141
O11 0.00961 0.00243 0.00037
O12 -0.00264 0.00163 0.00035
Ca1 0.00082 -0.00054 -0.00078
Ca2 -0.00135 0.00023 0.00361
Ca3 0.01076 0.00536 0.01073
Ca4 0.01845 0.00459 -0.01220
Sn1 0.00176 0.00049 -0.00529
Sn2 0.00216 0.01150 -0.00419
Sn3 -0.00153 -0.01113 0.00078
Sn4 -0.06675 -0.16306 -0.00286
Sn5 -0.01234 0.03436 0.00583
Sn6 -0.00274 0.00824 -0.00225
Sn7 -0.00251 0.00091 -0.00092
Sn8 -0.00517 -0.00610 -0.00099
Sn9 0.00069 -0.00402 0.00217
Sn10 -0.00133 -0.00070 0.00002
I1 0.00270 0.00259 0.00695
I2 0.00011 -0.00070 -0.00101
I3 0.00398 0.00053 0.00161
I4 -0.00121 0.00264 0.00092

Sn4 moved by -0.00625 -0.01363 -0.00004
O1 -0.00200 -0.00214 -0.00616
O2 -0.00115 0.00175 -0.00010
O3 0.00016 0.00041 0.00157
O4 -0.00071 0.00075 -0.00476
O5 -0.00124 -0.00078 0.00380
O6 0.00493 0.01113 0.00760
O7 0.00461 -0.00060 -0.00166
O8 -0.00087 -0.00147 0.00015
O9 -0.06793 -0.12855 0.00355
O10 0.01126 -0.00086 -0.00001
O11 -0.00878 -0.00587 0.00076
O12 0.00262 -0.00210 -0.00177
Ca1 -0.00006 0.00089 0.00113
Ca2 0.00138 -0.00017 -0.00369
Ca3 -0.01169 -0.00568 -0.01124
Ca4 -0.01866 -0.00463 0.01235
Sn1 0.00328 0.00058 0.00234
Sn2 -0.00075 -0.00803 0.00369
Sn3 0.00313 0.00398 -0.00004
Sn4 0.07614 0.17516 0.00392
Sn5 0.01276 -0.03141 -0.00719
Sn6 0.00119 -0.00099 0.00142
Sn7 -0.00082 0.00032 -0.00080
Sn8 0.00003 0.00540 0.00397
Sn9 -0.00108 0.00067 -0.00076
Sn10 -0.00018 -0.00269 0.00040
I1 -0.00018 -0.00781 -0.00766
I2 0.00118 0.00264 -0.00248
I3 -0.00526 -0.00243 0.00186
I4 -0.00132 0.00254 -0.00018

Sn4 moved by 0.00165 0.00456 0.01420
O1 -0.00087 0.00213 -0.00086
O2 -0.00100 -0.00167 -0.00030
O3 0.00047 -0.00013 -0.00408
O4 -0.00063 0.00049 -0.00038
O5 0.00310 0.00040 -0.00653
O6 -0.00089 -0.00350 0.00079
O7 0.00145 0.00023 -0.00015
O8 -0.00219 0.00422 -0.00426
O9 0.01833 0.04056 0.01421
O10 0.00122 -0.00327 0.00038
O11 0.00444 -0.00223 0.00223
O12 -0.00050 0.00192 -0.00108
Ca1 -0.00068 -0.00126 0.00172
Ca2 -0.00169 0.00577 0.00288
Ca3 0.00762 0.00612 0.00244
Ca4 -0.00151 -0.00459 -0.00307
Sn1 0.00352 -0.00204 0.00059
Sn2 -0.00039 0.00238 0.00009
Sn3 0.00076 -0.00686 0.00921
Sn4 -0.01658 -0.06026 -0.04870
Sn5 -0.00169 0.00969 -0.00202
Sn6 -0.00062 0.00730 -0.00294
Sn7 -0.00158 0.00051 0.00064
Sn8 -0.01406 0.00066 0.00001
Sn9 0.00094 -0.00336 0.00458
Sn10 -0.00334 0.00048 0.00173
I1 0.00298 0.00308 0.03289
I2 0.00003 0.00035 -0.00247
I3 0.00513 0.00020 0.00330
I4 -0.00175 0.00270 -0.00082

Sn4 moved by -0.00165 -0.00456 -0.01420
O1 -0.00113 -0.00171 0.00234
O2 -0.00016 -0.00003 0.00015
O3 -0.00101 0.00169 0.00351
O4 -0.00211 -0.00122 0.00004
O5 -0.00186 0.00134 0.00654
O6 0.00144 0.00193 -0.00031
O7 0.00131 0.00050 0.00032
O8 0.00125 -0.00078 0.00311
O9 -0.01835 -0.04046 -0.01238
O10 0.00080 0.00285 -0.00182
O11 -0.00354 -0.00116 -0.00115
O12 0.00044 -0.00234 -0.00032
Ca1 0.00146 0.00154 -0.00133
Ca2 0.00168 -0.00578 -0.00285
Ca3 -0.00846 -0.00650 -0.00272
Ca4 0.00159 0.00462 0.00291
Sn1 0.00148 0.00302 -0.00348
Sn2 0.00188 0.00099 -0.00041
Sn3 0.00080 -0.00048 -0.00826
Sn4 0.01997 0.05991 0.05247
Sn5 0.00198 -0.00613 0.00067
Sn6 -0.00094 -0.00011 0.00213
Sn7 -0.00175 0.00072 -0.00237
Sn8 0.00898 -0.00156 0.00305
Sn9 -0.00128 -0.00007 -0.00314
Sn10 0.00181 -0.00383 -0.00130
I1 -0.00040 -0.00884 -0.03618
I2 0.00124 0.00155 -0.00097
I3 -0.00637 -0.00213 0.00020
I4 -0.00076 0.00247 0.00155

Sn5 moved by 0.01500 -0.00001 0.00000
O1 -0.00102 0.00119 0.00221
O2 -0.00968 0.00080 0.00342
O3 0.00002 0.00099 0.00109
O4 -0.00206 -0.00031 -0.00391
O5 -0.00111 0.00169 -0.00023
O6 0.04099 -0.00392 0.04760
O7 -0.00338 -0.00124 0.00480
O8 0.00128 0.00253 -0.00035
O9 0.03687 -0.02527 0.00547
O10 -0.01022 -0.00265 -0.00324
O11 0.03198 0.01012 -0.03596
O12 -0.00115 -0.00054 -0.00049
Ca1 0.00251 -0.00085 -0.00099
Ca2 -0.01168 -0.00117 -0.01207
Ca3 0.01551 -0.00751 0.00978
Ca4 0.01139 -0.00543 -0.00523
Sn1 -0.00004 0.00062 -0.00070
Sn2 0.01292 0.01131 0.00826
Sn3 0.00069 -0.00448 0.00044
Sn4 -0.00648 -0.01081 0.00311
Sn5 -0.15665 0.02277 -0.01836
Sn6 0.03412 -0.00968 0.00023
Sn7 -0.00127 0.00141 0.00003
Sn8 0.01364 0.02307 0.00134
Sn9 -0.00125 -0.00186 0.00094
Sn10 -0.00016 -0.00171 -0.00224
I1 0.00266 -0.00348 -0.00167
I2 0.00426 0.00147 -0.00522
I3 -0.00212 0.00022 0.00084
I4 -0.00054 0.00274 0.00112

Sn5 moved by -0.01500 0.00001 0.00000
O1 -0.00101 -0.00083 -0.00076
O2 0.00847 -0.00248 -0.00348
O3 -0.00057 0.00057 -0.00164
O4 -0.00070 -0.00044 0.00358
O5 0.00225 0.00003 0.00036
O6 -0.04086 0.00209 -0.04920
O7 0.00611 0.00197 -0.00446
O8 -0.00214 0.00085 -0.00079
O9 -0.03735 0.02773 -0.00414
O10 0.01227 0.00220 0.00182
O11 -0.02773 -0.01237 0.03426
O12 0.00111 0.00009 -0.00093
Ca1 -0.00170 0.00116 0.00135
Ca2 0.01153 0.00116 0.01215
Ca3 -0.01634 0.00729 -0.01034
Ca4 -0.01139 0.00553 0.00533
Sn1 0.00502 0.00040 -0.00219
Sn2 -0.01133 -0.00796 -0.00872
Sn3 0.00088 -0.00272 0.00038
Sn4 0.00971 0.00945 -0.00137
Sn5 0.15426 -0.02224 0.02204
Sn6 -0.03507 0.01668 -0.00119
Sn7 -0.00204 -0.00019 -0.00172
Sn8 -0.01850 -0.02383 0.00147
Sn9 0.00087 -0.00153 0.00052
Sn10 -0.00133 -0.00168 0.00261
I1 -0.00012 -0.00170 0.00093
I2 -0.00313 0.00042 0.00191
I3 0.00081 -0.00210 0.00261
I4 -0.00198 0.00245 -0.00039

Sn5 moved by 0.00625 0.01363 0.00004
O1 -0.00182 0.00118 -0.00279
O2 -0.00652 0.00310 0.00036
O3 -0.00031 0.00143 0.00002
O4 -0.00257 0.00025 -0.00273
O5 0.00009 0.00201 0.00037
O6 0.02095 0.01455 0.03016
O7 -0.00217 0.00001 0.00580
O8 0.00057 0.00460 -0.00079
O9 -0.02196 0.05620 -0.01058
O10 -0.00281 0.00262 -0.00196
O11 0.02529 0.02579 -0.03277
O12 0.00117 0.00155 -0.00211
Ca1 0.00147 -0.00159 0.00069
Ca2 -0.00675 -0.00719 -0.00709
Ca3 0.00028 -0.00764 -0.00404
Ca4 -0.00547 -0.00223 0.00676
Sn1 0.00375 -0.00361 0.00081
Sn2 0.01342 0.01161 0.01041
Sn3 0.00120 -0.00397 0.00072
Sn4 0.00381 0.02564 -0.00099
Sn5 -0.04397 -0.12110 0.00902
Sn6 0.01194 -0.00964 0.00294
Sn7 -0.00374 -0.00038 -0.00140
Sn8 0.01260 0.01140 -0.00152
Sn9 -0.00079 -0.00271 0.00116
Sn10 -0.00065 -0.00100 -0.00281
I1 0.00111 -0.00330 0.00253
I2 0.00184 0.00160 -0.00268
I3 0.00022 -0.00215 0.00110
I4 -0.00020 0.00298 0.00141

Sn5 moved by -0.00625 -0.01363 -0.00004
O1 -0.00020 -0.00081 0.00424
O2 0.00540 -0.00486 -0.00050
O3 -0.00024 0.00014 -0.00060
O4 -0.00022 -0.00102 0.00252
O5 0.00106 -0.00028 -0.00026
O6 -0.02056 -0.01590 -0.03016
O7 0.00488 0.00076 -0.00547
O8 -0.00145 -0.00119 -0.00038
O9 0.01983 -0.05278 0.01181
O10 0.00483 -0.00293 0.00054
O11 -0.02263 -0.02895 0.03232
O12 -0.00120 -0.00200 0.00070
Ca1 -0.00069 0.00191 -0.00030
Ca2 0.00671 0.00712 0.00726
Ca3 -0.00097 0.00725 0.00372
Ca4 0.00553 0.00220 -0.00680
Sn1 0.00135 0.00459 -0.00374
Sn2 -0.01203 -0.00813 -0.01103
Sn3 0.00037 -0.00325 0.00013
Sn4 -0.00058 -0.02665 0.00273
Sn5 0.04501 0.12098 -0.00806
Sn6 -0.01368 0.01687 -0.00377
Sn7 0.00027 0.00165 -0.00036
Sn8 -0.01743 -0.01248 0.00434
Sn9 0.00040 -0.00071 0.00031
Sn10 -0.00085 -0.00239 0.00319
I1 0.00143 -0.00187 -0.00327
I2 -0.00048 0.00032 -0.00082
I3 -0.00154 0.00024 0.00234
I4 -0.00230 0.00220 -0.00064

Sn5 moved by 0.00165 0.00456 0.01420
O1 -0.00115 -0.00090 -0.00267
O2 -0.00888 -0.00115 0.00071
O3 0.00127 0.00208 -0.00401
O4 -0.00056 -0.00189 -0.01135
O5 0.00006 0.00207 -0.00335
O6 0.03874 -0.00325 0.11258
O7 -0.00025 0.00228 -0.00005
O8 -0.00127 0.00009 -0.00544
O9 -0.00586 0.00519 0.01682
O10 0.00506 0.00308 0.00348
O11 -0.00906 -0.00463 0.03517
O12 0.00071 -0.00111 -0.00193
Ca1 0.00057 0.00017 0.00422
Ca2 -0.01219 -0.00638 0.03066
Ca3 0.01073 -0.01252 0.00124
Ca4 -0.00932 0.00372 0.00223
Sn1 0.00170 0.00447 0.00873
Sn2 0.01915 0.02388 0.01273
Sn3 0.00089 -0.00358 0.00338
Sn4 0.00847 0.01246 -0.00316
Sn5 -0.02697 -0.02071 -0.19080
Sn6 -0.00439 0.00857 -0.00995
Sn7 -0.00225 0.00175 0.00231
Sn8 -0.00535 -0.00926 -0.00273
Sn9 -0.00014 -0.00167 0.00329
Sn10 -0.00073 -0.00284 0.00161
I1 0.00071 -0.00155 0.00167
I2 0.00216 0.00032 -0.00370
I3 -0.00090 0.00024 0.00150
I4 -0.00095 0.00107 -0.00318

Sn5 moved by -0.00165 -0.00456 -0.01420
O1 -0.00083 0.00124 0.00413
O2 0.00781 -0.00059 -0.00089
O3 -0.00184 -0.00054 0.00346
O4 -0.00215 0.00113 0.01093
O5 0.00110 -0.00036 0.00345
O6 -0.04331 0.00068 -0.12158
O7 0.00304 -0.00152 0.00025
O8 0.00038 0.00321 0.00433
O9 0.00589 -0.00484 -0.01544
O10 -0.00301 -0.00342 -0.00491
O11 0.01074 0.00155 -0.03447
O12 -0.00077 0.00062 0.00054
Ca1 0.00022 0.00016 -0.00382
Ca2 0.01244 0.00655 -0.03114
Ca3 -0.01161 0.01227 -0.00155
Ca4 0.00928 -0.00366 -0.00237
Sn1 0.00324 -0.00335 -0.01150
Sn2 -0.01791 -0.02072 -0.01320
Sn3 0.00066 -0.00360 -0.00256
Sn4 -0.00521 -0.01380 0.00489
Sn5 0.03200 0.02502 0.20003
Sn6 0.00259 -0.00128 0.00916
Sn7 -0.00104 -0.00049 -0.00403
Sn8 0.00024 0.00806 0.00565
Sn9 -0.00021 -0.00170 -0.00187
Sn10 -0.00077 -0.00055 -0.00116
I1 0.00181 -0.00366 -0.00243
I2 -0.00076 0.00162 0.00018
I3 -0.00040 -0.00216 0.00200
I4 -0.00160 0.00413 0.00393

I1 moved by 0.01500 -0.00001 0.00000
O1 -0.00095 0.00045 0.00060
O2 -0.00022 0.00049 -0.00073
O3 0.00193 -0.00122 -0.00127
O4 -0.00087 0.00014 -0.00045
O5 0.00572 0.00243 0.00295
O6 0.00081 0.00252 -0.00051
O7 0.00732 -0.00051 0.00097
O8 -0.00116 0.00145 -0.00029
O9 -0.00067 0.00344 -0.00413
O10 0.00404 -0.00264 -0.00131
O11 0.00071 -0.00374 0.00177
O12 0.00015 -0.00055 -0.00057
Ca1 -0.00024 0.00000 0.00008
Ca2 0.00296 -0.00615 -0.00014
Ca3 0.00055 0.00107 -0.00118
Ca4 -0.00117 -0.00021 0.00019
Sn1 0.00221 0.00043 -0.00160
Sn2 0.00146 0.00223 0.00186
Sn3 0.00139 -0.00382 0.00019
Sn4 0.00567 -0.00089 0.00220
Sn5 0.00158 0.00087 -0.00120
Sn6 -0.00093 0.00459 -0.00002
Sn7 -0.00154 0.00062 -0.00140
Sn8 -0.00447 0.00074 0.00451
Sn9 0.00053 -0.00088 0.00072
Sn10 -0.00318 -0.00079 0.00034
I1 -0.02845 0.00691 -0.00331
I2 0.00050 0.00109 -0.00194
I3 -0.00029 -0.00090 0.00179
I4 0.00660 -0.00718 0.00189

I1 moved by -0.01500 0.00001 0.00000
O1 -0.00107 -0.00008 0.00084
O2 -0.00095 -0.00223 0.00060
O3 -0.00247 0.00275 0.00070
O4 -0.00186 -0.00086 0.00015
O5 -0.00458 -0.00079 -0.00287
O6 -0.00023 -0.00405 0.00106
O7 -0.00445 0.00121 -0.00064
O8 0.00027 0.00194 -0.00084
O9 0.00076 -0.00294 0.00550
O10 -0.00201 0.00224 -0.00012
O11 0.00016 0.00034 -0.00064
O12 -0.00019 0.00010 -0.00084
Ca1 0.00103 0.00031 0.00030
Ca2 -0.00302 0.00615 0.00013
Ca3 -0.00163 -0.00160 0.00094
Ca4 0.00115 0.00020 -0.00019
Sn1 0.00280 0.00058 -0.00129
Sn2 0.00003 0.00118 -0.00223
Sn3 0.00017 -0.00340 0.00062
Sn4 -0.00237 -0.00034 -0.00060
Sn5 -0.00119 0.00250 -0.00024
Sn6 -0.00062 0.00262 -0.00080
Sn7 -0.00179 0.00061 -0.00033
Sn8 -0.00048 -0.00178 -0.00154
Sn9 -0.00090 -0.00253 0.00072
Sn10 0.00173 -0.00257 0.00004
I1 0.03121 -0.01200 0.00257
I2 0.00079 0.00085 -0.00150
I3 -0.00100 -0.00103 0.00168
I4 -0.00928 0.01261 -0.00119

I1 moved by 0.00625 0.01363 0.00004
O1 -0.00103 0.00045 0.00086
O2 -0.00116 0.00064 -0.00068
O3 -0.00111 0.00063 0.00174
O4 -0.00072 0.00111 -0.00161
O5 0.00462 0.00173 0.00409
O6 0.00344 0.00806 -0.00294
O7 0.00400 -0.00059 -0.00011
O8 -0.00013 0.00299 0.00212
O9 -0.00015 -0.00048 -0.00787
O10 0.00261 -0.00147 -0.00153
O11 -0.00183 -0.00085 -0.00196
O12 0.00018 -0.00048 -0.00055
Ca1 0.00062 -0.00038 0.00009
Ca2 -0.00444 0.01874 0.00012
Ca3 0.00074 0.00276 -0.00073
Ca4 -0.00023 0.00048 0.00011
Sn1 0.00219 -0.00001 -0.00086
Sn2 0.00268 0.00051 0.00341
Sn3 0.00077 -0.00220 -0.00135
Sn4 0.00486 0.00380 0.00564
Sn5 -0.00005 0.00100 0.00028
Sn6 0.00001 0.00294 -0.00003
Sn7 -0.00186 0.00077 -0.00100
Sn8 -0.00317 0.00207 0.00323
Sn9 0.00024 -0.00102 -0.00088
Sn10 -0.00183 -0.00023 0.00041
I1 -0.00263 -0.04847 0.00135
I2 0.00085 0.00104 -0.00261
I3 -0.00051 -0.00095 0.00152
I4 -0.00696 0.00740 -0.00023

I1 moved by -0.00625 -0.01363 -0.00004
O1 -0.00099 -0.00008 0.00058
O2 -0.00003 -0.00236 0.00055
O3 0.00055 0.00095 -0.00229
O4 -0.00198 -0.00178 0.00126
O5 -0.00352 -0.00003 -0.00400
O6 -0.00285 -0.00960 0.00353
O7 -0.00128 0.00131 0.00042
O8 -0.00075 0.00038 -0.00327
O9 0.00020 0.00099 0.00928
O10 -0.00061 0.00112 0.00010
O11 0.00271 -0.00251 0.00309
O12 -0.00022 0.00003 -0.00086
Ca1 0.00018 0.00068 0.00030
Ca2 0.00480 -0.01969 -0.00018
Ca3 -0.00188 -0.00335 0.00052
Ca4 0.00022 -0.00048 -0.00010
Sn1 0.00280 0.00104 -0.00201
Sn2 -0.00110 0.00292 -0.00369
Sn3 0.00079 -0.00502 0.00213
Sn4 -0.00154 -0.00501 -0.00393
Sn5 0.00041 0.00235 -0.00176
Sn6 -0.00155 0.00424 -0.00081
Sn7 -0.00147 0.00045 -0.00071
Sn8 -0.00180 -0.00311 -0.00034
Sn9 -0.00062 -0.00239 0.00233
Sn10 0.00033 -0.00313 -0.00003
I1 0.00515 0.04442 -0.00214
I2 0.00044 0.00089 -0.00083
I3 -0.00078 -0.00099 0.00193
I4 0.00438 -0.00225 0.00095

I1 moved by 0.00165 0.00456 0.01420
O1 -0.00037 0.00148 0.00177
O2 -0.00087 -0.00101 -0.00139
O3 -0.00263 0.00330 0.00442
O4 -0.00179 -0.00065 -0.00095
O5 0.00308 0.00331 0.00426
O6 0.00132 0.00123 -0.00319
O7 0.00184 0.00056 -0.00307
O8 -0.00001 0.00380 0.00365
O9 -0.00422 -0.01022 0.00354
O10 0.00292 -0.00317 -0.00119
O11 -0.00017 -0.00305 -0.00210
O12 -0.00025 -0.00104 0.00032
Ca1 0.00089 -0.00019 0.00016
Ca2 -0.00083 0.00295 0.00235
Ca3 -0.00327 -0.00193 0.00431
Ca4 0.00126 0.00096 -0.00227
Sn1 0.00176 0.00000 -0.00241
Sn2 0.00281 0.00344 0.00295
Sn3 -0.00048 -0.00254 -0.00373
Sn4 0.00645 0.00677 0.03582
Sn5 -0.00116 0.00506 0.00070
Sn6 -0.00052 0.00445 0.00058
Sn7 -0.00156 0.00116 -0.00227
Sn8 -0.00152 0.00160 0.01008
Sn9 0.00064 -0.00073 -0.00370
Sn10 0.00098 -0.00208 0.00111
I1 -0.00202 -0.01518 -0.05497
I2 0.00009 -0.00099 0.00388
I3 -0.00046 -0.00048 0.00151
I4 -0.00191 0.00319 -0.00018

I1 moved by -0.00165 -0.00456 -0.01420
O1 -0.00166 -0.00117 -0.00030
O2 -0.00027 -0.00071 0.00127
O3 0.00211 -0.00177 -0.00493
O4 -0.00095 -0.00010 0.00069
O5 -0.00202 -0.00163 -0.00407
O6 -0.00076 -0.00274 0.00372
O7 0.00084 0.00018 0.00336
O8 -0.00085 -0.00054 -0.00481
O9 0.00422 0.01058 -0.00219
O10 -0.00087 0.00276 -0.00028
O11 0.00101 -0.00028 0.00316
O12 0.00021 0.00057 -0.00172
Ca1 -0.00010 0.00052 0.00019
Ca2 0.00086 -0.00304 -0.00237
Ca3 0.00243 0.00158 -0.00469
Ca4 -0.00125 -0.00095 0.00229
Sn1 0.00324 0.00106 -0.00052
Sn2 -0.00128 0.00001 -0.00335
Sn3 0.00210 -0.00459 0.00449
Sn4 -0.00319 -0.00764 -0.03173
Sn5 0.00153 -0.00168 -0.00209
Sn6 -0.00102 0.00274 -0.00138
Sn7 -0.00176 0.00006 0.00053
Sn8 -0.00330 -0.00264 -0.00695
Sn9 -0.00104 -0.00265 0.00513
Sn10 -0.00245 -0.00132 -0.00078
I1 0.00439 0.00991 0.05200
I2 0.00123 0.00300 -0.00750
I3 -0.00082 -0.00145 0.00192
I4 -0.00056 0.00194 0.00092

I2 moved by 0.01500 -0.00001 0.00000
O1 0.00293 0.00020 0.00088
O2 -0.00119 -0.00128 -0.00047
O3 -0.00008 0.00102 -0.00069
O4 0.00100 -0.00057 -0.00332
O5 0.00128 -0.00025 -0.00089
O6 -0.00116 -0.00120 -0.00013
O7 0.00158 0.00042 0.00020
O8 -0.00151 0.00432 -0.00076
O9 -0.00115 0.00083 0.00133
O10 0.00184 -0.00079 0.00024
O11 0.00631 -0.00150 -0.00301
O12 0.00313 -0.00775 -0.00086
Ca1 0.00016 0.00055 0.00101
Ca2 0.00002 0.00024 0.00069
Ca3 -0.00009 0.00002 -0.00009
Ca4 0.00094 -0.00490 0.00037
Sn1 0.00735 -0.00418 -0.00326
Sn2 0.00167 0.00170 0.00096
Sn3 0.00383 -0.00065 0.00165
Sn4 0.00195 -0.00133 0.00042
Sn5 0.00395 0.00128 0.00049
Sn6 -0.00032 0.00574 -0.00013
Sn7 -0.00157 0.00554 0.00365
Sn8 -0.00357 -0.00109 0.00107
Sn9 -0.00165 -0.00009 0.00013
Sn10 0.00019 -0.00163 0.00089
I1 0.00112 -0.00229 -0.00106
I2 -0.02543 0.00555 -0.00186
I3 -0.00062 -0.00050 0.00204
I4 -0.00090 0.00257 0.00054

I2 moved by -0.01500 0.00001 0.00000
O1 -0.00504 0.00019 0.00054
O2 0.00005 -0.00042 0.00034
O3 -0.00048 0.00054 0.00012
O4 -0.00378 -0.00016 0.00311
O5 -0.00011 0.00196 0.00102
O6 0.00170 -0.00036 0.00068
O7 0.00115 0.00030 0.00013
O8 0.00065 -0.00085 -0.00036
O9 0.00117 -0.00037 0.00009
O10 0.00022 0.00042 -0.00165
O11 -0.00539 -0.00184 0.00411
O12 -0.00306 0.00743 -0.00057
Ca1 0.00063 -0.00021 -0.00061
Ca2 -0.00001 -0.00026 -0.00069
Ca3 -0.00071 -0.00033 -0.00031
Ca4 -0.00090 0.00493 -0.00035
Sn1 -0.00222 0.00511 0.00031
Sn2 -0.00019 0.00170 -0.00139
Sn3 -0.00231 -0.00667 -0.00080
Sn4 0.00137 0.00011 0.00131
Sn5 -0.00344 0.00213 -0.00201
Sn6 -0.00134 0.00143 -0.00078
Sn7 -0.00266 -0.00409 -0.00528
Sn8 -0.00144 0.00005 0.00181
Sn9 0.00127 -0.00336 0.00137
Sn10 -0.00164 -0.00174 -0.00050
I1 0.00141 -0.00288 0.00031
I2 0.02738 -0.00392 -0.00159
I3 -0.00066 -0.00144 0.00143
I4 -0.00161 0.00261 0.00024

I2 moved by 0.00625 0.01363 0.00004
O1 0.00478 0.01142 0.00193
O2 -0.00099 -0.00110 -0.00006
O3 -0.00002 0.00103 -0.00017
O4 0.00005 -0.00014 0.00157
O5 0.00062 0.00155 -0.00139
O6 -0.00056 -0.00085 0.00025
O7 0.00141 0.00064 -0.00068
O8 -0.00084 0.00507 -0.00102
O9 0.00156 0.00136 -0.00029
O10 -0.00083 -0.00012 -0.00245
O11 0.00339 -0.00189 -0.00089
O12 -0.00609 0.00537 -0.00068
Ca1 0.00038 -0.00128 -0.00098
Ca2 -0.00006 -0.00042 -0.00005
Ca3 -0.00046 -0.00028 0.00052
Ca4 -0.00345 0.01969 -0.00691
Sn1 0.00560 -0.00147 -0.00333
Sn2 0.00124 0.00224 -0.00110
Sn3 0.00400 -0.00391 0.00244
Sn4 0.00079 -0.00212 0.00062
Sn5 0.00222 0.00196 -0.00105
Sn6 -0.00007 0.00616 -0.00051
Sn7 -0.00442 0.00547 0.00159
Sn8 -0.00180 -0.00166 0.00177
Sn9 0.00025 -0.00271 0.00203
Sn10 -0.00073 -0.00241 0.00100
I1 0.00131 -0.00244 -0.00257
I2 -0.00602 -0.04219 0.00830
I3 -0.00021 0.00045 0.00125
I4 -0.00105 0.00257 0.00089

I2 moved by -0.00625 -0.01363 -0.00004
O1 -0.00674 -0.01098 -0.00045
O2 -0.00017 -0.00062 -0.00006
O3 -0.00053 0.00054 -0.00038
O4 -0.00276 -0.00061 -0.00184
O5 0.00051 0.00018 0.00159
O6 0.00111 -0.00071 0.00032
O7 0.00132 0.00008 0.00098
O8 -0.00003 -0.00166 -0.00010
O9 -0.00151 -0.00093 0.00169
O10 0.00287 -0.00029 0.00103
O11 -0.00251 -0.00151 0.00202
O12 0.00609 -0.00591 -0.00073
Ca1 0.00041 0.00164 0.00135
Ca2 0.00006 0.00043 0.00004
Ca3 -0.00033 -0.00002 -0.00091
Ca4 0.00322 -0.01868 0.00649
Sn1 -0.00041 0.00261 0.00046
Sn2 0.00026 0.00113 0.00072
Sn3 -0.00256 -0.00338 -0.00168
Sn4 0.00253 0.00091 0.00114
Sn5 -0.00180 0.00146 -0.00046
Sn6 -0.00151 0.00105 -0.00034
Sn7 0.00092 -0.00416 -0.00325
Sn8 -0.00320 0.00067 0.00112
Sn9 -0.00063 -0.00071 -0.00060
Sn10 -0.00075 -0.00099 -0.00062
I1 0.00122 -0.00274 0.00184
I2 0.00746 0.04295 -0.01142
I3 -0.00109 -0.00236 0.00219
I4 -0.00146 0.00260 -0.00016

I2 moved by 0.00165 0.00456 0.01420
O1 0.00010 0.00546 -0.00029
O2 -0.00234 -0.00055 0.00192
O3 -0.00035 0.00099 0.00035
O4 0.00044 0.00160 0.00667
O5 0.00076 0.00108 0.00049
O6 0.00102 -0.00008 0.00157
O7 0.00094 -0.00019 0.00197
O8 -0.00004 0.00551 0.00002
O9 -0.00003 -0.00203 0.00141
O10 0.00246 -0.00254 0.00005
O11 -0.00043 -0.00584 0.00488
O12 -0.00215 0.00379 -0.00202
Ca1 0.00090 -0.00254 -0.00206
Ca2 -0.00065 -0.00025 -0.00225
Ca3 0.00006 0.00046 -0.00161
Ca4 0.00055 -0.00070 0.00344
Sn1 0.00270 -0.00261 -0.00250
Sn2 0.00116 0.00120 -0.00383
Sn3 0.00188 -0.00453 0.00026
Sn4 0.00180 -0.00053 -0.00020
Sn5 -0.00261 0.00239 -0.00259
Sn6 0.00088 0.00532 -0.00175
Sn7 -0.00228 0.00182 0.00143
Sn8 -0.00234 0.00212 0.00099
Sn9 -0.00084 -0.00233 0.00111
Sn10 -0.00024 -0.00176 -0.00058
I1 0.00106 -0.00342 0.00496
I2 -0.00101 -0.00306 -0.01364
I3 -0.00021 -0.00114 0.00139
I4 -0.00116 0.00235 0.00040

I2 moved by -0.00165 -0.00456 -0.01420
O1 -0.00210 -0.00509 0.00171
O2 0.00120 -0.00116 -0.00206
O3 -0.00021 0.00057 -0.00091
O4 -0.00310 -0.00227 -0.00692
O5 0.00040 0.00063 -0.00038
O6 -0.00044 -0.00148 -0.00100
O7 0.00180 0.00093 -0.00170
O8 -0.00085 -0.00217 -0.00116
O9 0.00005 0.00250 0.00002
O10 -0.00045 0.00221 -0.00148
O11 0.00130 0.00252 -0.00380
O12 0.00212 -0.00427 0.00059
Ca1 -0.00011 0.00285 0.00246
Ca2 0.00065 0.00025 0.00228
Ca3 -0.00085 -0.00079 0.00125
Ca4 -0.00054 0.00060 -0.00344
Sn1 0.00239 0.00369 -0.00034
Sn2 0.00033 0.00219 0.00346
Sn3 -0.00030 -0.00263 0.00058
Sn4 0.00154 -0.00070 0.00191
Sn5 0.00301 0.00102 0.00115
Sn6 -0.00249 0.00182 0.00091
Sn7 -0.00109 -0.00057 -0.00313
Sn8 -0.00267 -0.00317 0.00190
Sn9 0.00046 -0.00104 0.00034
Sn10 -0.00124 -0.00163 0.00099
I1 0.00144 -0.00180 -0.00556
I2 0.00217 0.00496 0.00995
I3 -0.00108 -0.00080 0.00207
I4 -0.00138 0.00283 0.00033
```

### The stretched cell

Its vectors, as rows in Å, are:

```
 8.3052  -0.0162   0.0057
 3.9593   8.7551  -0.0051
 1.1325   3.1203   9.7621
```

It returned this stress in GPa, positive in tension:

```
 0.1674  -0.0009  -0.0002
-0.0009   0.1675  -0.0005
-0.0002  -0.0005   0.1646
```

So its pressure is -0.1643 GPa from the relaxed cell's -0.0022, at a volume +1.20% from it. The largest force left on an atom is 3.5 meV/Å. Its displaced cells returned these forces in eV/Å, with the shifts in Å:

```
at rest
O1 -0.00115 0.00019 0.00065
O2 -0.00055 -0.00082 -0.00009
O3 -0.00026 0.00087 -0.00020
O4 -0.00158 -0.00044 -0.00027
O5 0.00055 0.00082 0.00009
O6 0.00026 -0.00087 0.00020
O7 0.00158 0.00044 0.00027
O8 -0.00034 0.00158 -0.00051
O9 -0.00027 0.00037 0.00069
O10 0.00115 -0.00019 -0.00065
O11 0.00034 -0.00158 0.00051
O12 0.00027 -0.00037 -0.00069
Ca1 0.00040 0.00013 0.00012
Ca2 0.00000 0.00000 0.00000
Ca3 -0.00040 -0.00013 -0.00012
Ca4 0.00000 0.00000 0.00000
Sn1 0.00260 0.00024 -0.00150
Sn2 0.00073 0.00145 0.00021
Sn3 0.00085 -0.00335 0.00038
Sn4 0.00186 -0.00033 0.00091
Sn5 0.00042 0.00137 -0.00060
Sn6 -0.00085 0.00335 -0.00038
Sn7 -0.00186 0.00033 -0.00091
Sn8 -0.00260 -0.00024 0.00150
Sn9 -0.00042 -0.00137 0.00060
Sn10 -0.00073 -0.00145 -0.00021
I1 0.00126 -0.00248 -0.00040
I2 0.00070 0.00084 -0.00172
I3 -0.00070 -0.00084 0.00172
I4 -0.00126 0.00248 0.00040

O1 moved by 0.01500 -0.00003 0.00001
O1 -0.16845 -0.00733 -0.06775
O2 -0.00243 0.00089 -0.00365
O3 0.00513 -0.00136 -0.00013
O4 -0.01151 0.00047 0.00672
O5 -0.00556 -0.00933 -0.00316
O6 -0.00034 -0.00031 0.00079
O7 0.00188 -0.00008 0.00205
O8 0.02909 0.01344 0.00797
O9 -0.00417 0.00006 0.00124
O10 0.00821 0.00282 0.00649
O11 0.00210 -0.00071 0.00155
O12 0.01892 0.00698 -0.00109
Ca1 0.00789 -0.00028 0.00579
Ca2 -0.00204 -0.00091 -0.00374
Ca3 0.00089 -0.00029 -0.00104
Ca4 0.01898 0.00705 0.01690
Sn1 0.08484 -0.04626 0.01724
Sn2 0.00174 0.00030 -0.00223
Sn3 0.03781 0.03387 0.00591
Sn4 0.00337 0.00012 0.00073
Sn5 0.00043 0.00039 -0.00049
Sn6 -0.00236 0.00081 -0.00042
Sn7 -0.01467 -0.00487 0.00222
Sn8 -0.00489 0.00076 -0.00008
Sn9 -0.01159 -0.00042 0.00574
Sn10 -0.00119 0.00170 -0.00110
I1 0.00129 -0.00255 0.00027
I2 0.00496 0.00532 -0.00251
I3 -0.00005 -0.00311 0.00398
I4 0.00173 0.00284 0.00178

O1 moved by -0.01500 0.00003 -0.00001
O1 0.16292 0.01113 0.06702
O2 0.00136 -0.00252 0.00353
O3 -0.00565 0.00315 -0.00025
O4 0.00827 -0.00126 -0.00739
O5 0.00683 0.01087 0.00326
O6 0.00086 -0.00143 -0.00038
O7 0.00130 0.00096 -0.00154
O8 -0.02892 -0.00992 -0.00846
O9 0.00364 0.00070 0.00018
O10 -0.00597 -0.00322 -0.00785
O11 -0.00144 -0.00246 -0.00052
O12 -0.01864 -0.00785 -0.00032
Ca1 -0.00765 0.00046 -0.00491
Ca2 0.00206 0.00090 0.00369
Ca3 -0.00171 0.00003 0.00084
Ca4 -0.01958 -0.00761 -0.01824
Sn1 -0.07578 0.04271 -0.01817
Sn2 -0.00030 0.00264 0.00268
Sn3 -0.03623 -0.03960 -0.00489
Sn4 0.00037 -0.00079 0.00107
Sn5 0.00042 0.00234 -0.00073
Sn6 0.00067 0.00592 -0.00034
Sn7 0.01093 0.00564 -0.00404
Sn8 -0.00028 -0.00125 0.00311
Sn9 0.01080 -0.00238 -0.00449
Sn10 -0.00034 -0.00462 0.00065
I1 0.00123 -0.00241 -0.00108
I2 -0.00357 -0.00367 -0.00093
I3 -0.00135 0.00143 -0.00057
I4 -0.00425 0.00211 -0.00096

O1 moved by 0.00618 0.01367 -0.00001
O1 -0.07998 -0.16823 -0.04242
O2 -0.00123 -0.00237 -0.00124
O3 0.00087 -0.00156 0.00059
O4 -0.00667 0.00283 -0.01685
O5 -0.01258 0.00625 0.01716
O6 -0.00018 -0.00266 0.00120
O7 -0.00007 0.00042 0.00505
O8 0.02399 -0.00682 0.00664
O9 -0.00295 -0.00241 0.00385
O10 0.00682 0.00139 0.00613
O11 0.00090 -0.00318 0.00208
O12 0.01054 -0.00311 -0.00065
Ca1 0.00347 0.01282 0.00186
Ca2 -0.00102 0.00215 -0.00447
Ca3 -0.00065 0.00219 -0.00590
Ca4 0.01718 0.01280 0.01765
Sn1 -0.00257 0.03162 -0.00431
Sn2 0.00086 0.00248 0.00383
Sn3 0.04480 0.10090 0.01043
Sn4 0.00223 0.00257 0.00182
Sn5 0.00127 0.00168 -0.00193
Sn6 -0.00210 0.00276 -0.00042
Sn7 0.00145 -0.00468 -0.00209
Sn8 -0.00346 0.00274 -0.00086
Sn9 -0.00728 0.00316 0.00474
Sn10 0.00612 -0.00544 -0.00122
I1 0.00149 -0.00238 0.00115
I2 0.00196 0.01335 -0.00077
I3 -0.00100 -0.00159 0.00041
I4 -0.00222 0.00234 -0.00146

O1 moved by -0.00618 -0.01367 0.00001
O1 0.07403 0.15894 0.04207
O2 0.00014 0.00071 0.00103
O3 -0.00139 0.00328 -0.00098
O4 0.00360 -0.00363 0.01628
O5 0.01354 -0.00462 -0.01675
O6 0.00071 0.00091 -0.00078
O7 0.00322 0.00047 -0.00450
O8 -0.02440 0.00987 -0.00747
O9 0.00240 0.00315 -0.00240
O10 -0.00452 -0.00180 -0.00742
O11 -0.00023 0.00001 -0.00107
O12 -0.01001 0.00239 -0.00072
Ca1 -0.00283 -0.01252 -0.00143
Ca2 0.00103 -0.00213 0.00446
Ca3 -0.00016 -0.00242 0.00565
Ca4 -0.01782 -0.01274 -0.01872
Sn1 0.00808 -0.03119 0.00147
Sn2 0.00060 0.00045 -0.00334
Sn3 -0.03916 -0.09777 -0.00772
Sn4 0.00153 -0.00319 -0.00003
Sn5 -0.00043 0.00106 0.00074
Sn6 0.00040 0.00395 -0.00031
Sn7 -0.00503 0.00530 0.00023
Sn8 -0.00174 -0.00320 0.00387
Sn9 0.00641 -0.00586 -0.00356
Sn10 -0.00755 0.00252 0.00079
I1 0.00102 -0.00258 -0.00194
I2 -0.00072 -0.01189 -0.00270
I3 -0.00041 -0.00009 0.00300
I4 -0.00032 0.00262 0.00225

O1 moved by 0.00165 0.00454 0.01420
O1 -0.08465 -0.06930 -0.13851
O2 -0.00139 -0.00054 0.00489
O3 -0.00159 0.00249 -0.00091
O4 0.00581 -0.01530 0.01861
O5 -0.00464 0.02432 0.01348
O6 0.00179 0.00089 0.00305
O7 -0.00033 0.00060 0.00583
O8 0.02220 0.00422 0.00019
O9 -0.00538 0.00122 0.01163
O10 0.00955 0.00418 0.00989
O11 0.00079 -0.00120 0.00225
O12 0.00613 -0.00201 -0.00502
Ca1 -0.00153 0.00253 0.01285
Ca2 -0.00067 -0.00004 -0.00406
Ca3 -0.00128 -0.00063 -0.00707
Ca4 0.02517 0.01572 0.03790
Sn1 0.01326 0.00138 0.02211
Sn2 -0.00010 -0.00014 -0.00471
Sn3 0.01541 0.03086 0.02258
Sn4 0.00622 0.00543 -0.00287
Sn5 0.00206 -0.00278 -0.00314
Sn6 -0.00044 0.00048 -0.00278
Sn7 -0.00221 -0.00113 -0.00022
Sn8 -0.00448 0.00185 -0.00185
Sn9 -0.00475 -0.00004 0.00629
Sn10 0.00477 -0.00561 -0.00107
I1 0.00122 -0.00213 0.00122
I2 0.00125 0.00603 -0.00280
I3 0.00005 -0.00318 0.00272
I4 -0.00223 0.00184 -0.00046

O1 moved by -0.00165 -0.00454 -0.01420
O1 0.08501 0.06903 0.14213
O2 0.00031 -0.00112 -0.00509
O3 0.00107 -0.00074 0.00050
O4 -0.00892 0.01414 -0.01905
O5 0.00564 -0.02216 -0.01307
O6 -0.00126 -0.00266 -0.00268
O7 0.00348 0.00030 -0.00533
O8 -0.02258 -0.00103 -0.00126
O9 0.00493 -0.00052 -0.01047
O10 -0.00741 -0.00466 -0.01139
O11 -0.00013 -0.00198 -0.00126
O12 -0.00561 0.00124 0.00371
Ca1 0.00157 -0.00242 -0.01177
Ca2 0.00068 0.00005 0.00409
Ca3 0.00048 0.00040 0.00689
Ca4 -0.02782 -0.01691 -0.04071
Sn1 -0.00823 -0.00091 -0.02540
Sn2 0.00154 0.00305 0.00519
Sn3 -0.01297 -0.03570 -0.02193
Sn4 -0.00255 -0.00619 0.00477
Sn5 -0.00125 0.00560 0.00195
Sn6 -0.00124 0.00629 0.00204
Sn7 -0.00137 0.00183 -0.00165
Sn8 -0.00067 -0.00235 0.00489
Sn9 0.00395 -0.00268 -0.00511
Sn10 -0.00622 0.00270 0.00070
I1 0.00130 -0.00283 -0.00205
I2 0.00006 -0.00440 -0.00059
I3 -0.00147 0.00153 0.00071
I4 -0.00031 0.00311 0.00124

O2 moved by 0.01500 -0.00003 0.00001
O1 -0.00307 0.00031 -0.00005
O2 -0.15488 0.03012 0.05991
O3 0.00156 -0.00056 0.00252
O4 0.00709 -0.00573 -0.02488
O5 -0.00245 0.00363 -0.00426
O6 0.03091 0.00477 0.01022
O7 -0.00051 -0.00314 0.00145
O8 0.00120 0.00238 -0.00166
O9 -0.00022 0.00019 0.00235
O10 -0.00500 -0.01175 -0.00177
O11 0.01570 -0.00505 -0.00505
O12 0.00049 -0.00154 -0.00062
Ca1 0.01235 -0.00008 0.00088
Ca2 -0.00918 0.00022 0.00113
Ca3 0.01651 0.00481 0.00013
Ca4 0.00266 0.00108 0.00098
Sn1 -0.00024 -0.00124 0.00539
Sn2 0.05209 -0.03332 0.01115
Sn3 0.00063 -0.00398 0.00192
Sn4 0.00281 -0.00040 0.00028
Sn5 -0.00877 -0.00106 -0.00770
Sn6 0.04544 0.01031 -0.05333
Sn7 -0.00365 0.00311 0.00079
Sn8 -0.00557 0.00784 0.00079
Sn9 -0.00213 -0.00117 0.00023
Sn10 0.00075 -0.00078 -0.00069
I1 0.00164 -0.00318 -0.00044
I2 0.00014 0.00062 -0.00342
I3 -0.00010 -0.00103 0.00183
I4 0.00377 0.00462 0.00189

O2 moved by -0.01500 0.00003 -0.00001
O1 0.00073 0.00008 0.00137
O2 0.15030 -0.02862 -0.06371
O3 -0.00207 0.00229 -0.00296
O4 -0.01021 0.00471 0.02413
O5 0.00351 -0.00206 0.00449
O6 -0.02961 -0.00646 -0.00966
O7 0.00368 0.00400 -0.00092
O8 -0.00189 0.00079 0.00064
O9 -0.00036 0.00056 -0.00096
O10 0.00740 0.01131 0.00035
O11 -0.01518 0.00201 0.00630
O12 0.00009 0.00082 -0.00076
Ca1 -0.01152 0.00034 -0.00059
Ca2 0.00922 -0.00026 -0.00107
Ca3 -0.01709 -0.00443 -0.00030
Ca4 -0.00264 -0.00109 -0.00097
Sn1 0.00546 0.00168 -0.00843
Sn2 -0.04671 0.03263 -0.01039
Sn3 0.00108 -0.00272 -0.00117
Sn4 0.00093 -0.00028 0.00154
Sn5 0.00962 0.00381 0.00640
Sn6 -0.04851 -0.00361 0.05581
Sn7 -0.00010 -0.00246 -0.00264
Sn8 0.00030 -0.00833 0.00218
Sn9 0.00128 -0.00157 0.00098
Sn10 -0.00223 -0.00210 0.00026
I1 0.00087 -0.00179 -0.00036
I2 0.00127 0.00107 -0.00001
I3 -0.00129 -0.00063 0.00160
I4 -0.00634 0.00028 -0.00114

O2 moved by 0.00618 0.01367 -0.00001
O1 -0.00039 -0.00202 0.00118
O2 -0.03796 -0.09228 0.02059
O3 -0.00155 0.00021 -0.00192
O4 -0.00253 -0.00514 0.00327
O5 0.00193 0.00663 -0.01272
O6 0.01930 -0.01146 0.00525
O7 -0.00389 0.00773 -0.00035
O8 -0.00001 -0.00015 -0.00061
O9 0.00263 0.00027 0.00348
O10 -0.01066 0.00471 0.01939
O11 0.00034 -0.00399 0.00501
O12 -0.00045 -0.00251 0.00047
Ca1 0.00536 0.00981 0.00609
Ca2 -0.00106 0.00196 0.00111
Ca3 0.00898 0.01774 0.00131
Ca4 -0.00063 -0.00025 -0.00268
Sn1 0.00192 0.00233 -0.00307
Sn2 -0.01597 0.04371 -0.00501
Sn3 -0.00134 -0.00222 0.00330
Sn4 0.00193 -0.00257 0.00057
Sn5 -0.00191 0.00383 -0.00496
Sn6 0.03032 0.02673 -0.04458
Sn7 -0.00144 0.00271 -0.00127
Sn8 0.00187 -0.00320 -0.00079
Sn9 -0.00034 -0.00039 0.00127
Sn10 0.00192 -0.00485 0.00365
I1 0.00270 -0.00179 -0.00097
I2 0.00005 0.00070 -0.00205
I3 -0.00141 0.00021 0.00181
I4 0.00226 0.00355 0.00322

O2 moved by -0.00618 -0.01367 0.00001
O1 -0.00193 0.00237 0.00014
O2 0.03480 0.08697 -0.02126
O3 0.00102 0.00149 0.00152
O4 -0.00071 0.00427 -0.00366
O5 -0.00084 -0.00497 0.01271
O6 -0.01854 0.00966 -0.00479
O7 0.00692 -0.00675 0.00087
O8 -0.00067 0.00329 -0.00040
O9 -0.00311 0.00046 -0.00203
O10 0.01286 -0.00499 -0.02048
O11 0.00037 0.00077 -0.00400
O12 0.00101 0.00178 -0.00184
Ca1 -0.00450 -0.00945 -0.00578
Ca2 0.00103 -0.00194 -0.00112
Ca3 -0.00828 -0.01524 -0.00130
Ca4 0.00063 0.00024 0.00265
Sn1 0.00331 -0.00184 0.00002
Sn2 0.01778 -0.04061 0.00538
Sn3 0.00301 -0.00445 -0.00251
Sn4 0.00178 0.00185 0.00123
Sn5 0.00270 -0.00106 0.00374
Sn6 -0.03187 -0.01952 0.04387
Sn7 -0.00230 -0.00204 -0.00055
Sn8 -0.00701 0.00274 0.00374
Sn9 -0.00050 -0.00234 -0.00006
Sn10 -0.00334 0.00194 -0.00402
I1 -0.00014 -0.00314 0.00017
I2 0.00135 0.00098 -0.00140
I3 0.00001 -0.00186 0.00163
I4 -0.00484 0.00138 -0.00247

O2 moved by 0.00165 0.00454 0.01420
O1 -0.00419 -0.00018 0.00608
O2 0.05261 -0.03648 -0.17135
O3 0.00412 -0.00338 0.00201
O4 -0.02452 0.01215 0.01639
O5 -0.00307 -0.00862 0.00387
O6 0.00374 -0.00581 -0.00604
O7 0.00182 0.00153 -0.00597
O8 -0.00139 0.00017 -0.00033
O9 0.00053 0.00278 0.00112
O10 -0.00571 0.02095 0.01373
O11 -0.00604 0.00422 -0.00532
O12 0.00218 0.00163 0.00342
Ca1 0.00306 0.00507 0.01345
Ca2 -0.00194 0.00170 0.00448
Ca3 0.00577 0.01257 0.01395
Ca4 -0.00318 -0.00170 -0.00734
Sn1 0.00412 0.00117 -0.00741
Sn2 0.01385 0.00040 0.02051
Sn3 0.00270 -0.00102 -0.00210
Sn4 0.00201 -0.00116 0.00063
Sn5 0.00324 0.00121 -0.00102
Sn6 -0.05104 0.00036 0.10079
Sn7 0.00073 -0.00377 -0.00602
Sn8 0.00090 -0.00744 0.00719
Sn9 -0.00061 -0.00067 -0.00253
Sn10 -0.00184 0.00166 0.00266
I1 0.00114 -0.00255 -0.00171
I2 0.00013 0.00106 0.00014
I3 -0.00175 -0.00151 0.00258
I4 0.00259 0.00564 0.00416

O2 moved by -0.00165 -0.00454 -0.01420
O1 0.00200 0.00056 -0.00484
O2 -0.04881 0.03432 0.16918
O3 -0.00470 0.00519 -0.00239
O4 0.02180 -0.01326 -0.01710
O5 0.00420 0.01033 -0.00363
O6 -0.00342 0.00397 0.00631
O7 0.00137 -0.00068 0.00653
O8 0.00071 0.00301 -0.00067
O9 -0.00108 -0.00205 0.00023
O10 0.00778 -0.02088 -0.01468
O11 0.00662 -0.00729 0.00630
O12 -0.00170 -0.00240 -0.00486
Ca1 -0.00271 -0.00479 -0.01597
Ca2 0.00199 -0.00170 -0.00455
Ca3 -0.00637 -0.01240 -0.01432
Ca4 0.00315 0.00170 0.00738
Sn1 0.00108 -0.00069 0.00437
Sn2 -0.01272 0.00281 -0.02032
Sn3 -0.00103 -0.00573 0.00285
Sn4 0.00171 0.00048 0.00120
Sn5 -0.00236 0.00153 -0.00009
Sn6 0.04501 0.00590 -0.09642
Sn7 -0.00446 0.00447 0.00414
Sn8 -0.00608 0.00693 -0.00412
Sn9 -0.00020 -0.00210 0.00376
Sn10 0.00038 -0.00459 -0.00313
I1 0.00138 -0.00240 0.00091
I2 0.00128 0.00062 -0.00359
I3 0.00034 -0.00016 0.00085
I4 -0.00515 -0.00069 -0.00332

O3 moved by 0.01500 -0.00003 0.00001
O1 0.00423 -0.00102 -0.00102
O2 0.00125 -0.00304 0.00510
O3 -0.15834 -0.04725 -0.03808
O4 0.00502 -0.00240 0.00038
O5 0.03119 0.00806 -0.00186
O6 0.00749 0.00186 -0.00498
O7 -0.00016 0.00187 0.01527
O8 0.02559 0.00837 0.01079
O9 0.00021 0.00075 0.00056
O10 0.00055 -0.00039 0.00110
O11 -0.00287 -0.00155 -0.00241
O12 -0.00640 0.00626 -0.00304
Ca1 0.01364 -0.00803 -0.00002
Ca2 0.02349 0.00527 -0.00924
Ca3 -0.00454 0.00078 -0.00494
Ca4 0.00096 0.00019 0.00060
Sn1 -0.00243 -0.00676 -0.00088
Sn2 -0.00157 0.00087 -0.00189
Sn3 -0.01165 0.00097 0.00657
Sn4 0.00131 -0.00055 0.00180
Sn5 0.00072 0.00124 0.00102
Sn6 0.00103 0.00309 -0.00187
Sn7 -0.00446 -0.00329 -0.00063
Sn8 0.00247 -0.00018 -0.00384
Sn9 0.03981 0.00162 0.03696
Sn10 0.03218 0.03188 -0.00425
I1 0.00336 -0.00430 -0.00242
I2 0.00088 0.00106 -0.00187
I3 -0.00209 -0.00100 0.00280
I4 -0.00088 0.00564 0.00030

O3 moved by -0.01500 0.00003 -0.00001
O1 -0.00655 0.00137 0.00229
O2 -0.00237 0.00141 -0.00524
O3 0.15752 0.04889 0.03743
O4 -0.00813 0.00150 -0.00090
O5 -0.02935 -0.00615 0.00212
O6 -0.00704 -0.00363 0.00546
O7 0.00329 -0.00094 -0.01473
O8 -0.02684 -0.00550 -0.01217
O9 -0.00076 -0.00002 0.00083
O10 0.00175 0.00002 -0.00239
O11 0.00360 -0.00159 0.00342
O12 0.00694 -0.00687 0.00174
Ca1 -0.01186 0.00700 0.00035
Ca2 -0.02494 -0.00592 0.01076
Ca3 0.00377 -0.00106 0.00467
Ca4 -0.00093 -0.00017 -0.00060
Sn1 0.00762 0.00733 -0.00209
Sn2 0.00303 0.00206 0.00230
Sn3 0.01334 -0.00774 -0.00572
Sn4 0.00239 -0.00011 0.00002
Sn5 0.00010 0.00150 -0.00226
Sn6 -0.00271 0.00361 0.00111
Sn7 0.00070 0.00392 -0.00118
Sn8 -0.00767 -0.00030 0.00689
Sn9 -0.04104 -0.00467 -0.03751
Sn10 -0.03263 -0.03258 0.00419
I1 -0.00083 -0.00064 0.00166
I2 0.00052 0.00063 -0.00157
I3 0.00068 -0.00069 0.00063
I4 -0.00163 -0.00067 0.00049

O3 moved by 0.00618 0.01367 -0.00001
O1 -0.00102 -0.00180 0.00224
O2 -0.00110 -0.00177 -0.00193
O3 -0.11178 -0.14675 -0.03232
O4 -0.00434 0.00225 -0.00154
O5 0.01820 -0.00919 -0.00193
O6 0.00576 0.00099 -0.00471
O7 0.00009 -0.00145 0.02085
O8 0.02275 0.00273 0.01051
O9 -0.00041 -0.00051 0.00135
O10 0.00141 -0.00229 0.00236
O11 -0.00222 -0.00381 -0.00271
O12 0.00339 0.02090 0.01726
Ca1 0.00541 0.00973 0.00150
Ca2 0.01144 0.00990 -0.00317
Ca3 -0.00375 0.00382 -0.00385
Ca4 0.00190 0.00012 -0.00252
Sn1 0.00126 -0.00691 -0.00288
Sn2 0.00013 -0.00014 0.00052
Sn3 -0.00814 0.00397 0.00473
Sn4 0.00235 -0.00025 0.00031
Sn5 0.00074 0.00198 0.00108
Sn6 -0.00042 0.00372 0.00052
Sn7 -0.00819 -0.00988 0.00015
Sn8 0.00200 0.00204 -0.00627
Sn9 0.01272 0.01668 0.00763
Sn10 0.05042 0.09708 -0.00889
I1 0.00044 -0.00268 0.00104
I2 0.00084 0.00116 -0.00162
I3 -0.00165 -0.00077 0.00286
I4 0.00179 0.01113 -0.00057

O3 moved by -0.00618 -0.01367 0.00001
O1 -0.00134 0.00217 -0.00094
O2 0.00000 0.00016 0.00174
O3 0.10656 0.14060 0.03075
O4 0.00115 -0.00312 0.00099
O5 -0.01692 0.01070 0.00208
O6 -0.00525 -0.00275 0.00512
O7 0.00306 0.00236 -0.02003
O8 -0.02365 0.00055 -0.01169
O9 -0.00013 0.00126 0.00004
O10 0.00090 0.00191 -0.00365
O11 0.00291 0.00068 0.00372
O12 -0.00276 -0.02163 -0.01897
Ca1 -0.00433 -0.00959 -0.00119
Ca2 -0.01218 -0.00996 0.00395
Ca3 0.00295 -0.00405 0.00360
Ca4 -0.00189 -0.00013 0.00250
Sn1 0.00395 0.00731 -0.00011
Sn2 0.00134 0.00305 -0.00009
Sn3 0.00979 -0.01065 -0.00394
Sn4 0.00136 -0.00042 0.00151
Sn5 0.00010 0.00075 -0.00230
Sn6 -0.00128 0.00298 -0.00127
Sn7 0.00437 0.01042 -0.00193
Sn8 -0.00714 -0.00254 0.00924
Sn9 -0.01367 -0.01930 -0.00688
Sn10 -0.04647 -0.09186 0.00943
I1 0.00209 -0.00228 -0.00183
I2 0.00057 0.00053 -0.00182
I3 0.00023 -0.00091 0.00059
I4 -0.00433 -0.00621 0.00138

O3 moved by 0.00165 0.00454 0.01420
O1 -0.00119 0.00035 0.00027
O2 0.00182 -0.00405 0.00199
O3 -0.06554 -0.06196 -0.15361
O4 -0.00049 0.00025 -0.00354
O5 0.01489 -0.00172 -0.00811
O6 -0.00304 -0.00318 0.00472
O7 0.00724 0.01188 0.01735
O8 0.01429 0.00346 -0.00997
O9 -0.00067 0.00177 0.00200
O10 0.00181 -0.00011 0.00285
O11 -0.00104 -0.00165 0.00803
O12 -0.00098 0.02607 0.00800
Ca1 -0.00299 0.00700 0.00991
Ca2 -0.00413 0.00028 0.01297
Ca3 -0.00330 0.00106 -0.00255
Ca4 0.00326 -0.00073 -0.00427
Sn1 0.00025 -0.00523 0.00038
Sn2 0.00038 0.00316 0.00200
Sn3 -0.00595 0.00014 0.00564
Sn4 0.00028 -0.00142 -0.00239
Sn5 0.00182 0.00128 -0.00386
Sn6 -0.00161 0.00499 -0.00396
Sn7 -0.00712 -0.00912 0.00239
Sn8 0.00168 -0.00385 -0.01021
Sn9 0.04594 0.01229 0.10715
Sn10 0.00648 0.01616 0.01304
I1 -0.00002 -0.00007 0.00391
I2 0.00037 0.00127 -0.00114
I3 -0.00152 -0.00061 0.00347
I4 -0.00089 0.00228 -0.00245

O3 moved by -0.00165 -0.00454 -0.01420
O1 -0.00112 0.00002 0.00107
O2 -0.00289 0.00239 -0.00220
O3 0.06990 0.06424 0.16201
O4 -0.00276 -0.00110 0.00300
O5 -0.01397 0.00335 0.00826
O6 0.00359 0.00146 -0.00434
O7 -0.00380 -0.01068 -0.01663
O8 -0.01513 -0.00030 0.00910
O9 0.00012 -0.00104 -0.00061
O10 0.00050 -0.00028 -0.00417
O11 0.00168 -0.00156 -0.00696
O12 0.00153 -0.02736 -0.00968
Ca1 0.00378 -0.00667 -0.00961
Ca2 0.00366 -0.00049 -0.01278
Ca3 0.00248 -0.00130 0.00236
Ca4 -0.00329 0.00072 0.00427
Sn1 0.00497 0.00574 -0.00343
Sn2 0.00107 -0.00026 -0.00154
Sn3 0.00774 -0.00684 -0.00499
Sn4 0.00351 0.00075 0.00427
Sn5 -0.00096 0.00147 0.00266
Sn6 -0.00010 0.00174 0.00321
Sn7 0.00345 0.00983 -0.00428
Sn8 -0.00690 0.00340 0.01323
Sn9 -0.05182 -0.01623 -0.11496
Sn10 -0.00726 -0.01814 -0.01343
I1 0.00252 -0.00490 -0.00476
I2 0.00103 0.00041 -0.00230
I3 0.00010 -0.00108 -0.00001
I4 -0.00162 0.00270 0.00326

O4 moved by 0.01500 -0.00003 0.00001
O1 -0.01103 -0.00097 0.01003
O2 0.00810 -0.00565 -0.02383
O3 0.00625 -0.00506 0.00214
O4 -0.12417 0.01857 0.08215
O5 -0.00151 -0.00417 0.00216
O6 -0.00152 -0.00172 0.00648
O7 0.00194 -0.00013 0.00023
O8 0.00562 0.01128 -0.00550
O9 -0.00052 0.00145 0.00015
O10 0.00144 -0.00212 -0.00207
O11 0.00247 -0.00151 0.00034
O12 0.00429 0.00149 0.00114
Ca1 0.02478 -0.00772 0.00291
Ca2 -0.00446 -0.00367 -0.00198
Ca3 0.00136 0.00176 0.00087
Ca4 0.00045 0.00006 -0.00003
Sn1 0.07862 -0.00079 -0.09399
Sn2 0.01720 0.00148 0.01151
Sn3 0.00501 -0.00479 -0.00041
Sn4 0.00140 -0.00090 0.00179
Sn5 -0.00030 0.00056 0.00062
Sn6 -0.00472 0.00289 0.00394
Sn7 -0.01018 0.00059 -0.00017
Sn8 -0.00316 0.00025 0.00175
Sn9 -0.00523 -0.00299 -0.00015
Sn10 -0.00094 0.00100 -0.00069
I1 0.00156 -0.00235 -0.00091
I2 0.00331 0.00140 -0.00005
I3 -0.00048 -0.00087 0.00129
I4 0.00443 0.00266 0.00028

O4 moved by -0.01500 0.00003 -0.00001
O1 0.00875 0.00138 -0.00867
O2 -0.00920 0.00417 0.02399
O3 -0.00689 0.00693 -0.00256
O4 0.12267 -0.02163 -0.07708
O5 0.00269 0.00582 -0.00197
O6 0.00192 -0.00007 -0.00608
O7 0.00122 0.00101 0.00033
O8 -0.00627 -0.00800 0.00438
O9 -0.00001 -0.00072 0.00123
O10 0.00086 0.00175 0.00077
O11 -0.00180 -0.00166 0.00071
O12 -0.00376 -0.00225 -0.00258
Ca1 -0.02627 0.00952 -0.00332
Ca2 0.00448 0.00362 0.00191
Ca3 -0.00220 -0.00197 -0.00111
Ca4 -0.00047 -0.00006 0.00007
Sn1 -0.07249 0.00140 0.08687
Sn2 -0.01605 0.00157 -0.01223
Sn3 -0.00331 -0.00190 0.00116
Sn4 0.00231 0.00022 0.00003
Sn5 0.00117 0.00220 -0.00179
Sn6 0.00302 0.00383 -0.00470
Sn7 0.00649 0.00012 -0.00163
Sn8 -0.00202 -0.00073 0.00124
Sn9 0.00442 0.00024 0.00140
Sn10 -0.00054 -0.00394 0.00025
I1 0.00096 -0.00262 0.00012
I2 -0.00191 0.00027 -0.00340
I3 -0.00093 -0.00081 0.00215
I4 -0.00683 0.00228 0.00052

O4 moved by 0.00618 0.01367 -0.00001
O1 -0.00445 0.00256 -0.01074
O2 -0.00171 -0.00542 0.00361
O3 0.00069 0.00186 0.00051
O4 -0.03423 -0.03663 0.05766
O5 -0.00358 0.00750 -0.00041
O6 0.00083 -0.00368 0.01439
O7 0.00120 0.00058 0.00128
O8 0.00970 0.00708 -0.01085
O9 0.00033 0.00180 0.00016
O10 0.00080 -0.00081 -0.00110
O11 0.00113 -0.00188 0.00127
O12 0.00047 -0.00177 -0.00066
Ca1 -0.00039 0.00876 -0.00253
Ca2 -0.00446 -0.00313 -0.00309
Ca3 0.00027 -0.00188 -0.00268
Ca4 0.00100 0.00151 0.00168
Sn1 0.03116 0.01405 -0.03833
Sn2 0.00714 0.01836 -0.01705
Sn3 0.00104 -0.00944 0.00298
Sn4 0.00079 -0.00117 0.00231
Sn5 0.00020 0.00177 -0.00172
Sn6 -0.00209 0.00413 -0.00024
Sn7 -0.00412 0.00089 -0.00098
Sn8 -0.00207 -0.00064 0.00144
Sn9 -0.00385 -0.00161 0.00219
Sn10 0.00108 -0.00386 -0.00065
I1 0.00160 -0.00164 -0.00111
I2 0.00177 0.00141 0.00093
I3 -0.00057 -0.00063 0.00094
I4 0.00033 0.00194 0.00079

O4 moved by -0.00618 -0.01367 0.00001
O1 0.00211 -0.00223 0.01197
O2 0.00067 0.00374 -0.00387
O3 -0.00118 -0.00018 -0.00091
O4 0.03118 0.03622 -0.05686
O5 0.00463 -0.00580 0.00056
O6 -0.00027 0.00197 -0.01378
O7 0.00195 0.00030 -0.00072
O8 -0.01017 -0.00376 0.00958
O9 -0.00088 -0.00107 0.00125
O10 0.00151 0.00042 -0.00020
O11 -0.00044 -0.00129 -0.00025
O12 0.00009 0.00102 -0.00072
Ca1 0.00132 -0.00864 0.00281
Ca2 0.00438 0.00310 0.00305
Ca3 -0.00105 0.00164 0.00240
Ca4 -0.00101 -0.00152 -0.00169
Sn1 -0.02632 -0.01419 0.03535
Sn2 -0.00570 -0.01522 0.01630
Sn3 0.00067 0.00273 -0.00217
Sn4 0.00294 0.00050 -0.00050
Sn5 0.00064 0.00097 0.00051
Sn6 0.00038 0.00257 -0.00049
Sn7 0.00044 -0.00022 -0.00085
Sn8 -0.00313 0.00018 0.00155
Sn9 0.00298 -0.00111 -0.00097
Sn10 -0.00253 0.00098 0.00021
I1 0.00090 -0.00335 0.00033
I2 -0.00041 0.00027 -0.00440
I3 -0.00084 -0.00105 0.00249
I4 -0.00285 0.00302 0.00000

O4 moved by 0.00165 0.00454 0.01420
O1 0.00462 -0.01897 0.02100
O2 -0.02458 0.01201 0.01687
O3 0.00051 -0.00026 -0.00286
O4 0.06361 0.01207 -0.33824
O5 0.00036 0.00196 -0.00614
O6 0.01481 0.01314 0.01547
O7 0.00141 0.00156 -0.00348
O8 -0.00416 -0.00848 -0.00693
O9 -0.00246 0.00158 0.00402
O10 0.00274 0.00387 0.00328
O11 -0.00041 -0.00048 -0.00003
O12 -0.00104 -0.00202 -0.00030
Ca1 0.00365 0.00000 0.01456
Ca2 -0.00416 -0.00205 0.00735
Ca3 0.00107 -0.00782 0.00115
Ca4 -0.00279 -0.00014 -0.00910
Sn1 -0.07113 0.00490 0.12837
Sn2 0.00518 -0.01856 0.16189
Sn3 0.00064 0.00484 0.00435
Sn4 0.00474 0.00208 -0.00041
Sn5 -0.00317 -0.00004 -0.01142
Sn6 0.00519 0.00237 -0.00832
Sn7 0.00833 -0.00244 -0.00099
Sn8 -0.00375 -0.00092 0.00212
Sn9 0.00302 0.00235 -0.00049
Sn10 -0.00049 -0.00160 0.00353
I1 0.00118 -0.00324 -0.00103
I2 -0.00202 0.00420 0.00505
I3 -0.00065 -0.00158 0.00347
I4 -0.00023 0.00164 -0.00273

O4 moved by -0.00165 -0.00454 -0.01420
O1 -0.00699 0.01977 -0.02000
O2 0.02306 -0.01341 -0.01677
O3 -0.00096 0.00192 0.00247
O4 -0.07281 -0.01293 0.33178
O5 0.00073 -0.00044 0.00633
O6 -0.01410 -0.01466 -0.01476
O7 0.00176 -0.00067 0.00397
O8 0.00341 0.01163 0.00606
O9 0.00189 -0.00081 -0.00264
O10 -0.00043 -0.00421 -0.00458
O11 0.00108 -0.00265 0.00102
O12 0.00164 0.00131 -0.00105
Ca1 -0.00277 0.00025 -0.01422
Ca2 0.00418 0.00207 -0.00727
Ca3 -0.00187 0.00754 -0.00133
Ca4 0.00279 0.00013 0.00908
Sn1 0.08245 -0.00348 -0.13919
Sn2 -0.00349 0.01967 -0.14813
Sn3 0.00106 -0.01148 -0.00371
Sn4 -0.00098 -0.00274 0.00227
Sn5 0.00400 0.00279 0.01021
Sn6 -0.00688 0.00432 0.00760
Sn7 -0.01210 0.00313 -0.00089
Sn8 -0.00146 0.00042 0.00092
Sn9 -0.00385 -0.00511 0.00164
Sn10 -0.00097 -0.00129 -0.00393
I1 0.00134 -0.00172 0.00019
I2 0.00335 -0.00260 -0.00861
I3 -0.00077 -0.00010 -0.00002
I4 -0.00229 0.00333 0.00356

O8 moved by 0.01500 -0.00003 0.00001
O1 0.02739 0.01352 0.01633
O2 0.00100 -0.00116 -0.00126
O3 0.02630 0.01465 0.00797
O4 0.00437 0.00767 -0.00753
O5 0.01590 -0.00609 -0.00618
O6 -0.00297 -0.00222 -0.00043
O7 0.00371 0.00035 -0.00070
O8 -0.16243 -0.02135 -0.02332
O9 -0.00063 0.00001 0.00156
O10 0.00292 -0.00037 -0.00033
O11 0.00198 -0.00266 0.00574
O12 0.00642 -0.01461 -0.00284
Ca1 -0.01066 0.00158 0.00179
Ca2 0.01603 0.00206 0.01036
Ca3 -0.00134 0.00107 0.00296
Ca4 -0.00690 -0.00039 -0.00292
Sn1 0.02277 0.00170 0.00154
Sn2 0.00130 0.00213 0.00517
Sn3 0.02919 -0.01505 0.01361
Sn4 0.00269 -0.00025 -0.00104
Sn5 0.00209 0.00173 -0.00173
Sn6 -0.00228 0.00437 -0.00053
Sn7 0.00332 0.00827 0.00023
Sn8 -0.00384 0.00022 0.00210
Sn9 0.03193 0.01268 -0.01883
Sn10 -0.01206 -0.00611 -0.00123
I1 0.00056 -0.00187 -0.00008
I2 -0.00032 0.00067 -0.00122
I3 0.00456 -0.00049 0.00018
I4 -0.00099 -0.00007 0.00063

O8 moved by -0.01500 0.00003 -0.00001
O1 -0.03062 -0.01343 -0.01563
O2 -0.00209 -0.00049 0.00110
O3 -0.02616 -0.01258 -0.00829
O4 -0.00752 -0.00871 0.00705
O5 -0.01497 0.00789 0.00633
O6 0.00351 0.00048 0.00082
O7 -0.00056 0.00055 0.00131
O8 0.16170 0.02205 0.02619
O9 0.00009 0.00070 -0.00018
O10 -0.00062 -0.00002 -0.00099
O11 -0.00131 -0.00052 -0.00474
O12 -0.00569 0.01373 0.00133
Ca1 0.01143 -0.00127 -0.00162
Ca2 -0.01601 -0.00198 -0.00978
Ca3 0.00051 -0.00131 -0.00322
Ca4 0.00688 0.00042 0.00297
Sn1 -0.01803 -0.00195 -0.00474
Sn2 0.00014 0.00076 -0.00472
Sn3 -0.03014 0.01041 -0.01407
Sn4 0.00106 -0.00042 0.00288
Sn5 -0.00125 0.00104 0.00050
Sn6 0.00060 0.00234 -0.00023
Sn7 -0.00695 -0.00749 -0.00205
Sn8 -0.00135 -0.00068 0.00089
Sn9 -0.02944 -0.01439 0.01755
Sn10 0.01058 0.00310 0.00080
I1 0.00196 -0.00311 -0.00075
I2 0.00174 0.00102 -0.00221
I3 -0.00598 -0.00118 0.00330
I4 -0.00153 0.00501 0.00020

O8 moved by 0.00618 0.01367 -0.00001
O1 0.02123 -0.00737 0.01264
O2 0.00080 -0.00299 -0.00136
O3 0.01697 0.00468 0.00479
O4 0.00955 0.00429 -0.01432
O5 0.00374 -0.00299 0.00370
O6 -0.00105 -0.00365 0.00059
O7 0.00253 0.00008 0.00098
O8 -0.08626 -0.10446 -0.00465
O9 -0.00059 -0.00306 0.00219
O10 0.00267 -0.00221 0.00039
O11 0.00002 -0.00459 0.00409
O12 0.00016 -0.01575 0.00363
Ca1 -0.00679 0.00680 0.00050
Ca2 0.00914 0.00886 0.00573
Ca3 -0.00116 0.00261 -0.00091
Ca4 -0.00423 0.00326 -0.00360
Sn1 0.00671 0.04377 0.01217
Sn2 0.00083 0.00135 0.00908
Sn3 -0.00406 0.02779 -0.01148
Sn4 0.00200 0.00307 0.00122
Sn5 0.00181 0.00412 -0.00340
Sn6 -0.00178 0.00504 -0.00024
Sn7 0.00825 0.00415 -0.00168
Sn8 -0.00287 0.00308 0.00171
Sn9 0.02380 0.02815 -0.01910
Sn10 -0.00388 -0.00808 -0.00146
I1 0.00077 -0.00090 0.00151
I2 0.00286 0.00311 0.00089
I3 0.00174 -0.00115 -0.00252
I4 -0.00291 0.00297 -0.00108

O8 moved by -0.00618 -0.01367 0.00001
O1 -0.02389 0.00784 -0.01154
O2 -0.00191 0.00139 0.00121
O3 -0.01726 -0.00299 -0.00522
O4 -0.01295 -0.00535 0.01402
O5 -0.00254 0.00463 -0.00358
O6 0.00159 0.00196 -0.00023
O7 0.00064 0.00081 -0.00047
O8 0.08729 0.11398 0.00628
O9 0.00003 0.00380 -0.00082
O10 -0.00038 0.00185 -0.00170
O11 0.00064 0.00144 -0.00315
O12 0.00043 0.01497 -0.00499
Ca1 0.00762 -0.00661 -0.00027
Ca2 -0.00922 -0.00904 -0.00564
Ca3 0.00035 -0.00287 0.00071
Ca4 0.00424 -0.00327 0.00362
Sn1 -0.00422 -0.04935 -0.01670
Sn2 0.00060 0.00152 -0.00873
Sn3 0.00561 -0.03461 0.01223
Sn4 0.00175 -0.00376 0.00059
Sn5 -0.00098 -0.00139 0.00224
Sn6 0.00011 0.00165 -0.00051
Sn7 -0.01206 -0.00350 -0.00014
Sn8 -0.00234 -0.00355 0.00131
Sn9 -0.02311 -0.03068 0.01912
Sn10 0.00239 0.00521 0.00105
I1 0.00175 -0.00404 -0.00226
I2 -0.00143 -0.00147 -0.00435
I3 -0.00318 -0.00052 0.00601
I4 0.00043 0.00198 0.00193

O8 moved by 0.00165 0.00454 0.01420
O1 0.01320 0.00111 0.00286
O2 -0.00123 -0.00115 -0.00031
O3 0.01569 0.00838 -0.01170
O4 -0.00270 -0.00753 -0.00804
O5 -0.00420 0.00683 -0.00602
O6 -0.00290 -0.00388 0.00891
O7 0.00166 0.00120 -0.00025
O8 -0.04887 -0.02880 -0.11645
O9 -0.00128 0.00071 0.00225
O10 0.00260 0.00034 0.00096
O11 0.00520 -0.00101 0.01254
O12 0.00210 0.00099 -0.00142
Ca1 -0.00058 0.00165 0.00351
Ca2 0.01275 0.00531 0.02687
Ca3 0.00281 -0.00134 -0.00224
Ca4 -0.00026 -0.00070 -0.00385
Sn1 0.01141 0.04053 0.02685
Sn2 0.00279 0.00348 0.00090
Sn3 0.02192 -0.01484 0.02797
Sn4 0.00394 -0.00085 -0.00214
Sn5 0.00105 0.00194 -0.00626
Sn6 -0.00253 0.00497 -0.00225
Sn7 0.00151 0.00101 0.00060
Sn8 -0.00529 -0.00256 -0.00017
Sn9 -0.02633 -0.01100 0.03932
Sn10 -0.00116 -0.00587 0.00164
I1 0.00124 0.00072 0.00353
I2 0.00128 0.00137 -0.00018
I3 -0.00309 -0.00072 0.00456
I4 -0.00074 -0.00032 -0.00198

O8 moved by -0.00165 -0.00454 -0.01420
O1 -0.01579 -0.00073 -0.00151
O2 0.00013 -0.00048 0.00014
O3 -0.01604 -0.00664 0.01124
O4 -0.00047 0.00669 0.00746
O5 0.00525 -0.00521 0.00615
O6 0.00335 0.00207 -0.00836
O7 0.00150 -0.00030 0.00079
O8 0.04676 0.03284 0.11191
O9 0.00072 0.00005 -0.00084
O10 -0.00028 -0.00070 -0.00224
O11 -0.00442 -0.00212 -0.01126
O12 -0.00153 -0.00166 -0.00001
Ca1 0.00135 -0.00139 -0.00324
Ca2 -0.01112 -0.00512 -0.02395
Ca3 -0.00356 0.00106 0.00198
Ca4 0.00027 0.00068 0.00383
Sn1 -0.00691 -0.04162 -0.02982
Sn2 -0.00130 -0.00053 -0.00044
Sn3 -0.02027 0.00828 -0.02691
Sn4 -0.00019 0.00015 0.00389
Sn5 -0.00019 0.00081 0.00496
Sn6 0.00080 0.00176 0.00146
Sn7 -0.00524 -0.00035 -0.00239
Sn8 0.00005 0.00201 0.00315
Sn9 0.02617 0.00850 -0.03812
Sn10 -0.00034 0.00295 -0.00205
I1 0.00128 -0.00563 -0.00425
I2 0.00014 0.00032 -0.00325
I3 0.00165 -0.00096 -0.00106
I4 -0.00177 0.00526 0.00275

O9 moved by 0.01500 -0.00003 0.00001
O1 -0.00502 -0.00098 -0.00397
O2 -0.00046 0.00227 -0.00024
O3 0.00022 0.00050 -0.00056
O4 -0.00183 0.00033 -0.00277
O5 0.00076 -0.00007 0.00237
O6 -0.00639 0.00554 -0.00241
O7 0.00560 -0.00117 -0.00114
O8 -0.00070 0.00141 -0.00146
O9 -0.10331 -0.01130 0.02527
O10 0.01978 0.00254 0.00247
O11 0.00645 -0.00452 0.00261
O12 0.00630 0.00010 -0.00501
Ca1 0.00042 -0.00026 0.00139
Ca2 -0.00029 0.00079 0.00210
Ca3 -0.00305 -0.00336 -0.01326
Ca4 0.01179 -0.00033 -0.00187
Sn1 0.00399 -0.00120 0.00003
Sn2 0.00286 0.00012 0.00156
Sn3 0.00230 -0.00143 0.00086
Sn4 0.04339 0.05273 -0.00149
Sn5 0.03697 -0.03903 0.00152
Sn6 -0.00510 0.00038 -0.00187
Sn7 -0.00311 -0.00186 -0.00042
Sn8 -0.00988 0.00530 0.00048
Sn9 -0.00152 0.00047 0.00092
Sn10 -0.00122 -0.00119 0.00027
I1 0.00046 -0.00240 -0.00482
I2 -0.00029 0.00298 -0.00241
I3 0.00197 -0.00896 0.00180
I4 -0.00110 0.00259 0.00006

O9 moved by -0.01500 0.00003 -0.00001
O1 0.00279 0.00136 0.00526
O2 -0.00062 -0.00395 0.00007
O3 -0.00075 0.00124 0.00016
O4 -0.00132 -0.00122 0.00226
O5 0.00035 0.00170 -0.00224
O6 0.00695 -0.00718 0.00286
O7 -0.00244 0.00204 0.00159
O8 0.00002 0.00175 0.00046
O9 0.10411 0.01229 -0.02474
O10 -0.01776 -0.00305 -0.00380
O11 -0.00570 0.00119 -0.00164
O12 -0.00585 -0.00084 0.00369
Ca1 0.00037 0.00052 -0.00116
Ca2 0.00033 -0.00079 -0.00211
Ca3 0.00197 0.00307 0.01287
Ca4 -0.01302 0.00031 0.00301
Sn1 0.00121 0.00167 -0.00304
Sn2 -0.00147 0.00279 -0.00114
Sn3 -0.00062 -0.00527 -0.00010
Sn4 -0.03976 -0.05185 0.00320
Sn5 -0.03575 0.04007 -0.00276
Sn6 0.00341 0.00643 0.00111
Sn7 -0.00060 0.00256 -0.00141
Sn8 0.00479 -0.00574 0.00257
Sn9 0.00071 -0.00323 0.00027
Sn10 -0.00023 -0.00172 -0.00066
I1 0.00200 -0.00256 0.00405
I2 0.00170 -0.00131 -0.00102
I3 -0.00339 0.00737 0.00165
I4 -0.00143 0.00237 0.00075

O9 moved by 0.00618 0.01367 -0.00001
O1 -0.00307 -0.00297 0.00042
O2 -0.00068 0.00046 0.00220
O3 0.00029 -0.00033 0.00130
O4 -0.00070 0.00086 -0.00059
O5 -0.00045 -0.00122 0.00364
O6 0.00362 0.02020 0.01811
O7 0.00496 -0.00239 -0.00143
O8 -0.00082 -0.00179 0.00050
O9 -0.05776 -0.21211 0.01204
O10 0.01565 -0.00482 0.00016
O11 -0.01017 -0.01225 0.00718
O12 0.00324 -0.00236 -0.00239
Ca1 0.00019 0.00109 -0.00093
Ca2 0.00196 0.00415 -0.00546
Ca3 -0.00542 0.00756 -0.01050
Ca4 0.00391 0.00747 0.00110
Sn1 0.00241 0.00282 -0.00075
Sn2 -0.00247 -0.00972 -0.00087
Sn3 0.00209 0.00013 -0.00070
Sn4 0.06022 0.13510 0.00052
Sn5 -0.00746 0.05137 -0.01290
Sn6 0.00136 0.00078 0.00001
Sn7 -0.00116 0.00083 0.00060
Sn8 -0.00370 0.01270 0.00282
Sn9 -0.00115 0.00144 -0.00079
Sn10 -0.00111 -0.00152 0.00028
I1 0.00377 -0.00462 -0.01243
I2 0.00089 0.00247 -0.00433
I3 -0.00697 0.00425 0.00356
I4 -0.00148 0.00243 -0.00037

O9 moved by -0.00618 -0.01367 0.00001
O1 0.00075 0.00330 0.00080
O2 -0.00040 -0.00208 -0.00238
O3 -0.00081 0.00206 -0.00169
O4 -0.00247 -0.00175 0.00004
O5 0.00155 0.00282 -0.00345
O6 -0.00290 -0.02216 -0.01790
O7 -0.00175 0.00325 0.00192
O8 0.00012 0.00492 -0.00151
O9 0.05017 0.20346 -0.00931
O10 -0.01332 0.00448 -0.00145
O11 0.01072 0.00913 -0.00621
O12 -0.00263 0.00160 0.00097
Ca1 0.00060 -0.00084 0.00117
Ca2 -0.00194 -0.00414 0.00540
Ca3 0.00438 -0.00792 0.01006
Ca4 -0.00405 -0.00742 -0.00097
Sn1 0.00280 -0.00236 -0.00223
Sn2 0.00389 0.01259 0.00131
Sn3 -0.00037 -0.00677 0.00145
Sn4 -0.05108 -0.12319 0.00064
Sn5 0.01015 -0.05155 0.01160
Sn6 -0.00302 0.00586 -0.00071
Sn7 -0.00256 -0.00018 -0.00244
Sn8 -0.00141 -0.01306 0.00020
Sn9 0.00030 -0.00415 0.00198
Sn10 -0.00035 -0.00138 -0.00069
I1 -0.00126 -0.00045 0.01141
I2 0.00052 -0.00080 0.00092
I3 0.00542 -0.00583 -0.00010
I4 -0.00104 0.00254 0.00117

O9 moved by 0.00165 0.00454 0.01420
O1 -0.00121 0.00222 0.01084
O2 0.00096 0.00165 0.00027
O3 -0.00023 0.00122 0.00139
O4 -0.00180 -0.00037 0.00321
O5 0.00028 0.00135 0.00494
O6 -0.00068 0.02555 0.00892
O7 0.00432 -0.00121 0.00018
O8 0.00035 0.00167 0.00092
O9 0.00887 -0.06769 -0.05473
O10 0.00509 -0.00161 -0.00485
O11 -0.00525 0.00028 0.00050
O12 -0.00304 -0.00092 0.00179
Ca1 0.00108 0.00007 -0.00293
Ca2 0.00245 -0.00030 -0.00462
Ca3 -0.01055 0.00001 -0.00561
Ca4 -0.00617 0.00425 0.01557
Sn1 0.00038 0.00272 -0.00610
Sn2 -0.00220 -0.00462 -0.00132
Sn3 0.00039 -0.00695 -0.00253
Sn4 0.01622 0.03988 0.01506
Sn5 0.00057 0.00642 0.01524
Sn6 -0.00029 0.00112 0.00187
Sn7 -0.00172 0.00172 -0.00112
Sn8 -0.00139 0.00366 0.00353
Sn9 -0.00045 -0.00211 -0.00058
Sn10 -0.00075 -0.00166 -0.00142
I1 -0.00235 -0.01016 0.00108
I2 0.00132 -0.00001 -0.00156
I3 -0.00298 0.00125 0.00094
I4 -0.00122 0.00255 0.00112

O9 moved by -0.00165 -0.00454 -0.01420
O1 -0.00114 -0.00182 -0.00933
O2 -0.00208 -0.00333 -0.00040
O3 -0.00031 0.00052 -0.00180
O4 -0.00137 -0.00053 -0.00371
O5 0.00082 0.00030 -0.00481
O6 0.00125 -0.02785 -0.00870
O7 -0.00122 0.00212 0.00038
O8 -0.00101 0.00150 -0.00194
O9 -0.00834 0.06887 0.05662
O10 -0.00279 0.00124 0.00356
O11 0.00594 -0.00350 0.00054
O12 0.00357 0.00019 -0.00316
Ca1 -0.00025 0.00019 0.00315
Ca2 -0.00247 0.00031 0.00462
Ca3 0.00943 -0.00039 0.00489
Ca4 0.00553 -0.00428 -0.01514
Sn1 0.00479 -0.00220 0.00303
Sn2 0.00365 0.00754 0.00172
Sn3 0.00128 0.00018 0.00328
Sn4 -0.01249 -0.04045 -0.01367
Sn5 0.00023 -0.00356 -0.01635
Sn6 -0.00136 0.00558 -0.00265
Sn7 -0.00202 -0.00104 -0.00070
Sn8 -0.00379 -0.00413 -0.00056
Sn9 -0.00040 -0.00065 0.00180
Sn10 -0.00070 -0.00126 0.00100
I1 0.00490 0.00526 -0.00194
I2 0.00010 0.00169 -0.00189
I3 0.00156 -0.00292 0.00247
I4 -0.00130 0.00241 -0.00032

Ca1 moved by 0.01500 -0.00003 0.00001
O1 0.00695 0.00013 -0.00222
O2 0.01140 -0.00085 0.00167
O3 0.01198 0.00090 -0.00517
O4 0.02514 -0.01375 0.00445
O5 0.01753 0.00299 0.00396
O6 -0.00389 -0.00267 -0.00183
O7 0.00335 0.00037 0.00165
O8 -0.01139 -0.00136 0.00073
O9 -0.00025 0.00012 0.00146
O10 0.00245 -0.00103 -0.00144
O11 -0.00060 -0.00199 0.00409
O12 -0.00237 -0.00465 -0.00966
Ca1 -0.12361 0.02175 -0.00189
Ca2 0.01628 -0.00304 -0.00631
Ca3 -0.00131 0.00570 0.00684
Ca4 -0.00712 -0.00069 -0.00115
Sn1 0.02956 -0.00904 -0.01616
Sn2 0.00643 -0.00301 0.01950
Sn3 0.01277 0.01092 -0.00806
Sn4 0.00248 -0.00005 -0.00037
Sn5 0.00250 0.00164 -0.00067
Sn6 -0.00309 0.00410 -0.00204
Sn7 0.00473 0.00948 0.00387
Sn8 -0.00252 -0.00041 0.00032
Sn9 0.01550 -0.00794 0.01259
Sn10 -0.01350 -0.00879 -0.00225
I1 0.00063 -0.00200 0.00003
I2 0.00061 0.00089 -0.00122
I3 -0.00035 -0.00108 0.00222
I4 -0.00028 0.00337 -0.00295

Ca1 moved by -0.01500 0.00003 -0.00001
O1 -0.00860 0.00030 0.00279
O2 -0.01247 -0.00084 -0.00165
O3 -0.01356 0.00183 0.00467
O4 -0.02590 0.01128 -0.00443
O5 -0.01606 -0.00066 -0.00378
O6 0.00444 0.00094 0.00217
O7 -0.00021 0.00053 -0.00112
O8 0.01072 0.00449 -0.00167
O9 -0.00030 0.00061 -0.00008
O10 -0.00015 0.00070 0.00017
O11 0.00126 -0.00117 -0.00312
O12 0.00266 0.00389 0.00814
Ca1 0.12243 -0.02143 0.00251
Ca2 -0.01648 0.00315 0.00645
Ca3 0.00042 -0.00596 -0.00707
Ca4 0.00713 0.00070 0.00121
Sn1 -0.02399 0.00928 0.01285
Sn2 -0.00506 0.00586 -0.01885
Sn3 -0.01109 -0.01740 0.00870
Sn4 0.00125 -0.00062 0.00221
Sn5 -0.00166 0.00110 -0.00052
Sn6 0.00150 0.00258 0.00122
Sn7 -0.00845 -0.00889 -0.00576
Sn8 -0.00266 -0.00007 0.00268
Sn9 -0.01646 0.00534 -0.01159
Sn10 0.01215 0.00580 0.00184
I1 0.00190 -0.00296 -0.00084
I2 0.00080 0.00080 -0.00222
I3 -0.00106 -0.00061 0.00122
I4 -0.00249 0.00143 0.00387

Ca1 moved by 0.00618 0.01367 -0.00001
O1 0.00181 0.01301 -0.00215
O2 0.00419 0.00888 0.00224
O3 -0.00189 0.01349 0.00104
O4 0.00106 0.00670 -0.00161
O5 0.01250 0.01758 0.00870
O6 -0.00059 0.00196 -0.00072
O7 0.00403 -0.00214 -0.00598
O8 -0.00359 0.00652 -0.00065
O9 -0.00062 0.00140 0.00062
O10 0.00155 0.00185 -0.00222
O11 0.00104 0.00051 0.00000
O12 -0.00376 0.00688 -0.00680
Ca1 -0.03127 -0.08482 0.00773
Ca2 0.00111 -0.00552 0.00187
Ca3 0.00457 0.00308 0.01431
Ca4 -0.00336 -0.00345 0.00208
Sn1 0.00386 -0.01007 0.00322
Sn2 -0.00228 -0.00152 -0.00511
Sn3 0.02033 0.00498 -0.01638
Sn4 0.00167 -0.00088 -0.00052
Sn5 0.00040 0.00003 -0.00008
Sn6 -0.00077 0.00137 -0.00154
Sn7 0.00525 0.00715 0.00556
Sn8 -0.00389 -0.00159 0.00463
Sn9 -0.00063 -0.00853 -0.00423
Sn10 -0.01228 0.02237 0.00132
I1 0.00084 -0.00275 -0.00050
I2 0.00097 -0.00079 -0.00374
I3 -0.00039 -0.00112 0.00248
I4 0.00013 0.00540 -0.00357

Ca1 moved by -0.00618 -0.01367 0.00001
O1 -0.00396 -0.01256 0.00329
O2 -0.00530 -0.01054 -0.00245
O3 0.00123 -0.01165 -0.00148
O4 -0.00431 -0.00749 0.00102
O5 -0.00985 -0.01311 -0.00823
O6 0.00114 -0.00366 0.00112
O7 -0.00083 0.00299 0.00644
O8 0.00289 -0.00331 -0.00034
O9 0.00007 -0.00066 0.00074
O10 0.00076 -0.00219 0.00091
O11 -0.00038 -0.00365 0.00102
O12 0.00412 -0.00773 0.00526
Ca1 0.03117 0.08171 -0.00733
Ca2 -0.00104 0.00551 -0.00187
Ca3 -0.00533 -0.00332 -0.01431
Ca4 0.00336 0.00348 -0.00200
Sn1 0.00117 0.01057 -0.00612
Sn2 0.00364 0.00450 0.00541
Sn3 -0.01829 -0.01157 0.01678
Sn4 0.00205 0.00020 0.00237
Sn5 0.00044 0.00271 -0.00114
Sn6 -0.00088 0.00532 0.00072
Sn7 -0.00908 -0.00649 -0.00749
Sn8 -0.00131 0.00109 -0.00158
Sn9 -0.00012 0.00573 0.00548
Sn10 0.01057 -0.02488 -0.00174
I1 0.00167 -0.00220 -0.00032
I2 0.00044 0.00248 0.00034
I3 -0.00102 -0.00057 0.00096
I4 -0.00302 -0.00072 0.00454

Ca1 moved by 0.00165 0.00454 0.01420
O1 0.00498 0.00390 0.01125
O2 0.00162 0.00829 0.01482
O3 -0.00128 0.00650 0.00961
O4 0.00144 -0.00180 0.01451
O5 0.00412 0.00734 0.01651
O6 -0.00449 -0.00170 -0.00139
O7 0.00328 -0.00351 0.00031
O8 0.00049 0.00296 0.00269
O9 0.00081 -0.00094 -0.00201
O10 0.00036 -0.00511 -0.00624
O11 0.00354 -0.00304 -0.00152
O12 -0.01346 -0.00298 -0.00491
Ca1 -0.00923 -0.01956 -0.08695
Ca2 -0.00361 0.00063 -0.00386
Ca3 0.00797 0.01280 0.00984
Ca4 -0.00038 0.00246 0.02073
Sn1 -0.00977 0.00694 -0.00897
Sn2 0.01753 -0.01022 0.00474
Sn3 -0.00162 -0.01446 -0.00682
Sn4 0.00044 -0.00074 0.00221
Sn5 -0.00072 0.00201 0.00329
Sn6 -0.00764 0.00457 0.01304
Sn7 0.00523 0.01134 0.00002
Sn8 -0.00327 0.00211 0.00409
Sn9 0.00851 -0.01186 0.00145
Sn10 -0.00518 0.00515 -0.00616
I1 0.00103 -0.00268 -0.00039
I2 0.00153 -0.00134 -0.00415
I3 -0.00048 -0.00030 0.00035
I4 -0.00176 0.00323 0.00392

Ca1 moved by -0.00165 -0.00454 -0.01420
O1 -0.00662 -0.00345 -0.01090
O2 -0.00230 -0.00987 -0.01218
O3 0.00080 -0.00484 -0.01011
O4 -0.00480 0.00098 -0.01511
O5 -0.00277 -0.00528 -0.01633
O6 0.00496 -0.00003 0.00181
O7 -0.00010 0.00431 0.00028
O8 -0.00118 0.00019 -0.00372
O9 -0.00138 0.00165 0.00339
O10 0.00197 0.00470 0.00493
O11 -0.00282 -0.00012 0.00252
O12 0.01378 0.00211 0.00298
Ca1 0.00887 0.01951 0.08586
Ca2 0.00364 -0.00065 0.00376
Ca3 -0.00858 -0.01279 -0.00992
Ca4 0.00044 -0.00248 -0.02109
Sn1 0.01498 -0.00643 0.00611
Sn2 -0.01584 0.01292 -0.00436
Sn3 0.00324 0.00773 0.00770
Sn4 0.00329 0.00008 -0.00038
Sn5 0.00155 0.00072 -0.00449
Sn6 0.00589 0.00211 -0.01356
Sn7 -0.00908 -0.01075 -0.00184
Sn8 -0.00195 -0.00255 -0.00108
Sn9 -0.00940 0.00923 -0.00014
Sn10 0.00374 -0.00816 0.00559
I1 0.00148 -0.00228 -0.00039
I2 -0.00013 0.00307 0.00071
I3 -0.00093 -0.00139 0.00310
I4 -0.00073 0.00174 -0.00314

Ca2 moved by 0.01500 -0.00003 0.00001
O1 -0.00322 -0.00001 0.00025
O2 -0.00977 0.00223 -0.00211
O3 0.02474 0.00317 -0.00852
O4 -0.00603 -0.00322 -0.00322
O5 -0.00861 0.00378 -0.00183
O6 0.02368 0.00081 -0.00661
O7 -0.00290 -0.00244 -0.00272
O8 0.01563 0.00437 0.00900
O9 -0.00059 0.00263 0.00259
O10 -0.00088 -0.00040 -0.00108
O11 0.01641 0.00128 0.01067
O12 -0.00003 0.00191 0.00122
Ca1 0.01686 -0.00614 -0.00371
Ca2 -0.10266 -0.00744 0.01182
Ca3 0.01588 -0.00628 -0.00379
Ca4 0.00217 0.00004 -0.00046
Sn1 0.00477 0.00675 0.00628
Sn2 0.01191 0.01005 -0.00173
Sn3 0.00687 -0.00683 0.00613
Sn4 0.00075 -0.00139 -0.00048
Sn5 -0.01106 -0.00061 -0.01190
Sn6 0.00513 -0.00015 0.00551
Sn7 -0.00299 -0.00073 -0.00227
Sn8 -0.00051 0.00628 0.00938
Sn9 -0.01202 -0.00337 -0.01064
Sn10 0.01049 0.00729 -0.00226
I1 0.00434 -0.00821 0.00047
I2 0.00065 0.00078 -0.00234
I3 -0.00076 -0.00090 0.00110
I4 0.00177 -0.00326 0.00123

Ca2 moved by 0.00618 0.01367 -0.00001
O1 -0.00282 0.00261 -0.00027
O2 -0.00410 0.00227 0.00011
O3 0.01522 0.00937 -0.00635
O4 -0.00670 -0.00319 -0.00257
O5 -0.00303 0.00392 0.00030
O6 0.01497 0.00751 -0.00521
O7 -0.00363 -0.00236 -0.00207
O8 0.00813 0.01093 0.00571
O9 0.00033 0.00514 -0.00012
O10 -0.00051 0.00226 -0.00157
O11 0.00877 0.00764 0.00678
O12 0.00087 0.00438 -0.00150
Ca1 0.00428 -0.00666 0.00088
Ca2 -0.04921 -0.07146 0.00865
Ca3 0.00355 -0.00695 0.00063
Ca4 0.00035 -0.00029 0.00095
Sn1 0.00773 0.00339 0.00838
Sn2 0.01162 0.01060 -0.00403
Sn3 0.00268 -0.00755 0.00017
Sn4 -0.00010 -0.00017 0.00585
Sn5 -0.00523 -0.00611 -0.00957
Sn6 0.00092 -0.00083 -0.00062
Sn7 -0.00382 0.00049 0.00400
Sn8 0.00255 0.00291 0.01155
Sn9 -0.00614 -0.00891 -0.00825
Sn10 0.01032 0.00777 -0.00459
I1 -0.00272 0.01519 -0.00358
I2 0.00101 0.00029 -0.00213
I3 -0.00039 -0.00140 0.00131
I4 -0.00492 0.01923 -0.00283

Ca2 moved by 0.00165 0.00454 0.01420
O1 -0.00516 -0.00205 -0.00233
O2 -0.00045 0.00083 0.00422
O3 -0.00520 0.00429 0.01170
O4 -0.00501 -0.00362 0.00730
O5 0.00066 0.00244 0.00437
O6 -0.00501 0.00239 0.01245
O7 -0.00188 -0.00277 0.00788
O8 0.01079 0.00610 0.02350
O9 0.00192 -0.00467 -0.00240
O10 -0.00287 -0.00243 -0.00364
O11 0.01304 0.00314 0.02771
O12 0.00245 -0.00537 -0.00377
Ca1 -0.00479 0.00271 -0.00410
Ca2 -0.00233 -0.01974 -0.15537
Ca3 -0.00555 0.00244 -0.00440
Ca4 -0.00102 0.00149 0.00637
Sn1 0.01435 0.01610 0.00466
Sn2 -0.00184 -0.00426 -0.00859
Sn3 0.01188 -0.01125 0.00582
Sn4 0.00047 0.00408 0.00412
Sn5 -0.01270 -0.00343 0.02956
Sn6 0.01031 -0.00464 0.00513
Sn7 -0.00326 0.00470 0.00232
Sn8 0.00932 0.01584 0.00778
Sn9 -0.01326 -0.00599 0.03029
Sn10 -0.00335 -0.00718 -0.00903
I1 -0.00026 0.00361 0.00102
I2 0.00147 0.00022 -0.00392
I3 0.00005 -0.00147 -0.00047
I4 -0.00276 0.00849 0.00182

Ca4 moved by 0.01500 -0.00003 0.00001
O1 0.01849 0.01099 0.02373
O2 0.00210 -0.00271 -0.00314
O3 0.00067 0.00252 0.00261
O4 -0.00110 0.00045 -0.00356
O5 0.00319 -0.00107 -0.00296
O6 0.00122 0.00079 0.00304
O7 0.00203 0.00133 -0.00302
O8 -0.00722 0.00004 0.00050
O9 0.01284 -0.00087 -0.00716
O10 0.02007 0.00999 0.02101
O11 -0.00657 -0.00312 0.00152
O12 0.01199 -0.00165 -0.00728
Ca1 -0.00671 -0.00033 0.00062
Ca2 0.00216 -0.00060 -0.00114
Ca3 -0.00754 -0.00057 0.00048
Ca4 -0.12103 -0.02309 -0.03435
Sn1 0.01464 -0.00571 0.00965
Sn2 -0.00141 0.00172 0.00083
Sn3 0.00560 0.00592 0.00558
Sn4 0.01395 0.01463 -0.00725
Sn5 0.01144 -0.00965 -0.00813
Sn6 0.00393 0.01260 0.00481
Sn7 0.01017 0.01517 -0.00896
Sn8 0.00942 -0.00615 0.01253
Sn9 0.01052 -0.01230 -0.00682
Sn10 -0.00286 -0.00118 0.00040
I1 0.00013 -0.00218 0.00114
I2 0.00180 -0.00299 -0.00001
I3 0.00046 -0.00474 0.00343
I4 -0.00239 0.00277 0.00193

Ca4 moved by 0.00618 0.01367 -0.00001
O1 0.01380 0.01427 0.02216
O2 0.00152 -0.00229 -0.00286
O3 0.00029 0.00161 0.00024
O4 -0.00133 0.00141 -0.00222
O5 0.00263 -0.00065 -0.00270
O6 0.00081 -0.00014 0.00063
O7 0.00182 0.00230 -0.00170
O8 -0.00355 0.00439 -0.00181
O9 0.00463 0.00740 -0.00061
O10 0.01545 0.01388 0.01983
O11 -0.00285 0.00120 -0.00079
O12 0.00504 0.00671 -0.00191
Ca1 -0.00318 -0.00325 0.00376
Ca2 0.00093 -0.00055 0.00106
Ca3 -0.00398 -0.00347 0.00360
Ca4 -0.07101 -0.08429 -0.03211
Sn1 0.00658 -0.01016 0.00244
Sn2 -0.00070 0.00307 0.00050
Sn3 0.00725 0.00564 0.00670
Sn4 0.01732 0.00538 -0.00828
Sn5 0.00023 -0.00322 0.00045
Sn6 0.00548 0.01229 0.00586
Sn7 0.01342 0.00606 -0.00998
Sn8 0.00143 -0.01064 0.00548
Sn9 -0.00055 -0.00603 0.00162
Sn10 -0.00217 0.00016 0.00007
I1 0.00056 -0.00174 0.00106
I2 -0.00314 0.01908 -0.00764
I3 -0.00478 0.01837 -0.00468
I4 -0.00196 0.00321 0.00185

Ca4 moved by 0.00165 0.00454 0.01420
O1 0.02114 0.01663 0.04228
O2 0.00099 -0.00442 -0.00738
O3 0.00048 -0.00180 -0.00355
O4 -0.00156 0.00192 -0.01048
O5 0.00209 -0.00283 -0.00720
O6 0.00097 -0.00353 -0.00316
O7 0.00163 0.00278 -0.00994
O8 -0.00401 0.00007 -0.00368
O9 -0.00098 0.00488 0.01513
O10 0.02086 0.01497 0.03794
O11 -0.00333 -0.00312 -0.00268
O12 -0.00110 0.00412 0.01431
Ca1 -0.00174 0.00168 0.02171
Ca2 -0.00019 0.00102 0.00643
Ca3 -0.00250 0.00140 0.02110
Ca4 -0.05284 -0.04616 -0.15894
Sn1 0.01473 -0.01005 0.00963
Sn2 0.00012 0.00377 0.00566
Sn3 0.00717 0.01173 0.00706
Sn4 0.00042 -0.00883 -0.00068
Sn5 -0.00480 0.00943 0.00016
Sn6 0.00534 0.01829 0.00626
Sn7 -0.00321 -0.00811 -0.00259
Sn8 0.00938 -0.01043 0.01258
Sn9 -0.00568 0.00668 0.00131
Sn10 -0.00135 0.00089 0.00522
I1 0.00126 -0.00224 -0.00239
I2 -0.00033 0.00016 0.00199
I3 -0.00170 -0.00164 0.00547
I4 -0.00126 0.00273 -0.00157

Sn1 moved by 0.01500 -0.00003 0.00001
O1 0.07703 -0.03983 0.01524
O2 -0.00343 -0.00029 0.00168
O3 -0.00526 0.00165 -0.00235
O4 0.07333 -0.00320 -0.08693
O5 -0.00240 0.00702 0.00216
O6 0.00534 0.00186 0.00327
O7 0.00101 0.00129 -0.00114
O8 0.02029 -0.00133 0.00786
O9 0.00111 -0.00048 -0.00155
O10 -0.00116 -0.00010 -0.00242
O11 -0.00090 -0.00132 -0.00226
O12 -0.00704 0.00165 0.00079
Ca1 0.02701 -0.01034 -0.01256
Ca2 0.00209 0.00473 0.01073
Ca3 -0.00032 -0.00158 -0.00037
Ca4 0.01204 -0.00098 0.01163
Sn1 -0.22548 0.06475 0.08613
Sn2 0.00026 -0.00140 -0.00964
Sn3 -0.01905 -0.01882 -0.00613
Sn4 0.00128 -0.00097 0.00231
Sn5 -0.00192 0.00367 -0.00206
Sn6 0.00164 0.00328 0.00023
Sn7 0.02737 -0.01589 -0.01073
Sn8 -0.00206 -0.00074 0.00219
Sn9 0.01578 0.00770 -0.00668
Sn10 0.00233 -0.00268 0.00126
I1 0.00107 -0.00271 -0.00110
I2 0.00522 0.00202 -0.00241
I3 -0.00170 0.00037 0.00154
I4 -0.00348 0.00271 0.00129

Sn1 moved by -0.01500 0.00003 -0.00001
O1 -0.08360 0.04468 -0.01590
O2 0.00225 -0.00132 -0.00185
O3 0.00476 0.00005 0.00196
O4 -0.07777 0.00225 0.09080
O5 0.00348 -0.00541 -0.00196
O6 -0.00479 -0.00358 -0.00288
O7 0.00215 -0.00040 0.00168
O8 -0.02049 0.00536 -0.00877
O9 -0.00168 0.00121 0.00290
O10 0.00346 -0.00028 0.00114
O11 0.00159 -0.00184 0.00326
O12 0.00764 -0.00242 -0.00213
Ca1 -0.02653 0.01088 0.01305
Ca2 -0.00216 -0.00466 -0.01072
Ca3 -0.00047 0.00131 0.00013
Ca4 -0.01204 0.00104 -0.01175
Sn1 0.23559 -0.06931 -0.09144
Sn2 0.00118 0.00429 0.00999
Sn3 0.02083 0.01194 0.00687
Sn4 0.00245 0.00028 -0.00044
Sn5 0.00275 -0.00091 0.00093
Sn6 -0.00332 0.00344 -0.00097
Sn7 -0.03033 0.01596 0.00857
Sn8 -0.00315 0.00028 0.00082
Sn9 -0.01662 -0.01018 0.00786
Sn10 -0.00378 -0.00022 -0.00170
I1 0.00144 -0.00224 0.00028
I2 -0.00403 -0.00046 -0.00108
I3 0.00029 -0.00204 0.00187
I4 0.00090 0.00227 -0.00052

Sn1 moved by 0.00618 0.01367 -0.00001
O1 -0.00865 0.03258 -0.00312
O2 -0.00309 0.00212 0.00088
O3 -0.00878 -0.00300 -0.00429
O4 0.02879 0.01329 -0.03737
O5 0.00672 -0.00289 -0.00484
O6 0.00244 0.00255 -0.00274
O7 0.00179 0.00018 -0.00084
O8 0.01121 0.04928 0.02857
O9 -0.00101 0.00320 0.00126
O10 0.00112 0.00241 -0.00029
O11 0.00024 0.00165 -0.00388
O12 0.00237 0.01109 -0.00032
Ca1 0.00318 -0.01084 0.00432
Ca2 0.00683 0.00241 0.01903
Ca3 -0.00053 -0.00201 0.00245
Ca4 -0.00041 -0.00833 -0.00184
Sn1 -0.03306 -0.13964 0.03007
Sn2 0.00066 0.00079 -0.00949
Sn3 -0.02378 0.04137 -0.00689
Sn4 0.00264 -0.00143 -0.00082
Sn5 -0.00043 -0.00176 0.00378
Sn6 0.00016 0.00101 0.00037
Sn7 -0.00778 -0.00425 -0.00281
Sn8 -0.00285 -0.00230 0.00167
Sn9 0.02736 0.00390 -0.01360
Sn10 -0.00186 0.00663 -0.00036
I1 0.00112 -0.00308 -0.00103
I2 -0.00185 0.00150 -0.00431
I3 -0.00155 -0.00105 0.00433
I4 -0.00101 0.00465 0.00209

Sn1 moved by -0.00618 -0.01367 0.00001
O1 0.00607 -0.03208 0.00430
O2 0.00191 -0.00369 -0.00096
O3 0.00821 0.00476 0.00387
O4 -0.03167 -0.01360 0.03707
O5 -0.00560 0.00460 0.00499
O6 -0.00187 -0.00423 0.00315
O7 0.00137 0.00071 0.00133
O8 -0.00913 -0.03960 -0.02777
O9 0.00045 -0.00246 0.00008
O10 0.00118 -0.00278 -0.00102
O11 0.00043 -0.00482 0.00489
O12 -0.00170 -0.01180 -0.00107
Ca1 -0.00216 0.01100 -0.00415
Ca2 -0.00678 -0.00239 -0.01888
Ca3 -0.00027 0.00172 -0.00267
Ca4 0.00052 0.00843 0.00192
Sn1 0.03557 0.13186 -0.03480
Sn2 0.00078 0.00210 0.00972
Sn3 0.02499 -0.04748 0.00751
Sn4 0.00110 0.00073 0.00268
Sn5 0.00126 0.00452 -0.00500
Sn6 -0.00182 0.00570 -0.00117
Sn7 0.00372 0.00516 0.00108
Sn8 -0.00236 0.00184 0.00135
Sn9 -0.02787 -0.00651 0.01464
Sn10 0.00040 -0.00957 -0.00001
I1 0.00140 -0.00189 0.00021
I2 0.00321 0.00007 0.00090
I3 0.00013 -0.00062 -0.00087
I4 -0.00149 0.00031 -0.00129

Sn1 moved by 0.00165 0.00454 0.01420
O1 0.01099 0.00153 0.02428
O2 0.00523 -0.00442 -0.00499
O3 -0.00237 -0.00214 0.00090
O4 -0.08251 0.00417 0.13737
O5 0.00201 -0.00266 0.00483
O6 -0.00423 -0.00558 -0.01018
O7 0.00191 0.00016 0.00059
O8 0.00582 0.03102 0.03237
O9 0.00090 0.00140 -0.00381
O10 -0.00031 -0.00111 -0.00311
O11 0.00089 -0.00058 -0.00257
O12 0.00018 0.00515 0.00096
Ca1 -0.01314 0.00783 -0.00768
Ca2 0.00971 0.00775 0.00913
Ca3 -0.00158 0.00304 0.00226
Ca4 0.00997 -0.00332 0.00918
Sn1 0.08449 -0.05157 -0.21763
Sn2 -0.00266 0.00461 0.02627
Sn3 -0.01111 0.00196 -0.01318
Sn4 0.00023 -0.00345 0.00350
Sn5 0.00092 0.00241 0.00970
Sn6 -0.00294 0.00351 0.00389
Sn7 -0.01778 0.00264 -0.00256
Sn8 -0.00203 -0.00102 0.00240
Sn9 0.00832 -0.00307 -0.00706
Sn10 -0.00059 0.00071 -0.00102
I1 0.00112 -0.00225 -0.00169
I2 -0.00181 -0.00009 -0.00281
I3 -0.00132 -0.00041 0.00201
I4 0.00168 0.00376 0.00869

Sn1 moved by -0.00165 -0.00454 -0.01420
O1 -0.01320 -0.00113 -0.02281
O2 -0.00634 0.00281 0.00487
O3 0.00186 0.00388 -0.00127
O4 0.07304 -0.00597 -0.12986
O5 -0.00090 0.00427 -0.00458
O6 0.00478 0.00385 0.01053
O7 0.00125 0.00072 -0.00002
O8 -0.00578 -0.02592 -0.03315
O9 -0.00145 -0.00074 0.00521
O10 0.00261 0.00072 0.00180
O11 -0.00026 -0.00261 0.00362
O12 0.00041 -0.00596 -0.00237
Ca1 0.01394 -0.00759 0.00778
Ca2 -0.00955 -0.00759 -0.00913
Ca3 0.00074 -0.00326 -0.00251
Ca4 -0.01005 0.00345 -0.00912
Sn1 -0.07374 0.05106 0.20573
Sn2 0.00391 -0.00182 -0.02566
Sn3 0.01287 -0.00896 0.01384
Sn4 0.00351 0.00283 -0.00167
Sn5 -0.00006 0.00035 -0.01100
Sn6 0.00127 0.00319 -0.00466
Sn7 0.01390 -0.00176 0.00093
Sn8 -0.00314 0.00058 0.00061
Sn9 -0.00930 0.00025 0.00835
Sn10 -0.00087 -0.00364 0.00057
I1 0.00139 -0.00272 0.00090
I2 0.00331 0.00179 -0.00064
I3 -0.00008 -0.00127 0.00141
I4 -0.00406 0.00118 -0.00772

Sn2 moved by 0.01500 -0.00003 0.00001
O1 -0.00014 -0.00011 -0.00026
O2 0.04682 -0.03984 0.02107
O3 -0.00257 0.00125 -0.00042
O4 0.01509 -0.00098 0.00322
O5 0.00203 0.00304 -0.00197
O6 0.03315 0.03853 -0.00838
O7 0.00138 0.00252 -0.00011
O8 0.00027 0.00147 0.00162
O9 0.00188 -0.00409 -0.00121
O10 0.00073 0.00750 0.00275
O11 -0.01096 0.00011 0.00086
O12 -0.00022 -0.00057 -0.00060
Ca1 0.00618 -0.00566 0.01887
Ca2 0.01120 0.00701 -0.00627
Ca3 -0.01319 -0.00696 -0.00120
Ca4 -0.00212 -0.00061 -0.00020
Sn1 0.00207 0.00035 -0.00487
Sn2 -0.12691 0.00068 -0.02036
Sn3 -0.00025 -0.00312 0.00064
Sn4 0.00224 0.00105 -0.00028
Sn5 0.01252 0.00983 0.01509
Sn6 0.02268 -0.00536 -0.02205
Sn7 -0.00189 -0.00023 -0.00330
Sn8 0.00046 -0.00287 0.00213
Sn9 0.00017 -0.00150 0.00057
Sn10 -0.00026 -0.00262 0.00065
I1 0.00189 -0.00107 0.00087
I2 0.00163 0.00097 -0.00144
I3 -0.00007 -0.00119 0.00213
I4 -0.00379 0.00248 0.00244

Sn2 moved by -0.01500 0.00003 -0.00001
O1 -0.00219 0.00053 0.00150
O2 -0.05193 0.04208 -0.02174
O3 0.00203 0.00048 0.00002
O4 -0.01816 0.00006 -0.00271
O5 -0.00096 -0.00140 0.00215
O6 -0.03168 -0.03792 0.00912
O7 0.00178 -0.00164 0.00066
O8 -0.00090 0.00173 -0.00264
O9 -0.00244 0.00481 0.00261
O10 0.00157 -0.00791 -0.00406
O11 0.01165 -0.00326 0.00016
O12 0.00077 -0.00018 -0.00078
Ca1 -0.00530 0.00601 -0.01883
Ca2 -0.01119 -0.00689 0.00624
Ca3 0.01246 0.00662 0.00094
Ca4 0.00215 0.00061 0.00021
Sn1 0.00298 0.00009 0.00202
Sn2 0.13163 -0.00438 0.01968
Sn3 0.00194 -0.00361 0.00012
Sn4 0.00148 -0.00172 0.00213
Sn5 -0.01167 -0.00696 -0.01625
Sn6 -0.02466 0.01228 0.02154
Sn7 -0.00186 0.00090 0.00141
Sn8 -0.00565 0.00240 0.00086
Sn9 -0.00103 -0.00123 0.00064
Sn10 -0.00119 -0.00029 -0.00108
I1 0.00062 -0.00393 -0.00169
I2 -0.00022 0.00071 -0.00202
I3 -0.00131 -0.00050 0.00132
I4 0.00128 0.00250 -0.00154

Sn2 moved by 0.00618 0.01367 -0.00001
O1 -0.00180 0.00160 -0.00163
O2 -0.01031 0.03806 -0.00677
O3 -0.00177 -0.00030 0.00185
O4 0.00530 0.01600 -0.02245
O5 0.00178 -0.00192 0.00338
O6 0.04595 0.10045 -0.01589
O7 0.00375 -0.00213 0.00080
O8 0.00053 0.00119 0.00237
O9 -0.00063 -0.01205 -0.00243
O10 0.00385 -0.00226 -0.00189
O11 -0.00856 -0.00560 -0.00161
O12 0.00031 -0.00061 -0.00083
Ca1 -0.00125 -0.00352 -0.00236
Ca2 0.01265 0.00849 -0.01084
Ca3 -0.01242 0.02388 -0.00187
Ca4 -0.00064 0.00125 0.00167
Sn1 -0.00021 0.00077 0.00033
Sn2 -0.05338 -0.18408 0.03038
Sn3 0.00080 -0.00252 -0.00112
Sn4 0.00570 0.00720 -0.00154
Sn5 0.01421 0.01020 0.02452
Sn6 0.00037 -0.00174 0.00301
Sn7 -0.00123 0.00074 -0.00015
Sn8 -0.00242 0.00724 0.00125
Sn9 -0.00018 -0.00082 -0.00063
Sn10 -0.00160 0.00071 0.00031
I1 0.00184 -0.00347 0.00201
I2 0.00113 0.00138 -0.00226
I3 -0.00026 -0.00174 0.00200
I4 -0.00150 0.00360 0.00039

Sn2 moved by -0.00618 -0.01367 0.00001
O1 -0.00052 -0.00112 0.00286
O2 0.00887 -0.03967 0.00663
O3 0.00121 0.00207 -0.00224
O4 -0.00840 -0.01718 0.02286
O5 -0.00063 0.00358 -0.00315
O6 -0.04001 -0.09344 0.01697
O7 -0.00058 0.00304 -0.00025
O8 -0.00119 0.00204 -0.00334
O9 0.00006 0.01283 0.00378
O10 -0.00155 0.00197 0.00059
O11 0.00918 0.00251 0.00259
O12 0.00024 -0.00009 -0.00058
Ca1 0.00214 0.00364 0.00272
Ca2 -0.01244 -0.00846 0.01074
Ca3 0.01135 -0.02378 0.00166
Ca4 0.00063 -0.00126 -0.00162
Sn1 0.00534 -0.00039 -0.00323
Sn2 0.04945 0.17815 -0.03194
Sn3 0.00088 -0.00423 0.00183
Sn4 -0.00204 -0.00791 0.00347
Sn5 -0.01317 -0.00742 -0.02540
Sn6 -0.00185 0.00834 -0.00390
Sn7 -0.00253 -0.00008 -0.00168
Sn8 -0.00273 -0.00780 0.00177
Sn9 -0.00066 -0.00195 0.00184
Sn10 0.00014 -0.00362 -0.00077
I1 0.00066 -0.00148 -0.00289
I2 0.00029 0.00030 -0.00119
I3 -0.00113 0.00005 0.00143
I4 -0.00102 0.00137 0.00041

Sn2 moved by 0.00165 0.00454 0.01420
O1 -0.00370 0.00541 -0.00628
O2 0.00521 0.00309 0.01954
O3 -0.00267 0.00168 0.00208
O4 0.01117 -0.01622 0.14624
O5 0.00047 0.00402 0.00281
O6 0.01000 0.02309 0.01107
O7 0.00185 -0.00071 0.00431
O8 0.00461 0.00855 -0.00177
O9 0.00083 -0.00533 -0.00139
O10 0.00123 -0.00174 -0.00171
O11 -0.00327 -0.00383 0.00206
O12 0.00075 -0.00014 -0.00209
Ca1 0.01771 -0.01446 0.00557
Ca2 0.00195 -0.00101 -0.01080
Ca3 -0.00593 0.01037 -0.00714
Ca4 0.00042 0.00047 0.00590
Sn1 -0.00759 -0.00530 0.02786
Sn2 -0.03187 -0.01950 -0.21886
Sn3 0.00086 -0.00829 0.00138
Sn4 0.00107 0.00000 0.00143
Sn5 0.01280 0.01178 0.01704
Sn6 -0.00960 0.00647 0.00388
Sn7 -0.00585 0.00220 0.00061
Sn8 -0.00122 0.00150 0.00069
Sn9 -0.00266 -0.00315 0.00223
Sn10 -0.00021 -0.00052 -0.00382
I1 0.00303 -0.00046 0.00208
I2 0.00189 -0.00039 -0.00512
I3 -0.00010 -0.00060 0.00081
I4 -0.00115 0.00301 0.00137

Sn2 moved by -0.00165 -0.00454 -0.01420
O1 0.00140 -0.00503 0.00758
O2 -0.00608 -0.00497 -0.01972
O3 0.00216 0.00005 -0.00252
O4 -0.01467 0.01731 -0.16028
O5 0.00063 -0.00241 -0.00268
O6 -0.00870 -0.02374 -0.01082
O7 0.00130 0.00160 -0.00379
O8 -0.00533 -0.00543 0.00076
O9 -0.00137 0.00611 0.00282
O10 0.00108 0.00141 0.00045
O11 0.00394 0.00069 -0.00099
O12 -0.00019 -0.00059 0.00071
Ca1 -0.01711 0.01493 -0.00535
Ca2 -0.00199 0.00098 0.01090
Ca3 0.00512 -0.01074 0.00685
Ca4 -0.00043 -0.00047 -0.00592
Sn1 0.01287 0.00583 -0.03129
Sn2 0.03269 0.01933 0.23358
Sn3 0.00082 0.00162 -0.00063
Sn4 0.00265 -0.00070 0.00039
Sn5 -0.01181 -0.00887 -0.01831
Sn6 0.00795 0.00022 -0.00483
Sn7 0.00211 -0.00154 -0.00245
Sn8 -0.00396 -0.00201 0.00230
Sn9 0.00184 0.00041 -0.00102
Sn10 -0.00125 -0.00240 0.00344
I1 -0.00055 -0.00455 -0.00290
I2 -0.00047 0.00208 0.00168
I3 -0.00131 -0.00108 0.00264
I4 -0.00136 0.00196 -0.00059

Sn3 moved by 0.01500 -0.00003 0.00001
O1 0.03589 0.02866 0.00193
O2 -0.00078 -0.00310 0.00264
O3 -0.01279 -0.00334 -0.00468
O4 0.00258 -0.00212 -0.00043
O5 0.04684 0.01349 -0.05826
O6 0.00214 -0.00124 -0.00070
O7 -0.00231 0.00085 0.00698
O8 0.03067 -0.01844 0.02514
O9 0.00119 0.00106 -0.00017
O10 -0.00037 -0.00087 0.00017
O11 -0.00111 -0.00197 -0.00097
O12 -0.00397 0.00400 -0.00102
Ca1 0.01234 0.01580 -0.00878
Ca2 0.00600 -0.00075 0.01131
Ca3 -0.00270 0.00097 -0.00738
Ca4 0.00479 0.00482 0.00450
Sn1 -0.01747 -0.01754 -0.00620
Sn2 -0.00037 0.00190 0.00022
Sn3 -0.15765 -0.01372 0.05240
Sn4 0.00007 -0.00211 0.00170
Sn5 0.00032 0.00187 -0.00068
Sn6 0.00028 0.00386 -0.00133
Sn7 -0.00366 -0.00086 -0.00022
Sn8 -0.00011 -0.00027 -0.00100
Sn9 0.03371 -0.00318 -0.00616
Sn10 0.02288 -0.01085 -0.00911
I1 0.00191 -0.00275 -0.00169
I2 0.00343 0.00271 -0.00157
I3 -0.00032 -0.00027 0.00298
I4 -0.00144 0.00335 0.00037

Sn3 moved by -0.01500 0.00003 -0.00001
O1 -0.03813 -0.02949 -0.00077
O2 -0.00033 0.00146 -0.00280
O3 0.01223 0.00506 0.00421
O4 -0.00573 0.00121 -0.00006
O5 -0.04714 -0.01203 0.06204
O6 -0.00160 -0.00050 0.00110
O7 0.00543 0.00005 -0.00640
O8 -0.02861 0.01915 -0.02468
O9 -0.00173 -0.00030 0.00154
O10 0.00265 0.00049 -0.00147
O11 0.00178 -0.00119 0.00197
O12 0.00451 -0.00465 -0.00038
Ca1 -0.01153 -0.01572 0.00916
Ca2 -0.00599 0.00070 -0.01124
Ca3 0.00188 -0.00122 0.00707
Ca4 -0.00472 -0.00483 -0.00448
Sn1 0.02242 0.01814 0.00315
Sn2 0.00182 0.00101 0.00019
Sn3 0.15785 0.01102 -0.05678
Sn4 0.00363 0.00140 0.00017
Sn5 0.00051 0.00087 -0.00053
Sn6 -0.00197 0.00284 0.00057
Sn7 -0.00009 0.00150 -0.00161
Sn8 -0.00507 -0.00021 0.00400
Sn9 -0.03399 0.00024 0.00730
Sn10 -0.02443 0.00810 0.00887
I1 0.00061 -0.00222 0.00089
I2 -0.00203 -0.00104 -0.00188
I3 -0.00116 -0.00143 0.00040
I4 -0.00108 0.00160 0.00044

Sn3 moved by 0.00618 0.01367 -0.00001
O1 0.04574 0.09119 0.00168
O2 -0.00123 -0.00040 0.00293
O3 -0.00145 0.00464 -0.00091
O4 -0.00121 -0.00658 0.00936
O5 0.02634 0.02652 -0.03459
O6 0.00080 -0.00056 0.00129
O7 -0.00047 0.00159 0.00187
O8 0.00046 0.03025 -0.01174
O9 0.00208 0.00329 -0.00412
O10 -0.00179 -0.00003 -0.00296
O11 0.00067 -0.00048 0.00094
O12 -0.00421 0.00010 -0.00225
Ca1 0.01810 0.00901 -0.01639
Ca2 -0.00074 -0.00304 -0.00181
Ca3 -0.00066 -0.00194 -0.00133
Ca4 0.01036 0.00713 0.01359
Sn1 -0.01931 0.04333 -0.01270
Sn2 0.00051 0.00239 -0.00479
Sn3 -0.07393 -0.19255 0.05240
Sn4 0.00006 -0.00793 0.00125
Sn5 -0.00038 0.00147 -0.00054
Sn6 0.00009 0.00422 -0.00172
Sn7 -0.00756 0.00614 0.00113
Sn8 -0.00165 -0.00254 0.00136
Sn9 0.00177 -0.00987 0.00616
Sn10 0.00110 -0.00685 0.00043
I1 0.00140 -0.00121 -0.00074
I2 0.00432 -0.00015 -0.00226
I3 0.00121 0.00105 0.00302
I4 -0.00043 0.00181 0.00142

Sn3 moved by -0.00618 -0.01367 0.00001
O1 -0.05218 -0.10116 -0.00200
O2 0.00012 -0.00127 -0.00310
O3 0.00091 -0.00294 0.00049
O4 -0.00197 0.00576 -0.01002
O5 -0.02525 -0.02453 0.03490
O6 -0.00027 -0.00121 -0.00085
O7 0.00358 -0.00069 -0.00125
O8 -0.00094 -0.02716 0.01069
O9 -0.00264 -0.00258 0.00555
O10 0.00411 -0.00037 0.00170
O11 0.00001 -0.00272 0.00010
O12 0.00481 -0.00088 0.00084
Ca1 -0.01761 -0.00886 0.01693
Ca2 0.00069 0.00307 0.00172
Ca3 -0.00015 0.00172 0.00098
Ca4 -0.01045 -0.00715 -0.01375
Sn1 0.02496 -0.04349 0.00982
Sn2 0.00095 0.00052 0.00527
Sn3 0.07963 0.19670 -0.05033
Sn4 0.00364 0.00738 0.00083
Sn5 0.00122 0.00128 -0.00070
Sn6 -0.00178 0.00250 0.00095
Sn7 0.00377 -0.00541 -0.00292
Sn8 -0.00353 0.00211 0.00162
Sn9 -0.00282 0.00714 -0.00486
Sn10 -0.00234 0.00379 -0.00094
I1 0.00112 -0.00379 -0.00021
I2 -0.00286 0.00183 -0.00118
I3 -0.00266 -0.00273 0.00036
I4 -0.00209 0.00314 -0.00064

Sn3 moved by 0.00165 0.00454 0.01420
O1 0.01880 0.03747 0.02062
O2 0.00071 0.00175 -0.00255
O3 0.00552 0.00414 0.00373
O4 -0.00231 0.00056 0.00615
O5 -0.04624 -0.01387 0.10465
O6 -0.00102 0.00083 -0.00335
O7 0.00510 -0.00091 -0.00724
O8 0.01225 -0.00678 0.02678
O9 0.00092 0.00001 -0.00342
O10 0.00018 -0.00016 -0.00385
O11 0.00035 -0.00098 -0.00121
O12 -0.00250 0.00069 0.00089
Ca1 -0.00193 -0.01094 -0.00721
Ca2 0.00513 -0.00375 0.00478
Ca3 -0.00201 -0.00124 0.01338
Ca4 0.00822 0.00649 0.00916
Sn1 -0.01035 0.01058 -0.01640
Sn2 0.00093 0.00011 0.00002
Sn3 0.03424 -0.03634 -0.15233
Sn4 -0.00236 -0.00043 0.00916
Sn5 0.00017 0.00176 0.00216
Sn6 -0.00147 0.00264 0.00160
Sn7 -0.00239 -0.00011 -0.00184
Sn8 -0.00179 -0.00048 0.00555
Sn9 -0.00017 -0.00103 -0.00763
Sn10 -0.02148 0.00995 0.00286
I1 0.00109 -0.00381 -0.00416
I2 0.00289 0.00192 -0.00264
I3 0.00014 -0.00054 0.00073
I4 -0.00060 0.00246 0.00161

Sn3 moved by -0.00165 -0.00454 -0.01420
O1 -0.02192 -0.03896 -0.01930
O2 -0.00179 -0.00337 0.00239
O3 -0.00600 -0.00236 -0.00412
O4 -0.00087 -0.00145 -0.00661
O5 0.04280 0.01487 -0.09916
O6 0.00153 -0.00254 0.00374
O7 -0.00195 0.00181 0.00785
O8 -0.01268 0.00954 -0.02792
O9 -0.00147 0.00075 0.00481
O10 0.00212 -0.00021 0.00253
O11 0.00034 -0.00215 0.00224
O12 0.00308 -0.00144 -0.00229
Ca1 0.00278 0.01123 0.00733
Ca2 -0.00507 0.00368 -0.00486
Ca3 0.00114 0.00096 -0.01351
Ca4 -0.00828 -0.00660 -0.00911
Sn1 0.01559 -0.00980 0.01342
Sn2 0.00052 0.00280 0.00036
Sn3 -0.02712 0.03242 0.14774
Sn4 0.00615 -0.00028 -0.00741
Sn5 0.00067 0.00096 -0.00334
Sn6 -0.00022 0.00405 -0.00236
Sn7 -0.00133 0.00078 0.00002
Sn8 -0.00342 -0.00002 -0.00256
Sn9 -0.00092 -0.00174 0.00898
Sn10 0.01990 -0.01286 -0.00333
I1 0.00141 -0.00116 0.00337
I2 -0.00151 -0.00027 -0.00083
I3 -0.00155 -0.00114 0.00271
I4 -0.00191 0.00249 -0.00079

Sn4 moved by 0.01500 -0.00003 0.00001
O1 0.00032 -0.00011 0.00520
O2 0.00040 -0.00117 0.00008
O3 -0.00081 0.00165 -0.00213
O4 -0.00204 -0.00142 0.00313
O5 -0.00126 0.00208 0.00265
O6 -0.00233 -0.00661 -0.00325
O7 -0.00676 0.00172 0.01165
O8 0.00050 0.00135 0.00164
O9 0.04124 0.04142 -0.00237
O10 -0.01163 0.00918 -0.00259
O11 0.00550 0.00726 0.00066
O12 -0.00098 0.00098 -0.00082
Ca1 0.00103 -0.00036 -0.00130
Ca2 -0.00114 -0.00161 -0.00082
Ca3 0.00621 0.00472 0.00507
Ca4 0.01205 0.01130 -0.00645
Sn1 0.00202 0.00135 -0.00354
Sn2 0.00110 0.00552 -0.00197
Sn3 -0.00091 -0.00447 -0.00355
Sn4 -0.06241 -0.04978 0.00394
Sn5 -0.00748 0.00682 0.00533
Sn6 -0.00265 -0.00209 0.00102
Sn7 -0.00239 -0.00029 -0.00045
Sn8 0.02667 -0.01984 -0.01256
Sn9 -0.00003 -0.00361 0.00067
Sn10 -0.00073 -0.00074 -0.00466
I1 0.00551 -0.00077 0.00409
I2 0.00093 -0.00016 -0.00127
I3 0.00122 -0.00455 0.00211
I4 -0.00117 0.00224 0.00050

Sn4 moved by -0.01500 0.00003 -0.00001
O1 -0.00267 0.00048 -0.00387
O2 -0.00147 -0.00050 -0.00024
O3 0.00026 0.00008 0.00166
O4 -0.00113 0.00053 -0.00362
O5 0.00230 -0.00047 -0.00243
O6 0.00284 0.00480 0.00362
O7 0.00992 -0.00083 -0.01107
O8 -0.00112 0.00182 -0.00269
O9 -0.04188 -0.04243 0.00389
O10 0.01391 -0.00951 0.00130
O11 -0.00477 -0.01035 0.00035
O12 0.00152 -0.00168 -0.00057
Ca1 -0.00020 0.00061 0.00153
Ca2 0.00110 0.00166 0.00083
Ca3 -0.00696 -0.00503 -0.00536
Ca4 -0.01206 -0.01149 0.00655
Sn1 0.00317 -0.00087 0.00049
Sn2 0.00034 -0.00259 0.00238
Sn3 0.00264 -0.00217 0.00427
Sn4 0.06660 0.05132 -0.00219
Sn5 0.00819 -0.00390 -0.00651
Sn6 0.00094 0.00874 -0.00175
Sn7 -0.00134 0.00094 -0.00138
Sn8 -0.03102 0.01886 0.01524
Sn9 -0.00086 0.00081 0.00059
Sn10 -0.00071 -0.00217 0.00422
I1 -0.00293 -0.00425 -0.00479
I2 0.00048 0.00186 -0.00219
I3 -0.00375 0.00301 0.00142
I4 -0.00135 0.00272 0.00032

Sn4 moved by 0.00618 0.01367 -0.00001
O1 -0.00013 0.00273 0.00721
O2 -0.00020 -0.00316 -0.00009
O3 -0.00067 0.00135 -0.00205
O4 -0.00228 -0.00146 0.00377
O5 0.00236 0.00254 -0.00351
O6 -0.00411 -0.01192 -0.00717
O7 -0.00161 0.00140 0.00205
O8 0.00007 0.00483 -0.00118
O9 0.06198 0.11877 -0.00148
O10 -0.00886 0.00077 -0.00141
O11 0.00961 0.00260 0.00021
O12 -0.00224 0.00159 0.00036
Ca1 0.00090 -0.00071 -0.00069
Ca2 -0.00141 -0.00005 0.00377
Ca3 0.01061 0.00492 0.01065
Ca4 0.01846 0.00426 -0.01220
Sn1 0.00181 -0.00011 -0.00505
Sn2 0.00212 0.01015 -0.00277
Sn3 -0.00148 -0.01074 0.00105
Sn4 -0.06819 -0.16396 -0.00379
Sn5 -0.01183 0.03309 0.00606
Sn6 -0.00264 0.00740 -0.00211
Sn7 -0.00264 0.00054 -0.00100
Sn8 -0.00530 -0.00619 -0.00097
Sn9 0.00042 -0.00387 0.00212
Sn10 -0.00125 -0.00052 -0.00037
I1 0.00275 0.00293 0.00708
I2 0.00018 -0.00068 -0.00095
I3 0.00474 0.00094 0.00158
I4 -0.00118 0.00254 0.00090

Sn4 moved by -0.00618 -0.01367 0.00001
O1 -0.00219 -0.00242 -0.00590
O2 -0.00085 0.00148 -0.00006
O3 0.00016 0.00036 0.00166
O4 -0.00088 0.00055 -0.00417
O5 -0.00126 -0.00095 0.00369
O6 0.00462 0.01012 0.00762
O7 0.00484 -0.00056 -0.00161
O8 -0.00077 -0.00172 0.00018
O9 -0.06821 -0.13097 0.00354
O10 0.01127 -0.00129 0.00013
O11 -0.00899 -0.00581 0.00081
O12 0.00281 -0.00234 -0.00176
Ca1 -0.00012 0.00100 0.00090
Ca2 0.00144 0.00011 -0.00385
Ca3 -0.01156 -0.00518 -0.01103
Ca4 -0.01867 -0.00429 0.01236
Sn1 0.00342 0.00062 0.00200
Sn2 -0.00075 -0.00717 0.00311
Sn3 0.00321 0.00407 -0.00037
Sn4 0.07789 0.17666 0.00491
Sn5 0.01272 -0.03082 -0.00719
Sn6 0.00096 -0.00065 0.00136
Sn7 -0.00109 0.00013 -0.00082
Sn8 -0.00003 0.00604 0.00406
Sn9 -0.00127 0.00117 -0.00095
Sn10 -0.00022 -0.00239 -0.00003
I1 -0.00024 -0.00794 -0.00786
I2 0.00123 0.00237 -0.00253
I3 -0.00611 -0.00261 0.00188
I4 -0.00134 0.00242 -0.00010

Sn4 moved by 0.00165 0.00454 0.01420
O1 -0.00100 0.00210 -0.00141
O2 -0.00106 -0.00165 -0.00031
O3 0.00046 0.00001 -0.00388
O4 -0.00096 0.00033 -0.00085
O5 0.00286 0.00027 -0.00615
O6 -0.00086 -0.00342 0.00080
O7 0.00144 0.00035 0.00050
O8 -0.00210 0.00387 -0.00398
O9 0.01793 0.04144 0.01448
O10 0.00111 -0.00267 0.00033
O11 0.00438 -0.00171 0.00216
O12 -0.00007 0.00163 -0.00103
Ca1 -0.00067 -0.00111 0.00164
Ca2 -0.00174 0.00571 0.00284
Ca3 0.00765 0.00610 0.00228
Ca4 -0.00181 -0.00489 -0.00280
Sn1 0.00364 -0.00234 0.00059
Sn2 0.00005 0.00214 0.00064
Sn3 0.00084 -0.00595 0.00902
Sn4 -0.01768 -0.06094 -0.05113
Sn5 -0.00133 0.00888 -0.00178
Sn6 -0.00073 0.00664 -0.00257
Sn7 -0.00167 0.00013 0.00043
Sn8 -0.01342 0.00042 -0.00024
Sn9 0.00060 -0.00294 0.00435
Sn10 -0.00315 0.00065 0.00108
I1 0.00332 0.00339 0.03471
I2 0.00014 0.00045 -0.00239
I3 0.00550 0.00049 0.00341
I4 -0.00167 0.00260 -0.00073

Sn4 moved by -0.00165 -0.00454 -0.01420
O1 -0.00129 -0.00168 0.00274
O2 -0.00003 0.00002 0.00010
O3 -0.00098 0.00173 0.00346
O4 -0.00220 -0.00121 0.00027
O5 -0.00169 0.00139 0.00622
O6 0.00138 0.00167 -0.00048
O7 0.00175 0.00053 -0.00009
O8 0.00136 -0.00065 0.00294
O9 -0.01855 -0.04104 -0.01267
O10 0.00119 0.00224 -0.00164
O11 -0.00367 -0.00146 -0.00120
O12 0.00060 -0.00233 -0.00034
Ca1 0.00147 0.00133 -0.00139
Ca2 0.00173 -0.00573 -0.00282
Ca3 -0.00850 -0.00642 -0.00243
Ca4 0.00189 0.00491 0.00264
Sn1 0.00156 0.00277 -0.00359
Sn2 0.00141 0.00077 -0.00016
Sn3 0.00086 -0.00088 -0.00814
Sn4 0.02145 0.06109 0.05510
Sn5 0.00208 -0.00599 0.00068
Sn6 -0.00096 0.00006 0.00183
Sn7 -0.00206 0.00055 -0.00226
Sn8 0.00815 -0.00078 0.00340
Sn9 -0.00141 0.00018 -0.00315
Sn10 0.00165 -0.00353 -0.00147
I1 -0.00075 -0.00891 -0.03815
I2 0.00125 0.00120 -0.00103
I3 -0.00684 -0.00218 0.00007
I4 -0.00083 0.00235 0.00153

Sn5 moved by 0.01500 -0.00003 0.00001
O1 -0.00115 0.00112 0.00211
O2 -0.00977 0.00083 0.00345
O3 0.00005 0.00108 0.00117
O4 -0.00232 -0.00037 -0.00402
O5 -0.00116 0.00167 -0.00020
O6 0.04047 -0.00479 0.04728
O7 -0.00326 -0.00112 0.00497
O8 0.00134 0.00235 -0.00030
O9 0.03587 -0.02487 0.00500
O10 -0.01003 -0.00269 -0.00315
O11 0.03275 0.01078 -0.03594
O12 -0.00085 -0.00067 -0.00050
Ca1 0.00249 -0.00083 -0.00103
Ca2 -0.01161 -0.00103 -0.01197
Ca3 0.01555 -0.00756 0.00980
Ca4 0.01099 -0.00509 -0.00514
Sn1 0.00025 0.00038 -0.00075
Sn2 0.01288 0.01099 0.00871
Sn3 0.00075 -0.00419 0.00039
Sn4 -0.00604 -0.01037 0.00321
Sn5 -0.15466 0.02228 -0.01829
Sn6 0.03328 -0.00950 0.00010
Sn7 -0.00144 0.00108 -0.00012
Sn8 0.01370 0.02284 0.00155
Sn9 -0.00141 -0.00155 0.00077
Sn10 -0.00012 -0.00147 -0.00266
I1 0.00266 -0.00330 -0.00181
I2 0.00364 0.00112 -0.00473
I3 -0.00222 0.00025 0.00095
I4 -0.00062 0.00264 0.00115

Sn5 moved by -0.01500 0.00003 -0.00001
O1 -0.00117 -0.00074 -0.00080
O2 0.00861 -0.00242 -0.00356
O3 -0.00057 0.00066 -0.00156
O4 -0.00086 -0.00053 0.00344
O5 0.00224 -0.00003 0.00038
O6 -0.04034 0.00281 -0.04900
O7 0.00641 0.00200 -0.00439
O8 -0.00200 0.00082 -0.00072
O9 -0.03691 0.02757 -0.00367
O10 0.01236 0.00223 0.00187
O11 -0.02863 -0.01279 0.03413
O12 0.00140 -0.00007 -0.00090
Ca1 -0.00167 0.00108 0.00125
Ca2 0.01147 0.00101 0.01205
Ca3 -0.01640 0.00741 -0.01023
Ca4 -0.01099 0.00518 0.00523
Sn1 0.00493 0.00010 -0.00226
Sn2 -0.01132 -0.00812 -0.00835
Sn3 0.00095 -0.00252 0.00037
Sn4 0.00968 0.00958 -0.00136
Sn5 0.15258 -0.02243 0.02216
Sn6 -0.03437 0.01601 -0.00098
Sn7 -0.00227 -0.00041 -0.00168
Sn8 -0.01875 -0.02305 0.00137
Sn9 0.00056 -0.00119 0.00044
Sn10 -0.00133 -0.00144 0.00222
I1 -0.00013 -0.00166 0.00100
I2 -0.00238 0.00054 0.00142
I3 0.00079 -0.00190 0.00248
I4 -0.00190 0.00233 -0.00035

Sn5 moved by 0.00618 0.01367 -0.00001
O1 -0.00204 0.00128 -0.00290
O2 -0.00653 0.00327 0.00035
O3 -0.00025 0.00163 0.00006
O4 -0.00265 0.00031 -0.00327
O5 0.00003 0.00206 0.00035
O6 0.01972 0.01439 0.02778
O7 -0.00190 0.00024 0.00585
O8 0.00067 0.00452 -0.00076
O9 -0.02233 0.05885 -0.01028
O10 -0.00256 0.00293 -0.00182
O11 0.02630 0.02722 -0.03320
O12 0.00151 0.00154 -0.00216
Ca1 0.00150 -0.00171 0.00071
Ca2 -0.00659 -0.00715 -0.00708
Ca3 0.00016 -0.00764 -0.00402
Ca4 -0.00545 -0.00223 0.00680
Sn1 0.00376 -0.00382 0.00085
Sn2 0.01331 0.01078 0.01095
Sn3 0.00126 -0.00382 0.00075
Sn4 0.00352 0.02540 -0.00105
Sn5 -0.04241 -0.12358 0.01139
Sn6 0.01143 -0.00969 0.00286
Sn7 -0.00378 -0.00095 -0.00137
Sn8 0.01233 0.01072 -0.00152
Sn9 -0.00100 -0.00245 0.00111
Sn10 -0.00060 -0.00084 -0.00312
I1 0.00114 -0.00311 0.00255
I2 0.00132 0.00145 -0.00234
I3 0.00044 -0.00250 0.00116
I4 -0.00029 0.00288 0.00138

Sn5 moved by -0.00618 -0.01367 0.00001
O1 -0.00027 -0.00090 0.00421
O2 0.00547 -0.00496 -0.00054
O3 -0.00027 0.00012 -0.00049
O4 -0.00056 -0.00123 0.00282
O5 0.00106 -0.00042 -0.00019
O6 -0.01930 -0.01591 -0.02778
O7 0.00503 0.00069 -0.00528
O8 -0.00135 -0.00133 -0.00029
O9 0.01956 -0.05505 0.01153
O10 0.00487 -0.00325 0.00054
O11 -0.02379 -0.03016 0.03262
O12 -0.00095 -0.00227 0.00077
Ca1 -0.00070 0.00197 -0.00046
Ca2 0.00655 0.00707 0.00725
Ca3 -0.00087 0.00731 0.00384
Ca4 0.00551 0.00219 -0.00684
Sn1 0.00153 0.00424 -0.00388
Sn2 -0.01196 -0.00777 -0.01075
Sn3 0.00043 -0.00291 0.00002
Sn4 0.00011 -0.02586 0.00290
Sn5 0.04386 0.12266 -0.01037
Sn6 -0.01329 0.01643 -0.00363
Sn7 -0.00009 0.00166 -0.00050
Sn8 -0.01736 -0.01124 0.00445
Sn9 0.00015 -0.00032 0.00013
Sn10 -0.00086 -0.00207 0.00269
I1 0.00139 -0.00184 -0.00335
I2 0.00016 0.00022 -0.00115
I3 -0.00188 0.00084 0.00227
I4 -0.00221 0.00208 -0.00054

Sn5 moved by 0.00165 0.00454 0.01420
O1 -0.00132 -0.00093 -0.00266
O2 -0.00893 -0.00101 0.00073
O3 0.00128 0.00215 -0.00392
O4 -0.00075 -0.00188 -0.01166
O5 0.00007 0.00204 -0.00320
O6 0.03834 -0.00446 0.11299
O7 -0.00015 0.00240 0.00033
O8 -0.00111 0.00004 -0.00528
O9 -0.00624 0.00633 0.01685
O10 0.00508 0.00304 0.00350
O11 -0.00904 -0.00426 0.03490
O12 0.00101 -0.00133 -0.00190
Ca1 0.00064 0.00014 0.00407
Ca2 -0.01245 -0.00665 0.03029
Ca3 0.01072 -0.01258 0.00107
Ca4 -0.00921 0.00371 0.00252
Sn1 0.00159 0.00415 0.00816
Sn2 0.01934 0.02338 0.01335
Sn3 0.00091 -0.00335 0.00322
Sn4 0.00823 0.01273 -0.00307
Sn5 -0.02648 -0.01997 -0.19091
Sn6 -0.00412 0.00800 -0.00961
Sn7 -0.00243 0.00147 0.00216
Sn8 -0.00507 -0.00885 -0.00269
Sn9 -0.00041 -0.00127 0.00313
Sn10 -0.00074 -0.00252 0.00095
I1 0.00071 -0.00135 0.00185
I2 0.00211 0.00015 -0.00351
I3 -0.00070 -0.00028 0.00155
I4 -0.00088 0.00094 -0.00323

Sn5 moved by -0.00165 -0.00454 -0.01420
O1 -0.00095 0.00127 0.00398
O2 0.00791 -0.00065 -0.00096
O3 -0.00183 -0.00043 0.00352
O4 -0.00239 0.00098 0.01099
O5 0.00102 -0.00042 0.00335
O6 -0.04290 0.00184 -0.12216
O7 0.00336 -0.00148 0.00011
O8 0.00042 0.00305 0.00429
O9 0.00565 -0.00566 -0.01551
O10 -0.00275 -0.00340 -0.00478
O11 0.01049 0.00138 -0.03429
O12 -0.00048 0.00056 0.00053
Ca1 0.00016 0.00014 -0.00381
Ca2 0.01270 0.00682 -0.03076
Ca3 -0.01162 0.01240 -0.00124
Ca4 0.00917 -0.00365 -0.00266
Sn1 0.00355 -0.00358 -0.01107
Sn2 -0.01814 -0.02071 -0.01301
Sn3 0.00077 -0.00332 -0.00247
Sn4 -0.00456 -0.01351 0.00491
Sn5 0.03203 0.02347 0.20039
Sn6 0.00219 -0.00120 0.00889
Sn7 -0.00126 -0.00078 -0.00399
Sn8 -0.00024 0.00820 0.00572
Sn9 -0.00040 -0.00145 -0.00195
Sn10 -0.00072 -0.00039 -0.00132
I1 0.00180 -0.00364 -0.00268
I2 -0.00061 0.00154 0.00000
I3 -0.00071 -0.00140 0.00192
I4 -0.00167 0.00404 0.00405

I1 moved by 0.01500 -0.00003 0.00001
O1 -0.00112 0.00044 0.00053
O2 -0.00016 0.00055 -0.00071
O3 0.00183 -0.00100 -0.00121
O4 -0.00128 -0.00019 -0.00047
O5 0.00560 0.00240 0.00305
O6 0.00065 0.00231 -0.00047
O7 0.00727 -0.00038 0.00097
O8 -0.00104 0.00136 -0.00037
O9 -0.00101 0.00350 -0.00404
O10 0.00415 -0.00260 -0.00124
O11 0.00060 -0.00355 0.00165
O12 0.00044 -0.00069 -0.00057
Ca1 -0.00023 -0.00004 0.00001
Ca2 0.00303 -0.00562 -0.00017
Ca3 0.00056 0.00098 -0.00111
Ca4 -0.00114 -0.00026 0.00021
Sn1 0.00242 0.00016 -0.00160
Sn2 0.00136 0.00184 0.00192
Sn3 0.00150 -0.00351 0.00017
Sn4 0.00606 -0.00061 0.00261
Sn5 0.00182 0.00059 -0.00110
Sn6 -0.00102 0.00435 0.00002
Sn7 -0.00178 0.00038 -0.00139
Sn8 -0.00477 0.00101 0.00442
Sn9 0.00023 -0.00061 0.00070
Sn10 -0.00324 -0.00057 -0.00009
I1 -0.02608 0.00539 -0.00308
I2 0.00061 0.00094 -0.00191
I3 -0.00031 -0.00083 0.00145
I4 0.00506 -0.00576 0.00180

I1 moved by -0.01500 0.00003 -0.00001
O1 -0.00118 -0.00005 0.00077
O2 -0.00095 -0.00221 0.00053
O3 -0.00235 0.00271 0.00078
O4 -0.00188 -0.00069 -0.00007
O5 -0.00451 -0.00083 -0.00292
O6 -0.00010 -0.00402 0.00088
O7 -0.00399 0.00123 -0.00041
O8 0.00035 0.00181 -0.00064
O9 0.00052 -0.00271 0.00539
O10 -0.00182 0.00219 -0.00005
O11 0.00007 0.00037 -0.00063
O12 0.00011 -0.00005 -0.00082
Ca1 0.00104 0.00029 0.00023
Ca2 -0.00308 0.00561 0.00016
Ca3 -0.00164 -0.00145 0.00101
Ca4 0.00112 0.00025 -0.00021
Sn1 0.00278 0.00031 -0.00140
Sn2 0.00009 0.00111 -0.00148
Sn3 0.00019 -0.00322 0.00056
Sn4 -0.00237 -0.00007 -0.00092
Sn5 -0.00097 0.00212 -0.00011
Sn6 -0.00066 0.00237 -0.00078
Sn7 -0.00195 0.00029 -0.00045
Sn8 -0.00038 -0.00150 -0.00135
Sn9 -0.00106 -0.00213 0.00050
Sn10 0.00182 -0.00232 -0.00034
I1 0.02882 -0.01021 0.00229
I2 0.00079 0.00075 -0.00153
I3 -0.00110 -0.00085 0.00202
I4 -0.00770 0.01093 -0.00103

I1 moved by 0.00618 0.01367 -0.00001
O1 -0.00121 0.00042 0.00090
O2 -0.00103 0.00072 -0.00065
O3 -0.00108 0.00067 0.00173
O4 -0.00132 0.00048 -0.00137
O5 0.00458 0.00166 0.00405
O6 0.00333 0.00781 -0.00295
O7 0.00406 -0.00051 -0.00008
O8 -0.00006 0.00280 0.00211
O9 -0.00051 -0.00044 -0.00801
O10 0.00271 -0.00145 -0.00145
O11 -0.00186 -0.00084 -0.00193
O12 0.00045 -0.00059 -0.00056
Ca1 0.00058 -0.00042 -0.00001
Ca2 -0.00377 0.01683 0.00008
Ca3 0.00077 0.00289 -0.00071
Ca4 -0.00020 0.00051 0.00010
Sn1 0.00230 -0.00029 -0.00112
Sn2 0.00232 0.00004 0.00329
Sn3 0.00088 -0.00203 -0.00141
Sn4 0.00519 0.00428 0.00583
Sn5 0.00024 0.00073 0.00046
Sn6 -0.00011 0.00272 0.00000
Sn7 -0.00205 0.00051 -0.00100
Sn8 -0.00329 0.00235 0.00323
Sn9 -0.00002 -0.00072 -0.00097
Sn10 -0.00179 0.00004 -0.00002
I1 -0.00300 -0.04541 0.00183
I2 0.00088 0.00094 -0.00257
I3 -0.00075 -0.00080 0.00147
I4 -0.00625 0.00710 -0.00027

I1 moved by -0.00618 -0.01367 0.00001
O1 -0.00111 -0.00004 0.00040
O2 -0.00010 -0.00235 0.00047
O3 0.00054 0.00109 -0.00214
O4 -0.00182 -0.00132 0.00079
O5 -0.00354 -0.00005 -0.00391
O6 -0.00277 -0.00954 0.00339
O7 -0.00091 0.00139 0.00062
O8 -0.00061 0.00035 -0.00314
O9 -0.00003 0.00123 0.00940
O10 -0.00042 0.00110 0.00016
O11 0.00254 -0.00230 0.00294
O12 0.00011 -0.00013 -0.00083
Ca1 0.00023 0.00066 0.00026
Ca2 0.00411 -0.01770 -0.00013
Ca3 -0.00193 -0.00343 0.00064
Ca4 0.00019 -0.00051 -0.00009
Sn1 0.00289 0.00076 -0.00186
Sn2 -0.00079 0.00290 -0.00276
Sn3 0.00081 -0.00470 0.00213
Sn4 -0.00147 -0.00493 -0.00403
Sn5 0.00059 0.00196 -0.00170
Sn6 -0.00156 0.00397 -0.00077
Sn7 -0.00168 0.00015 -0.00081
Sn8 -0.00189 -0.00284 -0.00024
Sn9 -0.00083 -0.00202 0.00218
Sn10 0.00032 -0.00293 -0.00041
I1 0.00558 0.04153 -0.00267
I2 0.00052 0.00074 -0.00087
I3 -0.00065 -0.00089 0.00197
I4 0.00368 -0.00215 0.00105

I1 moved by 0.00165 0.00454 0.01420
O1 -0.00053 0.00154 0.00189
O2 -0.00074 -0.00092 -0.00138
O3 -0.00250 0.00320 0.00429
O4 -0.00200 -0.00068 -0.00099
O5 0.00315 0.00335 0.00420
O6 0.00118 0.00098 -0.00338
O7 0.00212 0.00061 -0.00315
O8 0.00010 0.00375 0.00362
O9 -0.00458 -0.01051 0.00324
O10 0.00289 -0.00308 -0.00111
O11 -0.00021 -0.00291 -0.00223
O12 0.00000 -0.00109 0.00032
Ca1 0.00089 -0.00032 0.00011
Ca2 -0.00057 0.00214 0.00254
Ca3 -0.00325 -0.00187 0.00446
Ca4 0.00143 0.00103 -0.00238
Sn1 0.00185 -0.00027 -0.00250
Sn2 0.00246 0.00300 0.00287
Sn3 -0.00035 -0.00260 -0.00395
Sn4 0.00701 0.00726 0.03779
Sn5 -0.00100 0.00484 0.00105
Sn6 -0.00063 0.00421 0.00061
Sn7 -0.00184 0.00087 -0.00223
Sn8 -0.00183 0.00196 0.00977
Sn9 0.00040 -0.00049 -0.00386
Sn10 0.00088 -0.00186 0.00086
I1 -0.00198 -0.01373 -0.05506
I2 0.00034 -0.00099 0.00300
I3 -0.00096 -0.00031 0.00150
I4 -0.00173 0.00293 0.00011

I1 moved by -0.00165 -0.00454 -0.01420
O1 -0.00178 -0.00123 -0.00056
O2 -0.00034 -0.00071 0.00121
O3 0.00201 -0.00150 -0.00465
O4 -0.00117 -0.00022 0.00049
O5 -0.00215 -0.00175 -0.00396
O6 -0.00065 -0.00266 0.00376
O7 0.00100 0.00028 0.00368
O8 -0.00076 -0.00071 -0.00466
O9 0.00399 0.01116 -0.00192
O10 -0.00057 0.00266 -0.00022
O11 0.00086 -0.00020 0.00318
O12 0.00055 0.00034 -0.00170
Ca1 -0.00008 0.00059 0.00010
Ca2 0.00061 -0.00223 -0.00256
Ca3 0.00239 0.00159 -0.00471
Ca4 -0.00141 -0.00102 0.00241
Sn1 0.00334 0.00078 -0.00054
Sn2 -0.00097 -0.00003 -0.00246
Sn3 0.00210 -0.00404 0.00463
Sn4 -0.00334 -0.00759 -0.03352
Sn5 0.00183 -0.00212 -0.00220
Sn6 -0.00105 0.00250 -0.00134
Sn7 -0.00189 -0.00020 0.00039
Sn8 -0.00320 -0.00245 -0.00655
Sn9 -0.00127 -0.00223 0.00506
Sn10 -0.00232 -0.00107 -0.00134
I1 0.00438 0.00870 0.05195
I2 0.00108 0.00275 -0.00658
I3 -0.00044 -0.00137 0.00192
I4 -0.00075 0.00199 0.00071

I2 moved by 0.01500 -0.00003 0.00001
O1 0.00305 -0.00027 0.00091
O2 -0.00111 -0.00126 -0.00048
O3 -0.00009 0.00093 -0.00060
O4 0.00101 -0.00043 -0.00337
O5 0.00115 -0.00024 -0.00075
O6 -0.00113 -0.00128 -0.00036
O7 0.00180 0.00048 0.00031
O8 -0.00136 0.00445 -0.00068
O9 -0.00128 0.00102 0.00126
O10 0.00183 -0.00081 0.00029
O11 0.00563 -0.00125 -0.00272
O12 0.00302 -0.00832 -0.00085
Ca1 0.00030 0.00048 0.00092
Ca2 -0.00006 0.00036 0.00069
Ca3 -0.00005 0.00006 0.00001
Ca4 0.00115 -0.00489 0.00038
Sn1 0.00728 -0.00469 -0.00322
Sn2 0.00165 0.00150 0.00132
Sn3 0.00356 -0.00070 0.00153
Sn4 0.00209 -0.00101 0.00052
Sn5 0.00348 0.00065 0.00068
Sn6 -0.00047 0.00527 -0.00020
Sn7 0.00011 0.00530 0.00382
Sn8 -0.00360 -0.00071 0.00110
Sn9 -0.00193 0.00056 0.00018
Sn10 -0.00010 -0.00125 0.00029
I1 0.00117 -0.00224 -0.00086
I2 -0.02550 0.00647 -0.00225
I3 -0.00075 -0.00045 0.00197
I4 -0.00086 0.00226 0.00018

I2 moved by -0.01500 0.00003 -0.00001
O1 -0.00545 0.00069 0.00036
O2 0.00002 -0.00035 0.00031
O3 -0.00045 0.00080 0.00018
O4 -0.00422 -0.00046 0.00293
O5 -0.00003 0.00187 0.00092
O6 0.00164 -0.00046 0.00076
O7 0.00135 0.00040 0.00025
O8 0.00070 -0.00119 -0.00032
O9 0.00071 -0.00028 0.00014
O10 0.00052 0.00043 -0.00156
O11 -0.00491 -0.00188 0.00370
O12 -0.00234 0.00772 -0.00055
Ca1 0.00050 -0.00019 -0.00066
Ca2 0.00006 -0.00038 -0.00069
Ca3 -0.00076 -0.00031 -0.00027
Ca4 -0.00111 0.00492 -0.00036
Sn1 -0.00195 0.00504 0.00014
Sn2 -0.00020 0.00143 -0.00093
Sn3 -0.00190 -0.00611 -0.00074
Sn4 0.00164 0.00034 0.00132
Sn5 -0.00253 0.00209 -0.00195
Sn6 -0.00131 0.00141 -0.00064
Sn7 -0.00488 -0.00435 -0.00555
Sn8 -0.00160 0.00023 0.00189
Sn9 0.00108 -0.00335 0.00107
Sn10 -0.00133 -0.00165 -0.00072
I1 0.00135 -0.00272 0.00004
I2 0.02771 -0.00515 -0.00122
I3 -0.00065 -0.00125 0.00149
I4 -0.00164 0.00272 0.00067

I2 moved by 0.00618 0.01367 -0.00001
O1 0.00475 0.01080 0.00189
O2 -0.00099 -0.00105 0.00001
O3 0.00001 0.00112 -0.00004
O4 0.00002 -0.00011 0.00155
O5 0.00060 0.00150 -0.00121
O6 -0.00045 -0.00090 0.00017
O7 0.00164 0.00068 -0.00050
O8 -0.00091 0.00512 -0.00081
O9 0.00128 0.00138 -0.00037
O10 -0.00064 -0.00028 -0.00235
O11 0.00283 -0.00191 -0.00059
O12 -0.00603 0.00469 -0.00057
Ca1 0.00040 -0.00137 -0.00116
Ca2 -0.00008 -0.00037 -0.00014
Ca3 -0.00047 -0.00022 0.00054
Ca4 -0.00312 0.01878 -0.00687
Sn1 0.00572 -0.00151 -0.00329
Sn2 0.00123 0.00196 -0.00068
Sn3 0.00363 -0.00403 0.00224
Sn4 0.00103 -0.00171 0.00086
Sn5 0.00194 0.00157 -0.00094
Sn6 -0.00015 0.00579 -0.00060
Sn7 -0.00436 0.00570 0.00167
Sn8 -0.00191 -0.00113 0.00185
Sn9 -0.00007 -0.00268 0.00152
Sn10 -0.00079 -0.00213 0.00050
I1 0.00131 -0.00232 -0.00242
I2 -0.00499 -0.04027 0.00780
I3 -0.00036 0.00048 0.00115
I4 -0.00109 0.00242 0.00080

I2 moved by -0.00618 -0.01367 0.00001
O1 -0.00699 -0.01034 -0.00055
O2 -0.00011 -0.00058 -0.00017
O3 -0.00053 0.00062 -0.00035
O4 -0.00316 -0.00079 -0.00206
O5 0.00047 0.00014 0.00145
O6 0.00098 -0.00084 0.00024
O7 0.00151 0.00020 0.00104
O8 0.00025 -0.00192 -0.00019
O9 -0.00182 -0.00066 0.00175
O10 0.00296 -0.00014 0.00106
O11 -0.00214 -0.00127 0.00161
O12 0.00662 -0.00550 -0.00082
Ca1 0.00041 0.00166 0.00139
Ca2 0.00008 0.00038 0.00013
Ca3 -0.00034 -0.00002 -0.00079
Ca4 0.00291 -0.01781 0.00644
Sn1 -0.00034 0.00209 0.00030
Sn2 0.00023 0.00095 0.00111
Sn3 -0.00204 -0.00275 -0.00154
Sn4 0.00269 0.00106 0.00099
Sn5 -0.00107 0.00118 -0.00032
Sn6 -0.00156 0.00091 -0.00018
Sn7 0.00047 -0.00494 -0.00344
Sn8 -0.00329 0.00068 0.00115
Sn9 -0.00078 -0.00007 -0.00032
Sn10 -0.00066 -0.00080 -0.00093
I1 0.00121 -0.00264 0.00163
I2 0.00652 0.04080 -0.01091
I3 -0.00105 -0.00215 0.00228
I4 -0.00142 0.00253 0.00001

I2 moved by 0.00165 0.00454 0.01420
O1 -0.00005 0.00505 -0.00040
O2 -0.00228 -0.00048 0.00187
O3 -0.00032 0.00112 0.00040
O4 0.00050 0.00176 0.00643
O5 0.00066 0.00111 0.00050
O6 0.00110 -0.00015 0.00161
O7 0.00118 -0.00009 0.00199
O8 -0.00004 0.00517 0.00007
O9 -0.00041 -0.00174 0.00135
O10 0.00268 -0.00249 0.00026
O11 -0.00047 -0.00542 0.00439
O12 -0.00181 0.00339 -0.00203
Ca1 0.00087 -0.00272 -0.00205
Ca2 -0.00061 -0.00030 -0.00213
Ca3 0.00004 0.00040 -0.00151
Ca4 0.00058 -0.00096 0.00361
Sn1 0.00289 -0.00262 -0.00227
Sn2 0.00114 0.00094 -0.00332
Sn3 0.00187 -0.00425 0.00026
Sn4 0.00202 -0.00015 -0.00003
Sn5 -0.00206 0.00215 -0.00238
Sn6 0.00058 0.00491 -0.00186
Sn7 -0.00242 0.00168 0.00155
Sn8 -0.00250 0.00224 0.00106
Sn9 -0.00098 -0.00209 0.00090
Sn10 -0.00038 -0.00156 -0.00098
I1 0.00108 -0.00325 0.00406
I2 -0.00102 -0.00287 -0.01320
I3 -0.00036 -0.00111 0.00146
I4 -0.00149 0.00233 0.00040

I2 moved by -0.00165 -0.00454 -0.01420
O1 -0.00223 -0.00467 0.00169
O2 0.00120 -0.00114 -0.00206
O3 -0.00021 0.00062 -0.00081
O4 -0.00358 -0.00258 -0.00691
O5 0.00044 0.00051 -0.00034
O6 -0.00056 -0.00158 -0.00119
O7 0.00198 0.00098 -0.00148
O8 -0.00065 -0.00204 -0.00109
O9 -0.00016 0.00248 0.00005
O10 -0.00039 0.00215 -0.00155
O11 0.00114 0.00232 -0.00342
O12 0.00237 -0.00416 0.00062
Ca1 -0.00007 0.00297 0.00232
Ca2 0.00061 0.00030 0.00216
Ca3 -0.00084 -0.00067 0.00128
Ca4 -0.00057 0.00087 -0.00360
Sn1 0.00239 0.00316 -0.00069
Sn2 0.00031 0.00197 0.00377
Sn3 -0.00016 -0.00242 0.00051
Sn4 0.00171 -0.00052 0.00185
Sn5 0.00292 0.00059 0.00118
Sn6 -0.00231 0.00174 0.00109
Sn7 -0.00133 -0.00098 -0.00335
Sn8 -0.00271 -0.00273 0.00194
Sn9 0.00015 -0.00062 0.00031
Sn10 -0.00107 -0.00136 0.00057
I1 0.00142 -0.00176 -0.00475
I2 0.00229 0.00452 0.00953
I3 -0.00105 -0.00058 0.00199
I4 -0.00105 0.00263 0.00040
```

### The modes' shifts

Each relaxed mode's eigenvector was applied to the two cells' dynamical matrices, which gives its frequency in each to first order and keeps the modes paired. The bulk modulus from the two cells is 0.3397/0.02400 = 14.2 GPa. For the highest mode the slope is (706.67 − 705.95)/0.3397 = 2.12 cm⁻¹ per GPa, and its Grüneisen parameter, the modulus times the slope over the frequency, is 14.2 × 2.12/706.4 = 0.04. An error bar is half the difference between the slopes from squeezing and from stretching, so it holds both the noise and the curvature.

| cm⁻¹ | Symmetry | Squeezed | Stretched | Slope (cm⁻¹ per GPa) | Grüneisen parameter | Kinetic energy and motion |
| --- | --- | --- | --- | --- | --- | --- |
| 19.36 | Ag | 19.23 | 19.70 | -1.37 ± 0.69 | -1.00 | Sn 50%, I 44% |
| 31.93 | Au | 32.08 | 31.87 | 0.62 ± 0.25 | 0.27 | I 47%, Sn 41% |
| 40.30 | Au | 40.61 | 40.08 | 1.56 ± 0.20 | 0.55 | I 85% |
| 41.69 | Ag | 41.82 | 41.62 | 0.60 ± 0.19 | 0.20 | Sn 53%, I 41% |
| 42.25 | Ag | 42.96 | 41.58 | 4.07 ± 0.01 | 1.36 | I 63%, Sn 35% |
| 52.40 | Au | 52.71 | 52.17 | 1.58 ± 0.20 | 0.43 | I 74%, Sn 21% |
| 54.83 | Au | 55.65 | 54.11 | 4.52 ± 0.11 | 1.17 | I 48%, Sn 43% |
| 54.93 | Ag | 55.64 | 54.33 | 3.85 ± 0.22 | 0.99 | I 74%, Sn 24% |
| 56.95 | Au | 56.37 | 57.75 | -4.06 ± 0.77 | -1.01 | Sn 61%, I 30% |
| 57.18 | Ag | 57.19 | 57.29 | -0.32 ± 0.37 | -0.08 | Sn 80% |
| 59.74 | Ag | 59.83 | 59.81 | 0.06 ± 0.49 | 0.01 | I 85% |
| 63.12 | Ag | 63.94 | 62.39 | 4.55 ± 0.12 | 1.02 | Sn 71%, I 21% |
| 65.05 | Au | 65.53 | 64.64 | 2.62 ± 0.13 | 0.57 | I 48%, Sn 40% |
| 66.49 | Au | 66.52 | 66.56 | -0.11 ± 0.31 | -0.02 | Sn 48%, I 44% |
| 68.01 | Au | 68.89 | 67.21 | 4.93 ± 0.09 | 1.03 | Sn 69%, I 22% |
| 78.68 | Ag | 78.86 | 78.52 | 1.00 ± 0.04 | 0.18 | Sn 82% |
| 79.62 | Au | 80.02 | 79.29 | 2.12 ± 0.12 | 0.38 | Sn 71% |
| 80.96 | Ag | 81.18 | 80.78 | 1.17 ± 0.07 | 0.20 | Sn 88% |
| 86.11 | Ag | 86.24 | 86.02 | 0.67 ± 0.10 | 0.11 | I 74%, Sn 24% |
| 86.89 | Au | 87.14 | 86.66 | 1.42 ± 0.02 | 0.23 | Sn 69% |
| 91.78 | Au | 92.23 | 91.35 | 2.58 ± 0.03 | 0.40 | Sn 67%, I 16% |
| 92.57 | Au | 92.91 | 92.25 | 1.96 ± 0.03 | 0.30 | Sn 65% |
| 98.15 | Ag | 99.61 | 96.75 | 8.42 ± 0.09 | 1.21 | I 48%, Sn 45% |
| 98.88 | Ag | 99.52 | 98.28 | 3.65 ± 0.01 | 0.52 | Sn 70%, I 19% |
| 100.64 | Ag | 101.88 | 99.46 | 7.12 ± 0.08 | 1.00 | Sn 49%, I 44% |
| 102.41 | Au | 103.00 | 101.85 | 3.39 ± 0.01 | 0.47 | Sn 79% |
| 107.09 | Ag | 107.44 | 106.81 | 1.86 ± 0.10 | 0.25 | Sn 82% |
| 110.12 | Ag | 110.39 | 109.87 | 1.52 ± 0.03 | 0.19 | Sn 84% |
| 112.27 | Au | 111.64 | 112.89 | -3.67 ± 0.07 | -0.46 | Sn 52%, I 44% |
| 113.75 | Ag | 113.81 | 113.70 | 0.34 ± 0.01 | 0.04 | Sn 63%, I 26% |
| 119.84 | Au | 119.90 | 119.84 | 0.17 ± 0.20 | 0.02 | Sn 79% |
| 120.92 | Ag | 120.87 | 120.96 | -0.25 ± 0.02 | -0.03 | Sn 75%, I 18% |
| 123.53 | Au | 124.10 | 122.99 | 3.27 ± 0.05 | 0.37 | Sn 60%, Ca 22%, O 15% |
| 128.41 | Ag | 128.79 | 128.09 | 2.06 ± 0.11 | 0.23 | Sn 80%, O 16% |
| 136.80 | Ag | 137.26 | 136.35 | 2.68 ± 0.04 | 0.28 | Sn 83% |
| 143.42 | Au | 144.09 | 142.78 | 3.86 ± 0.07 | 0.38 | Sn 53%, Ca 38% |
| 151.86 | Au | 152.22 | 151.51 | 2.09 ± 0.06 | 0.20 | Sn 54%, Ca 34% |
| 155.85 | Ag | 156.20 | 155.53 | 1.99 ± 0.02 | 0.18 | Sn 70% |
| 168.01 | Au | 168.49 | 167.54 | 2.78 ± 0.07 | 0.23 | Sn 65%, Ca 24% |
| 169.95 | Ag | 170.41 | 169.54 | 2.57 ± 0.02 | 0.21 | Sn 74% |
| 171.34 | Au | 171.57 | 171.18 | 1.15 ± 0.19 | 0.09 | O 38%, Sn 36%, Ca 25% |
| 180.56 | Au | 181.10 | 179.99 | 3.29 ± 0.18 | 0.26 | Ca 59%, O 21%, Sn 17% |
| 187.52 | Ag | 187.95 | 187.18 | 2.28 ± 0.17 | 0.17 | O 62%, Sn 21%, Ca 17% |
| 192.77 | Au | 195.42 | 190.13 | 15.58 ± 0.45 | 1.14 | Ca 72% |
| 196.12 | Au | 197.11 | 195.08 | 5.95 ± 0.36 | 0.43 | Ca 63%, O 22% |
| 202.00 | Ag | 202.94 | 201.06 | 5.51 ± 0.17 | 0.39 | Ca 45%, O 36%, Sn 18% |
| 217.07 | Au | 217.86 | 216.30 | 4.59 ± 0.07 | 0.30 | Ca 52%, O 33% |
| 217.20 | Ag | 218.98 | 215.42 | 10.47 ± 0.31 | 0.68 | Ca 70%, Sn 24% |
| 224.74 | Au | 225.14 | 224.33 | 2.38 ± 0.12 | 0.15 | Ca 67%, O 24% |
| 236.24 | Ag | 236.46 | 236.04 | 1.25 ± 0.02 | 0.07 | O 48%, Ca 36%, Sn 16% |
| 242.15 | Au | 243.12 | 241.16 | 5.78 ± 0.26 | 0.34 | Ca 53%, O 25%, Sn 21% |
| 253.15 | Au | 254.57 | 251.76 | 8.27 ± 0.23 | 0.46 | O 51%, Ca 36% |
| 265.98 | Ag | 266.05 | 265.89 | 0.49 ± 0.08 | 0.03 | Ca 58%, Sn 22%, O 19% |
| 268.74 | Au | 269.79 | 267.66 | 6.30 ± 0.29 | 0.33 | Ca 58%, O 25%, Sn 17% |
| 274.16 | Ag | 274.96 | 273.38 | 4.66 ± 0.08 | 0.24 | O 93% |
| 284.87 | Au | 285.36 | 284.36 | 2.94 ± 0.18 | 0.15 | Ca 65%, Sn 18%, O 17% |
| 297.07 | Au | 298.17 | 295.98 | 6.44 ± 0.21 | 0.31 | Ca 50%, O 41% |
| 311.92 | Ag | 312.69 | 311.17 | 4.45 ± 0.12 | 0.20 | O 91% |
| 312.04 | Au | 313.20 | 310.86 | 6.87 ± 0.27 | 0.31 | O 69%, Ca 21% |
| 321.96 | Au | 322.94 | 320.94 | 5.88 ± 0.29 | 0.26 | O 91%; stretches Sn–O |
| 322.70 | Ag | 323.50 | 321.85 | 4.84 ± 0.29 | 0.21 | O 91%; stretches Sn–O |
| 353.85 | Au | 353.91 | 353.77 | 0.40 ± 0.10 | 0.02 | O 83%; stretches Sn–O |
| 355.36 | Ag | 355.42 | 355.26 | 0.46 ± 0.12 | 0.02 | O 86% |
| 356.71 | Au | 357.90 | 355.45 | 7.21 ± 0.44 | 0.29 | O 87% |
| 359.08 | Ag | 360.16 | 357.97 | 6.46 ± 0.30 | 0.25 | O 93%; stretches Sn–O |
| 370.70 | Ag | 371.73 | 369.60 | 6.29 ± 0.40 | 0.24 | O 94% |
| 372.45 | Au | 373.53 | 371.32 | 6.51 ± 0.37 | 0.25 | O 91% |
| 380.61 | Ag | 381.28 | 379.89 | 4.09 ± 0.29 | 0.15 | O 90%; stretches Sn–O |
| 388.86 | Au | 389.77 | 387.95 | 5.34 ± 0.18 | 0.19 | O 86% |
| 401.25 | Ag | 402.19 | 400.31 | 5.51 ± 0.18 | 0.19 | O 94%; stretches Sn–O |
| 406.28 | Au | 407.22 | 405.32 | 5.59 ± 0.27 | 0.19 | O 86%; stretches Sn–O |
| 415.71 | Au | 415.91 | 415.45 | 1.35 ± 0.17 | 0.05 | O 87%; stretches Sn–O |
| 433.18 | Ag | 434.32 | 431.98 | 6.89 ± 0.46 | 0.23 | O 93%; stretches Sn–O |
| 435.69 | Au | 437.60 | 433.76 | 11.28 ± 0.46 | 0.37 | O 89%; stretches Sn–O |
| 450.00 | Ag | 450.91 | 449.04 | 5.52 ± 0.34 | 0.17 | O 91%; stretches Sn–O |
| 455.48 | Au | 456.31 | 454.55 | 5.20 ± 0.48 | 0.16 | O 92%; stretches Sn–O |
| 476.20 | Ag | 476.85 | 475.52 | 3.93 ± 0.25 | 0.12 | O 90%; stretches Sn–O |
| 499.90 | Ag | 500.07 | 499.63 | 1.28 ± 0.31 | 0.04 | O 95%; stretches Sn–O |
| 500.99 | Au | 503.43 | 498.48 | 14.57 ± 0.65 | 0.41 | O 93%; stretches Sn–O |
| 505.12 | Au | 504.73 | 505.39 | -1.92 ± 0.30 | -0.05 | O 93%; stretches Sn–O |
| 528.66 | Ag | 530.38 | 526.89 | 10.28 ± 0.51 | 0.28 | O 95%; stretches Sn–O |
| 556.06 | Au | 557.04 | 554.99 | 6.04 ± 0.47 | 0.15 | O 95%; stretches Sn–O |
| 560.10 | Ag | 561.29 | 558.81 | 7.31 ± 0.50 | 0.18 | O 94%; stretches Sn–O |
| 567.48 | Au | 568.52 | 566.34 | 6.43 ± 0.47 | 0.16 | O 93%; stretches Sn–O |
| 569.72 | Ag | 571.74 | 567.64 | 12.08 ± 0.55 | 0.30 | O 96%; stretches Sn–O |
| 701.84 | Ag | 701.79 | 701.75 | 0.11 ± 0.41 | 0.00 | O 95%; stretches Sn–O |
| 706.37 | Au | 706.67 | 705.95 | 2.12 ± 0.44 | 0.04 | O 94%; stretches Sn–O |

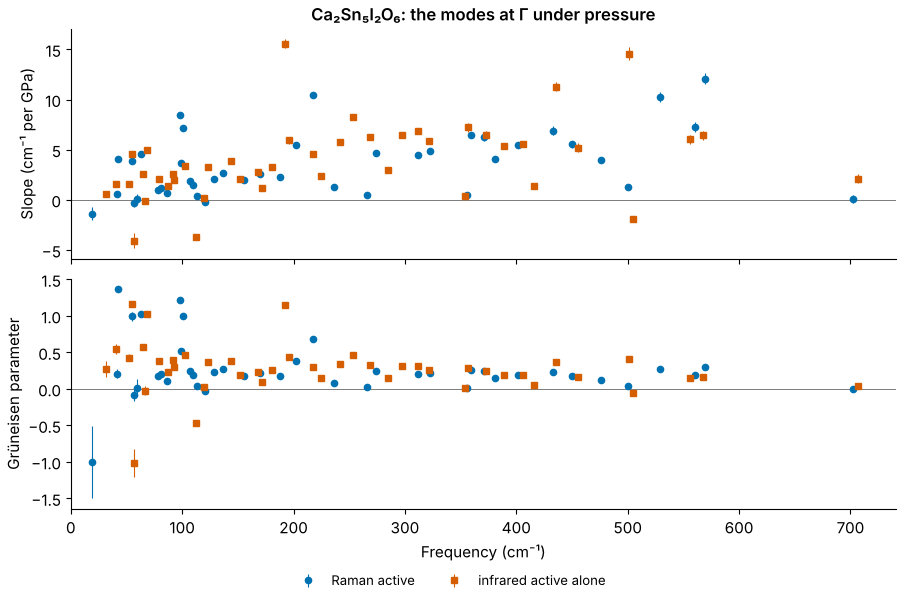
The slope with pressure (top) and the Grüneisen parameter (bottom) of each mode at Γ of polymorph S1 of Ca2Sn5I2O6. An error bar is half the difference between the slopes from squeezing and from stretching.

The error bars are numerical, and rounded up. They leave out the functional's own error, which is usually the larger, and all effects of temperature.

```
Our DFT code, r²SCAN+rVV10, the forces in the squeezed cell: 30 atoms (P-1 at rest), 4×4×3 k-points, 500 eV, 5 s (median of 91 runs) on one NVIDIA H100 GPU
Our DFT code, r²SCAN+rVV10, the forces in the stretched cell: 30 atoms (P-1 at rest), 4×4×3 k-points, 500 eV, 5 s (median of 91 runs) on one NVIDIA H100 GPU
```

## Optical properties of Ca2Sn5I2O6 in polymorph S1

It is one ordered structure, in space group P-1.

#### Set-up

The cell has 30 atoms, and these vectors in Å, which fix the axes x, y and z and all fractional coordinates: a₁ = (8.3015, 0.0041, -0.0012); a₂ = (3.9701, 8.7353, -0.0386); a₃ = (1.1312, 3.1638, 9.7334). The ground state is that of r²SCAN+rVV10 in VASP, at 600 eV on a 3×2×2 mesh, with 280 valence electrons.

```
       N       E                     dE             d eps       ncg     rms          rms(c)
DAV:   1    -0.509160796744E+03   -0.50916E+03   -0.91031E+00  5008   0.390E+01    0.389E+00
DAV:   2    -0.509083556395E+03    0.77240E-01   -0.16621E+00  5200   0.206E+01    0.246E+00
DAV:   3    -0.509068538023E+03    0.15018E-01   -0.46707E-01  5376   0.873E+00    0.214E+00
DAV:   4    -0.509089203211E+03   -0.20665E-01   -0.12707E-01  5304   0.509E+00    0.124E+00
DAV:   5    -0.509092117836E+03   -0.29146E-02   -0.53995E-02  5352   0.449E+00    0.196E-01
DAV:   6    -0.509093682692E+03   -0.15649E-02   -0.20269E-02  5112   0.160E+00    0.266E-01
DAV:   7    -0.509093779015E+03   -0.96323E-04   -0.33668E-03  5304   0.508E-01    0.226E-01
DAV:   8    -0.509093439916E+03    0.33910E-03   -0.74293E-04  5104   0.363E-01    0.145E-01
DAV:   9    -0.509093021414E+03    0.41850E-03   -0.15067E-03  4048   0.444E-01    0.490E-02
DAV:  10    -0.509092806182E+03    0.21523E-03   -0.49656E-04  4512   0.250E-01    0.595E-02
DAV:  11    -0.509092816296E+03   -0.10113E-04   -0.14753E-04  3920   0.118E-01    0.355E-02
DAV:  12    -0.509092800996E+03    0.15299E-04   -0.16902E-05  2280   0.650E-02    0.179E-02
DAV:  13    -0.509092745982E+03    0.55014E-04   -0.89849E-05  3456   0.861E-02    0.189E-02
DAV:  14    -0.509092740143E+03    0.58391E-05   -0.75829E-06  2072   0.747E-02
   1 F= -.50909274E+03 E0= -.50909274E+03  d E =-.609574E-26
```

Its density was then held while many empty bands were found on other meshes. ε₂ is the sum of the squared dipoles of all the vertical transitions at each energy, integrated by tetrahedra, and ε₁ follows from it by the Kramers–Kronig relation. This treats electrons and holes as independent, so it has no excitons, no local fields and no transitions that need a phonon. These are the optical run's main settings.

```
ENCUT = 600
NBANDS = 344
ISMEAR = -5
SIGMA = 0.03
METAGGA = R2SCAN
LUSE_VDW = True
BPARAM = 11.95
CPARAM = 0.0093
ICHARG = 11
LOPTICS = True
OMEGAMAX = 120
NEDOS = 12001
CSHIFT = 1e-06
```

#### Convergence

On the 3×2×2 mesh VASP's real part begins with the static tensor:

```
  frequency dependent      REAL DIELECTRIC FUNCTION (independent particle, no local field effects) density-density
     E(ev)        X           Y           Z          XY          YZ          ZX
    0.000000    6.121036    4.896898    5.460783   -0.242207    0.254752   -0.222516
```

On the 4×3×3 mesh VASP's real part begins with the static tensor:

```
  frequency dependent      REAL DIELECTRIC FUNCTION (independent particle, no local field effects) density-density
     E(ev)        X           Y           Z          XY          YZ          ZX
    0.000000    6.094199    4.894295    5.426876   -0.241817    0.242440   -0.225418
```

| Mesh | Distinct points | Bands | Complete to (eV) | Least direct gap (eV) | ε₁(0) along x | Along y | Along z | Mean |
| --- | --- | --- | --- | --- | --- | --- | --- | --- |
| 3×2×2 | 8 | 352 | 23.79 | 1.983 | 6.121 | 4.897 | 5.461 | 5.493 |
| 4×3×3 | 19 | 352 | 23.84 | 1.983 | 6.094 | 4.894 | 5.427 | 5.472 |

A run is complete up to its top band's lowest level, measured from the valence top. VASP rounds the number of bands up to suit its processors, so two meshes can have unlike numbers. The finer mesh is the one used from here on. As a check, the static limit was also summed directly from the dipoles at the mesh's points, as ε = 1 + (8π e²/V) Σ w r²/ΔE, where r² is the squared dipole as a mean over x, y and z, with e² = 14.400 eV Å, V = 706.68 Å³ and w each point's weight with its spins. That gives 5.483, against 5.472 from VASP. Up to 21 eV, where both runs are complete, this sum is 5.397 on the coarser mesh and 5.363 on the finer. The table shows how this sum and the oscillator strengths build up with the transitions' energy.

| Up to (eV) | ε₁(0) so far | Electrons' worth of strength |
| --- | --- | --- |
| 2 | 1.001 | 0.00 |
| 3 | 1.450 | 1.65 |
| 4 | 2.487 | 8.05 |
| 5 | 3.171 | 15.11 |
| 6 | 3.685 | 23.14 |
| 7 | 4.127 | 32.66 |
| 8 | 4.467 | 42.40 |
| 9 | 4.693 | 50.71 |
| 10 | 4.856 | 58.25 |
| 12 | 5.089 | 72.47 |
| 14 | 5.213 | 83.03 |
| 16 | 5.281 | 90.83 |
| 18 | 5.323 | 96.98 |
| 20 | 5.352 | 102.37 |
| 22 | 5.373 | 106.99 |
| 24 | 5.389 | 111.43 |
| 26 | 5.407 | 117.34 |
| 28 | 5.437 | 128.36 |
| 30 | 5.453 | 135.16 |
| all | 5.483 | 156.40 |

A complete set of bands would give about the cell's 280 electrons, so 124 are missing, all in transitions above 23.84 eV. One electron's strength at the energy ΔE adds (4π e² ħ²/mV)/ΔE² = 1.95 eV²/ΔE² to the static permittivity. So the permittivity here is too low, by at most 124 × 1.95/23.84² = 0.42, and by less as far as those transitions lie higher.

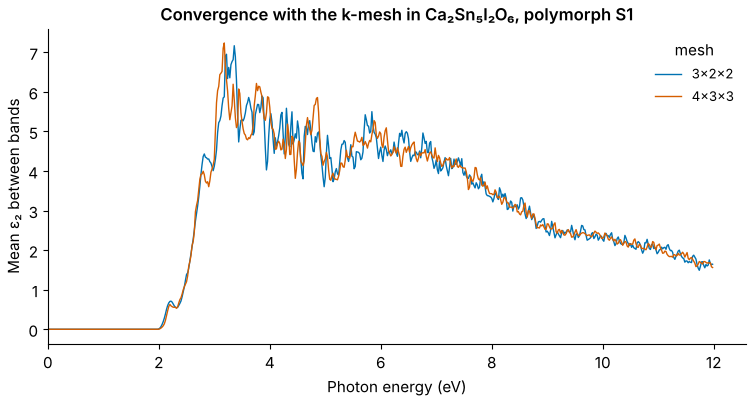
The mean ε₂ of transitions between bands on each k-mesh, as calculated, with no shift and no further smoothing.

#### The gap

The band edges were sought on the finer mesh and in a further run at the held density, at Γ and at the band edges' own points. These are VASP's levels in eV round the gap, where the edges and the least direct gap lie.

```
 k-point     2 :       0.0000    0.0000    0.5000
  band No.  band energies     occupation
    139       2.8708      2.00000
    140       2.9546      2.00000
    141       5.0864      0.00000
    142       5.5262      0.00000
 k-point     1 :       0.0000    0.0000    0.0000
  band No.  band energies     occupation
    139       2.8040      2.00000
    140       2.9314      2.00000
    141       4.9141      0.00000
    142       5.3514      0.00000
```

So r²SCAN+rVV10 has the valence top at (0, 0, 0.5) and the conduction bottom at Γ, and its gap is 4.9141 − 2.9546 = 1.960 eV. The least direct gap is 1.983 eV, at Γ.

A semilocal functional tends to make gaps too narrow, so the levels were calculated again in the hybrid HSE06. A gap needs fewer k-points than a spectrum does. It was run at 500 eV on a 2×2×2 mesh, with the band edges' own points added at no weight where the mesh lacks them. r²SCAN was run first with the same settings and no rVV10, to give the starting orbitals and a gap to compare with.

```
 k-point     5 :       0.0000    0.0000    0.5000
  band No.  band energies     occupation
    139       2.8863      2.00000
    140       2.9678      2.00000
    141       5.1319      0.00000
    142       5.5693      0.00000
 k-point     1 :       0.0000    0.0000    0.0000
  band No.  band energies     occupation
    139       2.8201      2.00000
    140       2.9449      2.00000
    141       4.9611      0.00000
    142       5.3918      0.00000
```

Its gap is 4.9611 − 2.9678 = 1.993 eV, and its least direct gap among these few points 2.016 eV. The hybrid then took these settings and cycles.

```
ENCUT = 500
NBANDS = 156
GGA = PE
LHFCALC = True
HFSCREEN = 0.20787
PRECFOCK = Fast
```

```
       N       E                     dE             d eps       ncg     rms          rms(c)
DAV:   1    -0.216821043925E+03   -0.21682E+03   -0.90545E+00  4620   0.267E+01    0.166E+00
DAV:   2    -0.216965569550E+03   -0.14453E+00   -0.99390E-01  4976   0.760E+00    0.179E+00
DAV:   3    -0.216983898374E+03   -0.18329E-01   -0.10028E-01  4560   0.207E+00    0.154E+00
DAV:   4    -0.216990353197E+03   -0.64548E-02   -0.25165E-02  3568   0.138E+00    0.117E+00
DAV:   5    -0.216992926534E+03   -0.25733E-02   -0.62703E-03  2904   0.708E-01    0.884E-01
DAV:   6    -0.216994110928E+03   -0.11844E-02   -0.16590E-03  1916   0.629E-01    0.670E-01
DAV:   7    -0.216994787342E+03   -0.67641E-03   -0.17010E-03  1788   0.530E-01    0.502E-01
DAV:   8    -0.216995224718E+03   -0.43738E-03   -0.11198E-03  1656   0.566E-01    0.377E-01
DAV:   9    -0.216995579396E+03   -0.35468E-03   -0.16763E-03  1664   0.482E-01    0.280E-01
DAV:  10    -0.216995796662E+03   -0.21727E-03   -0.72177E-04  1512   0.532E-01
   1 F= -.21699580E+03 E0= -.21699580E+03  d E =-.528638E-28
```

These are its levels at every point that was run.

```
 k-point     1 :       0.0000    0.0000    0.0000
  band No.  band energies     occupation
    139       2.5397      2.00000
    140       2.6840      2.00000
    141       5.1005      0.00000
    142       5.5460      0.00000
 k-point     2 :       0.5000    0.0000    0.0000
  band No.  band energies     occupation
    139       2.4203      2.00000
    140       2.6208      2.00000
    141       5.2540      0.00000
    142       5.4142      0.00000
 k-point     3 :       0.0000    0.5000    0.0000
  band No.  band energies     occupation
    139       2.5484      2.00000
    140       2.6350      2.00000
    141       5.2390      0.00000
    142       5.3753      0.00000
 k-point     4 :       0.5000    0.5000    0.0000
  band No.  band energies     occupation
    139       2.3678      2.00000
    140       2.4517      2.00000
    141       5.2004      0.00000
    142       5.6588      0.00000
 k-point     5 :       0.0000    0.0000    0.5000
  band No.  band energies     occupation
    139       2.6136      2.00000
    140       2.6903      2.00000
    141       5.2777      0.00000
    142       5.7367      0.00000
 k-point     6 :       0.5000    0.0000    0.5000
  band No.  band energies     occupation
    139       2.4218      2.00000
    140       2.5630      2.00000
    141       5.6558      0.00000
    142       5.6694      0.00000
 k-point     7 :       0.0000    0.5000    0.5000
  band No.  band energies     occupation
    139       2.5229      2.00000
    140       2.6434      2.00000
    141       5.3954      0.00000
    142       5.3998      0.00000
 k-point     8 :       0.5000    0.5000    0.5000
  band No.  band energies     occupation
    139       2.2923      2.00000
    140       2.4288      2.00000
    141       5.5706      0.00000
    142       6.0050      0.00000
```

The valence top lies at (0, 0, 0.5) and the conduction bottom at Γ, so the gap is 5.1005 − 2.6903 = 2.410 eV. Among these points the least direct gap is 2.417 eV, at Γ. At the same settings the hybrid thus changes the gap by +0.417 eV. Those settings, with no rVV10, a lower cutoff and fewer points, take the gap from r²SCAN+rVV10's 1.960 to 1.993 eV, which no error bar here covers. Against the gap of the spectrum's own bands, HSE06's lies 2.4102 − 1.9595 = 0.4507 eV higher. Moving all their empty levels up by that puts their least direct gap at 1.983 + 0.451 = 2.43 eV.

For an error bar both were run again on a 2×1×1 mesh. First r²SCAN, then HSE06:

```
 k-point     3 :       0.0000    0.0000    0.5000
  band No.  band energies     occupation
    139       2.8742      2.00000
    140       2.9562      2.00000
    141       5.1329      0.00000
    142       5.5775      0.00000
 k-point     1 :       0.0000    0.0000    0.0000
  band No.  band energies     occupation
    139       2.8069      2.00000
    140       2.9331      2.00000
    141       4.9684      0.00000
    142       5.4015      0.00000
```

```
 k-point     3 :       0.0000    0.0000    0.5000
  band No.  band energies     occupation
    139       2.5956      2.00000
    140       2.6742      2.00000
    141       5.2763      0.00000
    142       5.7343      0.00000
 k-point     1 :       0.0000    0.0000    0.0000
  band No.  band energies     occupation
    139       2.5209      2.00000
    140       2.6631      2.00000
    141       5.1294      0.00000
    142       5.5781      0.00000
```

Here the gaps are 4.9684 − 2.9562 = 2.012 eV and 5.1294 − 2.6742 = 2.455 eV, so the hybrid's change is +0.443 eV. HSE06's gaps on the two meshes differ by |2.4102 − 2.4552| = 0.0450 eV.

Heavy atoms' orbitals make up part of the band edges, so r²SCAN was also run with spinors and spin–orbit coupling, self-consistently on a 2×2×2 mesh with the band edges' own points added. Without the coupling it gave edges that are already printed above. These are the edges with it, where each level holds one electron.

```
 k-point     5 :       0.0000    0.0000    0.5000
  band No.  band energies     occupation
    277       2.9156      1.00000
    278       2.9156      1.00000
    279       3.0017      1.00000
    280       3.0017      1.00000
    281       5.1236      0.00000
    282       5.1236      0.00000
    283       5.5421      0.00000
    284       5.5421      0.00000
 k-point     1 :       0.0000    0.0000    0.0000
  band No.  band energies     occupation
    277       2.8504      1.00000
    278       2.8504      1.00000
    279       2.9803      1.00000
    280       2.9803      1.00000
    281       4.9540      0.00000
    282       4.9540      0.00000
    283       5.3673      0.00000
    284       5.3673      0.00000
```

The gap goes from 4.9611 − 2.9678 = 1.993 eV to 4.9540 − 3.0017 = 1.952 eV, a change of -0.041 eV. Added to HSE06's gap, that gives 2.37 eV. The spectrum below leaves the coupling out.

#### Which transitions are allowed

A transition's oscillator strength along an axis is f = ΔE |r|² / (ħ²/2m), with r the dipole between its two states, read from VASP's file WAVEDER. It is added up over degenerate levels, for one spin. ħ²/2m is 3.810 eV Å². Here and below, physical constants are CODATA's. V1 is the highest filled band and C1 the lowest empty one. Here a transition counts as allowed if f reaches 0.05 along some axis, as forbidden if it stays under 0.001, and as weak in between. These are the lowest at the points of the further run, among those from at most the 11 highest filled bands to at most the 7 lowest empty ones, with r²SCAN+rVV10's own energies.

At Γ:

| ΔE (eV) | From | To | r² along x, y, z (Å²) | f along x | f along y | f along z | Kind |
| --- | --- | --- | --- | --- | --- | --- | --- |
| 1.983 | V1 (I p 33%, O p 23%, Sn s 22% and Sn p 19%) | C1 (Sn p 53%, O p 17% and I p 10%) | 0.0758, 0.0001, 0.0345 | 0.0395 | 0.0001 | 0.0179 | weak |
| 2.110 | V2 (I p 35%, O p 25%, Sn s 20% and Sn p 16%) | C1 (Sn p 53%, O p 17% and I p 10%) | 0.0000, 0.0000, 0.0000 | 0.0000 | 0.0000 | 0.0000 | forbidden |
| 2.420 | V1 (I p 33%, O p 23%, Sn s 22% and Sn p 19%) | C2 (Sn p 62% and O p 12%) | 0.0000, 0.0000, 0.0000 | 0.0000 | 0.0000 | 0.0000 | forbidden |
| 2.420 | V3 (O p 57%, Sn s 15% and Sn p 15%) | C1 (Sn p 53%, O p 17% and I p 10%) | 0.1112, 0.1669, 0.0250 | 0.0706 | 0.1060 | 0.0159 | allowed |
| 2.535 | V4 (O p 47%, Sn s 19%, Sn p 19% and I p 11%) | C1 (Sn p 53%, O p 17% and I p 10%) | 0.4892, 0.0114, 0.0128 | 0.3255 | 0.0076 | 0.0085 | allowed |
| 2.547 | V2 (I p 35%, O p 25%, Sn s 20% and Sn p 16%) | C2 (Sn p 62% and O p 12%) | 0.0016, 0.0005, 0.0357 | 0.0011 | 0.0003 | 0.0239 | weak |
| 2.585 | V5 (O p 39%, Sn p 22%, Sn s 21% and I p 14%) | C1 (Sn p 53%, O p 17% and I p 10%) | 0.0000, 0.0000, 0.0000 | 0.0000 | 0.0000 | 0.0000 | forbidden |
| 2.733 | V1 (I p 33%, O p 23%, Sn s 22% and Sn p 19%) | C3 (Sn p 57% and O p 15%) | 3.9476, 0.0040, 0.0900 | 2.8313 | 0.0029 | 0.0646 | allowed |
| 2.736 | V6 (O p 45%, Sn s 17%, Sn p 17% and I p 17%) | C1 (Sn p 53%, O p 17% and I p 10%) | 0.0021, 0.0746, 0.7339 | 0.0015 | 0.0536 | 0.5270 | allowed |
| 2.751 | V7 (O p 39%, Sn p 25% and Sn s 20%) | C1 (Sn p 53%, O p 17% and I p 10%) | 0.0000, 0.0000, 0.0000 | 0.0000 | 0.0000 | 0.0000 | forbidden |
| 2.793 | V8 (O p 42%, Sn s 26%, Sn p 14% and I p 11%) | C1 (Sn p 53%, O p 17% and I p 10%) | 0.0000, 0.0000, 0.0000 | 0.0000 | 0.0000 | 0.0000 | forbidden |
| 2.852 | V1 (I p 33%, O p 23%, Sn s 22% and Sn p 19%) | C4 (Sn p 53% and O p 18%) | 0.0000, 0.0000, 0.0000 | 0.0000 | 0.0000 | 0.0000 | forbidden |

At (0, 0, 0.5):

| ΔE (eV) | From | To | r² along x, y, z (Å²) | f along x | f along y | f along z | Kind |
| --- | --- | --- | --- | --- | --- | --- | --- |
| 2.132 | V1 (I p 32%, O p 29%, Sn s 22% and Sn p 14%) | C1 (Sn p 48%, O p 22% and Sn s 10%) | 1.6298, 0.0054, 0.0603 | 0.9119 | 0.0030 | 0.0337 | allowed |
| 2.216 | V2 (I p 33%, O p 26%, Sn s 20% and Sn p 18%) | C1 (Sn p 48%, O p 22% and Sn s 10%) | 0.0000, 0.0000, 0.0000 | 0.0000 | 0.0000 | 0.0000 | forbidden |
| 2.572 | V1 (I p 32%, O p 29%, Sn s 22% and Sn p 14%) | C2 (Sn p 56%, O p 14% and I p 11%) | 0.0000, 0.0000, 0.0000 | 0.0000 | 0.0000 | 0.0000 | forbidden |
| 2.617 | V3 (O p 56%, Sn s 15% and Sn p 15%) | C1 (Sn p 48%, O p 22% and Sn s 10%) | 0.0000, 0.0000, 0.0000 | 0.0000 | 0.0000 | 0.0000 | forbidden |
| 2.655 | V2 (I p 33%, O p 26%, Sn s 20% and Sn p 18%) | C2 (Sn p 56%, O p 14% and I p 11%) | 0.2071, 0.0794, 0.0094 | 0.1444 | 0.0553 | 0.0065 | allowed |
| 2.671 | V4 (O p 45%, Sn p 23% and Sn s 20%) | C1 (Sn p 48%, O p 22% and Sn s 10%) | 0.0371, 0.0312, 0.0536 | 0.0260 | 0.0219 | 0.0375 | weak |
| 2.727 | V5 (O p 42%, Sn s 23%, Sn p 21% and I p 11%) | C1 (Sn p 48%, O p 22% and Sn s 10%) | 0.0000, 0.0000, 0.0000 | 0.0000 | 0.0000 | 0.0000 | forbidden |
| 2.800 | V6 (O p 45%, Sn p 20%, Sn s 16% and I p 13%) | C1 (Sn p 48%, O p 22% and Sn s 10%) | 0.5135, 0.0244, 0.2340 | 0.3774 | 0.0179 | 0.1719 | allowed |
| 2.882 | V1 (I p 32%, O p 29%, Sn s 22% and Sn p 14%) | C3 (Sn p 55%, I p 14% and O p 11%) | 1.5633, 0.0137, 0.2272 | 1.1824 | 0.0103 | 0.1719 | allowed |
| 2.907 | V7 (O p 43%, I p 20%, Sn s 16% and Sn p 15%) | C1 (Sn p 48%, O p 22% and Sn s 10%) | 0.0000, 0.0000, 0.0000 | 0.0000 | 0.0000 | 0.0000 | forbidden |
| 2.965 | V2 (I p 33%, O p 26%, Sn s 20% and Sn p 18%) | C3 (Sn p 55%, I p 14% and O p 11%) | 0.0000, 0.0000, 0.0000 | 0.0000 | 0.0000 | 0.0000 | forbidden |
| 2.976 | V1 (I p 32%, O p 29%, Sn s 22% and Sn p 14%) | C4 (Sn p 61% and O p 13%) | 0.0000, 0.0000, 0.0000 | 0.0000 | 0.0000 | 0.0000 | forbidden |

The lowest transition, at Γ, goes from I p 33%, O p 23%, Sn s 22% and Sn p 19% to Sn p 53%, O p 17% and I p 10%. It is weak, with f = 0.039 along x. The lowest allowed one at the points listed lies 0.149 eV higher, at (0, 0, 0.5).

#### The spectrum

These are rows of VASP's imaginary part, every 0.1 eV and then every 0.5, on the 4×3×3 mesh, from just under the gap, before any shift.

```
  frequency dependent IMAGINARY DIELECTRIC FUNCTION (independent particle, no local field effects) density-density
     E(ev)      X         Y         Z        XY        YZ        ZX
    1.700000    0.000000    0.000000    0.000000    0.000000    0.000000    0.000000
    1.800000    0.000000    0.000000    0.000000    0.000000    0.000000    0.000000
    1.900000    0.000000    0.000000    0.000000    0.000000    0.000000    0.000000
    2.000000    0.005952    0.000459    0.001917    0.000918    0.000688    0.002019
    2.100000    0.286636    0.021914    0.099158    0.043850    0.034584    0.096732
    2.200000    1.368260    0.132849    0.413976    0.153756    0.121975    0.362643
    2.300000    0.966495    0.251010    0.448977   -0.090989    0.027470    0.258926
    2.400000    1.017956    0.416637    0.947889   -0.145539    0.187171    0.034142
    2.500000    1.778155    0.534688    1.270756   -0.137552    0.110123    0.009039
    2.600000    3.417569    1.011204    1.962846   -0.004390    0.047988   -0.157432
    2.700000    5.757165    1.191924    2.826491   -0.076727    0.334268   -0.786665
    2.800000    6.935460    1.445785    3.671269   -0.425161    0.847506   -1.099186
    2.900000    5.953016    1.657374    3.214967   -0.330336    0.947973   -0.685170
    3.000000    6.747019    2.080929    3.812912   -0.511040    1.443119   -0.503949
    3.100000   12.064379    2.938886    4.496411   -1.422621    1.680841   -1.338570
    3.200000   12.131765    2.908136    4.894310   -1.846943    1.729813   -1.211844
    3.300000   10.231072    2.035173    4.973035   -0.771589    0.969087   -0.574013
    3.400000    6.764065    2.449162    6.118110   -1.586988    0.837341   -1.144418
    3.500000    7.522306    2.402439    5.902492   -2.039484    0.595235   -0.947258
    3.600000    5.959960    2.640419    5.768201   -1.426997    0.318983   -0.644098
    3.700000    5.921386    3.353263    5.915937   -1.249557    0.022419   -0.707603
    3.800000    6.981076    4.759442    6.737618   -1.049937    0.386038   -0.646194
    3.900000    6.055845    4.570831    5.379558   -0.280668    0.804314   -0.376421
    4.000000    7.141870    4.329144    5.364441   -0.120682    0.555006   -0.644849
    4.100000    5.239251    3.551062    4.541943    0.200942    0.486779    0.013723
    4.200000    4.579291    3.889207    5.082203    0.358489    0.652950    0.379229
    4.300000    3.897968    4.365097    4.938075   -0.126665    0.452784    0.007546
    4.400000    4.195222    5.209677    5.619969    0.027996    0.185175   -0.321793
    4.500000    3.353845    4.450421    5.596581    0.079134    0.531156   -0.737692
    4.600000    3.539188    3.779803    5.075919   -0.227319   -0.065359   -0.955221
    4.700000    4.796482    4.473360    6.083740   -0.848742   -0.022360   -0.442591
    4.800000    5.872941    5.126652    6.190797   -0.888735    0.497011   -0.381396
    4.900000    4.751247    4.394754    5.343279   -0.386941    0.602464   -0.011741
    5.000000    4.378692    4.253391    4.384460   -0.039988    0.157428   -0.253606
    5.100000    3.762863    3.424924    4.128005    0.315470    0.049037   -0.138840
    5.200000    3.289809    3.822600    4.284179   -0.156677    0.452686   -0.277043
    5.300000    3.775296    4.127450    4.712943    0.100527    0.497855    0.041192
    5.400000    3.602860    4.848224    4.426541    0.189832    0.618912   -0.064408
    5.500000    3.789146    5.435904    4.564108    0.126332    0.576161    0.190121
    5.600000    3.758351    5.275193    5.302613    0.220345    0.115575    0.434504
    5.700000    3.756990    5.312413    4.840824    0.200122    0.186805    0.413555
    5.800000    4.427318    5.284089    4.595768    0.424768   -0.115510    0.554790
    5.900000    4.766933    5.982604    4.866354    0.440579    0.039721    0.526795
    6.000000    4.768299    5.237773    5.057430    0.473464    0.144086    0.083806
    6.100000    5.056347    5.937838    4.474136    0.316317   -0.185442   -0.193977
    6.200000    3.915963    5.128874    4.288764    0.412899   -0.247045    0.047058
    6.300000    4.032462    5.261249    4.689258    0.437588   -0.416849   -0.206116
    6.400000    4.082789    4.997849    4.088633    0.363540   -0.384053   -0.147897
    6.500000    4.296534    5.259329    4.458904    0.324382   -0.453182   -0.164732
    6.600000    4.272852    5.565016    4.420837    0.217794   -0.050103    0.179935
    6.700000    3.946819    5.512582    3.949665   -0.032483    0.149966   -0.170942
    6.800000    3.913057    5.899888    3.944447   -0.284790   -0.507270   -0.165519
    6.900000    3.644740    5.850194    3.944438   -0.240954   -0.629068   -0.053241
    7.000000    3.662382    5.597691    3.894593   -0.200646   -0.143952   -0.053631
    7.100000    3.760894    5.064203    3.426208    0.181282   -0.044127    0.081890
    7.200000    3.978357    5.166037    3.680318    0.238098   -0.521263   -0.106792
    7.300000    3.743197    5.059817    3.641202   -0.082055   -0.383034   -0.062386
    7.400000    3.691992    5.232865    3.237899    0.166969   -0.334252    0.026849
    7.500000    3.477389    5.333172    3.426282    0.287461   -0.307850   -0.170705
    7.600000    3.166525    4.440233    3.129509    0.248058   -0.432657   -0.254182
    7.700000    3.298569    5.217145    3.829807    0.169420   -0.594913   -0.258073
    7.800000    3.302525    4.661064    3.628085   -0.076740   -0.401624   -0.053112
    7.900000    2.933494    4.249338    3.411501   -0.040644   -0.554776   -0.138312
    8.000000    2.985399    3.988748    3.317943   -0.004784   -0.592408    0.023247
    8.100000    2.887018    3.799066    3.320831   -0.037189   -0.736262   -0.061646
    8.200000    2.709553    3.816292    3.085141    0.216317   -0.478755   -0.134773
    8.300000    2.945846    3.481241    3.097225    0.420033   -0.362054   -0.108952
    8.400000    2.832891    3.510172    3.077474    0.168457   -0.397623   -0.165250
    8.500000    3.026443    2.999943    2.737222    0.196514   -0.327499   -0.055411
    8.600000    3.212804    3.505283    2.829141    0.132476   -0.340265   -0.024510
    8.700000    2.887601    3.191224    2.606463    0.195574   -0.311023   -0.047620
    8.800000    2.568157    2.959283    2.459007   -0.034991   -0.183150   -0.130774
    8.900000    2.372034    2.864858    2.602823   -0.157592   -0.262483   -0.052290
    9.000000    2.640072    2.937110    2.456992   -0.165717   -0.242362    0.169648
    9.100000    2.552686    2.838761    2.249843    0.039810   -0.085875    0.097274
    9.200000    2.537388    2.639339    2.330633    0.012518   -0.108875    0.143231
    9.300000    2.458485    2.460779    2.183350    0.066183   -0.189004    0.085562
    9.400000    2.467768    2.416641    2.395894    0.009964   -0.275267    0.285584
    9.500000    2.354773    2.478898    2.510881    0.080746   -0.300501    0.290885
    9.600000    2.319039    2.324837    2.579900    0.068011   -0.293834    0.229000
    9.700000    2.288539    2.312833    2.523542    0.001142   -0.207952    0.258216
    9.800000    2.256358    2.199205    2.544355   -0.031601   -0.211065    0.107993
    9.900000    2.329179    2.123947    2.794303   -0.023186   -0.095329    0.178252
   10.000000    2.154885    2.084986    2.647327   -0.023900   -0.132126    0.141000
   10.100000    2.261327    2.065144    2.488455    0.027595   -0.102797    0.094712
   10.200000    2.069686    2.022796    2.570609    0.006264   -0.142575    0.014521
   10.300000    2.053043    2.085957    2.547797    0.047326    0.043593    0.098530
   10.400000    2.052596    2.223507    2.480603    0.051695    0.054679    0.132871
   10.500000    2.143370    2.172790    2.104121    0.060395    0.019432    0.130758
   10.600000    2.201217    2.118086    2.172735    0.063869    0.053124    0.064194
   10.700000    2.087901    1.892563    2.121245   -0.002295    0.090156    0.069589
   10.800000    2.148087    1.954617    2.109772    0.010374   -0.003289    0.086595
   10.900000    2.324591    1.957585    2.371131    0.143636   -0.032404    0.012925
   11.000000    2.052671    2.080786    2.195861   -0.032181   -0.020040   -0.009427
   11.100000    1.793957    1.859661    2.129028   -0.014604    0.098620    0.071725
   11.200000    1.743653    1.776751    1.982951    0.000742    0.021952    0.002637
   11.300000    1.818388    1.850807    1.978104    0.024950    0.011337    0.051995
   11.400000    1.832805    1.863204    2.013332    0.015095   -0.077732    0.023429
   11.500000    1.823454    1.817606    2.059273    0.003801   -0.032778    0.071079
   11.600000    1.747108    1.845150    1.885589   -0.052522    0.031588    0.088380
   11.700000    1.614654    1.602337    1.588781   -0.035115    0.014173    0.046702
   11.800000    1.561903    1.688255    1.649928    0.043270    0.141244    0.066995
   11.900000    1.663804    1.693029    1.718249    0.079097    0.103064   -0.002314
   12.000000    1.608474    1.458730    1.532803    0.053042    0.000087   -0.026280
   12.500000    1.434685    1.412140    1.477778    0.007548    0.016732    0.073753
   13.000000    1.136201    1.133668    1.227961    0.030106    0.101981    0.052532
   13.500000    1.165452    1.067775    1.054369    0.028071    0.061299    0.045068
   14.000000    0.896360    0.986757    1.056439    0.046572    0.027842   -0.001100
   14.500000    0.846201    0.769635    0.989116    0.010659    0.002384    0.013619
   15.000000    0.752253    0.714189    0.818825    0.044737    0.026531    0.020005
   15.500000    0.735957    0.665343    0.774342    0.025173    0.029440    0.014429
   16.000000    0.647234    0.616052    0.655922    0.016482    0.058657   -0.004650
   16.500000    0.644611    0.601265    0.636179   -0.000770    0.035045    0.005738
   17.000000    0.546764    0.490799    0.543104    0.002279    0.031607    0.009270
   17.500000    0.574573    0.491024    0.481817   -0.000460    0.044530    0.041981
   18.000000    0.509094    0.488941    0.509732    0.012248    0.031936    0.033603
   18.500000    0.482456    0.449140    0.466460    0.019941    0.022623    0.009731
   19.000000    0.428120    0.412448    0.433431   -0.013018    0.013073    0.020213
   19.500000    0.421933    0.392390    0.409695    0.019244   -0.011992   -0.006961
   20.000000    0.398591    0.391040    0.394285    0.005864    0.005546    0.028577
   20.500000    0.338625    0.341534    0.384243    0.007526    0.001501    0.007020
   21.000000    0.314078    0.336075    0.365163    0.004385    0.013787   -0.008589
   21.500000    0.316550    0.314419    0.334102    0.003252    0.004255   -0.004032
   22.000000    0.278495    0.299201    0.305002    0.003126   -0.012680   -0.007880
   22.500000    0.268991    0.279197    0.283109    0.004339   -0.011148   -0.003198
   23.000000    0.285332    0.290857    0.291016   -0.008838   -0.007207   -0.001948
   23.500000    0.258826    0.301117    0.290445   -0.003830   -0.004909    0.006970
```

Every transition under 30 eV was moved up by the 0.451 eV that brings the gap to HSE06's, with its dipole kept, and ε₁ was found again. That takes the mean static permittivity from 5.47 to 5.10, with principal values from 4.51 to 5.76.

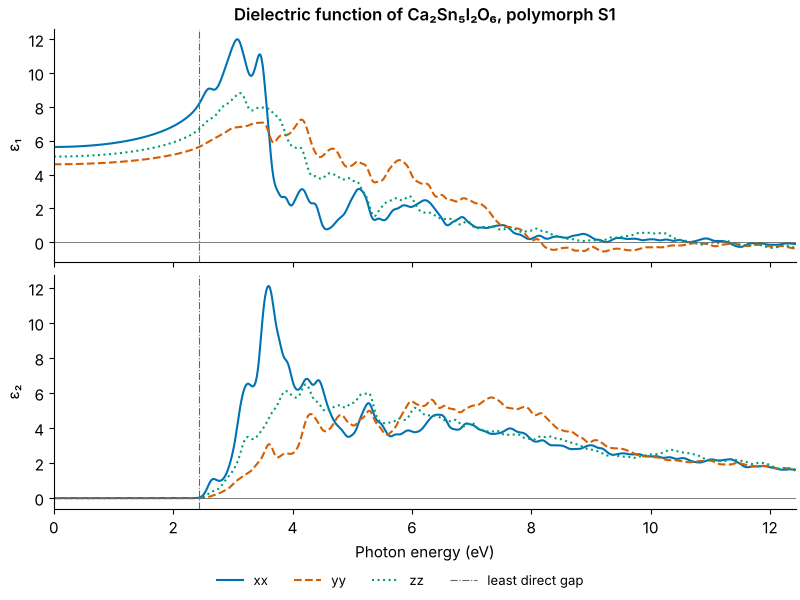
The real (top) and imaginary (bottom) diagonal parts of the dielectric tensor from independent transitions in r²SCAN+rVV10, moved up by 0.45 eV to HSE06's gap, smoothed by 0.05 eV.

The table gives the tensor that results, in the axes above, each value as a mean over 0.02 eV. The complex index is n + ik = √ε, the absorption coefficient is α = 4πk/λ, and the reflectance face on is |(√ε − 1)/(√ε + 1)|². In the table n, k and α are those of the mean of the tensor's diagonal, and R is the mean over its three principal polarisations.

| Energy (eV) | ε₁ xx | ε₁ yy | ε₁ zz | ε₁ xy | ε₁ xz | ε₁ yz | ε₂ xx | ε₂ yy | ε₂ zz | ε₂ xy | ε₂ xz | ε₂ yz | n | k | α (1/µm) | R (%) |
| --- | --- | --- | --- | --- | --- | --- | --- | --- | --- | --- | --- | --- | --- | --- | --- | --- |
| 0.0 | 5.63 | 4.61 | 5.06 | -0.21 | -0.20 | 0.21 | 0.00 | 0.00 | 0.00 | 0.00 | 0.00 | 0.00 | 2.259 | 0.000 | 0.00 | 14.9 |
| 0.5 | 5.69 | 4.64 | 5.10 | -0.21 | -0.20 | 0.21 | 0.00 | 0.00 | 0.00 | 0.00 | 0.00 | 0.00 | 2.268 | 0.000 | 0.00 | 15.0 |
| 1.0 | 5.86 | 4.72 | 5.23 | -0.23 | -0.21 | 0.23 | 0.00 | 0.00 | 0.00 | 0.00 | 0.00 | 0.00 | 2.296 | 0.000 | 0.00 | 15.4 |
| 1.5 | 6.20 | 4.89 | 5.47 | -0.26 | -0.23 | 0.26 | 0.00 | 0.00 | 0.00 | 0.00 | 0.00 | 0.00 | 2.350 | 0.000 | 0.00 | 16.2 |
| 1.6 | 6.30 | 4.93 | 5.53 | -0.26 | -0.24 | 0.27 | 0.00 | 0.00 | 0.00 | 0.00 | 0.00 | 0.00 | 2.364 | 0.000 | 0.00 | 16.4 |
| 1.7 | 6.41 | 4.98 | 5.61 | -0.27 | -0.25 | 0.28 | 0.00 | 0.00 | 0.00 | 0.00 | 0.00 | 0.00 | 2.381 | 0.000 | 0.00 | 16.6 |
| 1.8 | 6.54 | 5.04 | 5.69 | -0.28 | -0.25 | 0.29 | 0.00 | 0.00 | 0.00 | 0.00 | 0.00 | 0.00 | 2.400 | 0.000 | 0.00 | 16.9 |
| 1.9 | 6.68 | 5.10 | 5.79 | -0.29 | -0.26 | 0.31 | 0.00 | 0.00 | 0.00 | 0.00 | 0.00 | 0.00 | 2.421 | 0.000 | 0.00 | 17.1 |
| 2.0 | 6.85 | 5.17 | 5.90 | -0.31 | -0.27 | 0.32 | 0.00 | 0.00 | 0.00 | 0.00 | 0.00 | 0.00 | 2.444 | 0.000 | 0.00 | 17.5 |
| 2.1 | 7.05 | 5.25 | 6.03 | -0.32 | -0.28 | 0.34 | 0.00 | 0.00 | 0.00 | 0.00 | 0.00 | 0.00 | 2.472 | 0.000 | 0.00 | 17.8 |
| 2.2 | 7.28 | 5.34 | 6.17 | -0.34 | -0.29 | 0.36 | 0.00 | 0.00 | 0.00 | 0.00 | 0.00 | 0.00 | 2.503 | 0.000 | 0.00 | 18.3 |
| 2.3 | 7.58 | 5.45 | 6.35 | -0.35 | -0.30 | 0.39 | 0.00 | 0.00 | 0.00 | 0.00 | 0.00 | 0.00 | 2.541 | 0.000 | 0.00 | 18.8 |
| 2.4 | 7.96 | 5.58 | 6.58 | -0.37 | -0.29 | 0.43 | 0.00 | 0.00 | 0.00 | 0.00 | 0.00 | 0.00 | 2.590 | 0.000 | 0.00 | 19.4 |
| 2.5 | 8.59 | 5.74 | 6.90 | -0.37 | -0.25 | 0.49 | 0.09 | 0.01 | 0.03 | 0.01 | 0.03 | 0.01 | 2.660 | 0.008 | 0.20 | 20.3 |
| 2.6 | 9.30 | 5.96 | 7.27 | -0.42 | -0.24 | 0.54 | 0.86 | 0.06 | 0.29 | 0.11 | 0.25 | 0.09 | 2.741 | 0.074 | 1.95 | 21.4 |
| 2.7 | 8.89 | 6.15 | 7.43 | -0.66 | -0.57 | 0.50 | 1.08 | 0.19 | 0.43 | 0.03 | 0.28 | 0.08 | 2.738 | 0.103 | 2.82 | 21.5 |
| 2.8 | 9.55 | 6.37 | 7.99 | -0.63 | -0.79 | 0.66 | 0.92 | 0.31 | 0.61 | -0.13 | 0.14 | 0.08 | 2.825 | 0.108 | 3.07 | 22.5 |
| 2.9 | 10.62 | 6.52 | 8.15 | -0.58 | -0.79 | 0.58 | 1.43 | 0.49 | 1.18 | -0.14 | -0.01 | 0.20 | 2.909 | 0.178 | 5.22 | 23.6 |
| 3.0 | 11.60 | 6.82 | 8.51 | -0.56 | -1.00 | 0.69 | 2.63 | 0.82 | 1.50 | -0.01 | 0.05 | 0.01 | 3.008 | 0.274 | 8.33 | 24.9 |
| 3.1 | 12.53 | 6.78 | 8.80 | -0.88 | -1.31 | 1.06 | 4.89 | 1.09 | 2.11 | 0.06 | -0.43 | 0.12 | 3.092 | 0.436 | 13.71 | 26.1 |
| 3.2 | 10.90 | 6.83 | 8.48 | -1.09 | -0.93 | 1.20 | 6.51 | 1.36 | 3.68 | -0.32 | -1.21 | 0.73 | 3.024 | 0.636 | 20.64 | 26.4 |
| 3.3 | 9.48 | 6.96 | 7.67 | -0.93 | -0.36 | 1.01 | 6.35 | 1.48 | 3.33 | -0.45 | -0.81 | 0.88 | 2.906 | 0.640 | 21.41 | 25.5 |
| 3.4 | 10.46 | 7.06 | 8.04 | -1.28 | -0.50 | 0.99 | 6.57 | 2.01 | 3.45 | -0.28 | -0.66 | 1.26 | 2.995 | 0.669 | 23.06 | 26.4 |
| 3.5 | 11.20 | 7.12 | 7.92 | -1.68 | -0.85 | 0.68 | 11.56 | 2.26 | 3.79 | -1.32 | -0.87 | 1.51 | 3.105 | 0.945 | 33.52 | 28.9 |
| 3.6 | 7.13 | 6.73 | 7.93 | -1.05 | -0.35 | 0.11 | 12.58 | 3.42 | 4.36 | -2.52 | -1.71 | 2.09 | 2.933 | 1.157 | 42.23 | 29.7 |
| 3.7 | 2.87 | 5.71 | 7.32 | 0.10 | 0.23 | -0.77 | 9.99 | 2.27 | 5.19 | -1.02 | -0.52 | 1.30 | 2.566 | 1.134 | 42.51 | 28.2 |
| 3.8 | 2.17 | 6.39 | 7.31 | -0.57 | -0.37 | -0.57 | 9.49 | 2.60 | 5.94 | -1.94 | -1.01 | 0.79 | 2.578 | 1.166 | 44.90 | 28.5 |
| 3.9 | 3.04 | 6.35 | 6.18 | 0.02 | 0.45 | -0.65 | 8.86 | 2.78 | 6.43 | -2.48 | -1.83 | 0.96 | 2.563 | 1.174 | 46.42 | 28.1 |
| 4.0 | 2.02 | 6.60 | 5.70 | 0.90 | 0.57 | -0.65 | 6.49 | 2.50 | 5.81 | -1.74 | -0.85 | 0.52 | 2.412 | 1.022 | 41.44 | 26.6 |
| 4.1 | 2.92 | 7.10 | 5.64 | 0.96 | 0.36 | -0.50 | 6.18 | 2.87 | 5.53 | -1.40 | -0.63 | 0.22 | 2.486 | 0.978 | 40.63 | 26.2 |
| 4.2 | 3.27 | 7.24 | 5.16 | 1.21 | 0.45 | 0.05 | 7.08 | 4.38 | 6.69 | -1.27 | -0.61 | 0.12 | 2.571 | 1.177 | 50.11 | 28.7 |
| 4.3 | 2.01 | 6.10 | 3.70 | 1.68 | 0.66 | 0.15 | 6.69 | 5.07 | 6.06 | -0.47 | -0.66 | 0.70 | 2.352 | 1.263 | 55.05 | 28.3 |
| 4.4 | 2.77 | 5.27 | 4.14 | 1.07 | 0.34 | -0.31 | 6.79 | 4.50 | 5.69 | -0.15 | -0.44 | 0.74 | 2.347 | 1.205 | 53.75 | 26.6 |
| 4.5 | 0.88 | 5.08 | 3.72 | 1.17 | 0.89 | -0.32 | 6.37 | 3.67 | 5.17 | 0.11 | -0.37 | 0.57 | 2.149 | 1.180 | 53.80 | 26.3 |
| 4.6 | 0.81 | 5.46 | 4.27 | 0.69 | 0.66 | -0.25 | 5.18 | 3.92 | 5.08 | 0.33 | 0.35 | 0.54 | 2.169 | 1.090 | 50.80 | 25.1 |
| 4.7 | 0.96 | 5.58 | 3.86 | 0.08 | -0.08 | -0.65 | 4.42 | 4.46 | 5.35 | -0.05 | 0.21 | 0.59 | 2.161 | 1.097 | 52.25 | 24.6 |
| 4.8 | 1.32 | 4.76 | 3.43 | 0.50 | -0.31 | -0.76 | 3.91 | 4.78 | 5.41 | 0.01 | -0.18 | 0.55 | 2.102 | 1.118 | 54.41 | 23.7 |
| 4.9 | 1.59 | 4.04 | 3.59 | 0.24 | -0.13 | -0.43 | 3.33 | 4.11 | 4.77 | 0.21 | -0.41 | 0.45 | 2.022 | 1.006 | 49.97 | 20.6 |
| 5.0 | 2.51 | 4.27 | 3.16 | -0.23 | 0.09 | -0.87 | 3.71 | 4.27 | 5.51 | 0.18 | -0.98 | 0.07 | 2.110 | 1.065 | 53.98 | 22.0 |
| 5.1 | 3.60 | 5.09 | 3.84 | -0.25 | 0.65 | -0.35 | 4.19 | 4.61 | 5.96 | -0.71 | -0.45 | -0.39 | 2.305 | 1.067 | 55.13 | 23.7 |
| 5.2 | 3.03 | 4.70 | 2.83 | 0.26 | 0.45 | 0.20 | 4.84 | 4.39 | 5.69 | -0.97 | -0.46 | 0.30 | 2.192 | 1.134 | 59.76 | 24.0 |
| 5.3 | 1.69 | 3.94 | 2.05 | 0.87 | 0.72 | -0.24 | 5.70 | 5.44 | 6.40 | -0.90 | -0.12 | 0.56 | 2.115 | 1.382 | 74.22 | 27.8 |
| 5.4 | 1.33 | 3.59 | 1.53 | 0.93 | 0.45 | -0.65 | 4.30 | 4.12 | 4.38 | -0.02 | -0.21 | 0.51 | 1.862 | 1.146 | 62.73 | 23.1 |
| 5.5 | 1.14 | 3.37 | 1.98 | 0.85 | 0.54 | -0.48 | 4.37 | 3.95 | 4.30 | -0.03 | -0.19 | 0.21 | 1.857 | 1.133 | 63.16 | 22.7 |
| 5.6 | 1.35 | 4.31 | 2.35 | 0.47 | 0.46 | -0.15 | 3.59 | 3.63 | 4.46 | -0.34 | -0.17 | 0.20 | 1.922 | 1.012 | 57.45 | 20.8 |
| 5.7 | 2.08 | 4.69 | 2.76 | 0.76 | 0.62 | -0.27 | 3.67 | 3.85 | 4.28 | 0.22 | 0.09 | 0.32 | 2.028 | 0.970 | 56.01 | 20.6 |
| 5.8 | 2.11 | 5.02 | 2.58 | 0.53 | 0.41 | -0.26 | 3.42 | 4.59 | 4.52 | 0.20 | -0.06 | 0.59 | 2.064 | 1.012 | 59.49 | 21.2 |
| 5.9 | 2.26 | 4.72 | 2.57 | 0.45 | 0.65 | -0.66 | 3.91 | 5.05 | 4.24 | 0.09 | 0.03 | 0.52 | 2.075 | 1.059 | 63.35 | 22.1 |
| 6.0 | 1.95 | 3.79 | 2.74 | 0.57 | 0.59 | -0.90 | 3.83 | 5.84 | 5.12 | 0.05 | 0.37 | 0.25 | 2.063 | 1.194 | 72.63 | 24.0 |
| 6.1 | 2.24 | 3.69 | 1.92 | 0.53 | 0.34 | -0.67 | 3.83 | 5.36 | 5.23 | 0.14 | 0.32 | -0.04 | 2.011 | 1.195 | 73.89 | 23.6 |
| 6.2 | 2.52 | 3.34 | 1.68 | 0.60 | 0.29 | -0.74 | 4.00 | 5.10 | 4.80 | 0.40 | 0.58 | 0.12 | 1.973 | 1.174 | 73.78 | 23.0 |
| 6.3 | 2.43 | 3.51 | 1.93 | 0.37 | 0.05 | -0.59 | 4.51 | 5.63 | 4.80 | 0.36 | 0.39 | -0.02 | 2.031 | 1.226 | 78.29 | 24.2 |
| 6.4 | 1.95 | 2.51 | 1.76 | 0.33 | -0.26 | -0.52 | 4.82 | 5.21 | 4.53 | 0.18 | 0.47 | 0.09 | 1.917 | 1.266 | 82.11 | 24.3 |
| 6.5 | 1.62 | 3.17 | 1.34 | 0.18 | -0.32 | -0.82 | 4.75 | 5.03 | 4.37 | 0.51 | 0.03 | 0.05 | 1.895 | 1.245 | 81.99 | 24.3 |
| 6.6 | 0.78 | 2.41 | 1.34 | 0.27 | -0.07 | -0.79 | 4.06 | 4.98 | 4.42 | 0.39 | 0.06 | -0.01 | 1.767 | 1.269 | 84.92 | 24.4 |
| 6.7 | 1.23 | 2.42 | 1.41 | 0.05 | -0.14 | -0.71 | 3.98 | 5.19 | 4.53 | 0.57 | -0.26 | -0.41 | 1.810 | 1.261 | 85.64 | 23.9 |
| 6.8 | 1.35 | 2.36 | 0.80 | -0.01 | 0.01 | -0.52 | 3.81 | 4.67 | 4.29 | 0.29 | -0.12 | -0.36 | 1.735 | 1.228 | 84.64 | 23.2 |
| 6.9 | 1.26 | 2.53 | 1.27 | -0.09 | 0.02 | -0.43 | 4.47 | 5.18 | 3.98 | 0.26 | -0.08 | -0.39 | 1.807 | 1.257 | 87.90 | 23.8 |
| 7.0 | 1.14 | 2.54 | 1.10 | -0.25 | 0.21 | -0.15 | 4.19 | 5.28 | 4.39 | 0.40 | 0.07 | -0.23 | 1.800 | 1.284 | 91.09 | 24.3 |
| 7.1 | 0.78 | 2.29 | 0.74 | -0.26 | -0.09 | -0.29 | 3.85 | 5.15 | 3.83 | -0.07 | 0.05 | 0.05 | 1.693 | 1.263 | 90.89 | 23.9 |
| 7.2 | 0.84 | 2.20 | 0.96 | -0.21 | 0.00 | -0.75 | 3.89 | 5.52 | 3.96 | -0.31 | -0.11 | -0.02 | 1.731 | 1.288 | 94.01 | 24.5 |
| 7.3 | 0.89 | 1.92 | 0.88 | 0.07 | 0.10 | -0.50 | 3.59 | 5.72 | 3.61 | -0.38 | -0.22 | -0.61 | 1.689 | 1.274 | 94.29 | 23.7 |
| 7.4 | 1.03 | 1.27 | 1.00 | 0.27 | 0.10 | -0.04 | 3.67 | 5.58 | 3.76 | -0.34 | -0.13 | -0.37 | 1.669 | 1.299 | 97.43 | 23.9 |
| 7.5 | 1.06 | 0.88 | 0.72 | 0.45 | 0.14 | -0.27 | 3.73 | 5.63 | 3.74 | 0.27 | 0.07 | -0.01 | 1.634 | 1.337 | 101.60 | 24.9 |
| 7.6 | 0.99 | 0.96 | 0.89 | 0.16 | -0.06 | -0.61 | 3.97 | 5.16 | 3.60 | 0.22 | -0.11 | -0.29 | 1.628 | 1.304 | 100.46 | 24.4 |
| 7.7 | 0.50 | 0.78 | 0.66 | -0.01 | 0.05 | -0.26 | 4.00 | 5.16 | 3.63 | 0.07 | -0.12 | -0.36 | 1.575 | 1.353 | 105.60 | 25.5 |
| 7.8 | 0.53 | 0.88 | 0.61 | 0.23 | 0.12 | -0.22 | 3.77 | 5.14 | 3.87 | 0.02 | -0.14 | -0.37 | 1.579 | 1.349 | 106.67 | 25.4 |
| 7.9 | 0.27 | 0.44 | 0.71 | 0.27 | -0.08 | -0.33 | 3.75 | 5.17 | 3.38 | 0.13 | -0.08 | -0.25 | 1.517 | 1.351 | 108.20 | 25.5 |
| 8.0 | 0.14 | -0.14 | 0.52 | 0.09 | 0.06 | -0.33 | 3.35 | 4.97 | 3.42 | 0.32 | -0.35 | -0.41 | 1.429 | 1.368 | 110.95 | 26.2 |
| 8.1 | 0.31 | 0.26 | 0.87 | -0.02 | 0.19 | -0.33 | 3.15 | 4.68 | 3.44 | 0.13 | -0.11 | -0.36 | 1.460 | 1.285 | 105.53 | 24.1 |
| 8.2 | 0.22 | -0.27 | 0.51 | -0.15 | 0.31 | -0.20 | 3.36 | 4.85 | 3.36 | 0.08 | -0.21 | -0.50 | 1.417 | 1.361 | 113.10 | 26.0 |
| 8.3 | 0.19 | -0.26 | 0.58 | 0.04 | 0.16 | -0.32 | 2.96 | 4.40 | 3.53 | -0.07 | 0.03 | -0.42 | 1.379 | 1.316 | 110.68 | 25.2 |
| 8.4 | 0.33 | -0.49 | 0.29 | 0.04 | 0.23 | -0.17 | 3.05 | 3.97 | 3.41 | 0.07 | -0.14 | -0.64 | 1.326 | 1.310 | 111.56 | 25.5 |
| 8.5 | 0.36 | -0.32 | 0.40 | 0.08 | 0.08 | -0.10 | 3.08 | 3.91 | 3.40 | -0.05 | -0.03 | -0.68 | 1.345 | 1.288 | 110.99 | 24.7 |
| 8.6 | 0.21 | -0.33 | 0.14 | 0.28 | 0.06 | 0.11 | 2.94 | 3.81 | 3.22 | 0.06 | -0.06 | -0.65 | 1.290 | 1.288 | 112.26 | 25.0 |
| 8.7 | 0.40 | -0.56 | 0.19 | 0.18 | 0.15 | 0.18 | 2.79 | 3.88 | 3.23 | 0.23 | -0.20 | -0.44 | 1.287 | 1.283 | 113.11 | 24.8 |
| 8.8 | 0.37 | -0.43 | 0.14 | -0.09 | 0.20 | 0.14 | 2.77 | 3.51 | 2.98 | 0.24 | -0.04 | -0.33 | 1.248 | 1.237 | 110.34 | 24.0 |
| 8.9 | 0.47 | -0.63 | -0.03 | 0.00 | 0.29 | 0.15 | 2.97 | 3.34 | 2.87 | 0.11 | -0.09 | -0.32 | 1.224 | 1.249 | 112.70 | 24.9 |
| 9.0 | 0.35 | -0.12 | 0.19 | -0.06 | 0.25 | 0.13 | 3.04 | 3.13 | 2.76 | 0.11 | -0.12 | -0.31 | 1.249 | 1.191 | 108.68 | 22.8 |
| 9.1 | 0.15 | -0.35 | 0.16 | -0.04 | 0.23 | 0.13 | 2.73 | 3.34 | 2.66 | 0.13 | -0.03 | -0.31 | 1.203 | 1.209 | 111.54 | 23.7 |
| 9.2 | 0.09 | -0.53 | 0.12 | -0.20 | 0.21 | 0.16 | 2.96 | 3.21 | 2.58 | 0.10 | -0.04 | -0.30 | 1.185 | 1.230 | 114.65 | 24.5 |
| 9.3 | 0.04 | -0.42 | 0.29 | -0.11 | 0.32 | 0.15 | 2.54 | 2.82 | 2.33 | -0.03 | -0.12 | -0.23 | 1.126 | 1.139 | 107.32 | 22.5 |
| 9.4 | 0.25 | -0.43 | 0.19 | -0.01 | 0.42 | 0.22 | 2.45 | 2.79 | 2.44 | -0.16 | 0.16 | -0.32 | 1.132 | 1.131 | 107.73 | 22.5 |
| 9.5 | 0.24 | -0.49 | 0.29 | 0.15 | 0.24 | 0.27 | 2.52 | 2.80 | 2.37 | 0.04 | 0.10 | -0.21 | 1.135 | 1.129 | 108.70 | 22.4 |
| 9.6 | 0.07 | -0.59 | 0.34 | 0.05 | 0.25 | 0.11 | 2.54 | 2.76 | 2.46 | 0.05 | 0.14 | -0.05 | 1.125 | 1.150 | 111.90 | 23.2 |
| 9.7 | 0.20 | -0.52 | 0.46 | 0.04 | 0.23 | 0.04 | 2.52 | 2.60 | 2.27 | 0.11 | 0.18 | -0.17 | 1.121 | 1.098 | 107.99 | 21.7 |
| 9.8 | 0.22 | -0.35 | 0.62 | -0.03 | 0.29 | 0.01 | 2.59 | 2.40 | 2.37 | 0.03 | 0.08 | -0.22 | 1.144 | 1.071 | 106.34 | 20.8 |
| 9.9 | 0.11 | -0.30 | 0.53 | 0.07 | 0.18 | 0.10 | 2.32 | 2.30 | 2.37 | -0.01 | 0.31 | -0.23 | 1.106 | 1.053 | 105.71 | 20.6 |
| 10.0 | 0.12 | -0.39 | 0.53 | -0.01 | 0.09 | 0.17 | 2.39 | 2.34 | 2.47 | 0.14 | 0.33 | -0.31 | 1.116 | 1.077 | 109.15 | 21.0 |
| 10.1 | 0.15 | -0.25 | 0.48 | -0.07 | 0.06 | 0.22 | 2.49 | 2.38 | 2.45 | 0.05 | 0.28 | -0.16 | 1.133 | 1.077 | 110.23 | 20.8 |
| 10.2 | 0.13 | -0.31 | 0.53 | -0.03 | -0.05 | 0.20 | 2.28 | 2.24 | 2.63 | -0.10 | 0.23 | -0.22 | 1.119 | 1.065 | 110.14 | 20.7 |
| 10.3 | 0.17 | -0.24 | 0.54 | -0.02 | 0.02 | 0.27 | 2.41 | 2.13 | 2.83 | -0.03 | 0.19 | -0.16 | 1.144 | 1.073 | 112.00 | 20.8 |
| 10.4 | 0.02 | -0.22 | 0.19 | 0.05 | 0.03 | 0.24 | 2.25 | 2.24 | 2.66 | -0.02 | 0.04 | -0.18 | 1.091 | 1.092 | 115.11 | 21.6 |
| 10.5 | 0.19 | -0.19 | 0.09 | 0.08 | -0.01 | 0.30 | 2.35 | 2.16 | 2.73 | -0.05 | 0.21 | -0.14 | 1.106 | 1.093 | 116.28 | 21.4 |
| 10.6 | -0.03 | -0.10 | 0.16 | 0.07 | -0.02 | 0.23 | 2.27 | 2.06 | 2.62 | 0.05 | 0.19 | -0.04 | 1.078 | 1.074 | 115.41 | 21.3 |
| 10.7 | 0.00 | -0.10 | -0.05 | 0.09 | 0.05 | 0.34 | 2.10 | 2.02 | 2.46 | 0.00 | 0.06 | -0.11 | 1.036 | 1.059 | 114.87 | 21.4 |
| 10.8 | 0.07 | -0.07 | -0.14 | 0.07 | 0.04 | 0.30 | 2.02 | 2.08 | 2.40 | 0.04 | 0.07 | 0.04 | 1.029 | 1.052 | 115.18 | 21.3 |
| 10.9 | 0.23 | -0.11 | -0.18 | 0.08 | -0.03 | 0.16 | 2.04 | 2.05 | 2.19 | 0.07 | 0.09 | 0.05 | 1.018 | 1.028 | 113.54 | 20.7 |
| 11.0 | 0.23 | -0.10 | 0.02 | 0.06 | -0.05 | 0.20 | 2.25 | 2.17 | 2.17 | 0.19 | 0.09 | 0.04 | 1.060 | 1.037 | 115.58 | 20.5 |
| 11.1 | 0.10 | -0.22 | 0.02 | -0.05 | 0.02 | 0.18 | 2.13 | 1.97 | 2.22 | 0.03 | 0.15 | 0.04 | 1.018 | 1.035 | 116.45 | 21.1 |
| 11.2 | 0.08 | -0.15 | -0.02 | 0.03 | -0.04 | 0.10 | 2.19 | 1.90 | 2.02 | 0.03 | 0.11 | 0.05 | 1.001 | 1.017 | 115.42 | 20.7 |
| 11.3 | -0.04 | -0.17 | 0.07 | 0.07 | -0.05 | 0.10 | 2.20 | 1.91 | 2.22 | 0.09 | 0.08 | -0.01 | 1.016 | 1.039 | 118.97 | 21.1 |
| 11.4 | -0.26 | -0.03 | -0.13 | -0.10 | -0.02 | 0.15 | 2.12 | 1.89 | 2.10 | 0.04 | -0.01 | 0.00 | 0.976 | 1.045 | 120.74 | 21.9 |
| 11.5 | -0.31 | -0.32 | -0.14 | -0.03 | 0.04 | 0.17 | 2.00 | 1.98 | 2.11 | 0.00 | 0.05 | 0.00 | 0.946 | 1.073 | 125.12 | 23.5 |
| 11.6 | -0.18 | -0.26 | -0.23 | -0.02 | -0.02 | 0.04 | 1.72 | 1.96 | 2.12 | -0.03 | 0.07 | 0.10 | 0.928 | 1.042 | 122.49 | 22.7 |
| 11.7 | -0.05 | -0.15 | -0.16 | 0.06 | 0.00 | 0.07 | 1.85 | 1.79 | 1.87 | -0.03 | 0.04 | -0.05 | 0.927 | 0.988 | 117.21 | 20.9 |
| 11.8 | -0.06 | -0.13 | -0.09 | 0.01 | 0.01 | 0.08 | 1.78 | 1.81 | 2.08 | 0.01 | 0.06 | -0.01 | 0.948 | 0.997 | 119.28 | 20.8 |
| 11.9 | -0.11 | -0.23 | -0.23 | 0.03 | 0.03 | 0.14 | 1.88 | 1.89 | 2.02 | 0.01 | 0.04 | -0.05 | 0.935 | 1.031 | 124.41 | 22.2 |
| 12.0 | -0.19 | -0.24 | -0.38 | -0.01 | 0.00 | 0.18 | 1.71 | 1.82 | 1.81 | -0.02 | 0.03 | 0.03 | 0.874 | 1.018 | 123.76 | 23.2 |
| 12.1 | -0.20 | -0.34 | -0.37 | 0.05 | -0.03 | 0.14 | 1.73 | 1.68 | 1.70 | 0.01 | 0.09 | 0.01 | 0.844 | 1.007 | 123.53 | 23.6 |
| 12.2 | -0.10 | -0.23 | -0.16 | 0.08 | -0.03 | 0.16 | 1.64 | 1.76 | 1.72 | -0.02 | 0.03 | 0.13 | 0.880 | 0.968 | 119.71 | 21.5 |
| 12.3 | -0.06 | -0.34 | -0.19 | 0.09 | -0.05 | 0.07 | 1.64 | 1.71 | 1.75 | 0.04 | 0.06 | 0.10 | 0.871 | 0.977 | 121.83 | 22.0 |
| 12.4 | -0.13 | -0.40 | -0.33 | 0.02 | -0.04 | 0.04 | 1.65 | 1.60 | 1.66 | 0.09 | 0.01 | 0.00 | 0.828 | 0.986 | 123.94 | 23.3 |
| 12.5 | -0.09 | -0.21 | -0.21 | 0.03 | 0.06 | 0.11 | 1.63 | 1.55 | 1.52 | 0.04 | 0.02 | 0.14 | 0.840 | 0.934 | 118.39 | 21.4 |
| 13.0 | -0.23 | -0.31 | -0.13 | -0.01 | -0.07 | 0.03 | 1.43 | 1.33 | 1.47 | 0.01 | 0.02 | 0.02 | 0.776 | 0.908 | 119.64 | 22.1 |
| 13.5 | -0.01 | -0.16 | -0.13 | -0.06 | 0.02 | -0.04 | 1.32 | 1.18 | 1.28 | 0.00 | 0.11 | 0.08 | 0.764 | 0.826 | 113.01 | 19.5 |
| 14.0 | -0.16 | -0.08 | -0.07 | -0.04 | -0.01 | 0.03 | 1.10 | 1.06 | 1.02 | 0.03 | 0.03 | 0.05 | 0.696 | 0.765 | 108.56 | 19.6 |
| 14.5 | 0.03 | -0.13 | 0.00 | 0.00 | 0.01 | 0.01 | 0.94 | 0.98 | 1.04 | 0.05 | 0.02 | 0.06 | 0.690 | 0.714 | 104.90 | 18.0 |
| 15.0 | 0.05 | 0.01 | 0.00 | 0.01 | 0.01 | 0.08 | 0.85 | 0.80 | 0.97 | 0.01 | 0.01 | 0.02 | 0.670 | 0.654 | 99.50 | 16.8 |
| 15.5 | 0.08 | 0.08 | 0.03 | -0.04 | 0.01 | -0.01 | 0.77 | 0.73 | 0.82 | 0.02 | 0.04 | -0.02 | 0.649 | 0.598 | 93.95 | 15.6 |
| 16.0 | 0.15 | 0.15 | 0.07 | -0.01 | -0.01 | 0.01 | 0.71 | 0.65 | 0.70 | 0.02 | 0.01 | 0.02 | 0.640 | 0.536 | 86.86 | 14.0 |
| 16.5 | 0.20 | 0.20 | 0.16 | 0.00 | 0.01 | -0.01 | 0.63 | 0.60 | 0.63 | 0.02 | 0.00 | 0.06 | 0.646 | 0.480 | 80.34 | 12.1 |
| 17.0 | 0.25 | 0.22 | 0.16 | -0.02 | 0.02 | -0.02 | 0.60 | 0.57 | 0.57 | 0.02 | 0.02 | 0.02 | 0.642 | 0.452 | 77.96 | 11.5 |
| 17.5 | 0.27 | 0.30 | 0.26 | -0.02 | 0.01 | 0.00 | 0.57 | 0.51 | 0.57 | -0.02 | 0.02 | 0.01 | 0.669 | 0.413 | 73.21 | 9.5 |
| 18.0 | 0.29 | 0.37 | 0.35 | -0.02 | 0.01 | -0.01 | 0.55 | 0.50 | 0.51 | 0.00 | 0.03 | 0.04 | 0.690 | 0.375 | 68.50 | 7.9 |
| 18.5 | 0.32 | 0.38 | 0.33 | -0.01 | -0.02 | -0.02 | 0.50 | 0.48 | 0.48 | 0.00 | 0.03 | 0.03 | 0.686 | 0.354 | 66.43 | 7.6 |
| 19.0 | 0.34 | 0.39 | 0.38 | -0.02 | 0.00 | -0.02 | 0.47 | 0.46 | 0.47 | 0.02 | 0.02 | 0.04 | 0.694 | 0.337 | 64.88 | 6.9 |
| 19.5 | 0.41 | 0.44 | 0.44 | 0.00 | -0.01 | -0.02 | 0.41 | 0.40 | 0.44 | -0.01 | 0.02 | 0.00 | 0.719 | 0.290 | 57.41 | 5.4 |
| 20.0 | 0.44 | 0.44 | 0.40 | -0.02 | 0.00 | -0.01 | 0.44 | 0.40 | 0.42 | 0.02 | 0.00 | -0.01 | 0.716 | 0.291 | 59.05 | 5.5 |
| 20.5 | 0.46 | 0.49 | 0.48 | 0.01 | -0.01 | -0.02 | 0.38 | 0.38 | 0.37 | 0.01 | 0.02 | 0.00 | 0.736 | 0.256 | 53.13 | 4.4 |
| 21.0 | 0.49 | 0.53 | 0.48 | 0.00 | -0.01 | -0.01 | 0.36 | 0.36 | 0.38 | 0.02 | 0.01 | 0.00 | 0.748 | 0.244 | 52.04 | 4.0 |
| 21.5 | 0.51 | 0.55 | 0.51 | -0.02 | -0.01 | -0.02 | 0.31 | 0.33 | 0.36 | 0.01 | -0.01 | 0.00 | 0.755 | 0.220 | 47.91 | 3.5 |
| 22.0 | 0.55 | 0.58 | 0.54 | 0.00 | -0.02 | -0.01 | 0.31 | 0.32 | 0.34 | -0.01 | -0.01 | 0.01 | 0.773 | 0.207 | 46.22 | 3.0 |
| 22.5 | 0.59 | 0.60 | 0.58 | -0.01 | -0.01 | -0.01 | 0.27 | 0.28 | 0.29 | 0.00 | -0.02 | -0.02 | 0.789 | 0.178 | 40.57 | 2.4 |
| 23.0 | 0.63 | 0.66 | 0.62 | -0.03 | 0.00 | 0.00 | 0.26 | 0.28 | 0.28 | 0.00 | 0.00 | -0.01 | 0.815 | 0.167 | 38.93 | 1.9 |
| 23.5 | 0.69 | 0.72 | 0.66 | -0.01 | 0.00 | -0.01 | 0.28 | 0.28 | 0.27 | -0.01 | 0.00 | -0.01 | 0.846 | 0.164 | 39.10 | 1.5 |
| 24.0 | 0.76 | 0.76 | 0.74 | -0.01 | 0.00 | 0.00 | 0.27 | 0.32 | 0.28 | 0.00 | 0.01 | -0.01 | 0.884 | 0.165 | 40.14 | 1.1 |

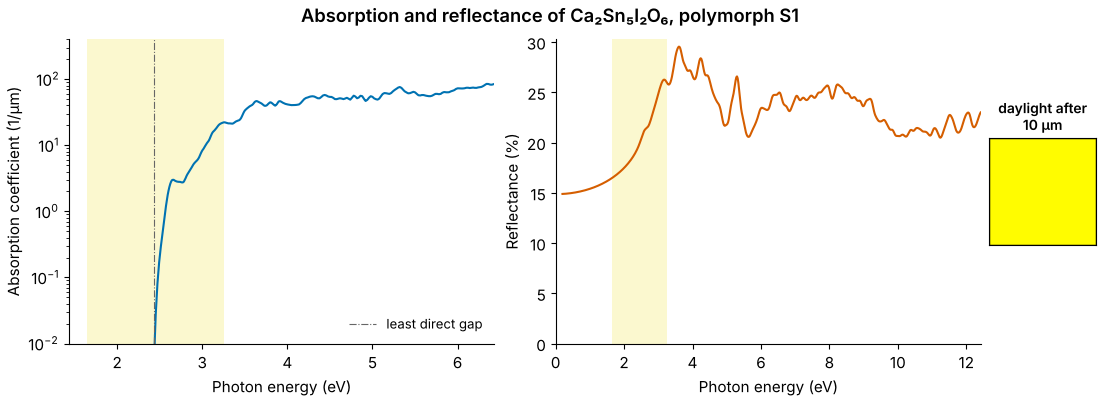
The absorption coefficient of the mean permittivity (left), and the reflectance face on as a mean over polarisations, smoothed by 0.05 eV (middle), moved up by 0.45 eV to HSE06's gap. Yellow marks the visible range. The square is the colour of daylight after 10 µm of the crystal, with no loss to reflection.

Daylight that has passed 10 µm of the crystal has the CIELAB coordinates L* 97, a* -20, b* 126, which is yellow. With no shift it has L* 38, a* 81, b* 66, which is dark red. Daylight and the eye are the CIE's standards, D65 and the observer of 1931.

These are the most prominent peaks of the mean ε₂ between bands below 12 eV, after smoothing by 0.1 eV. The shares are those of the transitions within 0.25 eV of each, by the shells on which they start and end.

| Energy (eV) | ε₂ | Largest shares |
| --- | --- | --- |
| 3.64 | 6.14 | O p → Sn p 19%, I p → Sn p 12% and Sn s → Sn p 11% |
| 4.28 | 5.70 | O p → Sn p 20%, I p → Sn p 13% and Sn s → Sn p 8% |
| 5.24 | 5.16 | O p → Sn p 22% and I p → Sn p 14% |
| 6.36 | 4.90 | O p → Sn p 23% and I p → Sn p 10% |

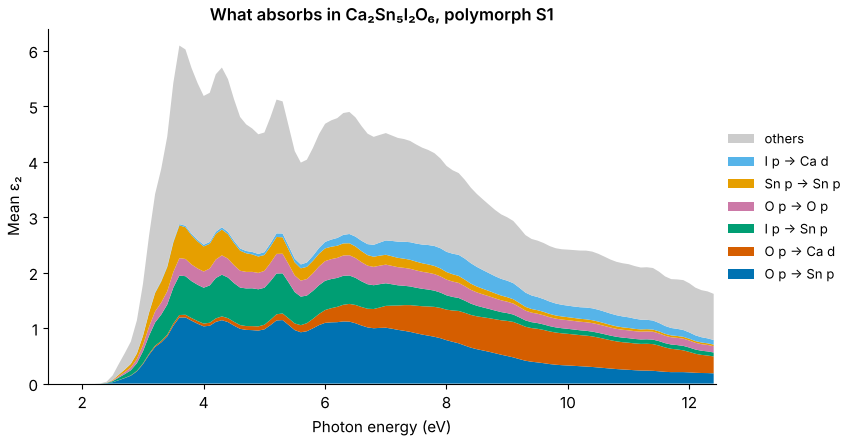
The mean ε₂, moved up by 0.45 eV to HSE06's gap, smoothed by 0.1 eV and split by the shells on which its transitions start and end. The shares are those at the coarser mesh's points, by the states' weights in the atoms' spheres.

#### Energy loss and films

A fast electron loses energy in proportion to −Im(1/ε), which peaks at a plasmon, where ε₁ passes through zero. A peak at which ε₁ stays far from zero comes from transitions between bands, and the main plasmon can lie above the range shown. Local fields, which are left out, move such peaks, and transitions above 30 eV count here only by their static part.

A free-standing film of thickness d passes the share |(1 − r²) e^(iδ) / (1 − r² e^(2iδ))|² of the light, with r = (√ε − 1)/(√ε + 1) and δ = 2π √ε d/λ. The table gives it in %, for the mean permittivity.

| Wavelength (nm) | 50 nm | 200 nm | 1000 nm |
| --- | --- | --- | --- |
| 193 | 1.3 | 0.0 | 0.0 |
| 248 | 5.3 | 0.0 | 0.0 |
| 355 | 11.9 | 0.1 | 0.0 |
| 405 | 32.9 | 6.4 | 0.0 |
| 486 | 42.1 | 54.4 | 34.5 |
| 589 | 49.9 | 56.7 | 50.9 |
| 656 | 54.3 | 50.0 | 54.0 |
| 1064 | 74.1 | 87.6 | 59.4 |
| 1550 | 85.5 | 56.0 | 97.5 |
| 2500 | 93.8 | 59.2 | 79.7 |

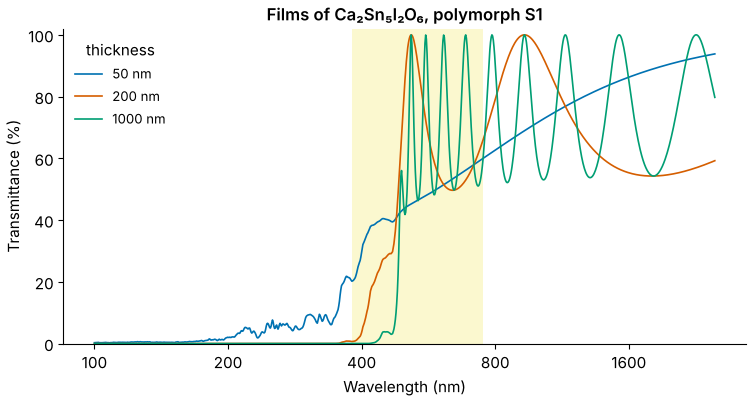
The transmittance of free-standing films of fine grains, with their interference fringes, moved up by 0.45 eV to HSE06's gap. Yellow marks the visible range.

#### Refractive index

Under the gap the principal indices are the roots of the tensor's eigenvalues, and the birefringence is the greatest less the least. The lattice's part, which lowers the index in the infrared, is left out.

| Wavelength (nm) | Least | Middle | Greatest | Mean | Birefringence |
| --- | --- | --- | --- | --- | --- |
| 589 | 2.260 | 2.456 | 2.686 | 2.467 | 0.426 |
| 656 | 2.227 | 2.401 | 2.611 | 2.413 | 0.384 |
| 1064 | 2.159 | 2.295 | 2.467 | 2.307 | 0.308 |
| 1550 | 2.140 | 2.267 | 2.430 | 2.279 | 0.290 |
| 2500 | 2.130 | 2.253 | 2.411 | 2.264 | 0.281 |
| 5000 | 2.125 | 2.246 | 2.402 | 2.258 | 0.277 |

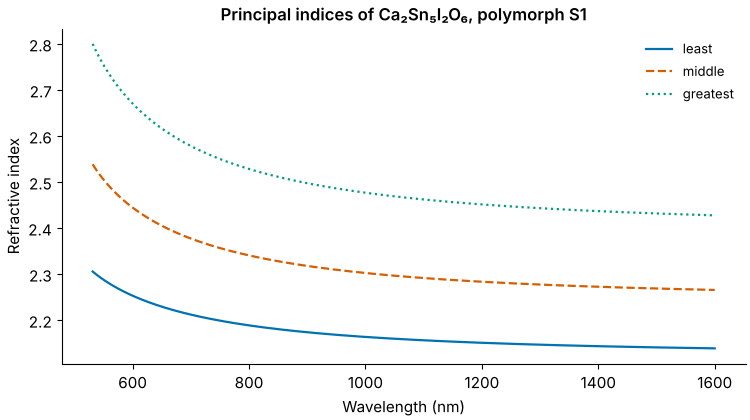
The three principal refractive indices where the crystal doesn't absorb by direct transitions, moved up by 0.45 eV to HSE06's gap. The lattice's part is left out.

Up to 1.83 eV the mean permittivity fits Sellmeier's form n² = 2.7884 + 2.3132 λ²/(λ² − 0.10478), with λ in µm, and misses by 2.7e-04 as a root mean square. From it come the group index, n − λ dn/dλ, and the dispersion of the group velocity, λ³/(2πc²) d²n/dλ². The lattice's part, which turns the dispersion negative in the infrared, is left out.

| Wavelength (nm) | Index | Group index | Dispersion (fs²/mm) |
| --- | --- | --- | --- |
| 1064 | 2.310 | 2.423 | 712 |
| 1550 | 2.282 | 2.330 | 419 |
| 2500 | 2.267 | 2.285 | 240 |

#### Excitons

The gap is indirect, so this is the exciton between the two band edges, and not the one that light makes directly. The band structure's run gave the edges' curvatures along x, y and z, as inverse masses in units of the free electron's: 1.491, 0.031, 0.241 for holes and 0.252, 0.504, 1.501 for electrons. Their means are 0.588 and 0.752, so the reduced mass is μ = 1/(0.588 + 0.752) = 0.746. With the electronic permittivity ε = 5.10, the hydrogen model binds an exciton by 13.606 eV × μ/ε² = 390 meV, at a radius of 0.529 Å × ε/μ = 3.6 Å. That radius is under 8 Å, the least at which the model is trusted here, so the number only says that the exciton is tightly bound.

#### As a solar absorber

A film of thickness d with a mirror behind it absorbs the share 1 − exp(−2αd) of each energy in the standard spectrum AM1.5G (ASTM G173, 1000 W/m²), which gives its short-circuit current J. Its dark current is taken as the emission of a perfect absorber with its gap of 2.4102 eV, without spin–orbit coupling, at 300 K: J₀ = 2πq (kT)³ (x² + 2x + 2) exp(−x)/(h³c²) = 7.87e-35 mA/cm², with q the electron's charge and x the gap over kT. So a weak edge lowers the current, and isn't allowed to raise the open-circuit voltage, V = kT ln(J/J₀ + 1)/q. The efficiency is the greatest power on the diode's curve, J × V × the fill factor, over the sunlight's. All the sunlight above the gap would give 7.4 mA/cm² and 14.3%, which is Shockley and Queisser's limit. Defects, reflection and transport are left out.

| Thickness (nm) | J (mA/cm²) | Share of the light above the gap (%) | V (V) | Fill factor | Efficiency (%) |
| --- | --- | --- | --- | --- | --- |
| 50 | 2.61 | 35 | 2.055 | 0.933 | 5.0 |
| 100 | 3.57 | 48 | 2.063 | 0.933 | 6.9 |
| 200 | 4.54 | 62 | 2.069 | 0.933 | 8.8 |
| 500 | 5.55 | 75 | 2.074 | 0.934 | 10.7 |
| 1000 | 5.97 | 81 | 2.076 | 0.934 | 11.6 |
| 2000 | 6.25 | 85 | 2.077 | 0.934 | 12.1 |
| 5000 | 6.55 | 89 | 2.079 | 0.934 | 12.7 |

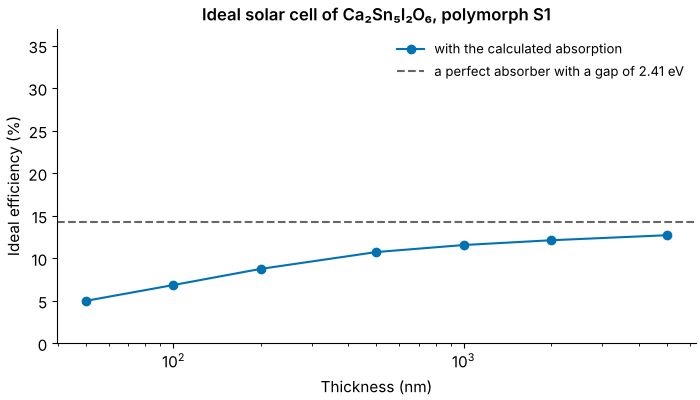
An ideal solar cell's efficiency against the film's thickness, with two passes of the light and a perfect absorber's dark current.

#### Error bars

Each value was found again from the coarser mesh's spectrum, and with the gap raised by its own error bar. Its error bar is the root of the sum of the two changes' squares. That covers the sampling of the Brillouin zone alone. The last column has each value with r²SCAN+rVV10's own gap, and so shows how much it hangs on the functional. Neither covers excitons, local fields or the lattice's motion.

|  | Finer mesh | Coarser mesh | Gap raised by its error bar | ± | With no shift |
| --- | --- | --- | --- | --- | --- |
| Mean electronic permittivity after the shift | 5.101 | 5.120 | 5.068 | 0.038 | 5.472 |
| Least principal permittivity | 4.511 | 4.511 | 4.487 | 0.025 | 4.783 |
| Greatest principal permittivity | 5.756 | 5.779 | 5.714 | 0.048 | 6.233 |
| Mean index at 589 nm | 2.4670 | 2.4738 | 2.4510 | 0.0173 | – |
| Birefringence at 589 nm without local fields | 0.4261 | 0.4381 | 0.4152 | 0.0162 | – |
| Energy at which absorption first reaches 1 per µm (eV) | 2.566 | 2.534 | 2.610 | 0.055 | 2.125 |
| Absorption 0.5 eV above the least direct gap (1/µm) | 5.80 | 6.30 | 5.90 | 0.51 | 4.87 |
| Absorption 1 eV above the least direct gap (1/µm) | 23.91 | 24.38 | 24.23 | 0.56 | 20.62 |
| Ideal solar efficiency of a 500 nm film (%) | 10.74 | 11.36 | 9.99 | 0.97 | 18.38 |
| Ideal solar efficiency of a 2 µm film (%) | 12.13 | 12.64 | 11.32 | 0.96 | 20.50 |
| Solar limit of a perfect absorber with the same gap (%) | 14.31 | 14.31 | 13.42 | 0.89 | 23.69 |
| Reflectance at 589 nm (%) | 17.87 | 17.96 | 17.64 | 0.24 | 21.40 |

The error bar of HSE06's gaps is the 0.0450 eV between its two meshes, and covers the mesh alone.

#### Limits

The shift rests on HSE06. Another hybrid can give another gap, which the error bars don't cover.

The exciton's radius is too small for the hydrogen model, so its binding is only a rough size.

Local fields differ between the axes, so they can change the birefringence by far more than its error bar here. A self-consistent response to a field includes them, and this spectrum doesn't.

```

with frozen cores the oscillator strengths can add up to more than the valence electrons, as the negative terms from the core's levels are missing
local fields are still left out, and the other values, tables and pictures keep the first bands
```

Further known sources of error: the limited number of empty bands.

## The gap against temperature of Ca2Sn5I2O6 in polymorph S1

Structure: S1 (P-1), 30 atoms

Atoms move even at 0 K, and that moves the band edges. The shift is found here by freezing the motion. In a supercell every phonon is given its root mean square amplitude at a temperature, with a random sign, and DFT gives the levels of that one arrangement. Each pattern of signs is calculated forward and reversed, which cancels every term that is odd in the displacements, and several patterns show how much is left of the cross terms between modes. The same signs serve at every temperature. Freezing the atoms is sound between levels that lie far more than a phonon's energy apart, and is rough for closer ones.

The levels are from VASP with r²SCAN+rVV10 at a cutoff of 500 eV. The density is summed at the one wave vector (¼, ¼, ¼) of the supercell, which can split degenerate levels a little, and the wave vectors of the band edges are added with no weight. The weighted point alone sets the Fermi level, so the occupations that VASP prints at the others mean nothing, and the edges are found by counting bands. Only differences from the same supercell at rest are used. A single edge's shift is measured from the cell's mean electrostatic potential, and only the gap's is free of that reference.

### The supercells and their phonons

A displaced supercell samples only the phonons whose waves fit it, so it should be wide in every direction. Among the multiples of the cell of its size, the roundest was taken, and a smaller one to show how much the size matters.

| Supercell | Atoms | Rows, in the cell's vectors | Lengths (Å) | Volume (Å³) |
| --- | --- | --- | --- | --- |
| Main | 90 | −1 0 1; −1 1 −1; −1 −1 0 | 12.50, 12.50, 15.07 | 2120 |
| Small | 30 | 1 0 0; 0 1 0; 0 0 1 | 8.30, 9.60, 10.30 | 707 |

The phonons come from PET-MAD, a potential learned from r²SCAN, which is the one meant here unless another is named, by displacements of 0.02 Å at DFT's lattice. Its atoms were first relaxed, and moved by at most 0.122 Å. The modes are then laid on DFT's own positions. The main supercell has 267 modes besides the translations, all real. Their frequencies in THz are:

```
0.76 0.76 0.77 0.84 0.84 0.90 1.01 1.01 1.14 1.14 1.18 1.18 1.23 1.32 1.32 1.39
1.39 1.41 1.48 1.48 1.50 1.53 1.56 1.56 1.58 1.58 1.65 1.66 1.67 1.70 1.70 1.76
1.76 1.78 1.79 1.79 1.86 1.91 1.91 1.94 2.02 2.02 2.02 2.05 2.07 2.07 2.16 2.16
2.19 2.20 2.20 2.28 2.28 2.35 2.36 2.36 2.41 2.44 2.50 2.50 2.52 2.52 2.56 2.56
2.56 2.69 2.69 2.73 2.73 2.74 2.74 2.78 2.83 2.83 2.88 2.90 2.90 2.96 3.00 3.01
3.01 3.02 3.06 3.06 3.17 3.21 3.21 3.28 3.32 3.32 3.40 3.40 3.43 3.46 3.49 3.49
3.55 3.55 3.61 3.61 3.64 3.66 3.70 3.70 3.76 3.81 3.81 3.82 3.98 3.98 4.08 4.14
4.14 4.27 4.34 4.34 4.53 4.57 4.77 4.77 4.79 4.79 4.92 5.03 5.08 5.21 5.21 5.31
5.31 5.38 5.46 5.46 5.51 5.54 5.54 5.58 5.70 5.70 5.83 5.84 5.84 6.07 6.13 6.13
6.32 6.32 6.40 6.43 6.43 6.47 6.71 6.72 6.72 6.95 6.95 6.95 7.27 7.30 7.30 7.39
7.39 7.42 7.89 7.89 7.89 7.95 7.95 7.95 8.12 8.16 8.16 8.40 8.40 8.42 8.82 8.86
8.86 8.99 8.99 9.20 9.27 9.40 9.40 9.49 9.53 9.68 9.68 9.84 9.84 10.45 10.45 10.51
10.53 10.56 10.56 10.56 10.57 10.57 10.60 10.70 10.70 10.97 10.97 11.02 11.05 11.15 11.15 11.26
11.34 11.34 11.47 11.56 11.56 11.83 12.09 12.09 12.10 12.18 12.18 12.37 12.37 12.40 12.71 12.71
12.81 12.93 13.10 13.10 13.41 13.51 13.51 13.59 13.81 13.81 14.16 14.20 14.20 14.82 14.82 14.83
14.86 15.07 15.27 15.27 15.51 15.51 15.73 16.07 16.07 16.53 16.54 16.54 16.70 16.71 16.71 16.87
16.87 16.88 17.03 17.09 17.09 20.88 20.88 20.95 21.09 21.12 21.12
```

A mode of angular frequency ω has the mean square amplitude σ² = (ħ/2ω) coth(ħω/2kT), in coordinates weighted by the square root of the mass. Summed over the modes, that gives each element's root mean square displacement along one axis, in pm:

| T (K) | O | Ca | Sn | I |
| --- | --- | --- | --- | --- |
| 0 | 6.1 | 4.9 | 4.0 | 4.7 |
| 75 | 7.0 | 5.8 | 5.7 | 7.0 |
| 150 | 8.4 | 7.2 | 7.7 | 9.5 |
| 300 | 11.0 | 9.7 | 10.7 | 13.3 |
| 600 | 15.1 | 13.5 | 15.1 | 18.8 |

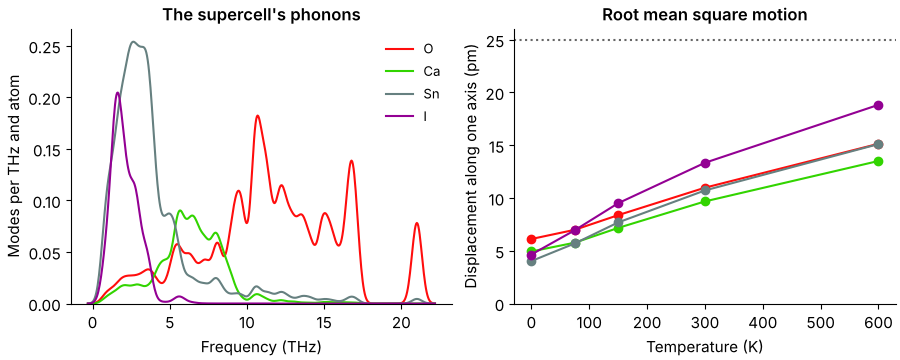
The phonons from which the supercell of 90 atoms is displaced, divided among the elements by their shares of each mode's kinetic energy (left), and each element's harmonic motion (right). Temperatures at which any element passes the dotted line aren't used.

Harmonic motion is taken as a guide only up to 25 pm, and the supercells are displaced as at 0, 300 and 600 K.

### The main supercell, of 90 atoms

At rest its 840 electrons fill 420 bands. VASP's settings, its cycles and its levels round the gap were:

```
ENCUT = 500
EDIFF = 2.7e-05
NBANDS = 501
ISMEAR = 0
SIGMA = 0.02
METAGGA = R2SCAN
LUSE_VDW = True
BPARAM = 11.95
CPARAM = 0.0093
ISYM = -1
```

```
       N       E                     dE             d eps       ncg     rms          rms(c)
DAV:   1    -0.152757486365E+04   -0.15276E+04   -0.24625E+01  5385   0.320E+01    0.785E+00
DAV:   2    -0.152701946778E+04    0.55540E+00   -0.44827E+00  5985   0.204E+01    0.402E+00
DAV:   3    -0.152705587855E+04   -0.36411E-01   -0.19925E+00  6120   0.826E+00    0.348E+00
DAV:   4    -0.152709957963E+04   -0.43701E-01   -0.46551E-01  6060   0.580E+00    0.211E+00
DAV:   5    -0.152711746946E+04   -0.17890E-01   -0.10451E-01  6075   0.316E+00    0.501E-01
DAV:   6    -0.152712102906E+04   -0.35596E-02   -0.42508E-02  5775   0.123E+00    0.291E-01
DAV:   7    -0.152712069513E+04    0.33393E-03   -0.64376E-03  5865   0.583E-01    0.228E-01
DAV:   8    -0.152711928744E+04    0.14077E-02   -0.43555E-03  5685   0.424E-01    0.598E-02
DAV:   9    -0.152711884379E+04    0.44366E-03   -0.16998E-03  5280   0.218E-01    0.699E-02
DAV:  10    -0.152711876773E+04    0.76057E-04   -0.32040E-04  4005   0.102E-01    0.757E-02
DAV:  11    -0.152711865538E+04    0.11234E-03   -0.14662E-05  2340   0.650E-02    0.555E-02
DAV:  12    -0.152711826622E+04    0.38916E-03   -0.52170E-04  3960   0.173E-01    0.458E-02
DAV:  13    -0.152711831695E+04   -0.50732E-04   -0.34729E-05  2370   0.610E-02    0.379E-02
DAV:  14    -0.152711831045E+04    0.64982E-05   -0.26286E-05  2340   0.543E-02
   1 F= -.15271183E+04 E0= -.15271183E+04  d E =-.121843E-37
```

```
 k-point     2 :      -0.5000   -0.5000    0.0000
  band No.  band energies     occupation
    415       2.6819      2.00000
    416       2.6819      2.00000
    417       2.8393      2.00000
    418       2.8393      2.00000
    419       2.8723      2.00000
    420       2.9563      2.00000
    421       5.0874      0.00000
    422       5.1316      0.00000
    423       5.1316      0.00000
    424       5.3008      0.00000
    425       5.3008      0.00000
    426       5.5261      0.00000
 k-point     3 :       0.0000    0.0000    0.0000
  band No.  band energies     occupation
    415       2.6211      2.00000
    416       2.6211      2.00000
    417       2.7843      2.00000
    418       2.7843      2.00000
    419       2.8054      2.00000
    420       2.9330      2.00000
    421       4.9144      0.00000
    422       5.2487      0.00000
    423       5.2487      0.00000
    424       5.3512      0.00000
    425       5.5083      0.00000
    426       5.5083      0.00000
```

In the supercell's zone the valence edge lies at (−0.5, −0.5, 0), and the conduction edge at Γ. The gap at rest is 4.9144 − 2.9563 = 1.9581 eV, the energy is −1527.1183 eV, and the root mean square force 0.012 eV/Å.

Vibrations mix levels that are closer than a phonon's energy, which here reaches 87 meV. So each edge is followed as the mean of a group of levels, cut off at the widest spacing that starts within 87 meV of the edge and ends beyond 35 meV. That is one level for the valence edge, at 2.9563 eV, and one level for the conduction edge, at 4.9144 eV. Their separation at rest is 1.9581 eV, and its change is taken as the gap's shift.

#### Main supercell at 0 K

Pattern 1, forward: 13 cycles, energy −1525.1268 eV, root mean square force 0.498 eV/Å.

```
 k-point     2 :      -0.5000   -0.5000    0.0000
  band No.  band energies     occupation
    415       2.6827      2.00000
    416       2.7292      2.00000
    417       2.8091      2.00000
    418       2.8690      2.00000
    419       2.9531      2.00000
    420       3.0285      2.00000
    421       4.9943      0.00000
    422       5.1035      0.00000
    423       5.1445      0.00000
    424       5.2560      0.00000
    425       5.3680      0.00000
    426       5.5396      0.00000
 k-point     3 :       0.0000    0.0000    0.0000
  band No.  band energies     occupation
    415       2.6637      2.00000
    416       2.7161      2.00000
    417       2.7833      2.00000
    418       2.8091      2.00000
    419       2.9207      2.00000
    420       3.0146      2.00000
    421       4.8922      0.00000
    422       5.1997      0.00000
    423       5.2502      0.00000
    424       5.3793      0.00000
    425       5.4574      0.00000
    426       5.5354      0.00000
```

Pattern 1, reversed: 12 cycles, energy −1525.2000 eV, root mean square force 0.467 eV/Å.

```
 k-point     2 :      -0.5000   -0.5000    0.0000
  band No.  band energies     occupation
    415       2.7016      2.00000
    416       2.7869      2.00000
    417       2.8375      2.00000
    418       2.8666      2.00000
    419       2.9104      2.00000
    420       3.0180      1.99976
    421       4.9652      0.00000
    422       5.0812      0.00000
    423       5.1446      0.00000
    424       5.2619      0.00000
    425       5.3266      0.00000
    426       5.4899      0.00000
 k-point     3 :       0.0000    0.0000    0.0000
  band No.  band energies     occupation
    415       2.6469      2.00000
    416       2.6929      2.00000
    417       2.7714      2.00000
    418       2.7993      2.00000
    419       2.8511      2.00000
    420       2.9756      2.00000
    421       4.8275      0.00000
    422       5.1832      0.00000
    423       5.2122      0.00000
    424       5.2954      0.00000
    425       5.4611      0.00000
    426       5.5188      0.00000
```

Pattern 2, forward: 13 cycles, energy −1525.1417 eV, root mean square force 0.483 eV/Å.

```
 k-point     2 :      -0.5000   -0.5000    0.0000
  band No.  band energies     occupation
    415       2.6431      2.00000
    416       2.7518      2.00000
    417       2.8490      2.00000
    418       2.8767      2.00000
    419       2.9130      2.00000
    420       2.9886      2.00000
    421       4.9410      0.00000
    422       5.0347      0.00000
    423       5.1626      0.00000
    424       5.2439      0.00000
    425       5.3795      0.00000
    426       5.5226      0.00000
 k-point     3 :       0.0000    0.0000    0.0000
  band No.  band energies     occupation
    415       2.6292      2.00000
    416       2.7042      2.00000
    417       2.7874      2.00000
    418       2.8342      2.00000
    419       2.8743      2.00000
    420       2.9623      2.00000
    421       4.8599      0.00000
    422       5.0933      0.00000
    423       5.2410      0.00000
    424       5.3807      0.00000
    425       5.4740      0.00000
    426       5.5597      0.00000
```

Pattern 2, reversed: 14 cycles, energy −1525.1249 eV, root mean square force 0.470 eV/Å.

```
 k-point     2 :      -0.5000   -0.5000    0.0000
  band No.  band energies     occupation
    415       2.6979      2.00000
    416       2.7308      2.00000
    417       2.8609      2.00000
    418       2.9061      2.00000
    419       2.9148      2.00000
    420       2.9850      2.00000
    421       4.9704      0.00000
    422       5.0220      0.00000
    423       5.2393      0.00000
    424       5.3056      0.00000
    425       5.3879      0.00000
    426       5.5605      0.00000
 k-point     3 :       0.0000    0.0000    0.0000
  band No.  band energies     occupation
    415       2.6736      2.00000
    416       2.7121      2.00000
    417       2.7962      2.00000
    418       2.8449      2.00000
    419       2.8502      2.00000
    420       2.9657      2.00000
    421       4.8744      0.00000
    422       5.0763      0.00000
    423       5.3307      0.00000
    424       5.4244      0.00000
    425       5.4893      0.00000
    426       5.5369      0.00000
```

Pattern 3, forward: 13 cycles, energy −1525.1960 eV, root mean square force 0.445 eV/Å.

```
 k-point     2 :      -0.5000   -0.5000    0.0000
  band No.  band energies     occupation
    415       2.6634      2.00000
    416       2.6936      2.00000
    417       2.7821      2.00000
    418       2.8528      2.00000
    419       2.8913      2.00000
    420       2.9776      2.00000
    421       4.9703      0.00000
    422       5.0279      0.00000
    423       5.1607      0.00000
    424       5.2127      0.00000
    425       5.3626      0.00000
    426       5.5095      0.00000
 k-point     3 :       0.0000    0.0000    0.0000
  band No.  band energies     occupation
    415       2.6194      2.00000
    416       2.7249      2.00000
    417       2.7613      2.00000
    418       2.7876      2.00000
    419       2.8206      2.00000
    420       2.9438      2.00000
    421       4.8391      0.00000
    422       5.1896      0.00000
    423       5.2326      0.00000
    424       5.2705      0.00000
    425       5.5099      0.00000
    426       5.5410      0.00000
```

Pattern 3, reversed: 13 cycles, energy −1525.0883 eV, root mean square force 0.531 eV/Å.

```
 k-point     2 :      -0.5000   -0.5000    0.0000
  band No.  band energies     occupation
    415       2.7181      2.00000
    416       2.7787      2.00000
    417       2.8686      2.00000
    418       2.9594      2.00000
    419       3.0194      2.00000
    420       3.0511      2.00000
    421       4.9277      0.00000
    422       5.0953      0.00000
    423       5.1822      0.00000
    424       5.2772      0.00000
    425       5.3987      0.00000
    426       5.5607      0.00000
 k-point     3 :       0.0000    0.0000    0.0000
  band No.  band energies     occupation
    415       2.6830      2.00000
    416       2.6934      2.00000
    417       2.8053      2.00000
    418       2.8935      2.00000
    419       2.9808      2.00000
    420       3.0100      2.00000
    421       4.8598      0.00000
    422       5.1642      0.00000
    423       5.2899      0.00000
    424       5.3349      0.00000
    425       5.4823      0.00000
    426       5.5680      0.00000
```

| Pattern | Separation, forward (eV) | Reversed (eV) | Their mean (eV) | Less that at rest (meV) | Valence edge's shift (meV) | Conduction edge's shift (meV) |
| --- | --- | --- | --- | --- | --- | --- |
| 1 | 1.8637 | 1.8095 | 1.8366 | −121.5 | +66.9 | −54.5 |
| 2 | 1.8713 | 1.8894 | 1.8803 | −77.7 | +30.5 | −47.3 |
| 3 | 1.8615 | 1.8087 | 1.8351 | −123.0 | +58.0 | −64.9 |

The mean shift of the gap is −107.4 meV, with a standard error of 14.8 meV over the 3 patterns.

#### Main supercell at 300 K

Pattern 1, forward: 12 cycles, energy −1523.0935 eV, root mean square force 0.591 eV/Å.

```
 k-point     2 :      -0.5000   -0.5000    0.0000
  band No.  band energies     occupation
    415       2.7185      2.00000
    416       2.7547      2.00000
    417       2.8175      2.00000
    418       2.8723      2.00000
    419       2.9726      2.00000
    420       3.0557      2.00000
    421       4.9680      0.00000
    422       5.0550      0.00000
    423       5.1506      0.00000
    424       5.1941      0.00000
    425       5.3446      0.00000
    426       5.5571      0.00000
 k-point     3 :       0.0000    0.0000    0.0000
  band No.  band energies     occupation
    415       2.7024      2.00000
    416       2.7807      2.00000
    417       2.7921      2.00000
    418       2.8286      2.00000
    419       2.9421      2.00000
    420       3.0459      2.00000
    421       4.8996      0.00000
    422       5.1706      0.00000
    423       5.2402      0.00000
    424       5.3030      0.00000
    425       5.4530      0.00000
    426       5.4867      0.00000
```

Pattern 1, reversed: 13 cycles, energy −1523.2336 eV, root mean square force 0.556 eV/Å.

```
 k-point     2 :      -0.5000   -0.5000    0.0000
  band No.  band energies     occupation
    415       2.7070      2.00000
    416       2.8080      2.00000
    417       2.8501      2.00000
    418       2.8802      2.00000
    419       2.9261      2.00000
    420       3.0684      2.00000
    421       4.8698      0.00000
    422       4.9884      0.00000
    423       5.1634      0.00000
    424       5.1979      0.00000
    425       5.2810      0.00000
    426       5.4058      0.00000
 k-point     3 :       0.0000    0.0000    0.0000
  band No.  band energies     occupation
    415       2.6727      2.00000
    416       2.7309      2.00000
    417       2.7695      2.00000
    418       2.8065      2.00000
    419       2.8810      2.00000
    420       3.0091      2.00000
    421       4.7313      0.00000
    422       5.0832      0.00000
    423       5.1578      0.00000
    424       5.2161      0.00000
    425       5.4226      0.00000
    426       5.4418      0.00000
```

Pattern 2, forward: 13 cycles, energy −1523.1159 eV, root mean square force 0.588 eV/Å.

```
 k-point     2 :      -0.5000   -0.5000    0.0000
  band No.  band energies     occupation
    415       2.6604      2.00000
    416       2.7330      2.00000
    417       2.8583      2.00000
    418       2.8832      2.00000
    419       2.9342      2.00000
    420       3.0175      2.00000
    421       4.7863      0.00000
    422       5.0477      0.00000
    423       5.1103      0.00000
    424       5.2370      0.00000
    425       5.3591      0.00000
    426       5.4983      0.00000
 k-point     3 :       0.0000    0.0000    0.0000
  band No.  band energies     occupation
    415       2.6363      2.00000
    416       2.7023      2.00000
    417       2.8084      2.00000
    418       2.8435      2.00000
    419       2.8916      2.00000
    420       2.9859      2.00000
    421       4.7868      0.00000
    422       5.0643      0.00000
    423       5.1830      0.00000
    424       5.3209      0.00000
    425       5.4348      0.00000
    426       5.5217      0.00000
```

Pattern 2, reversed: 13 cycles, energy −1522.9539 eV, root mean square force 0.558 eV/Å.

```
 k-point     2 :      -0.5000   -0.5000    0.0000
  band No.  band energies     occupation
    415       2.7397      2.00000
    416       2.7619      2.00000
    417       2.8708      2.00000
    418       2.9309      2.00000
    419       2.9393      2.00000
    420       2.9914      2.00000
    421       4.8048      0.00000
    422       4.9467      0.00000
    423       5.2578      0.00000
    424       5.3244      0.00000
    425       5.3685      0.00000
    426       5.4491      0.00000
 k-point     3 :       0.0000    0.0000    0.0000
  band No.  band energies     occupation
    415       2.7112      2.00000
    416       2.7638      2.00000
    417       2.8338      2.00000
    418       2.8711      2.00000
    419       2.8832      2.00000
    420       2.9721      2.00000
    421       4.7830      0.00000
    422       4.9800      0.00000
    423       5.3508      0.00000
    424       5.3714      0.00000
    425       5.4006      0.00000
    426       5.4969      0.00000
```

Pattern 3, forward: 13 cycles, energy −1523.1821 eV, root mean square force 0.552 eV/Å.

```
 k-point     2 :      -0.5000   -0.5000    0.0000
  band No.  band energies     occupation
    415       2.6525      2.00000
    416       2.6662      2.00000
    417       2.7850      2.00000
    418       2.8403      2.00000
    419       2.9085      2.00000
    420       2.9523      2.00000
    421       4.8929      0.00000
    422       5.0137      0.00000
    423       5.1165      0.00000
    424       5.1651      0.00000
    425       5.4004      0.00000
    426       5.4671      0.00000
 k-point     3 :       0.0000    0.0000    0.0000
  band No.  band energies     occupation
    415       2.6380      2.00000
    416       2.7221      2.00000
    417       2.7476      2.00000
    418       2.8105      2.00000
    419       2.8415      2.00000
    420       2.9018      2.00000
    421       4.8024      0.00000
    422       5.1426      0.00000
    423       5.1973      0.00000
    424       5.2578      0.00000
    425       5.4809      0.00000
    426       5.4987      0.00000
```

Pattern 3, reversed: 12 cycles, energy −1522.9454 eV, root mean square force 0.667 eV/Å.

```
 k-point     2 :      -0.5000   -0.5000    0.0000
  band No.  band energies     occupation
    415       2.7553      2.00000
    416       2.7709      2.00000
    417       2.8719      2.00000
    418       3.0212      2.00000
    419       3.0654      2.00000
    420       3.1548      1.99999
    421       4.8369      0.00000
    422       5.0372      0.00000
    423       5.1511      0.00000
    424       5.2227      0.00000
    425       5.4144      0.00000
    426       5.5515      0.00000
 k-point     3 :       0.0000    0.0000    0.0000
  band No.  band energies     occupation
    415       2.7313      2.00000
    416       2.7419      2.00000
    417       2.8084      2.00000
    418       2.9374      2.00000
    419       3.0245      2.00000
    420       3.1169      2.00000
    421       4.8038      0.00000
    422       5.0865      0.00000
    423       5.2045      0.00000
    424       5.3177      0.00000
    425       5.4319      0.00000
    426       5.5331      0.00000
```

| Pattern | Separation, forward (eV) | Reversed (eV) | Their mean (eV) | Less that at rest (meV) | Valence edge's shift (meV) | Conduction edge's shift (meV) |
| --- | --- | --- | --- | --- | --- | --- |
| 1 | 1.8439 | 1.6629 | 1.7534 | −204.7 | +105.8 | −98.9 |
| 2 | 1.7693 | 1.7916 | 1.7805 | −177.6 | +48.2 | −129.5 |
| 3 | 1.8501 | 1.6490 | 1.7495 | −208.5 | +97.2 | −111.3 |

The mean shift of the gap is −197.0 meV, with a standard error of 9.7 meV over the 3 patterns.

#### Main supercell at 600 K

Pattern 1, forward: 12 cycles, energy −1519.8016 eV, root mean square force 0.772 eV/Å.

```
 k-point     2 :      -0.5000   -0.5000    0.0000
  band No.  band energies     occupation
    415       2.7384      2.00000
    416       2.8204      2.00000
    417       2.8564      2.00000
    418       2.8943      2.00000
    419       3.0074      2.00000
    420       3.1271      2.00000
    421       4.8677      0.00000
    422       5.0091      0.00000
    423       5.0246      0.00000
    424       5.1885      0.00000
    425       5.3279      0.00000
    426       5.5225      0.00000
 k-point     3 :       0.0000    0.0000    0.0000
  band No.  band energies     occupation
    415       2.7604      2.00000
    416       2.8219      2.00000
    417       2.8496      2.00000
    418       2.8832      2.00000
    419       2.9814      2.00000
    420       3.1173      2.00000
    421       4.8699      0.00000
    422       5.0855      0.00000
    423       5.1316      0.00000
    424       5.2428      0.00000
    425       5.4219      0.00000
    426       5.4740      0.00000
```

Pattern 1, reversed: 13 cycles, energy −1520.0869 eV, root mean square force 0.718 eV/Å.

```
 k-point     2 :      -0.5000   -0.5000    0.0000
  band No.  band energies     occupation
    415       2.7366      2.00000
    416       2.8284      2.00000
    417       2.8995      2.00000
    418       2.9131      2.00000
    419       2.9648      2.00000
    420       3.1180      1.99980
    421       4.7628      0.00000
    422       4.9231      0.00000
    423       5.1237      0.00000
    424       5.1607      0.00000
    425       5.2476      0.00000
    426       5.3384      0.00000
 k-point     3 :       0.0000    0.0000    0.0000
  band No.  band energies     occupation
    415       2.7390      2.00000
    416       2.7915      2.00000
    417       2.7964      2.00000
    418       2.8506      2.00000
    419       2.9267      2.00000
    420       3.0518      2.00000
    421       4.6370      0.00000
    422       4.9891      0.00000
    423       5.1184      0.00000
    424       5.1477      0.00000
    425       5.3405      0.00000
    426       5.3705      0.00000
```

Pattern 2, forward: 13 cycles, energy −1519.8317 eV, root mean square force 0.785 eV/Å.

```
 k-point     2 :      -0.5000   -0.5000    0.0000
  band No.  band energies     occupation
    415       2.6769      2.00000
    416       2.7457      2.00000
    417       2.8915      2.00000
    418       2.9130      2.00000
    419       2.9631      2.00000
    420       3.0447      2.00000
    421       4.6509      0.00000
    422       5.0331      0.00000
    423       5.0548      0.00000
    424       5.2108      0.00000
    425       5.3279      0.00000
    426       5.4121      0.00000
 k-point     3 :       0.0000    0.0000    0.0000
  band No.  band energies     occupation
    415       2.6579      2.00000
    416       2.7191      2.00000
    417       2.8319      2.00000
    418       2.8819      2.00000
    419       2.9401      2.00000
    420       3.0088      2.00000
    421       4.6812      0.00000
    422       5.0414      0.00000
    423       5.1225      0.00000
    424       5.2629      0.00000
    425       5.3619      0.00000
    426       5.4880      0.00000
```

Pattern 2, reversed: 13 cycles, energy −1519.3201 eV, root mean square force 0.775 eV/Å.

```
 k-point     2 :      -0.5000   -0.5000    0.0000
  band No.  band energies     occupation
    415       2.7703      2.00000
    416       2.8194      2.00000
    417       2.8882      2.00000
    418       2.9843      2.00000
    419       2.9878      2.00000
    420       3.0487      2.00000
    421       4.6569      0.00000
    422       4.8615      0.00000
    423       5.1958      0.00000
    424       5.2500      0.00000
    425       5.3529      0.00000
    426       5.4072      0.00000
 k-point     3 :       0.0000    0.0000    0.0000
  band No.  band energies     occupation
    415       2.7727      2.00000
    416       2.7953      2.00000
    417       2.8902      2.00000
    418       2.9272      2.00000
    419       2.9347      2.00000
    420       3.0378      2.00000
    421       4.6623      0.00000
    422       4.9016      0.00000
    423       5.2321      0.00000
    424       5.3226      0.00000
    425       5.3559      0.00000
    426       5.4502      0.00000
```

Pattern 3, forward: 13 cycles, energy −1519.9797 eV, root mean square force 0.744 eV/Å.

```
 k-point     2 :      -0.5000   -0.5000    0.0000
  band No.  band energies     occupation
    415       2.6522      2.00000
    416       2.7010      2.00000
    417       2.7951      2.00000
    418       2.8903      2.00000
    419       2.9521      2.00000
    420       2.9689      2.00000
    421       4.8279      0.00000
    422       4.9561      0.00000
    423       5.0483      0.00000
    424       5.1186      0.00000
    425       5.3262      0.00000
    426       5.4294      0.00000
 k-point     3 :       0.0000    0.0000    0.0000
  band No.  band energies     occupation
    415       2.6643      2.00000
    416       2.7133      2.00000
    417       2.7815      2.00000
    418       2.8792      2.00000
    419       2.8815      2.00000
    420       2.9080      2.00000
    421       4.7519      0.00000
    422       5.0802      0.00000
    423       5.1411      0.00000
    424       5.2130      0.00000
    425       5.3964      0.00000
    426       5.4613      0.00000
```

Pattern 3, reversed: 13 cycles, energy −1519.3946 eV, root mean square force 0.935 eV/Å.

```
 k-point     2 :      -0.5000   -0.5000    0.0000
  band No.  band energies     occupation
    415       2.7914      2.00000
    416       2.8150      2.00000
    417       2.9040      2.00000
    418       3.0794      2.00000
    419       3.1384      2.00000
    420       3.2913      1.99992
    421       4.7514      0.00000
    422       4.9418      0.00000
    423       5.1200      0.00000
    424       5.1703      0.00000
    425       5.4176      0.00000
    426       5.5261      0.00000
 k-point     3 :       0.0000    0.0000    0.0000
  band No.  band energies     occupation
    415       2.7824      2.00000
    416       2.8039      2.00000
    417       2.8657      2.00000
    418       3.0139      2.00000
    419       3.0870      2.00000
    420       3.2490      2.00000
    421       4.7343      0.00000
    422       4.9851      0.00000
    423       5.1319      0.00000
    424       5.3034      0.00000
    425       5.3930      0.00000
    426       5.4642      0.00000
```

| Pattern | Separation, forward (eV) | Reversed (eV) | Their mean (eV) | Less that at rest (meV) | Valence edge's shift (meV) | Conduction edge's shift (meV) |
| --- | --- | --- | --- | --- | --- | --- |
| 1 | 1.7428 | 1.5190 | 1.6309 | −327.2 | +166.2 | −160.9 |
| 2 | 1.6365 | 1.6136 | 1.6250 | −333.0 | +90.4 | −242.7 |
| 3 | 1.7830 | 1.4430 | 1.6130 | −345.1 | +173.8 | −171.3 |

The mean shift of the gap is −335.1 meV, with a standard error of 5.3 meV over the 3 patterns.

### The small supercell, of 30 atoms

At rest its 280 electrons fill 140 bands. VASP's settings, its cycles and its levels round the gap were:

```
ENCUT = 500
EDIFF = 9e-06
NBANDS = 167
ISMEAR = 0
SIGMA = 0.02
METAGGA = R2SCAN
LUSE_VDW = True
BPARAM = 11.95
CPARAM = 0.0093
ISYM = -1
```

```
       N       E                     dE             d eps       ncg     rms          rms(c)
DAV:   1    -0.509267310281E+03   -0.50927E+03   -0.80941E+00  1840   0.306E+01    0.378E+00
DAV:   2    -0.509329018260E+03   -0.61708E-01   -0.11998E+00  2000   0.143E+01    0.248E+00
DAV:   3    -0.509345687571E+03   -0.16669E-01   -0.33077E-01  2016   0.646E+00    0.161E+00
DAV:   4    -0.509359176681E+03   -0.13489E-01   -0.70221E-02  1992   0.361E+00    0.903E-01
DAV:   5    -0.509362864600E+03   -0.36879E-02   -0.23337E-02  1992   0.159E+00    0.252E-01
DAV:   6    -0.509362862792E+03    0.18081E-05   -0.44140E-03  1856   0.114E+00    0.143E-01
DAV:   7    -0.509362661358E+03    0.20143E-03   -0.15514E-03  2016   0.318E-01    0.713E-02
DAV:   8    -0.509362442625E+03    0.21873E-03   -0.27937E-04  1544   0.215E-01    0.389E-02
DAV:   9    -0.509362236681E+03    0.20594E-03   -0.12896E-04  1360   0.128E-01    0.187E-02
DAV:  10    -0.509362129910E+03    0.10677E-03   -0.36661E-05   968   0.873E-02    0.944E-03
DAV:  11    -0.509362146546E+03   -0.16636E-04   -0.12802E-05   792   0.678E-02    0.617E-03
DAV:  12    -0.509362133862E+03    0.12685E-04   -0.95445E-06   792   0.575E-02    0.321E-03
DAV:  13    -0.509362126025E+03    0.78362E-05   -0.75182E-06   792   0.586E-02
   1 F= -.50936213E+03 E0= -.50936213E+03  d E =-.670928E-18
```

```
 k-point     2 :       0.0000    0.0000   -0.5000
  band No.  band energies     occupation
    135       2.2871      2.00000
    136       2.3499      2.00000
    137       2.4058      2.00000
    138       2.4693      2.00000
    139       2.8639      0.80166
    140       2.9477      0.00000
    141       5.0812      0.00000
    142       5.5273      0.00000
    143       5.8329      0.00000
    144       5.9266      0.00000
    145       6.0267      0.00000
    146       6.3154      0.00000
 k-point     3 :       0.0000    0.0000    0.0000
  band No.  band energies     occupation
    135       2.1730      2.00000
    136       2.3257      2.00000
    137       2.3652      2.00000
    138       2.4949      2.00000
    139       2.7949      2.00000
    140       2.9259      0.00000
    141       4.9114      0.00000
    142       5.3527      0.00000
    143       5.6561      0.00000
    144       5.7786      0.00000
    145       6.2919      0.00000
    146       6.3710      0.00000
```

In the supercell's zone the valence edge lies at (0, 0, −0.5), and the conduction edge at Γ. The gap at rest is 4.9114 − 2.9477 = 1.9637 eV, the energy is −509.3621 eV, and the root mean square force 0.046 eV/Å.

Vibrations mix levels that are closer than a phonon's energy, which here reaches 87 meV. So each edge is followed as the mean of a group of levels, cut off at the widest spacing that starts within 87 meV of the edge and ends beyond 35 meV. That is the mean of 2 levels within 0.084 eV for the valence edge, at 2.9058 eV, and one level for the conduction edge, at 4.9114 eV. Their separation at rest is 2.0056 eV, and its change is taken as the gap's shift.

#### Small supercell at 300 K

Pattern 1, forward: 12 cycles, energy −507.9907 eV, root mean square force 0.571 eV/Å.

```
 k-point     2 :       0.0000    0.0000   -0.5000
  band No.  band energies     occupation
    135       2.2690      2.00000
    136       2.3507      2.00000
    137       2.5525      2.00000
    138       2.5896      2.00000
    139       2.8764      2.00000
    140       2.9204      2.00000
    141       5.0309      0.00000
    142       5.4083      0.00000
    143       5.7357      0.00000
    144       5.8093      0.00000
    145       5.9754      0.00000
    146       6.2873      0.00000
 k-point     3 :       0.0000    0.0000    0.0000
  band No.  band energies     occupation
    135       2.2332      2.00000
    136       2.3519      2.00000
    137       2.5195      2.00000
    138       2.6081      2.00000
    139       2.8140      2.00000
    140       2.9163      2.00000
    141       4.8709      0.00000
    142       5.2630      0.00000
    143       5.6163      0.00000
    144       5.8248      0.00000
    145       6.1096      0.00000
    146       6.2075      0.00000
```

Pattern 1, reversed: 16 cycles, energy −508.0542 eV, root mean square force 0.596 eV/Å.

```
 k-point     2 :       0.0000    0.0000   -0.5000
  band No.  band energies     occupation
    135       2.1608      2.00000
    136       2.3007      2.00000
    137       2.4851      2.00000
    138       2.5877      2.00000
    139       2.8639      2.00000
    140       3.0213      0.02701
    141       5.1068      0.00000
    142       5.5632      0.00000
    143       5.7502      0.00000
    144       5.9225      0.00000
    145       6.0490      0.00000
    146       6.2656      0.00000
 k-point     3 :       0.0000    0.0000    0.0000
  band No.  band energies     occupation
    135       2.1032      2.00000
    136       2.2299      2.00000
    137       2.4747      2.00000
    138       2.5523      2.00000
    139       2.7699      2.00000
    140       2.9878      1.12417
    141       4.9555      0.00000
    142       5.4225      0.00000
    143       5.5677      0.00000
    144       5.7622      0.00000
    145       6.1461      0.00000
    146       6.3169      0.00000
```

Pattern 2, forward: 15 cycles, energy −508.0544 eV, root mean square force 0.510 eV/Å.

```
 k-point     2 :       0.0000    0.0000   -0.5000
  band No.  band energies     occupation
    135       2.2545      2.00000
    136       2.3423      2.00000
    137       2.4534      2.00000
    138       2.5480      2.00000
    139       2.8437      1.94874
    140       2.9272      0.00008
    141       5.0703      0.00000
    142       5.3392      0.00000
    143       5.7250      0.00000
    144       6.0050      0.00000
    145       6.0811      0.00000
    146       6.2222      0.00000
 k-point     3 :       0.0000    0.0000    0.0000
  band No.  band energies     occupation
    135       2.1961      2.00000
    136       2.3490      2.00000
    137       2.4397      2.00000
    138       2.5226      2.00000
    139       2.7874      2.00000
    140       2.9271      0.00008
    141       4.8270      0.00000
    142       5.1200      0.00000
    143       5.5943      0.00000
    144       5.8409      0.00000
    145       6.1525      0.00000
    146       6.2384      0.00000
```

Pattern 2, reversed: 12 cycles, energy −507.9751 eV, root mean square force 0.556 eV/Å.

```
 k-point     2 :       0.0000    0.0000   -0.5000
  band No.  band energies     occupation
    135       2.2733      2.00000
    136       2.3403      2.00000
    137       2.4038      2.00000
    138       2.4361      2.00000
    139       2.8501      1.55882
    140       3.0161      0.00000
    141       5.0719      0.00000
    142       5.6144      0.00000
    143       5.7154      0.00000
    144       5.8303      0.00000
    145       5.9988      0.00000
    146       6.3209      0.00000
 k-point     3 :       0.0000    0.0000    0.0000
  band No.  band energies     occupation
    135       2.1410      2.00000
    136       2.3036      2.00000
    137       2.4083      2.00000
    138       2.5464      2.00000
    139       2.7456      2.00000
    140       2.9892      0.00000
    141       4.9609      0.00000
    142       5.4636      0.00000
    143       5.6279      0.00000
    144       5.7294      0.00000
    145       6.1511      0.00000
    146       6.2634      0.00000
```

| Pattern | Separation, forward (eV) | Reversed (eV) | Their mean (eV) | Less that at rest (meV) | Valence edge's shift (meV) | Conduction edge's shift (meV) |
| --- | --- | --- | --- | --- | --- | --- |
| 1 | 1.9725 | 2.0129 | 1.9927 | −12.9 | +14.7 | +1.8 |
| 2 | 1.9415 | 2.0278 | 1.9847 | −20.9 | +3.5 | −17.5 |

The mean shift of the gap is −16.9 meV, with a standard error of 4.0 meV over the 2 patterns.

### Wider groups of levels

Displacements also make the edge's levels repel those a little further out. That narrows the gap in the real crystal too, but a supercell holds only a few of those levels, and one that happens to lie close can push far too hard. In a flat band the outermost level is also just that of the site which the displacements favour most. The mean of a wider group, cut off at the widest spacing between 0.15 and 0.35 eV from the edge, has none of these effects among its own levels, real or not, though it keeps those with deeper ones, and may take in other bands that move differently. Its difference from the edge's own shift is counted as an error. In the main supercell the wide groups have 4 and 1 of the valence and conduction levels, whose means lie 2.0376 eV apart at rest. In the small supercell the wide groups have 2 and 1 of the valence and conduction levels, whose means lie 2.0056 eV apart at rest.

| Supercell | T (K) | Pattern | Separation, forward (eV) | Reversed (eV) | Their mean less that at rest (meV) |
| --- | --- | --- | --- | --- | --- |
| Main | 0 | 1 | 1.9773 | 1.9194 | −89.3 |
| Main | 0 | 2 | 1.9531 | 1.9577 | −82.2 |
| Main | 0 | 3 | 1.9632 | 1.8852 | −113.4 |
| Main | 300 | 1 | 1.9701 | 1.8001 | −152.5 |
| Main | 300 | 2 | 1.8635 | 1.8499 | −180.9 |
| Main | 300 | 3 | 1.9309 | 1.7755 | −184.4 |
| Main | 600 | 1 | 1.8986 | 1.6631 | −256.7 |
| Main | 600 | 2 | 1.7281 | 1.6850 | −331.0 |
| Main | 600 | 3 | 1.8503 | 1.6310 | −296.9 |
| Small | 300 | 1 | 1.9725 | 2.0129 | −12.9 |
| Small | 300 | 2 | 1.9415 | 2.0278 | −20.9 |

### The amplitudes against DFT's forces

The displaced supercells also test the amplitudes. DFT's forces F do the work W = −F·u against the displacements u, which for harmonic motion is twice the energy E above rest. So 2E − W/2 is the quadratic part of DFT's energy, which should equal the potential's harmonic energy, and W/2 − E is the quartic part.

| T (K) | Pattern | Potential's harmonic energy (eV) | E, mean of the pair (eV) | W, mean of the pair (eV) | Quadratic part (eV) | Quartic part (eV) |
| --- | --- | --- | --- | --- | --- | --- |
| 0 | 1 | 1.945 | 1.955 | 3.918 | 1.951 | 0.004 |
| 0 | 2 | 1.945 | 1.985 | 3.982 | 1.979 | 0.006 |
| 0 | 3 | 1.945 | 1.976 | 3.997 | 1.954 | 0.022 |
| 300 | 1 | 3.970 | 3.955 | 7.925 | 3.947 | 0.008 |
| 300 | 2 | 3.970 | 4.083 | 8.306 | 4.014 | 0.070 |
| 300 | 3 | 3.970 | 4.055 | 8.234 | 3.992 | 0.062 |
| 600 | 1 | 7.177 | 7.174 | 14.444 | 7.126 | 0.048 |
| 600 | 2 | 7.177 | 7.542 | 15.690 | 7.240 | 0.303 |
| 600 | 3 | 7.177 | 7.431 | 15.300 | 7.212 | 0.219 |

The mean work over twice the potential's mean harmonic energy is r = 1.020 at 0 K, r = 1.027 at 300 K and r = 1.055 at 600 K. A ratio above 1, from either part, means that DFT's own amplitudes would be smaller. Their squares, and with them the shift, go as 1/√r at 0 K and nearer to 1/r when warm.

### Polar waves longer than the supercell

A periodic supercell holds no wave longer than itself, and so misses the long-range field of those longitudinal optical phonons, which binds a free electron and a free hole. That part is added by Fröhlich's model, to lowest order, over a sphere of wave vectors with the volume of the supercell's zone. Its radius is q = (6π²/2120)^(1/3) = 0.3034 Å⁻¹. A phonon of energy ħω and strength s moves an edge of mass m into the gap by s (e²k/π) [(n + 1) arctan(q/k) + (n/2) ln|(q − k)/(q + k)|], where k = √(2mω/ħ), n is its Bose occupation and e² = 14.400 eV Å. The second term, for absorption, works against the first, so this part need not grow on warming. Its singularity at q = k is rounded off over a tenth of k.

The phonons and strengths are the poles of the inverse of the direction-averaged permittivity, from this structure's Born charges, modes at Γ and electronic permittivity, ε∞ = 5.211. Those three are taken from the calculation of the permittivity and Born charges, by perturbation theory and finite displacements. The strengths add up to 0.1152, which is 1/ε∞ less the inverse of the static permittivity. The bands' curvatures are second differences of VASP's r²SCAN levels in the relaxed structure, at each edge and 0.05 Å⁻¹ to either side of it:

| Inverse mass (1/mₑ) | Along x | Along y | Along z |
| --- | --- | --- | --- |
| Holes | 1.491 | 0.031 | 0.241 |
| Electrons | 0.252 | 0.504 | 1.501 |

The masses are the inverses of these, and are capped at 50 electron masses. An inverse mass under 0.1 means that the level moves by under 1 meV over that step, or the wrong way, so it shows little more than that the band is flat there. The formula is averaged over 400 directions d, along each of which the inverse mass is the sum of d²/m over x, y and z.

| Phonon (meV) | Strength s | Hole at 0 K (meV) | Electron at 0 K (meV) | Hole at 300 K (meV) | Electron at 300 K (meV) | Hole at 600 K (meV) | Electron at 600 K (meV) |
| --- | --- | --- | --- | --- | --- | --- | --- |
| 3.98 | 0.0006 | 0.2 | 0.2 | 1.3 | 1.1 | 2.5 | 2.1 |
| 5.07 | 0.0018 | 0.7 | 0.5 | 3.2 | 2.7 | 5.9 | 5.1 |
| 6.52 | 0.0002 | 0.1 | 0.1 | 0.3 | 0.3 | 0.6 | 0.6 |
| 7.77 | 0.0075 | 3.3 | 2.7 | 10.3 | 9.2 | 18.4 | 16.8 |
| 8.12 | 0.0009 | 0.4 | 0.3 | 1.2 | 1.0 | 2.1 | 1.9 |
| 8.38 | 0.0010 | 0.5 | 0.4 | 1.3 | 1.2 | 2.3 | 2.1 |
| 8.83 | 0.0198 | 9.2 | 7.4 | 25.3 | 22.9 | 44.3 | 41.1 |
| 9.90 | 0.0009 | 0.5 | 0.4 | 1.1 | 1.0 | 1.9 | 1.8 |
| 10.82 | 0.0011 | 0.5 | 0.4 | 1.2 | 1.2 | 2.1 | 2.0 |
| 11.44 | 0.0006 | 0.3 | 0.3 | 0.7 | 0.6 | 1.2 | 1.1 |
| 11.53 | 0.0024 | 1.2 | 1.0 | 2.7 | 2.5 | 4.5 | 4.3 |
| 12.71 | 0.0003 | 0.2 | 0.1 | 0.4 | 0.3 | 0.6 | 0.6 |
| 14.15 | 0.0040 | 2.2 | 1.8 | 4.0 | 3.8 | 6.4 | 6.5 |
| 14.88 | 0.0003 | 0.2 | 0.1 | 0.3 | 0.3 | 0.5 | 0.5 |
| 15.45 | 0.0027 | 1.6 | 1.3 | 2.6 | 2.5 | 4.1 | 4.2 |
| 17.85 | 0.0010 | 0.6 | 0.5 | 1.0 | 0.9 | 1.4 | 1.5 |
| 18.86 | 0.0005 | 0.3 | 0.3 | 0.5 | 0.4 | 0.7 | 0.7 |
| 20.93 | 0.0009 | 0.6 | 0.5 | 0.8 | 0.8 | 1.2 | 1.2 |
| 21.31 | 0.0009 | 0.6 | 0.5 | 0.8 | 0.8 | 1.1 | 1.2 |
| 22.49 | 0.0011 | 0.7 | 0.6 | 1.0 | 0.9 | 1.4 | 1.4 |
| 23.99 | 0.0008 | 0.5 | 0.4 | 0.7 | 0.7 | 0.9 | 1.0 |
| 24.40 | 0.0011 | 0.7 | 0.6 | 0.9 | 0.9 | 1.2 | 1.3 |
| 27.03 | 0.0010 | 0.7 | 0.6 | 0.8 | 0.8 | 1.1 | 1.2 |
| 27.94 | 0.0007 | 0.5 | 0.4 | 0.6 | 0.5 | 0.7 | 0.8 |
| 30.21 | 0.0015 | 1.1 | 0.9 | 1.2 | 1.2 | 1.5 | 1.6 |
| 31.48 | 0.0008 | 0.5 | 0.5 | 0.6 | 0.6 | 0.8 | 0.8 |
| 33.35 | 0.0002 | 0.1 | 0.1 | 0.2 | 0.2 | 0.2 | 0.2 |
| 35.40 | 0.0005 | 0.3 | 0.3 | 0.4 | 0.4 | 0.5 | 0.5 |
| 37.01 | 0.0009 | 0.7 | 0.6 | 0.8 | 0.7 | 0.9 | 0.9 |
| 39.07 | 0.0020 | 1.5 | 1.3 | 1.7 | 1.6 | 1.9 | 2.0 |
| 40.01 | 0.0007 | 0.5 | 0.4 | 0.5 | 0.5 | 0.6 | 0.7 |
| 44.08 | 0.0001 | 0.1 | 0.1 | 0.1 | 0.1 | 0.1 | 0.1 |
| 45.24 | 0.0051 | 4.1 | 3.6 | 4.3 | 4.0 | 4.7 | 5.0 |
| 46.30 | 0.0011 | 0.9 | 0.8 | 1.0 | 0.9 | 1.1 | 1.1 |
| 48.30 | 0.0004 | 0.3 | 0.3 | 0.4 | 0.3 | 0.4 | 0.4 |
| 51.03 | 0.0014 | 1.2 | 1.0 | 1.2 | 1.1 | 1.3 | 1.3 |
| 52.32 | 0.0050 | 4.2 | 3.7 | 4.3 | 4.0 | 4.5 | 4.7 |
| 54.46 | 0.0028 | 2.4 | 2.1 | 2.4 | 2.3 | 2.5 | 2.6 |
| 57.07 | 0.0036 | 3.1 | 2.8 | 3.2 | 2.9 | 3.3 | 3.4 |
| 62.29 | 0.0001 | 0.1 | 0.1 | 0.1 | 0.1 | 0.1 | 0.1 |
| 65.29 | 0.0139 | 12.4 | 11.0 | 12.4 | 11.4 | 12.5 | 12.7 |
| 69.34 | 0.0016 | 1.5 | 1.3 | 1.5 | 1.3 | 1.5 | 1.5 |
| 72.00 | 0.0156 | 14.2 | 12.7 | 14.2 | 13.0 | 14.1 | 14.1 |
| 88.55 | 0.0056 | 5.4 | 4.9 | 5.4 | 4.9 | 5.3 | 5.1 |
| Sum | 0.1152 | 81.2 | 70.2 | 118.6 | 108.9 | 164.5 | 159.9 |

Both edges move into the gap, so its shift is minus their sum. A band isn't parabolic over the whole sphere, so the sum is repeated with every mass halved and doubled, and the larger change is its error bar.

| T (K) | Shift of the gap (meV) | With the masses halved | Doubled | Error bar |
| --- | --- | --- | --- | --- |
| 0 | −151.4 | −119.8 | −185.0 | 33.6 |
| 300 | −227.5 | −185.8 | −261.2 | 41.7 |
| 600 | −324.4 | −274.6 | −349.4 | 49.9 |

Fröhlich's coupling constant, the sum of s e²k/2ħω averaged over directions, is 4.82 for holes and 3.58 for electrons with these masses. The carriers' calculation uses its own bands' thermally averaged masses and one effective phonon, so its constants differ.

### Thermal expansion

The supercells keep the static lattice. In the calculation of compression and biaxial strain, VASP's relaxations under pressure changed this polymorph's gap by dE/d ln V = 1.94 eV. The calculation of thermal expansion and heat capacity works to first order in the phonons' Grüneisen tensors, in the structure search's learned potential, which isn't PET-MAD. It gave the volume's expansion coefficient, in 10⁻⁶/K, as 36.4 at 100 K, 44.3 at 200 K, 47.3 at 300 K, 48.7 at 400 K and 49.8 at 600 K. That is joined by straight lines from zero at 0 K and integrated. This leaves out the expansion by zero-point motion, and takes the cell to swell in the shape in which it shrinks under pressure.

| T (K) | ΔV/V | Shift of the gap (meV) |
| --- | --- | --- |
| 300 | 0.01043 | 1.94 eV × 0.01043 = +20.3 |
| 600 | 0.02508 | 1.94 eV × 0.02508 = +48.8 |

### Error bars and the sum

The sampling error is the standard error over the patterns. The error from the choice of levels is the difference from the wide groups' mean shifts, of −95.0 meV at 0 K, −172.6 meV at 300 K and −294.9 meV at 600 K. The error from the size is the difference between the two supercells' wide groups at 300 K, |−172.6 − (−16.9)| = 155.7 meV, or that difference's standard error of 10.9 meV if it is more. It includes the smaller supercell's sampling noise and its coarser sum over the electrons' wave vectors, and tests no direction in which the two are equally long. At another temperature it is multiplied by the ratio of the wide groups' shifts, capped at 2. The error from the amplitudes is the shift times |1/√r − 1| at 0 K, and times |1/r − 1| above.

| T (K) | Sampling (meV) | Choice of levels (meV) | Supercell's size, by the wider groups (meV) | Amplitudes (meV) | In quadrature (meV) | DFT's restoring work over the harmonic one |
| --- | --- | --- | --- | --- | --- | --- |
| 0 | 14.8 | 12.4 | 85.7 | 1.0 | 87.8 | 1.02 |
| 300 | 9.7 | 24.4 | 155.7 | 5.2 | 158.0 | 1.03 |
| 600 | 5.3 | 40.2 | 266.0 | 17.5 | 269.6 | 1.06 |

The parts add up as follows, and their bars in quadrature.

| T (K) | In the supercell (meV) | By longer polar waves (meV) | By expansion (meV) | In all (meV) |
| --- | --- | --- | --- | --- |
| 0 | −107 ± 88 | −151 ± 34 | 0 | −258 ± 94 |
| 300 | −197 ± 158 | −227 ± 42 | +20 | −404 ± 163 |
| 600 | −335 ± 270 | −324 ± 50 | +49 | −610 ± 274 |

Between 300 and 600 K the slope is (−610 − (−404))/300 = −0.687 meV/K. The patterns' own slopes in the supercell are −0.408, −0.518 and −0.455 meV/K, with a standard error of 0.032. The errors from the levels, the size and the amplitudes change between those temperatures by 0.053, 0.368 and 0.041 meV/K, and all four in quadrature give ±0.375 meV/K.

If one phonon of energy E did it all, the supercell's shift would be A coth(E/2kT). A least-squares fit to the three temperatures gives A = −110.5 meV and E = 34.9 meV, and misses by at most 9.3 meV. Fitted one at a time, the patterns give 41.4, 24.7 and 39.3 meV, a standard error of 5.3. Fitted in the same way, the wider groups of levels give 35.1. The supercell's mean phonon has 29.1 meV.

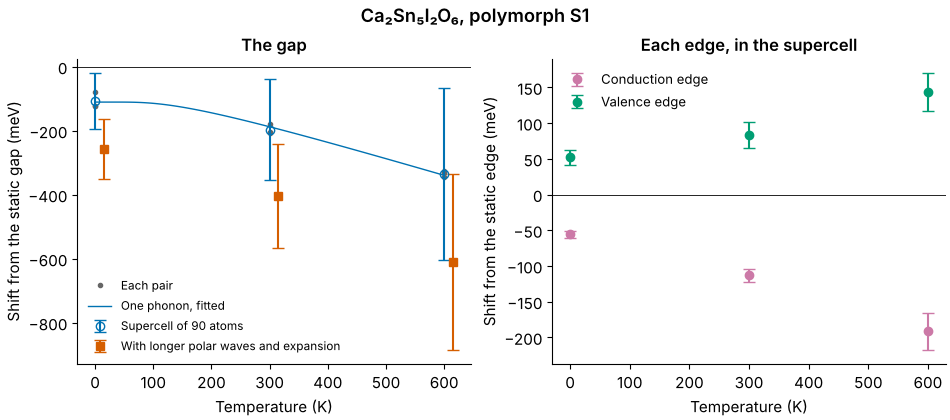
The gap's shift from its value with the atoms at rest, with its error bars (left), and each edge's shift in the main supercell, with its standard error (right). Points of one temperature are set a little apart.

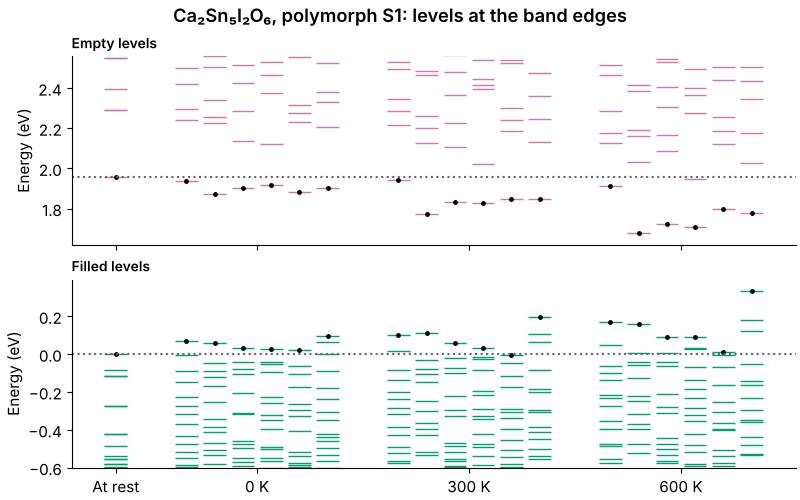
The levels at each band edge's wave vector in the main supercell, at rest and in each displaced arrangement that is used, measured from the highest filled level at rest. Black dots are the means that stand for the edges, and the dotted lines are those at rest.

### Limits

No bar covers the functional's error in the coupling, or the error of the expansion's part. Self-trapping and spin–orbit coupling are left out. Each edge is followed at one wave vector, and another may pass it.

The phonons are those of the potential's own structure, whose atoms lie up to 0.12 Å from DFT's.

Fröhlich's coupling constant is 4.8 for holes and 3.6 for electrons, from the masses at the very edges and summed over all polar phonons (thermally averaged masses and one effective phonon, as used for mobility, give other values). The longer polar waves are taken only to lowest order, which no bar covers.

The longer polar waves' part is for a free electron and a free hole, and would be smaller for a bound pair. Its bar is from halving and doubling the masses.

The expansion by zero-point motion is left out.

### Wall time and hardware

Phonons by finite displacements in PET-MAD, supercells of 90 and 30 atoms: 110 s of wall time on 16 virtual x86-64 CPUs (Intel(R) Xeon(R) Processor), loading included

## Molecular dynamics of Ca2Sn5I2O6, polymorph S1

Classical molecular dynamics in a learned interatomic potential, by velocity Verlet with stochastic rescaling of the velocities and of the cell, which sample the constant-temperature, constant-pressure ensemble. It asks whether the structure survives heat, where it melts, and how its atoms move. The nuclei are classical, which overstates the heat capacity and the expansion of light or stiffly bound atoms near room temperature, and understates their motion. The potential has no explicit electrons. The runs last tens of picoseconds in small boxes, so surviving them shows that nothing happens quickly, and says nothing of slow decomposition.

### The box

Relaxed again in the learned potential, the cell has 30 atoms, with a = 8.277, b = 9.537 and c = 10.300 Å, α = 70.8°, β = 83.7° and γ = 65.5°. Its volume is 23.292 Å³ per atom, 1.1% less than in r²SCAN+rVV10. This is the smallest cell with its shortest edges, and all directions below refer to it.

| Atom | Element | x | y | z |
| --- | --- | --- | --- | --- |
| 1 | O | 0.1259 | 0.0183 | 0.1728 |
| 2 | O | 0.0159 | 0.8372 | 0.6143 |
| 3 | O | 0.6668 | 0.1245 | 0.3512 |
| 4 | O | 0.2663 | 0.7722 | 0.4181 |
| 5 | O | 0.9841 | 0.1628 | 0.3857 |
| 6 | O | 0.3332 | 0.8755 | 0.6488 |
| 7 | O | 0.7337 | 0.2278 | 0.5819 |
| 8 | O | 0.3843 | 0.0548 | 0.2850 |
| 9 | O | 0.2132 | 0.0565 | 0.8394 |
| 10 | O | 0.8741 | 0.9817 | 0.8272 |
| 11 | O | 0.6157 | 0.9452 | 0.7150 |
| 12 | O | 0.7868 | 0.9435 | 0.1606 |
| 13 | Ca | 0.9646 | 0.9257 | 0.3714 |
| 14 | Ca | 0.5000 | 0.0000 | 0.5000 |
| 15 | Ca | 0.0354 | 0.0743 | 0.6286 |
| 16 | Ca | 0.0000 | 0.0000 | 0.0000 |
| 17 | Sn | 0.3796 | 0.8462 | 0.2440 |
| 18 | Sn | 0.2910 | 0.6801 | 0.6256 |
| 19 | Sn | 0.1149 | 0.2263 | 0.2094 |
| 20 | Sn | 0.2085 | 0.2779 | 0.8264 |
| 21 | Sn | 0.4370 | 0.8415 | 0.8370 |
| 22 | Sn | 0.8851 | 0.7737 | 0.7906 |
| 23 | Sn | 0.7915 | 0.7221 | 0.1736 |
| 24 | Sn | 0.6204 | 0.1538 | 0.7560 |
| 25 | Sn | 0.5630 | 0.1585 | 0.1630 |
| 26 | Sn | 0.7090 | 0.3199 | 0.3744 |
| 27 | I | 0.2328 | 0.3397 | 0.5208 |
| 28 | I | 0.2080 | 0.6272 | 0.1262 |
| 29 | I | 0.7920 | 0.3728 | 0.8738 |
| 30 | I | 0.7672 | 0.6603 | 0.4792 |

It was repeated 2×2×2 times, which gives 240 atoms and a box 15.1 Å wide at its narrowest. The time step was 2 fs, set by the lightest atom.

### Heating until it flows

Three independent runs began at 100 K and were heated at 20 K/ps at zero pressure, with the cell free to change size and shape. The first run's table has every element. Each row is a mean over 2 ps. An element's order is the projection of its 20 strongest Bragg amplitudes on those of the crystal at rest, Re Σ F(hkl) F₀(hkl)* / Σ |F₀(hkl)|². Vibration lowers it gently, and melting takes it to 0. Its move is the mean squared shift, in Å², of its atoms' mean positions since two rows before. The order counts as lost from where its mean over the atoms stays under 0.25, which sliding layers or turning groups can bring about too. The box flows from where every element's move stays over 1.5 Å².

| T (K) | Enthalpy (meV/atom) | V (Å³/atom) | O order | Ca order | Sn order | I order | Mean order | O move | Ca move | Sn move | I move |
| --- | --- | --- | --- | --- | --- | --- | --- | --- | --- | --- | --- |
| 120 | 0.0 | 23.440 | 0.99 | 0.99 | 0.99 | 0.98 | 0.99 | 0.00 | 0.00 | 0.00 | 0.00 |
| 160 | 10.0 | 23.242 | 0.99 | 0.99 | 0.99 | 0.98 | 0.99 | 0.00 | 0.00 | 0.00 | 0.00 |
| 200 | 20.3 | 23.249 | 0.98 | 0.99 | 0.98 | 0.97 | 0.98 | 0.00 | 0.00 | 0.00 | 0.00 |
| 240 | 31.2 | 23.631 | 0.97 | 0.98 | 0.97 | 0.97 | 0.97 | 0.00 | 0.00 | 0.00 | 0.00 |
| 280 | 41.1 | 23.792 | 0.97 | 0.98 | 0.97 | 0.95 | 0.97 | 0.00 | 0.00 | 0.00 | 0.00 |
| 320 | 53.1 | 23.762 | 0.97 | 0.97 | 0.96 | 0.94 | 0.96 | 0.00 | 0.00 | 0.00 | 0.00 |
| 360 | 63.3 | 23.814 | 0.96 | 0.97 | 0.96 | 0.93 | 0.96 | 0.00 | 0.00 | 0.00 | 0.00 |
| 400 | 71.7 | 23.876 | 0.95 | 0.97 | 0.96 | 0.93 | 0.95 | 0.00 | 0.00 | 0.00 | 0.00 |
| 440 | 85.1 | 24.065 | 0.95 | 0.96 | 0.94 | 0.92 | 0.95 | 0.00 | 0.00 | 0.00 | 0.01 |
| 480 | 95.4 | 23.974 | 0.95 | 0.96 | 0.95 | 0.92 | 0.95 | 0.00 | 0.00 | 0.00 | 0.01 |
| 520 | 110.6 | 24.225 | 0.93 | 0.95 | 0.93 | 0.90 | 0.93 | 0.01 | 0.01 | 0.01 | 0.01 |
| 560 | 119.3 | 24.138 | 0.93 | 0.95 | 0.93 | 0.88 | 0.92 | 0.00 | 0.00 | 0.01 | 0.01 |
| 600 | 128.1 | 24.142 | 0.92 | 0.94 | 0.92 | 0.86 | 0.92 | 0.01 | 0.01 | 0.01 | 0.02 |
| 640 | 137.6 | 23.783 | 0.92 | 0.94 | 0.92 | 0.85 | 0.91 | 0.01 | 0.01 | 0.01 | 0.02 |
| 680 | 150.9 | 23.800 | 0.90 | 0.93 | 0.91 | 0.84 | 0.90 | 0.01 | 0.01 | 0.01 | 0.02 |
| 720 | 162.2 | 24.127 | 0.89 | 0.92 | 0.89 | 0.82 | 0.88 | 0.01 | 0.01 | 0.02 | 0.02 |
| 760 | 170.0 | 24.237 | 0.89 | 0.92 | 0.88 | 0.81 | 0.88 | 0.00 | 0.00 | 0.01 | 0.01 |
| 800 | 189.1 | 24.465 | 0.83 | 0.89 | 0.84 | 0.78 | 0.84 | 0.03 | 0.02 | 0.03 | 0.04 |
| 840 | 197.0 | 24.423 | 0.84 | 0.89 | 0.85 | 0.78 | 0.84 | 0.03 | 0.03 | 0.04 | 0.05 |
| 880 | 203.5 | 24.284 | 0.85 | 0.90 | 0.87 | 0.79 | 0.86 | 0.03 | 0.02 | 0.03 | 0.04 |
| 920 | 218.0 | 24.384 | 0.82 | 0.89 | 0.84 | 0.76 | 0.83 | 0.01 | 0.01 | 0.02 | 0.03 |
| 960 | 242.3 | 24.589 | 0.81 | 0.87 | 0.79 | 0.72 | 0.80 | 0.04 | 0.03 | 0.06 | 0.06 |
| 1000 | 244.1 | 24.695 | 0.80 | 0.88 | 0.81 | 0.72 | 0.81 | 0.02 | 0.01 | 0.03 | 0.05 |
| 1040 | 262.8 | 25.073 | 0.81 | 0.88 | 0.83 | 0.72 | 0.81 | 0.06 | 0.04 | 0.07 | 0.06 |
| 1080 | 266.1 | 25.126 | 0.76 | 0.83 | 0.74 | 0.67 | 0.75 | 0.10 | 0.09 | 0.11 | 0.12 |
| 1120 | 274.9 | 24.906 | 0.82 | 0.87 | 0.79 | 0.71 | 0.80 | 0.04 | 0.04 | 0.05 | 0.06 |
| 1160 | 283.6 | 25.249 | 0.61 | 0.72 | 0.61 | 0.58 | 0.62 | 0.70 | 0.69 | 0.75 | 0.62 |
| 1200 | 298.1 | 24.884 | 0.81 | 0.87 | 0.82 | 0.69 | 0.81 | 0.03 | 0.03 | 0.04 | 0.07 |
| 1240 | 317.6 | 24.770 | 0.68 | 0.81 | 0.70 | 0.66 | 0.70 | 0.75 | 0.74 | 0.79 | 0.62 |
| 1280 | 315.6 | 25.130 | 0.80 | 0.86 | 0.81 | 0.71 | 0.80 | 0.04 | 0.03 | 0.06 | 0.08 |
| 1320 | 330.4 | 25.328 | 0.78 | 0.86 | 0.79 | 0.70 | 0.78 | 0.13 | 0.10 | 0.17 | 0.15 |
| 1360 | 351.6 | 25.149 | 0.76 | 0.85 | 0.78 | 0.65 | 0.76 | 0.06 | 0.04 | 0.08 | 0.08 |
| 1400 | 355.4 | 24.399 | 0.76 | 0.85 | 0.81 | 0.63 | 0.77 | 0.14 | 0.08 | 0.13 | 0.17 |
| 1440 | 372.6 | 24.950 | 0.77 | 0.84 | 0.77 | 0.65 | 0.76 | 0.07 | 0.04 | 0.07 | 0.10 |
| 1480 | 388.3 | 25.106 | 0.76 | 0.84 | 0.76 | 0.66 | 0.76 | 0.17 | 0.11 | 0.17 | 0.18 |
| 1520 | 395.9 | 25.720 | 0.72 | 0.81 | 0.71 | 0.61 | 0.71 | 0.17 | 0.14 | 0.19 | 0.17 |
| 1560 | 407.8 | 25.703 | 0.72 | 0.81 | 0.70 | 0.63 | 0.71 | 0.07 | 0.05 | 0.09 | 0.12 |
| 1600 | 415.7 | 25.933 | 0.68 | 0.79 | 0.68 | 0.58 | 0.68 | 0.07 | 0.05 | 0.09 | 0.15 |
| 1640 | 455.3 | 26.777 | 0.60 | 0.73 | 0.61 | 0.47 | 0.60 | 0.30 | 0.18 | 0.30 | 0.71 |
| 1680 | 498.3 | 26.789 | 0.51 | 0.62 | 0.53 | 0.39 | 0.52 | 0.80 | 0.55 | 0.67 | 1.63 |
| 1720 | 532.3 | 27.417 | 0.37 | 0.51 | 0.33 | 0.24 | 0.36 | 1.61 | 0.81 | 1.25 | 3.41 |
| 1760 | 548.7 | 27.736 | 0.22 | 0.31 | 0.23 | 0.16 | 0.23 | 2.47 | 1.88 | 2.22 | 5.16 |
| 1800 | 592.4 | 28.484 | 0.19 | 0.30 | 0.21 | 0.09 | 0.20 | 3.22 | 2.26 | 3.25 | 10.18 |
| 1840 | 636.9 | 28.911 | 0.06 | 0.14 | 0.07 | 0.04 | 0.07 | 5.60 | 4.69 | 6.40 | 14.48 |
| 1880 | 676.6 | 29.753 | 0.07 | 0.05 | 0.02 | 0.00 | 0.04 | 6.06 | 4.90 | 5.65 | 9.17 |
| 1920 | 715.1 | 30.679 | 0.03 | 0.04 | 0.00 | -0.01 | 0.02 | 9.05 | 7.77 | 8.78 | 12.91 |
| 1960 | 726.6 | 31.874 | 0.04 | 0.00 | -0.01 | 0.00 | 0.01 | 11.54 | 11.64 | 12.78 | 22.33 |
| 2000 | 732.3 | 32.046 | 0.01 | 0.01 | 0.01 | 0.01 | 0.01 | 10.95 | 12.52 | 11.10 | 25.29 |

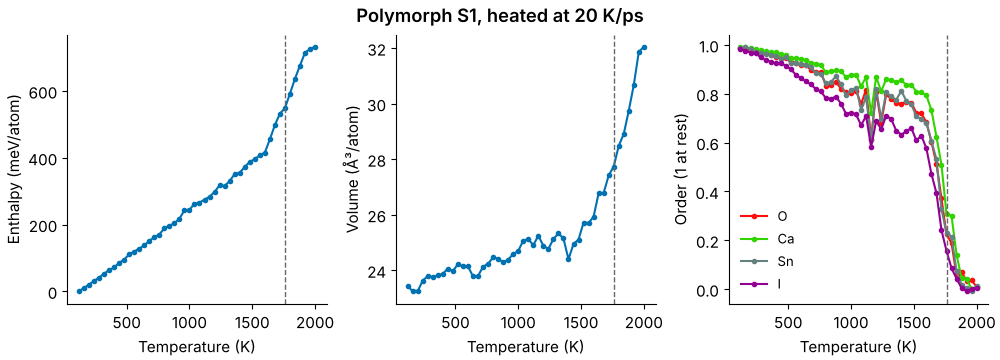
The enthalpy (from the first point), volume and each element's order as polymorph S1 is heated at 20 K/ps in the learned potential. The dashed line, at 1760 K, is where the order's mean over the atoms falls under 0.25 for good.

Heated at 20 K/ps, the crystal lost its order at about 1760 K and flowed from there. A perfect crystal with no surface superheats at this rate, so it would melt below where it flowed.

Another run, with the order's mean over the atoms, and the least move among the elements:

| T (K) | Enthalpy (meV/atom) | V (Å³/atom) | Mean order | Move |
| --- | --- | --- | --- | --- |
| 120 | 0.0 | 23.442 | 0.98 | 0.00 |
| 160 | 8.6 | 23.559 | 0.97 | 0.00 |
| 200 | 19.0 | 23.567 | 0.97 | 0.00 |
| 240 | 30.4 | 23.483 | 0.97 | 0.00 |
| 280 | 36.9 | 23.569 | 0.96 | 0.00 |
| 320 | 52.3 | 23.575 | 0.96 | 0.01 |
| 360 | 64.1 | 23.644 | 0.95 | 0.00 |
| 400 | 73.2 | 23.865 | 0.94 | 0.01 |
| 440 | 84.2 | 24.036 | 0.91 | 0.01 |
| 480 | 97.5 | 23.956 | 0.91 | 0.01 |
| 520 | 111.4 | 23.960 | 0.90 | 0.01 |
| 560 | 117.2 | 24.005 | 0.90 | 0.00 |
| 600 | 123.2 | 24.038 | 0.89 | 0.01 |
| 640 | 138.3 | 24.282 | 0.89 | 0.02 |
| 680 | 154.0 | 23.841 | 0.91 | 0.01 |
| 720 | 163.7 | 24.077 | 0.90 | 0.01 |
| 760 | 174.5 | 24.350 | 0.90 | 0.02 |
| 800 | 181.0 | 24.092 | 0.89 | 0.01 |
| 840 | 190.3 | 24.417 | 0.88 | 0.01 |
| 880 | 197.9 | 24.288 | 0.85 | 0.02 |
| 920 | 210.6 | 24.239 | 0.84 | 0.02 |
| 960 | 229.0 | 24.728 | 0.84 | 0.01 |
| 1000 | 242.9 | 24.671 | 0.84 | 0.02 |
| 1040 | 247.2 | 24.646 | 0.84 | 0.04 |
| 1080 | 268.2 | 25.041 | 0.81 | 0.06 |
| 1120 | 269.5 | 25.216 | 0.82 | 0.02 |
| 1160 | 279.5 | 24.936 | 0.84 | 0.04 |
| 1200 | 300.7 | 25.536 | 0.82 | 0.03 |
| 1240 | 310.7 | 25.850 | 0.83 | 0.02 |
| 1280 | 326.5 | 25.921 | 0.79 | 0.02 |
| 1320 | 337.1 | 25.802 | 0.77 | 0.03 |
| 1360 | 354.9 | 25.728 | 0.72 | 0.05 |
| 1400 | 358.4 | 25.305 | 0.75 | 0.06 |
| 1440 | 373.1 | 24.971 | 0.73 | 0.10 |
| 1480 | 389.0 | 25.432 | 0.72 | 0.11 |
| 1520 | 401.3 | 25.242 | 0.70 | 0.09 |
| 1560 | 428.9 | 25.383 | 0.64 | 0.09 |
| 1600 | 443.7 | 25.644 | 0.61 | 0.08 |
| 1640 | 466.1 | 25.979 | 0.62 | 0.30 |
| 1680 | 476.0 | 26.833 | 0.51 | 0.26 |
| 1720 | 517.5 | 27.479 | 0.26 | 1.07 |
| 1760 | 596.5 | 27.490 | 0.17 | 1.86 |
| 1800 | 609.3 | 27.340 | 0.06 | 3.70 |
| 1840 | 634.7 | 27.997 | 0.02 | 4.54 |
| 1880 | 662.4 | 27.736 | 0.03 | 5.08 |
| 1920 | 669.1 | 28.662 | 0.05 | 5.11 |

Another run, with the order's mean over the atoms, and the least move among the elements:

| T (K) | Enthalpy (meV/atom) | V (Å³/atom) | Mean order | Move |
| --- | --- | --- | --- | --- |
| 120 | 0.0 | 23.341 | 0.98 | 0.00 |
| 160 | 9.9 | 23.582 | 0.98 | 0.00 |
| 200 | 21.3 | 23.561 | 0.97 | 0.00 |
| 240 | 29.3 | 23.473 | 0.97 | 0.00 |
| 280 | 41.0 | 23.532 | 0.97 | 0.00 |
| 320 | 49.9 | 23.726 | 0.96 | 0.00 |
| 360 | 62.6 | 23.790 | 0.95 | 0.00 |
| 400 | 70.1 | 23.518 | 0.95 | 0.00 |
| 440 | 81.2 | 23.852 | 0.95 | 0.01 |
| 480 | 95.8 | 24.019 | 0.94 | 0.00 |
| 520 | 106.8 | 23.740 | 0.93 | 0.00 |
| 560 | 114.7 | 23.747 | 0.93 | 0.01 |
| 600 | 134.1 | 23.848 | 0.92 | 0.01 |
| 640 | 141.6 | 23.970 | 0.91 | 0.00 |
| 680 | 146.7 | 24.117 | 0.91 | 0.01 |
| 720 | 151.2 | 24.377 | 0.91 | 0.01 |
| 760 | 174.0 | 24.254 | 0.89 | 0.01 |
| 800 | 184.3 | 24.538 | 0.89 | 0.01 |
| 840 | 194.0 | 24.483 | 0.89 | 0.00 |
| 880 | 201.3 | 24.337 | 0.87 | 0.01 |
| 920 | 217.9 | 24.110 | 0.85 | 0.02 |
| 960 | 226.4 | 24.087 | 0.82 | 0.02 |
| 1000 | 231.0 | 24.460 | 0.82 | 0.01 |
| 1040 | 245.0 | 24.582 | 0.84 | 0.03 |
| 1080 | 260.1 | 24.211 | 0.85 | 0.05 |
| 1120 | 277.5 | 24.802 | 0.80 | 0.04 |
| 1160 | 289.1 | 24.540 | 0.79 | 0.02 |
| 1200 | 290.8 | 24.832 | 0.79 | 0.02 |
| 1240 | 294.2 | 24.758 | 0.79 | 0.06 |
| 1280 | 319.6 | 24.372 | 0.80 | 0.04 |
| 1320 | 348.6 | 25.353 | 0.76 | 0.06 |
| 1360 | 353.3 | 24.870 | 0.73 | 0.04 |
| 1400 | 373.1 | 24.366 | 0.73 | 0.07 |
| 1440 | 394.7 | 24.544 | 0.68 | 0.11 |
| 1480 | 401.4 | 24.935 | 0.63 | 0.16 |
| 1520 | 412.9 | 24.482 | 0.60 | 0.12 |
| 1560 | 418.9 | 25.102 | 0.66 | 0.14 |
| 1600 | 440.5 | 26.031 | 0.69 | 0.14 |
| 1640 | 465.0 | 26.673 | 0.61 | 0.13 |
| 1680 | 425.3 | 25.924 | 0.60 | 0.10 |
| 1720 | 469.5 | 25.798 | 0.57 | 0.26 |
| 1760 | 502.0 | 25.814 | 0.49 | 0.26 |
| 1800 | 561.9 | 26.703 | 0.36 | 0.74 |
| 1840 | 605.4 | 28.007 | 0.17 | 2.61 |
| 1880 | 633.1 | 28.833 | 0.05 | 4.35 |
| 1920 | 656.6 | 29.309 | 0.04 | 5.23 |
| 1960 | 694.1 | 29.043 | 0.01 | 6.37 |
| 2000 | 694.1 | 28.528 | 0.02 | 7.67 |
| 2040 | 721.7 | 28.282 | 0.00 | 10.71 |

Read in the same way, the runs give:

| Run | Order lost (K) | Flows (K) |
| --- | --- | --- |
| 1 | 1760 | 1760 |
| 2 | 1760 | 1760 |
| 3 | 1840 | 1840 |

Over 3 independent heating runs the order was lost at 1787 ± 27 K. That error is the runs' scatter, and leaves out the potential's own. It is the standard error of the mean, or half the step between rows if that is larger.

### The crystal beside its own melt

A second copy of the box was melted, and cooled to 1280 K. That melt and the crystal were each followed there for 8 ps at zero pressure. The enthalpy is from the crystal at rest. Errors are from five blocks, and are doubled, since blocks so short are correlated.

|  | Enthalpy (meV/atom) | V (Å³/atom) |
| --- | --- | --- |
| Crystal | 362.3 ± 6.4 | 24.870 ± 0.190 |
| Melt | 492.5 ± 7.6 | 27.391 ± 0.222 |

So the heat of melting at that temperature is 492.5 − 362.3 = 130 ± 10 meV per atom, and the volume changes by 27.391/24.870 − 1 = 10%. A melt that is thick at that temperature may not have had time to settle, which those errors leave out.

A surface takes away the barrier to melting, so such a melt was stacked on a slab of the crystal 34.2 Å thick, cut across the b axis where that leaves the least dipole. That gave 720 atoms, 53.9 Å long, with two interfaces of 352 Å². Copies settled for 4 ps at each temperature and then ran for 40 ps at zero pressure. Melting takes up heat and freezing gives it out, so the enthalpy shows which side grows. The table has it in meV per atom, from the mean of each run's first three values.

| Time (ps) | 1030 K | 1160 K | 1290 K | 1420 K | 1550 K | 1670 K |
| --- | --- | --- | --- | --- | --- | --- |
| 1 | -2.2 | -0.7 | 6.2 | 0.5 | -1.4 | 4.0 |
| 3 | 4.0 | -3.7 | -5.6 | -3.4 | 6.0 | -2.4 |
| 5 | -1.7 | 4.4 | -0.6 | 3.0 | -4.5 | -1.6 |
| 7 | 0.2 | -2.8 | -11.2 | 6.2 | 14.3 | 30.8 |
| 9 | -0.2 | -2.9 | -4.1 | -3.1 | 5.1 | 22.5 |
| 11 | 1.5 | -6.7 | -4.8 | -0.4 | 2.5 | 35.9 |
| 13 | -11.7 | -7.9 | -8.1 | 5.4 | 2.4 | 24.9 |
| 15 | -16.4 | -1.7 | -8.3 | -0.3 | 4.0 | 32.0 |
| 17 | -10.1 | -2.2 | -13.3 | 4.5 | 11.3 | 26.8 |
| 19 | -5.2 | 0.1 | -7.4 | -2.6 | 10.8 | 44.1 |
| 21 | -10.5 | -7.9 | -14.4 | -5.5 | 18.5 | 47.4 |
| 23 | -14.1 | -4.0 | -10.9 | 8.5 | 29.2 | 39.8 |
| 25 | -12.8 | -7.0 | -8.1 | 1.7 | 15.5 | 48.4 |
| 27 | -12.3 | 2.9 | -8.2 | -11.5 | 29.1 | 61.7 |
| 29 | -7.3 | -8.7 | -7.8 | 2.0 | 23.3 | 65.5 |
| 31 | -6.1 | -4.1 | -15.9 | 4.8 | 20.9 | 58.1 |
| 33 | -9.1 | -5.9 | -12.7 | -1.6 | 26.4 | 59.4 |
| 35 | -9.6 | -9.9 | -9.6 | -2.6 | 36.8 | 76.7 |
| 37 | -7.3 | -9.3 | -7.4 | -2.9 | 49.0 | 83.2 |
| 39 | -16.1 | -6.9 | -9.7 | 2.4 | 41.2 | 83.7 |

The mean of the last three values, over the heat of melting of 130 meV per atom, is the run's rise, which is about the share of the box that melted between those times. It misses what melted sooner, so it can be small in a hot run whose slab has gone. Its error is from the scatter between successive values, taken 1.6 times since they are correlated. The table also gives the share of each element's atoms in the slab that ended within 1.5 Å of where they began, and the share of the melt's atoms within 0.7 Å of the crystal's lattice, carried on beyond its faces, at the start and at the end. A run melts if its rise is over 6% and over twice its error. If instead no element kept 30% of its places, its slab counts as gone, by melting while it settled, provided that a colder run melted. Otherwise it has only left its places, as sliding would do too. It grows if half the melt ends on the lattice, or if the enthalpy fell by 6% and the share on the lattice rose by 10 points, since a cold melt also gives out heat by relaxing.

| T (K) | Rise (%) | O kept (%) | Ca kept (%) | Sn kept (%) | I kept (%) | Melt on the lattice (%) | Verdict |
| --- | --- | --- | --- | --- | --- | --- | --- |
| 1030 | -8 ± 4 | 50 | 50 | 50 | 50 | 2 to 1 | steady |
| 1160 | -7 ± 4 | 100 | 100 | 100 | 95 | 2 to 3 | steady |
| 1290 | -7 ± 4 | 50 | 50 | 51 | 50 | 1 to 1 | steady |
| 1420 | -1 ± 5 | 39 | 48 | 40 | 33 | 3 to 1 | steady |
| 1550 | 33 ± 6 | 28 | 39 | 33 | 17 | 2 to 1 | melts |
| 1670 | 62 ± 8 | 2 | 5 | 4 | 6 | 2 to 1 | melts |

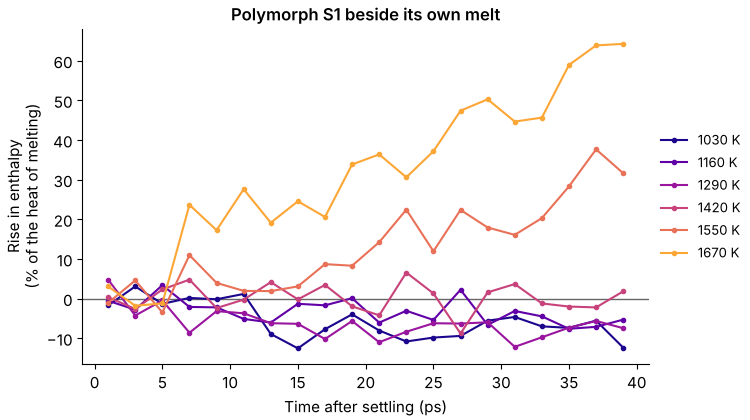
The enthalpy of a box of polymorph S1 and its melt against time, at 6 temperatures, from each run's start and as a share of the heat of melting. A rising line is melting, and a falling one is growth or a relaxing melt. A level line is a slab that neither melts nor grows, or one that has already gone.

Beside its own melt it melted from 1550 K, and at 1420 K did not clearly melt in 40 ps. It was never seen to grow, so the melting point may be well below 1550 K, and below runs in which the slab stood. A complex crystal grows far more slowly than it melts, and a slab this thin can melt a little below the bulk. This is melting to a liquid of the same composition, and a real sample may first split into other compounds, which takes longer than any of these runs.

### Runs at fixed temperatures

Independent runs began from the crystal at rest. Each settled for 10 ps and was measured for 20 ps at zero pressure, and then ran for 20 ps in its mean cell with a weak thermostat, so that the vibrations are undisturbed. The temperatures were chosen from the runs above. The enthalpy is measured from the crystal at rest, and errors are from five blocks.

| T set (K) | T found (K) | Enthalpy (meV/atom) | V (Å³/atom) | a (Å) | b (Å) | c (Å) | α (°) | β (°) | γ (°) |
| --- | --- | --- | --- | --- | --- | --- | --- | --- | --- |
| 300 | 302 | 79.6 ± 0.8 | 23.621 ± 0.040 | 8.334 ± 0.009 | 9.513 ± 0.010 | 10.314 ± 0.009 | 72.41 ± 0.31 | 83.39 ± 0.05 | 65.42 ± 0.15 |
| 575 | 567 | 151.2 ± 1.5 | 24.157 ± 0.093 | 8.342 ± 0.008 | 9.679 ± 0.035 | 10.325 ± 0.007 | 72.51 ± 0.54 | 83.57 ± 0.17 | 65.77 ± 0.36 |
| 850 | 851 | 230.0 ± 3.6 | 24.316 ± 0.112 | 8.420 ± 0.021 | 9.617 ± 0.025 | 10.382 ± 0.024 | 72.97 ± 0.34 | 83.79 ± 0.13 | 65.21 ± 0.35 |
| 1150 | 1125 | 309.9 ± 3.0 | 24.847 ± 0.284 | 8.446 ± 0.013 | 9.686 ± 0.041 | 10.419 ± 0.047 | 74.03 ± 0.69 | 84.13 ± 0.14 | 65.53 ± 0.18 |
| 1425 | 1439 | 413.0 ± 6.5 | 25.834 ± 0.279 | 8.553 ± 0.024 | 9.901 ± 0.065 | 10.418 ± 0.031 | 73.96 ± 0.32 | 83.70 ± 0.17 | 66.11 ± 0.44 |

A run that is still changing shows a drift. These are successive tenths of each measured stretch, as the enthalpy in meV per atom and V in Å³ per atom.

| Tenth | 300 K | 575 K | 850 K | 1150 K | 1425 K |
| --- | --- | --- | --- | --- | --- |
| 1 | 80.9, 23.544 | 146.4, 24.054 | 226.9, 24.481 | 294.2, 24.375 | 400.6, 25.182 |
| 2 | 80.1, 23.387 | 152.5, 23.748 | 217.5, 24.655 | 307.3, 24.241 | 400.5, 24.646 |
| 3 | 78.4, 23.504 | 149.6, 23.973 | 218.6, 23.982 | 308.3, 23.984 | 418.5, 25.614 |
| 4 | 77.4, 23.755 | 157.7, 23.990 | 237.9, 24.331 | 320.9, 24.389 | 415.8, 26.109 |
| 5 | 78.2, 23.751 | 156.1, 24.191 | 241.5, 24.766 | 310.0, 24.524 | 432.4, 26.643 |
| 6 | 78.5, 23.576 | 152.3, 24.427 | 241.9, 24.447 | 308.4, 25.008 | 428.6, 26.308 |
| 7 | 82.8, 23.665 | 148.2, 24.440 | 236.8, 24.184 | 311.3, 25.327 | 428.1, 26.267 |
| 8 | 82.1, 23.656 | 144.3, 24.316 | 231.9, 24.158 | 302.1, 25.299 | 413.9, 26.384 |
| 9 | 76.8, 23.723 | 150.2, 24.137 | 222.8, 24.257 | 316.1, 25.706 | 395.4, 25.973 |
| 10 | 81.0, 23.647 | 154.8, 24.291 | 224.7, 23.898 | 320.2, 25.619 | 396.4, 25.215 |

Straight lines were put through the runs at 300, 575, 850 and 1150 K. They take the two coldest runs, and further ones for as long as the framework stands, no element diffuses and the relaxed frame stays within 3 meV per atom of the coldest's (below). A line's slope is Σ (T − T̄) y / Σ (T − T̄)², where T is the temperature found and Σ (T − T̄)² = 379013 K². With y = ln V, the volume's expansion is 21.758/379013 = 57 ± 13 × 10⁻⁶/K. The same for a, b and c gives 18 ± 4, 17 ± 11 and 13 ± 5 × 10⁻⁶/K. With y the enthalpy in meV, the heat capacity is 105971/379013 = 0.2796 meV/K per atom, or 3.24 ± 0.04 k. The errors are from the blocks' errors, or from the points' scatter about the line where that is larger. These are means over that range with classical nuclei, and a classical harmonic crystal has exactly 3 k.

### Whether it survives

The last frame of each run was relaxed at 0 K, cell and all. A crystal that only vibrated returns to its starting energy, one that gathered defects ends above it, and an end below it is a lower structure or distortion that this box can hold. The framework counts as standing if the order's mean over the atoms is over 0.2 and some element's is over 0.3.

| T (K) | O order | Ca order | Sn order | I order | Mean order | Relaxed energy (meV/atom) | Relaxed V (Å³/atom) | Atoms off their sites |
| --- | --- | --- | --- | --- | --- | --- | --- | --- |
| 300 | 0.97 | 0.97 | 0.96 | 0.92 | 0.96 | 0.0 | 23.304 | 0 |
| 575 | 0.94 | 0.95 | 0.93 | 0.88 | 0.93 | 0.0 | 23.308 | 0 |
| 850 | 0.86 | 0.90 | 0.87 | 0.80 | 0.86 | 0.0 | 23.311 | 0 |
| 1150 | 0.83 | 0.88 | 0.81 | 0.74 | 0.82 | 0.0 | 23.306 | 0 |
| 1425 | 0.58 | 0.73 | 0.62 | 0.53 | 0.61 | 17.1 | 23.241 | 6 O, 2 Sn, 2 I |

The framework stood for 50 ps at 300, 575, 850, 1150 and 1425 K. Relaxed at 0 K, the last frame from 300, 575, 850 and 1150 K returned to the starting structure. That from 1425 K ended 17.1 meV per atom above the starting structure, with 10 atoms more than 0.7 Å from any starting site of their element. Most I atoms were at some time over 1 Å from their first site at 1425 K, though no D was resolved. Wide swings, groups that turn or tilt, and a few hops can each do that. No element's own diffusion was resolved while the framework stood.

### Thermal motion

The atoms' paths were followed over the last 40 ps of each run.

The mean squared displacement of O, in Å²:

| Time (ps) | 300 K | 575 K | 850 K | 1150 K | 1425 K |
| --- | --- | --- | --- | --- | --- |
| 0.05 | 0.040 | 0.077 | 0.122 | 0.171 | 0.217 |
| 0.10 | 0.050 | 0.096 | 0.157 | 0.226 | 0.304 |
| 0.15 | 0.067 | 0.126 | 0.205 | 0.289 | 0.390 |
| 0.25 | 0.085 | 0.159 | 0.264 | 0.374 | 0.523 |
| 0.45 | 0.106 | 0.194 | 0.323 | 0.459 | 0.673 |
| 0.75 | 0.114 | 0.213 | 0.352 | 0.517 | 0.824 |
| 1.35 | 0.120 | 0.204 | 0.327 | 0.525 | 0.942 |
| 2.30 | 0.119 | 0.209 | 0.337 | 0.578 | 1.036 |
| 4.00 | 0.085 | 0.174 | 0.294 | 0.574 | 1.020 |
| 6.00 | 0.116 | 0.205 | 0.324 | 0.564 | 1.025 |
| 8.00 | 0.107 | 0.196 | 0.322 | 0.569 | 1.078 |
| 10.00 | 0.100 | 0.202 | 0.321 | 0.522 | 1.149 |
| 12.00 | 0.120 | 0.210 | 0.307 | 0.632 | 1.232 |
| 14.00 | 0.092 | 0.209 | 0.347 | 0.548 | 1.148 |
| 16.00 | 0.123 | 0.185 | 0.312 | 0.582 | 1.136 |

The mean squared displacement of Ca, in Å²:

| Time (ps) | 300 K | 575 K | 850 K | 1150 K | 1425 K |
| --- | --- | --- | --- | --- | --- |
| 0.05 | 0.032 | 0.062 | 0.094 | 0.127 | 0.159 |
| 0.10 | 0.052 | 0.104 | 0.166 | 0.234 | 0.309 |
| 0.15 | 0.050 | 0.101 | 0.170 | 0.248 | 0.349 |
| 0.25 | 0.070 | 0.131 | 0.218 | 0.311 | 0.437 |
| 0.45 | 0.083 | 0.151 | 0.255 | 0.367 | 0.534 |
| 0.75 | 0.089 | 0.163 | 0.278 | 0.416 | 0.647 |
| 1.35 | 0.103 | 0.176 | 0.276 | 0.453 | 0.745 |
| 2.30 | 0.097 | 0.174 | 0.281 | 0.503 | 0.809 |
| 4.00 | 0.068 | 0.146 | 0.244 | 0.491 | 0.755 |
| 6.00 | 0.093 | 0.168 | 0.259 | 0.490 | 0.704 |
| 8.00 | 0.087 | 0.160 | 0.275 | 0.484 | 0.735 |
| 10.00 | 0.084 | 0.172 | 0.263 | 0.423 | 0.817 |
| 12.00 | 0.096 | 0.175 | 0.265 | 0.536 | 0.858 |
| 14.00 | 0.075 | 0.163 | 0.270 | 0.451 | 0.737 |
| 16.00 | 0.094 | 0.159 | 0.268 | 0.493 | 0.773 |

The mean squared displacement of Sn, in Å²:

| Time (ps) | 300 K | 575 K | 850 K | 1150 K | 1425 K |
| --- | --- | --- | --- | --- | --- |
| 0.05 | 0.014 | 0.026 | 0.040 | 0.053 | 0.067 |
| 0.10 | 0.043 | 0.077 | 0.121 | 0.161 | 0.206 |
| 0.15 | 0.068 | 0.123 | 0.196 | 0.263 | 0.344 |
| 0.25 | 0.094 | 0.168 | 0.276 | 0.375 | 0.518 |
| 0.45 | 0.123 | 0.216 | 0.358 | 0.489 | 0.712 |
| 0.75 | 0.130 | 0.237 | 0.387 | 0.560 | 0.892 |
| 1.35 | 0.126 | 0.212 | 0.336 | 0.545 | 0.984 |
| 2.30 | 0.126 | 0.220 | 0.358 | 0.601 | 1.042 |
| 4.00 | 0.090 | 0.179 | 0.310 | 0.596 | 0.996 |
| 6.00 | 0.123 | 0.215 | 0.339 | 0.604 | 0.945 |
| 8.00 | 0.115 | 0.207 | 0.343 | 0.602 | 1.004 |
| 10.00 | 0.107 | 0.214 | 0.337 | 0.541 | 1.057 |
| 12.00 | 0.131 | 0.224 | 0.318 | 0.678 | 1.097 |
| 14.00 | 0.104 | 0.220 | 0.362 | 0.575 | 1.007 |
| 16.00 | 0.137 | 0.197 | 0.326 | 0.614 | 1.002 |

The mean squared displacement of I, in Å²:

| Time (ps) | 300 K | 575 K | 850 K | 1150 K | 1425 K |
| --- | --- | --- | --- | --- | --- |
| 0.05 | 0.015 | 0.026 | 0.043 | 0.055 | 0.070 |
| 0.10 | 0.054 | 0.093 | 0.152 | 0.196 | 0.251 |
| 0.15 | 0.102 | 0.179 | 0.291 | 0.378 | 0.490 |
| 0.25 | 0.183 | 0.323 | 0.528 | 0.702 | 0.953 |
| 0.45 | 0.243 | 0.412 | 0.664 | 0.906 | 1.365 |
| 0.75 | 0.236 | 0.389 | 0.626 | 0.885 | 1.407 |
| 1.35 | 0.219 | 0.345 | 0.552 | 0.803 | 1.411 |
| 2.30 | 0.227 | 0.357 | 0.584 | 0.855 | 1.492 |
| 4.00 | 0.163 | 0.308 | 0.537 | 0.898 | 1.494 |
| 6.00 | 0.220 | 0.359 | 0.563 | 0.901 | 1.472 |
| 8.00 | 0.206 | 0.344 | 0.538 | 0.929 | 1.495 |
| 10.00 | 0.190 | 0.366 | 0.560 | 0.880 | 1.508 |
| 12.00 | 0.223 | 0.348 | 0.543 | 0.960 | 1.575 |
| 14.00 | 0.183 | 0.352 | 0.590 | 0.966 | 1.426 |
| 16.00 | 0.233 | 0.341 | 0.553 | 0.895 | 1.485 |

U is the variance of an atom's position along one direction, for the atoms that kept to one site, with their mean position over each picosecond within 1 Å of it, and B = 8π²U is the thermal factor that diffraction would measure. Their errors are from the scatter among copies of one site, and from how far the run was off its temperature, and are doubled, since the copies don't move independently. The counts and the furthest move compare an atom's mean position in the last picosecond with that in the first, so they leave out vibration and fast turning. D is a sixth of the slope of the mean squared displacement, between a tenth and four tenths of the run. It is resolved if it's over three times its error, from resampling the atoms, and ten atoms went beyond 2 Å, or if it's over twice its error and five went beyond 6 Å. The element then diffuses if two went beyond 6 Å, and otherwise D is an upper limit. Short of that, it changes place if any atom went beyond 2 Å, and strays if over a quarter of its atoms didn't keep to one site. Otherwise it vibrates, off its site if half its atoms ended over 0.5 Å from any.

| T (K) | Element | Atoms | Kept one site | Median from a site (Å) | U (Å²) | B (Å²) | Over 2 Å | Over 6 Å | Furthest (Å) | D (cm²/s) | Verdict |
| --- | --- | --- | --- | --- | --- | --- | --- | --- | --- | --- | --- |
| 300 | O | 96 | 96 | 0.07 | 0.0179 ± 0.0003 | 1.41 ± 0.02 | 0 | 0 | 0.3 | not resolved | vibrates |
| 300 | Ca | 32 | 32 | 0.06 | 0.0145 ± 0.0003 | 1.14 ± 0.03 | 0 | 0 | 0.2 | not resolved | vibrates |
| 300 | Sn | 80 | 80 | 0.10 | 0.0194 ± 0.0004 | 1.53 ± 0.03 | 0 | 0 | 0.3 | not resolved | vibrates |
| 300 | I | 32 | 32 | 0.11 | 0.0342 ± 0.0015 | 2.70 ± 0.12 | 0 | 0 | 0.6 | not resolved | vibrates |
| 575 | O | 96 | 96 | 0.08 | 0.0326 ± 0.0010 | 2.57 ± 0.08 | 0 | 0 | 0.2 | not resolved | vibrates |
| 575 | Ca | 32 | 32 | 0.06 | 0.0266 ± 0.0008 | 2.10 ± 0.06 | 0 | 0 | 0.1 | not resolved | vibrates |
| 575 | Sn | 80 | 80 | 0.10 | 0.0347 ± 0.0011 | 2.74 ± 0.09 | 0 | 0 | 0.2 | not resolved | vibrates |
| 575 | I | 32 | 32 | 0.14 | 0.0568 ± 0.0023 | 4.48 ± 0.18 | 0 | 0 | 0.2 | not resolved | vibrates |
| 850 | O | 96 | 96 | 0.14 | 0.0529 ± 0.0007 | 4.18 ± 0.06 | 0 | 0 | 0.5 | not resolved | vibrates |
| 850 | Ca | 32 | 32 | 0.11 | 0.0434 ± 0.0007 | 3.43 ± 0.05 | 0 | 0 | 0.3 | not resolved | vibrates |
| 850 | Sn | 80 | 80 | 0.16 | 0.0560 ± 0.0012 | 4.42 ± 0.10 | 0 | 0 | 0.6 | not resolved | vibrates |
| 850 | I | 32 | 32 | 0.18 | 0.0923 ± 0.0025 | 7.29 ± 0.20 | 0 | 0 | 0.5 | not resolved | vibrates |
| 1150 | O | 96 | 95 | 0.31 | 0.0897 ± 0.0040 | 7.08 ± 0.32 | 0 | 0 | 0.5 | not resolved | vibrates |
| 1150 | Ca | 32 | 32 | 0.31 | 0.0767 ± 0.0035 | 6.05 ± 0.28 | 0 | 0 | 0.4 | not resolved | vibrates |
| 1150 | Sn | 80 | 77 | 0.31 | 0.0919 ± 0.0043 | 7.26 ± 0.34 | 0 | 0 | 0.7 | not resolved | vibrates |
| 1150 | I | 32 | 26 | 0.30 | 0.1384 ± 0.0075 | 10.93 ± 0.59 | 0 | 0 | 0.8 | not resolved | vibrates |
| 1425 | O | 96 | 61 | 0.38 | 0.1404 ± 0.0038 | 11.08 ± 0.30 | 10 | 0 | 3.6 | not resolved | changes place |
| 1425 | Ca | 32 | 31 | 0.33 | 0.1264 ± 0.0039 | 9.98 ± 0.31 | 0 | 0 | 1.1 | not resolved | vibrates |
| 1425 | Sn | 80 | 45 | 0.43 | 0.1416 ± 0.0046 | 11.18 ± 0.37 | 0 | 0 | 1.6 | not resolved | strays |
| 1425 | I | 32 | 7 | 0.49 | 0.2071 ± 0.0237 | 16.35 ± 1.87 | 1 | 0 | 2.2 | not resolved | changes place |

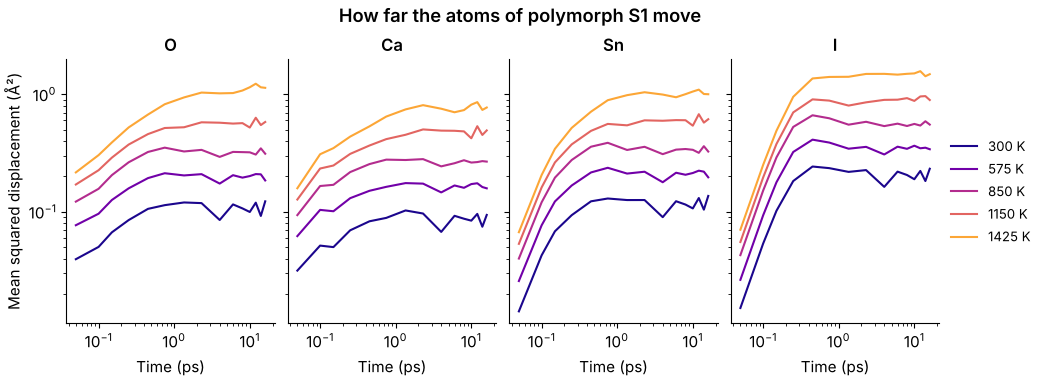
Each element's mean squared displacement against time in polymorph S1, with no defects put in. A level line is bounded motion, such as vibration or a group's turning, and one that keeps rising is hopping, diffusion or the sliding of layers or chains.

### Radial distributions

g(r) is the density of one element's atoms at a distance r from another's, over their mean density. It was gathered in the mean cell in steps of 0.05 Å, and is printed in steps of 0.1 Å from the first that isn't empty.

At 300 K:

| r (Å) | O–O | O–Ca | O–Sn | O–I | Ca–Ca | Ca–Sn | Ca–I | Sn–Sn | Sn–I | I–I |
| --- | --- | --- | --- | --- | --- | --- | --- | --- | --- | --- |
| 1.85 | 0 | 0 | 0.01 | 0 | 0 | 0 | 0 | 0 | 0 | 0 |
| 1.95 | 0 | 0 | 2.69 | 0 | 0 | 0 | 0 | 0 | 0 | 0 |
| 2.05 | 0 | 0.01 | 11.47 | 0 | 0 | 0 | 0 | 0 | 0 | 0 |
| 2.15 | 0 | 1.52 | 9.92 | 0 | 0 | 0 | 0 | 0 | 0 | 0 |
| 2.25 | 0 | 9.30 | 3.00 | 0 | 0 | 0 | 0 | 0 | 0 | 0 |
| 2.35 | 0 | 14.93 | 0.44 | 0 | 0 | 0 | 0 | 0 | 0 | 0 |
| 2.45 | 0 | 9.09 | 0.04 | 0 | 0 | 0 | 0 | 0 | 0 | 0 |
| 2.55 | 0.08 | 3.48 | 0 | 0 | 0 | 0 | 0 | 0 | 0 | 0 |
| 2.65 | 1.24 | 1.18 | 0 | 0 | 0 | 0 | 0 | 0 | 0 | 0 |
| 2.75 | 4.14 | 0.71 | 0 | 0 | 0 | 0 | 0 | 0 | 0.01 | 0 |
| 2.85 | 5.09 | 0.39 | 0 | 0 | 0 | 0 | 0.06 | 0 | 0.26 | 0 |
| 2.95 | 3.58 | 0.23 | 0 | 0 | 0 | 0 | 0.81 | 0.07 | 1.10 | 0 |
| 3.05 | 2.35 | 0.11 | 0 | 0 | 0 | 0 | 4.09 | 0.29 | 1.67 | 0 |
| 3.15 | 2.40 | 0.07 | 0 | 0 | 0 | 0.02 | 5.31 | 0.70 | 1.21 | 0 |
| 3.25 | 2.34 | 0.04 | 0 | 0.04 | 0.02 | 0.62 | 4.19 | 1.61 | 0.94 | 0 |
| 3.35 | 2.00 | 0.07 | 0.01 | 0.25 | 0.12 | 3.27 | 2.76 | 1.76 | 0.77 | 0 |
| 3.45 | 1.39 | 0.13 | 0.03 | 0.86 | 1.38 | 5.51 | 1.60 | 1.81 | 0.83 | 0.04 |
| 3.55 | 0.94 | 0.19 | 0.09 | 1.82 | 4.31 | 4.03 | 0.96 | 2.24 | 1.18 | 0.38 |
| 3.65 | 0.82 | 0.41 | 0.25 | 2.40 | 6.68 | 3.19 | 0.41 | 2.36 | 1.42 | 1.19 |
| 3.75 | 0.68 | 0.66 | 0.49 | 2.98 | 6.80 | 3.59 | 0.21 | 2.27 | 1.95 | 1.58 |
| 3.85 | 0.55 | 0.87 | 0.80 | 3.35 | 4.27 | 3.68 | 0.34 | 2.11 | 2.30 | 1.38 |
| 3.95 | 0.40 | 1.36 | 0.90 | 3.01 | 1.82 | 3.06 | 0.38 | 1.15 | 2.57 | 1.41 |
| 4.05 | 0.24 | 1.88 | 0.78 | 2.37 | 0.24 | 2.15 | 0.52 | 0.98 | 2.37 | 1.25 |
| 4.15 | 0.16 | 1.96 | 1.02 | 1.44 | 0.01 | 1.17 | 0.61 | 1.13 | 1.75 | 1.28 |
| 4.25 | 0.31 | 1.53 | 1.54 | 0.97 | 0 | 0.50 | 0.67 | 1.14 | 1.30 | 1.27 |
| 4.35 | 0.52 | 1.17 | 1.65 | 0.70 | 0 | 0.14 | 0.48 | 0.95 | 1.10 | 1.15 |
| 4.45 | 0.86 | 1.22 | 1.68 | 0.63 | 0 | 0.05 | 0.38 | 0.75 | 1.08 | 1.01 |
| 4.55 | 1.00 | 1.42 | 1.76 | 0.79 | 0 | 0.05 | 0.52 | 0.58 | 1.22 | 1.07 |
| 4.65 | 1.02 | 1.55 | 1.98 | 1.01 | 0 | 0.20 | 0.55 | 0.44 | 1.14 | 1.18 |
| 4.75 | 1.02 | 1.72 | 1.62 | 0.98 | 0.01 | 0.31 | 0.67 | 0.39 | 1.19 | 1.06 |
| 4.85 | 0.93 | 1.47 | 1.08 | 0.77 | 0.15 | 0.36 | 0.86 | 0.46 | 1.19 | 1.13 |
| 4.95 | 0.83 | 0.77 | 0.82 | 0.72 | 0.44 | 0.30 | 0.62 | 0.47 | 1.06 | 1.16 |
| 5.05 | 0.66 | 0.18 | 0.83 | 0.55 | 0.99 | 0.32 | 0.44 | 0.47 | 0.86 | 1.14 |
| 5.15 | 0.53 | 0.03 | 0.88 | 0.53 | 1.57 | 0.41 | 0.36 | 0.42 | 0.87 | 0.92 |
| 5.25 | 0.58 | 0.06 | 0.91 | 0.49 | 1.34 | 0.45 | 0.44 | 0.44 | 0.79 | 0.72 |
| 5.35 | 0.79 | 0.21 | 0.92 | 0.63 | 0.64 | 0.41 | 0.61 | 0.48 | 0.77 | 0.53 |
| 5.45 | 0.99 | 0.49 | 0.94 | 0.95 | 0.12 | 0.40 | 0.90 | 0.48 | 0.77 | 0.44 |
| 5.55 | 1.13 | 0.69 | 0.89 | 1.27 | 0.02 | 0.40 | 1.04 | 0.56 | 0.78 | 0.25 |
| 5.65 | 1.45 | 0.67 | 0.77 | 1.44 | 0.01 | 0.34 | 1.24 | 0.87 | 0.94 | 0.27 |
| 5.75 | 1.68 | 0.67 | 0.91 | 1.54 | 0 | 0.28 | 1.29 | 1.11 | 1.35 | 0.26 |
| 5.85 | 1.56 | 0.75 | 1.14 | 1.65 | 0 | 0.42 | 1.27 | 1.34 | 1.49 | 0.37 |
| 5.95 | 1.18 | 0.76 | 1.26 | 1.61 | 0.04 | 0.85 | 1.36 | 1.22 | 1.49 | 0.40 |

At 575 K:

| r (Å) | O–O | O–Ca | O–Sn | O–I | Ca–Ca | Ca–Sn | Ca–I | Sn–Sn | Sn–I | I–I |
| --- | --- | --- | --- | --- | --- | --- | --- | --- | --- | --- |
| 1.85 | 0 | 0 | 0.12 | 0 | 0 | 0 | 0 | 0 | 0 | 0 |
| 1.95 | 0 | 0 | 3.48 | 0 | 0 | 0 | 0 | 0 | 0 | 0 |
| 2.05 | 0 | 0.18 | 10.68 | 0 | 0 | 0 | 0 | 0 | 0 | 0 |
| 2.15 | 0 | 2.75 | 8.95 | 0 | 0 | 0 | 0 | 0 | 0 | 0 |
| 2.25 | 0 | 9.85 | 3.68 | 0 | 0 | 0 | 0 | 0 | 0 | 0 |
| 2.35 | 0 | 11.71 | 0.91 | 0 | 0 | 0 | 0 | 0 | 0 | 0 |
| 2.45 | 0.05 | 8.93 | 0.19 | 0 | 0 | 0 | 0 | 0 | 0 | 0 |
| 2.55 | 0.35 | 4.23 | 0.04 | 0 | 0 | 0 | 0 | 0 | 0 | 0 |
| 2.65 | 1.57 | 1.99 | 0.01 | 0 | 0 | 0 | 0 | 0 | 0.01 | 0 |
| 2.75 | 3.66 | 0.91 | 0 | 0 | 0 | 0 | 0 | 0 | 0.07 | 0 |
| 2.85 | 4.58 | 0.44 | 0 | 0 | 0 | 0 | 0.36 | 0.04 | 0.47 | 0 |
| 2.95 | 3.75 | 0.28 | 0.01 | 0 | 0 | 0 | 1.21 | 0.13 | 1.15 | 0 |
| 3.05 | 2.86 | 0.19 | 0.01 | 0.01 | 0 | 0 | 2.94 | 0.34 | 1.38 | 0 |
| 3.15 | 2.37 | 0.19 | 0 | 0.01 | 0 | 0.15 | 4.43 | 0.70 | 1.13 | 0 |
| 3.25 | 2.19 | 0.15 | 0.02 | 0.15 | 0.14 | 1.15 | 4.08 | 1.47 | 0.96 | 0 |
| 3.35 | 1.95 | 0.13 | 0.03 | 0.48 | 0.58 | 3.27 | 3.09 | 1.74 | 0.92 | 0.03 |
| 3.45 | 1.41 | 0.20 | 0.08 | 0.95 | 1.87 | 4.60 | 1.82 | 2.04 | 0.95 | 0.11 |
| 3.55 | 1.09 | 0.26 | 0.16 | 1.55 | 4.10 | 4.32 | 1.18 | 2.12 | 1.10 | 0.37 |
| 3.65 | 0.83 | 0.43 | 0.33 | 2.26 | 5.91 | 3.57 | 0.81 | 2.24 | 1.35 | 0.78 |
| 3.75 | 0.71 | 0.59 | 0.49 | 2.71 | 5.68 | 3.41 | 0.53 | 2.17 | 1.84 | 1.17 |
| 3.85 | 0.55 | 1.00 | 0.70 | 2.79 | 4.32 | 3.51 | 0.45 | 1.86 | 1.94 | 1.54 |
| 3.95 | 0.46 | 1.26 | 0.82 | 2.61 | 2.57 | 2.86 | 0.48 | 1.42 | 2.10 | 1.44 |
| 4.05 | 0.32 | 1.62 | 0.89 | 2.30 | 0.71 | 2.16 | 0.38 | 1.08 | 1.98 | 1.42 |
| 4.15 | 0.30 | 1.87 | 1.06 | 1.76 | 0.21 | 1.37 | 0.49 | 0.90 | 1.90 | 1.37 |
| 4.25 | 0.36 | 1.60 | 1.33 | 1.25 | 0.04 | 0.75 | 0.47 | 0.92 | 1.58 | 1.25 |
| 4.35 | 0.53 | 1.37 | 1.59 | 0.96 | 0.01 | 0.30 | 0.44 | 0.87 | 1.36 | 1.27 |
| 4.45 | 0.77 | 1.26 | 1.66 | 0.81 | 0 | 0.14 | 0.46 | 0.75 | 1.28 | 1.24 |
| 4.55 | 0.97 | 1.41 | 1.75 | 0.83 | 0.02 | 0.13 | 0.40 | 0.67 | 1.33 | 1.12 |
| 4.65 | 1.02 | 1.57 | 1.83 | 0.81 | 0.05 | 0.17 | 0.44 | 0.60 | 1.29 | 1.07 |
| 4.75 | 0.97 | 1.57 | 1.61 | 0.81 | 0.10 | 0.26 | 0.53 | 0.56 | 1.23 | 0.99 |
| 4.85 | 0.87 | 1.32 | 1.30 | 0.82 | 0.26 | 0.31 | 0.59 | 0.57 | 1.08 | 1.13 |
| 4.95 | 0.85 | 0.92 | 0.97 | 0.77 | 0.59 | 0.31 | 0.66 | 0.47 | 0.91 | 1.17 |
| 5.05 | 0.68 | 0.39 | 0.92 | 0.71 | 1.05 | 0.38 | 0.65 | 0.46 | 0.85 | 0.90 |
| 5.15 | 0.69 | 0.13 | 0.90 | 0.59 | 1.11 | 0.41 | 0.63 | 0.45 | 0.80 | 0.78 |
| 5.25 | 0.72 | 0.14 | 0.90 | 0.62 | 1.01 | 0.39 | 0.64 | 0.62 | 0.86 | 0.62 |
| 5.35 | 0.84 | 0.26 | 0.89 | 0.78 | 0.73 | 0.41 | 0.66 | 0.50 | 0.76 | 0.58 |
| 5.45 | 1.00 | 0.46 | 0.90 | 0.97 | 0.30 | 0.41 | 0.87 | 0.54 | 0.84 | 0.56 |
| 5.55 | 1.15 | 0.56 | 0.89 | 1.18 | 0.14 | 0.38 | 0.94 | 0.66 | 0.85 | 0.44 |
| 5.65 | 1.36 | 0.65 | 0.85 | 1.34 | 0.05 | 0.41 | 1.05 | 0.77 | 1.05 | 0.37 |
| 5.75 | 1.45 | 0.70 | 0.91 | 1.41 | 0.02 | 0.39 | 1.19 | 1.00 | 1.24 | 0.37 |
| 5.85 | 1.38 | 0.75 | 1.00 | 1.45 | 0.03 | 0.55 | 1.25 | 1.16 | 1.39 | 0.42 |
| 5.95 | 1.15 | 0.74 | 1.06 | 1.45 | 0.21 | 0.84 | 1.36 | 1.17 | 1.36 | 0.55 |

At 850 K:

| r (Å) | O–O | O–Ca | O–Sn | O–I | Ca–Ca | Ca–Sn | Ca–I | Sn–Sn | Sn–I | I–I |
| --- | --- | --- | --- | --- | --- | --- | --- | --- | --- | --- |
| 1.85 | 0 | 0 | 0.34 | 0 | 0 | 0 | 0 | 0 | 0 | 0 |
| 1.95 | 0 | 0.02 | 4.15 | 0 | 0 | 0 | 0 | 0 | 0 | 0 |
| 2.05 | 0 | 0.49 | 9.49 | 0 | 0 | 0 | 0 | 0 | 0 | 0 |
| 2.15 | 0 | 3.83 | 8.10 | 0 | 0 | 0 | 0 | 0 | 0 | 0 |
| 2.25 | 0 | 8.73 | 3.69 | 0 | 0 | 0 | 0 | 0 | 0 | 0 |
| 2.35 | 0 | 10.37 | 1.45 | 0 | 0 | 0 | 0 | 0 | 0 | 0 |
| 2.45 | 0.11 | 7.80 | 0.54 | 0 | 0 | 0 | 0 | 0 | 0 | 0 |
| 2.55 | 0.51 | 4.71 | 0.15 | 0 | 0 | 0 | 0 | 0 | 0 | 0 |
| 2.65 | 1.65 | 2.28 | 0.07 | 0 | 0 | 0 | 0 | 0 | 0.03 | 0 |
| 2.75 | 3.32 | 1.33 | 0.02 | 0 | 0 | 0 | 0.08 | 0 | 0.24 | 0 |
| 2.85 | 4.09 | 0.69 | 0 | 0 | 0 | 0 | 0.53 | 0.07 | 0.52 | 0 |
| 2.95 | 3.64 | 0.50 | 0.02 | 0 | 0 | 0 | 1.78 | 0.16 | 0.93 | 0 |
| 3.05 | 2.90 | 0.31 | 0.01 | 0.03 | 0 | 0.03 | 3.08 | 0.41 | 1.11 | 0 |
| 3.15 | 2.50 | 0.27 | 0.02 | 0.09 | 0.09 | 0.36 | 3.53 | 0.86 | 1.04 | 0 |
| 3.25 | 2.00 | 0.20 | 0.02 | 0.28 | 0.27 | 1.35 | 3.42 | 1.20 | 0.94 | 0.02 |
| 3.35 | 1.84 | 0.21 | 0.05 | 0.61 | 0.56 | 2.93 | 2.63 | 1.64 | 0.96 | 0.20 |
| 3.45 | 1.44 | 0.24 | 0.11 | 1.13 | 2.11 | 4.15 | 2.07 | 1.82 | 1.14 | 0.32 |
| 3.55 | 1.20 | 0.30 | 0.19 | 1.60 | 3.88 | 4.07 | 1.46 | 2.13 | 1.34 | 0.69 |
| 3.65 | 1.03 | 0.45 | 0.33 | 2.03 | 4.71 | 3.63 | 0.87 | 2.21 | 1.56 | 1.09 |
| 3.75 | 0.72 | 0.57 | 0.47 | 2.27 | 4.88 | 3.37 | 0.70 | 2.32 | 1.91 | 1.27 |
| 3.85 | 0.60 | 0.79 | 0.66 | 2.42 | 3.77 | 3.14 | 0.45 | 1.99 | 2.03 | 1.15 |
| 3.95 | 0.48 | 1.08 | 0.79 | 2.37 | 2.76 | 2.79 | 0.50 | 1.49 | 1.85 | 1.26 |
| 4.05 | 0.41 | 1.36 | 0.92 | 2.08 | 1.48 | 2.20 | 0.46 | 1.08 | 1.87 | 1.01 |
| 4.15 | 0.39 | 1.59 | 1.09 | 1.81 | 1.00 | 1.55 | 0.47 | 1.01 | 1.78 | 0.87 |
| 4.25 | 0.38 | 1.64 | 1.28 | 1.50 | 0.31 | 0.96 | 0.40 | 0.90 | 1.68 | 1.31 |
| 4.35 | 0.56 | 1.38 | 1.48 | 1.30 | 0.05 | 0.49 | 0.46 | 0.82 | 1.42 | 1.23 |
| 4.45 | 0.68 | 1.50 | 1.60 | 1.13 | 0.02 | 0.25 | 0.51 | 0.77 | 1.37 | 1.23 |
| 4.55 | 0.89 | 1.48 | 1.70 | 0.93 | 0.03 | 0.25 | 0.64 | 0.66 | 1.28 | 1.06 |
| 4.65 | 0.94 | 1.47 | 1.64 | 0.88 | 0.11 | 0.22 | 0.62 | 0.59 | 1.29 | 1.03 |
| 4.75 | 0.95 | 1.48 | 1.57 | 0.78 | 0.12 | 0.23 | 0.62 | 0.50 | 1.20 | 1.09 |
| 4.85 | 0.84 | 1.23 | 1.35 | 0.72 | 0.35 | 0.25 | 0.62 | 0.54 | 0.99 | 1.20 |
| 4.95 | 0.77 | 0.98 | 1.08 | 0.75 | 0.45 | 0.33 | 0.64 | 0.48 | 0.93 | 0.92 |
| 5.05 | 0.78 | 0.55 | 0.95 | 0.66 | 0.71 | 0.37 | 0.59 | 0.45 | 0.86 | 0.95 |
| 5.15 | 0.73 | 0.34 | 0.92 | 0.65 | 0.92 | 0.43 | 0.60 | 0.57 | 0.88 | 0.64 |
| 5.25 | 0.74 | 0.26 | 0.89 | 0.70 | 0.70 | 0.37 | 0.66 | 0.53 | 0.77 | 0.88 |
| 5.35 | 0.80 | 0.27 | 0.90 | 0.83 | 0.72 | 0.45 | 0.71 | 0.56 | 0.84 | 0.65 |
| 5.45 | 0.94 | 0.38 | 0.90 | 0.98 | 0.54 | 0.41 | 0.69 | 0.59 | 0.82 | 0.65 |
| 5.55 | 1.12 | 0.49 | 0.91 | 1.14 | 0.44 | 0.37 | 0.93 | 0.63 | 0.93 | 0.56 |
| 5.65 | 1.26 | 0.58 | 0.89 | 1.23 | 0.14 | 0.45 | 0.90 | 0.71 | 1.00 | 0.57 |
| 5.75 | 1.30 | 0.65 | 0.96 | 1.39 | 0.10 | 0.52 | 1.13 | 0.90 | 1.16 | 0.49 |
| 5.85 | 1.26 | 0.68 | 0.99 | 1.37 | 0.08 | 0.58 | 1.18 | 1.04 | 1.19 | 0.61 |
| 5.95 | 1.12 | 0.69 | 1.06 | 1.38 | 0.13 | 0.74 | 1.26 | 1.18 | 1.22 | 0.61 |

At 1150 K:

| r (Å) | O–O | O–Ca | O–Sn | O–I | Ca–Ca | Ca–Sn | Ca–I | Sn–Sn | Sn–I | I–I |
| --- | --- | --- | --- | --- | --- | --- | --- | --- | --- | --- |
| 1.85 | 0 | 0 | 0.61 | 0 | 0 | 0 | 0 | 0 | 0 | 0 |
| 1.95 | 0 | 0.07 | 4.74 | 0 | 0 | 0 | 0 | 0 | 0 | 0 |
| 2.05 | 0 | 1.09 | 8.77 | 0 | 0 | 0 | 0 | 0 | 0 | 0 |
| 2.15 | 0 | 4.45 | 7.33 | 0 | 0 | 0 | 0 | 0 | 0 | 0 |
| 2.25 | 0 | 8.25 | 3.86 | 0 | 0 | 0 | 0 | 0 | 0 | 0 |
| 2.35 | 0.03 | 9.06 | 1.75 | 0 | 0 | 0 | 0 | 0 | 0 | 0 |
| 2.45 | 0.19 | 6.93 | 0.76 | 0 | 0 | 0 | 0 | 0 | 0 | 0 |
| 2.55 | 0.69 | 4.72 | 0.30 | 0 | 0 | 0 | 0 | 0 | 0.01 | 0 |
| 2.65 | 1.73 | 2.90 | 0.18 | 0 | 0 | 0 | 0.05 | 0 | 0.06 | 0 |
| 2.75 | 3.02 | 1.70 | 0.08 | 0 | 0 | 0 | 0.12 | 0.02 | 0.29 | 0 |
| 2.85 | 3.81 | 0.96 | 0.05 | 0.01 | 0 | 0 | 0.66 | 0.08 | 0.58 | 0 |
| 2.95 | 3.51 | 0.68 | 0.03 | 0.02 | 0.02 | 0.03 | 2.01 | 0.18 | 0.82 | 0 |
| 3.05 | 3.19 | 0.50 | 0.02 | 0.07 | 0.02 | 0.09 | 2.88 | 0.45 | 1.07 | 0 |
| 3.15 | 2.48 | 0.34 | 0.03 | 0.16 | 0.13 | 0.61 | 2.94 | 0.80 | 1.07 | 0.06 |
| 3.25 | 2.14 | 0.29 | 0.05 | 0.37 | 0.54 | 1.50 | 3.16 | 1.25 | 1.04 | 0.05 |
| 3.35 | 1.78 | 0.30 | 0.10 | 0.74 | 1.28 | 2.93 | 2.48 | 1.57 | 1.10 | 0.15 |
| 3.45 | 1.40 | 0.34 | 0.14 | 1.16 | 2.18 | 3.72 | 2.14 | 1.89 | 1.26 | 0.37 |
| 3.55 | 1.20 | 0.42 | 0.23 | 1.49 | 3.21 | 4.03 | 1.42 | 2.06 | 1.39 | 0.56 |
| 3.65 | 0.95 | 0.50 | 0.33 | 1.80 | 3.56 | 3.73 | 1.17 | 2.15 | 1.52 | 0.89 |
| 3.75 | 0.75 | 0.56 | 0.52 | 2.12 | 4.29 | 3.28 | 0.86 | 2.17 | 1.67 | 0.84 |
| 3.85 | 0.65 | 0.81 | 0.63 | 2.19 | 3.89 | 3.07 | 0.56 | 1.87 | 1.78 | 1.32 |
| 3.95 | 0.55 | 0.94 | 0.74 | 2.19 | 2.80 | 2.62 | 0.64 | 1.58 | 1.80 | 1.26 |
| 4.05 | 0.48 | 1.22 | 0.91 | 1.93 | 2.01 | 2.17 | 0.48 | 1.18 | 1.61 | 1.06 |
| 4.15 | 0.46 | 1.42 | 1.05 | 1.81 | 1.12 | 1.59 | 0.38 | 0.97 | 1.75 | 1.34 |
| 4.25 | 0.50 | 1.49 | 1.20 | 1.50 | 0.71 | 1.04 | 0.43 | 0.90 | 1.51 | 1.01 |
| 4.35 | 0.59 | 1.49 | 1.39 | 1.36 | 0.36 | 0.74 | 0.53 | 0.82 | 1.54 | 1.05 |
| 4.45 | 0.75 | 1.50 | 1.55 | 1.13 | 0.17 | 0.48 | 0.51 | 0.71 | 1.50 | 1.00 |
| 4.55 | 0.80 | 1.44 | 1.62 | 1.03 | 0.13 | 0.28 | 0.56 | 0.65 | 1.32 | 0.97 |
| 4.65 | 0.90 | 1.40 | 1.60 | 0.94 | 0.13 | 0.23 | 0.66 | 0.62 | 1.28 | 0.95 |
| 4.75 | 0.84 | 1.36 | 1.50 | 0.81 | 0.27 | 0.25 | 0.51 | 0.60 | 1.25 | 1.01 |
| 4.85 | 0.78 | 1.30 | 1.37 | 0.78 | 0.28 | 0.28 | 0.55 | 0.52 | 1.09 | 1.02 |
| 4.95 | 0.86 | 1.09 | 1.17 | 0.79 | 0.40 | 0.30 | 0.50 | 0.53 | 0.96 | 0.96 |
| 5.05 | 0.82 | 0.68 | 1.06 | 0.71 | 0.63 | 0.39 | 0.66 | 0.57 | 0.85 | 1.03 |
| 5.15 | 0.80 | 0.51 | 0.95 | 0.71 | 0.63 | 0.41 | 0.60 | 0.59 | 0.88 | 0.83 |
| 5.25 | 0.83 | 0.36 | 0.92 | 0.84 | 0.77 | 0.39 | 0.70 | 0.59 | 0.78 | 0.78 |
| 5.35 | 0.87 | 0.34 | 0.92 | 0.90 | 0.65 | 0.42 | 0.71 | 0.60 | 0.82 | 0.85 |
| 5.45 | 0.97 | 0.39 | 0.88 | 0.95 | 0.59 | 0.42 | 0.77 | 0.63 | 0.92 | 0.71 |
| 5.55 | 1.10 | 0.49 | 0.93 | 1.08 | 0.40 | 0.46 | 0.77 | 0.69 | 0.96 | 0.70 |
| 5.65 | 1.09 | 0.56 | 0.91 | 1.20 | 0.25 | 0.44 | 1.11 | 0.76 | 1.06 | 0.64 |
| 5.75 | 1.18 | 0.61 | 0.93 | 1.27 | 0.17 | 0.54 | 1.03 | 0.83 | 1.06 | 0.69 |
| 5.85 | 1.21 | 0.61 | 1.02 | 1.27 | 0.11 | 0.66 | 1.09 | 0.93 | 1.15 | 0.66 |
| 5.95 | 1.08 | 0.68 | 1.01 | 1.32 | 0.13 | 0.84 | 1.20 | 1.06 | 1.12 | 0.81 |

At 1425 K:

| r (Å) | O–O | O–Ca | O–Sn | O–I | Ca–Ca | Ca–Sn | Ca–I | Sn–Sn | Sn–I | I–I |
| --- | --- | --- | --- | --- | --- | --- | --- | --- | --- | --- |
| 1.75 | 0 | 0 | 0.02 | 0 | 0 | 0 | 0 | 0 | 0 | 0 |
| 1.85 | 0 | 0.02 | 0.87 | 0 | 0 | 0 | 0 | 0 | 0 | 0 |
| 1.95 | 0 | 0.22 | 4.73 | 0 | 0 | 0 | 0 | 0 | 0 | 0 |
| 2.05 | 0 | 1.46 | 8.48 | 0 | 0 | 0 | 0 | 0 | 0 | 0 |
| 2.15 | 0 | 5.00 | 7.18 | 0 | 0 | 0 | 0 | 0 | 0 | 0 |
| 2.25 | 0 | 7.95 | 4.10 | 0 | 0 | 0 | 0 | 0 | 0 | 0 |
| 2.35 | 0.07 | 8.36 | 1.96 | 0 | 0 | 0 | 0 | 0 | 0 | 0 |
| 2.45 | 0.25 | 6.61 | 1.02 | 0 | 0 | 0 | 0 | 0 | 0 | 0 |
| 2.55 | 0.79 | 4.50 | 0.49 | 0 | 0 | 0 | 0 | 0 | 0.01 | 0 |
| 2.65 | 1.75 | 3.00 | 0.29 | 0 | 0 | 0 | 0.03 | 0 | 0.10 | 0 |
| 2.75 | 2.89 | 1.86 | 0.17 | 0 | 0 | 0 | 0.28 | 0.04 | 0.35 | 0 |
| 2.85 | 3.58 | 1.18 | 0.13 | 0.01 | 0 | 0.02 | 0.91 | 0.12 | 0.64 | 0 |
| 2.95 | 3.55 | 0.95 | 0.12 | 0.04 | 0.04 | 0.07 | 1.79 | 0.24 | 0.76 | 0 |
| 3.05 | 3.32 | 0.58 | 0.08 | 0.10 | 0.12 | 0.30 | 2.34 | 0.54 | 0.96 | 0 |
| 3.15 | 2.51 | 0.49 | 0.11 | 0.19 | 0.35 | 0.75 | 2.75 | 0.89 | 0.98 | 0.02 |
| 3.25 | 2.13 | 0.49 | 0.12 | 0.53 | 0.85 | 1.91 | 2.67 | 1.28 | 1.15 | 0 |
| 3.35 | 1.63 | 0.38 | 0.16 | 0.75 | 1.23 | 2.80 | 2.38 | 1.62 | 1.11 | 0.19 |
| 3.45 | 1.44 | 0.41 | 0.19 | 1.04 | 2.47 | 3.54 | 1.84 | 1.75 | 1.28 | 0.32 |
| 3.55 | 1.19 | 0.45 | 0.31 | 1.39 | 2.98 | 3.67 | 1.50 | 2.05 | 1.35 | 0.52 |
| 3.65 | 0.96 | 0.48 | 0.37 | 1.65 | 3.32 | 3.55 | 1.26 | 2.00 | 1.48 | 0.72 |
| 3.75 | 0.81 | 0.64 | 0.50 | 1.83 | 4.22 | 3.52 | 1.04 | 2.12 | 1.65 | 1.01 |
| 3.85 | 0.72 | 0.74 | 0.62 | 1.93 | 3.60 | 3.05 | 0.77 | 1.90 | 1.57 | 1.17 |
| 3.95 | 0.66 | 0.96 | 0.71 | 1.91 | 2.71 | 2.58 | 0.69 | 1.58 | 1.80 | 1.06 |
| 4.05 | 0.62 | 1.03 | 0.88 | 1.82 | 2.06 | 2.15 | 0.57 | 1.29 | 1.62 | 0.95 |
| 4.15 | 0.61 | 1.31 | 1.01 | 1.64 | 1.31 | 1.69 | 0.44 | 0.97 | 1.63 | 1.10 |
| 4.25 | 0.58 | 1.39 | 1.16 | 1.61 | 0.83 | 1.19 | 0.44 | 0.78 | 1.34 | 1.09 |
| 4.35 | 0.70 | 1.39 | 1.32 | 1.41 | 0.59 | 0.91 | 0.49 | 0.63 | 1.49 | 1.17 |
| 4.45 | 0.77 | 1.43 | 1.47 | 1.23 | 0.24 | 0.65 | 0.45 | 0.64 | 1.42 | 1.03 |
| 4.55 | 0.83 | 1.47 | 1.54 | 1.08 | 0.27 | 0.48 | 0.57 | 0.62 | 1.40 | 1.03 |
| 4.65 | 0.83 | 1.44 | 1.50 | 0.93 | 0.12 | 0.37 | 0.60 | 0.63 | 1.25 | 0.98 |
| 4.75 | 0.82 | 1.38 | 1.56 | 0.81 | 0.15 | 0.28 | 0.57 | 0.56 | 1.23 | 0.96 |
| 4.85 | 0.79 | 1.33 | 1.39 | 0.88 | 0.32 | 0.31 | 0.56 | 0.60 | 1.07 | 0.98 |
| 4.95 | 0.77 | 1.13 | 1.26 | 0.77 | 0.40 | 0.37 | 0.67 | 0.58 | 0.93 | 0.90 |
| 5.05 | 0.84 | 0.92 | 1.11 | 0.84 | 0.54 | 0.36 | 0.65 | 0.64 | 1.03 | 0.83 |
| 5.15 | 0.82 | 0.73 | 1.02 | 0.84 | 0.52 | 0.39 | 0.65 | 0.67 | 0.95 | 0.88 |
| 5.25 | 0.81 | 0.60 | 0.95 | 0.86 | 0.66 | 0.40 | 0.71 | 0.66 | 0.92 | 0.92 |
| 5.35 | 0.91 | 0.47 | 0.92 | 0.88 | 0.57 | 0.40 | 0.74 | 0.72 | 0.88 | 0.77 |
| 5.45 | 0.97 | 0.46 | 0.94 | 1.02 | 0.60 | 0.43 | 0.84 | 0.74 | 0.92 | 0.80 |
| 5.55 | 1.03 | 0.49 | 0.90 | 1.10 | 0.45 | 0.44 | 0.91 | 0.74 | 1.00 | 0.77 |
| 5.65 | 1.15 | 0.60 | 0.93 | 1.18 | 0.41 | 0.47 | 1.03 | 0.80 | 0.92 | 0.66 |
| 5.75 | 1.09 | 0.54 | 0.93 | 1.14 | 0.30 | 0.54 | 1.03 | 0.85 | 1.09 | 0.78 |
| 5.85 | 1.09 | 0.58 | 0.95 | 1.20 | 0.26 | 0.63 | 1.07 | 0.92 | 1.04 | 0.81 |
| 5.95 | 1.04 | 0.64 | 0.91 | 1.30 | 0.31 | 0.80 | 1.03 | 1.04 | 1.06 | 0.88 |

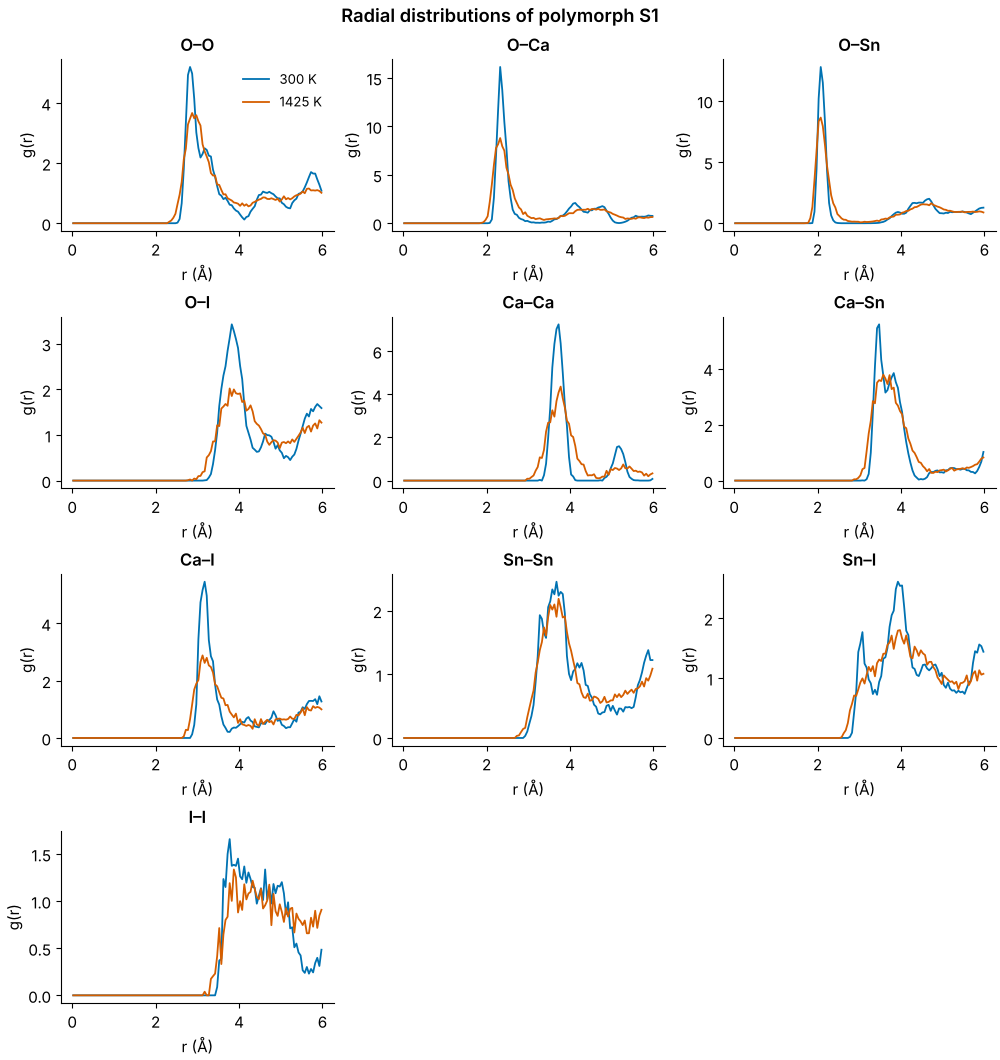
The radial distribution of each pair of elements in polymorph S1, at 300 and 1425 K.

The number of neighbours is the integral of 4πr²ρ g(r) out to the minimum after the first peak, on the finer steps. A peak under 0.8 doesn't count, and a pair is left out unless g(r), smoothed, then falls to under 1 and under 0.6 of the peak within the range gathered.

| T (K) | Pair | Peak (Å) | Height | Minimum (Å) | Of the second round the first | Of the first round the second |
| --- | --- | --- | --- | --- | --- | --- |
| 300 | O–O | 2.83 | 5.2 | 4.15 | 5.84 | 5.84 |
| 575 | O–O | 2.83 | 4.7 | 4.15 | 5.84 | 5.84 |
| 850 | O–O | 2.88 | 4.3 | 4.20 | 5.89 | 5.89 |
| 1150 | O–O | 2.88 | 3.9 | 4.15 | 5.75 | 5.75 |
| 1425 | O–O | 2.88 | 3.7 | 4.25 | 5.85 | 5.85 |
| 300 | O–Ca | 2.33 | 16.1 | 3.30 | 1.67 | 5.00 |
| 575 | O–Ca | 2.33 | 11.9 | 3.30 | 1.67 | 5.02 |
| 850 | O–Ca | 2.38 | 10.5 | 3.35 | 1.68 | 5.03 |
| 1150 | O–Ca | 2.33 | 9.2 | 3.25 | 1.66 | 4.97 |
| 1425 | O–Ca | 2.33 | 8.8 | 3.40 | 1.67 | 5.02 |
| 300 | O–Sn | 2.08 | 12.8 | 2.70 | 2.17 | 2.60 |
| 575 | O–Sn | 2.08 | 11.6 | 2.85 | 2.17 | 2.60 |
| 850 | O–Sn | 2.08 | 10.3 | 2.90 | 2.17 | 2.60 |
| 1150 | O–Sn | 2.08 | 9.4 | 3.05 | 2.18 | 2.61 |
| 1425 | O–Sn | 2.08 | 8.6 | 3.10 | 2.22 | 2.66 |
| 300 | O–I | 3.83 | 3.4 | 5.20 | 3.11 | 9.33 |
| 575 | O–I | 3.88 | 2.8 | 5.20 | 3.04 | 9.11 |
| 850 | O–I | 3.83 | 2.5 | 5.15 | 2.98 | 8.94 |
| 1150 | O–I | 3.83 | 2.3 | 5.10 | 2.84 | 8.52 |
| 1425 | O–I | 3.78 | 2.0 | 5.00 | 2.54 | 7.62 |
| 300 | Ca–Ca | 3.73 | 7.2 | 4.30 | 2.50 | 2.50 |
| 575 | Ca–Ca | 3.68 | 6.4 | 4.45 | 2.50 | 2.50 |
| 850 | Ca–Ca | 3.73 | 5.0 | 4.50 | 2.50 | 2.50 |
| 1150 | Ca–Ca | 3.73 | 4.6 | 4.60 | 2.53 | 2.53 |
| 1425 | Ca–Ca | 3.78 | 4.4 | 4.75 | 2.54 | 2.54 |
| 300 | Ca–Sn | 3.48 | 5.6 | 4.50 | 7.51 | 3.00 |
| 575 | Ca–Sn | 3.48 | 4.6 | 4.55 | 7.53 | 3.01 |
| 850 | Ca–Sn | 3.48 | 4.2 | 4.70 | 7.61 | 3.04 |
| 1150 | Ca–Sn | 3.53 | 4.2 | 4.75 | 7.61 | 3.05 |
| 1425 | Ca–Sn | 3.58 | 3.8 | 4.80 | 7.67 | 3.07 |
| 300 | Ca–I | 3.18 | 5.5 | 3.80 | 1.51 | 1.51 |
| 575 | Ca–I | 3.18 | 4.5 | 4.05 | 1.62 | 1.62 |
| 850 | Ca–I | 3.18 | 3.7 | 4.25 | 1.71 | 1.71 |
| 1150 | Ca–I | 3.23 | 3.3 | 4.20 | 1.65 | 1.65 |
| 1425 | Ca–I | 3.12 | 2.9 | 4.25 | 1.58 | 1.58 |
| 300 | Sn–Sn | 3.68 | 2.5 | 4.75 | 5.74 | 5.74 |
| 575 | Sn–Sn | 3.68 | 2.3 | 5.10 | 6.32 | 6.32 |
| 850 | Sn–Sn | 3.73 | 2.4 | 5.05 | 6.19 | 6.19 |
| 1150 | Sn–Sn | 3.73 | 2.3 | 4.95 | 5.84 | 5.84 |
| 1425 | Sn–Sn | 3.73 | 2.2 | 4.95 | 5.54 | 5.54 |
| 300 | Sn–I | 3.08 | 1.8 | 3.40 | 0.41 | 1.03 |
| 1150 | Sn–I | 3.88 | 1.9 | 5.30 | 3.58 | 8.95 |
| 1425 | Sn–I | 3.98 | 1.8 | 5.40 | 3.59 | 8.98 |
| 300 | I–I | 3.78 | 1.7 | 5.70 | 3.10 | 3.10 |
| 575 | I–I | 3.88 | 1.6 | 5.75 | 3.09 | 3.09 |
| 1150 | I–I | 3.88 | 1.6 | 5.80 | 3.14 | 3.14 |

### Vibrational spectra

Each element's spectrum is the power of the Fourier transform of its velocities, in overlapping windows of 4 ps, with the frequencies corrected for the time step. For comparison the 720 harmonic modes of the same box were found at 0 K by finite displacements, up to 22.1 THz, and none is imaginary beyond 0.3i THz. The difference between the two is from expansion and anharmonic motion.

The spectrum of O in 1/THz, smoothed by a Gaussian of σ = 0.30 THz, up to 25.2 THz and without the empty rows:

| THz | Harmonic | 300 K | 575 K | 850 K | 1150 K | 1425 K |
| --- | --- | --- | --- | --- | --- | --- |
| 0.25 | 0.003 | 0.003 | 0.003 | 0.004 | 0.005 | 0.007 |
| 0.75 | 0.009 | 0.011 | 0.010 | 0.011 | 0.012 | 0.015 |
| 1.25 | 0.012 | 0.014 | 0.013 | 0.016 | 0.016 | 0.019 |
| 1.75 | 0.016 | 0.017 | 0.017 | 0.020 | 0.021 | 0.023 |
| 2.25 | 0.021 | 0.022 | 0.022 | 0.024 | 0.026 | 0.028 |
| 2.75 | 0.023 | 0.026 | 0.024 | 0.026 | 0.029 | 0.030 |
| 3.25 | 0.024 | 0.027 | 0.026 | 0.028 | 0.030 | 0.030 |
| 3.75 | 0.027 | 0.025 | 0.026 | 0.025 | 0.027 | 0.029 |
| 4.25 | 0.017 | 0.018 | 0.021 | 0.022 | 0.028 | 0.032 |
| 4.75 | 0.017 | 0.021 | 0.025 | 0.029 | 0.035 | 0.039 |
| 5.25 | 0.032 | 0.035 | 0.036 | 0.040 | 0.042 | 0.046 |
| 5.75 | 0.043 | 0.044 | 0.042 | 0.044 | 0.047 | 0.053 |
| 6.25 | 0.042 | 0.044 | 0.042 | 0.046 | 0.051 | 0.055 |
| 6.75 | 0.031 | 0.037 | 0.042 | 0.046 | 0.050 | 0.056 |
| 7.25 | 0.038 | 0.037 | 0.043 | 0.049 | 0.054 | 0.060 |
| 7.75 | 0.036 | 0.041 | 0.048 | 0.054 | 0.061 | 0.067 |
| 8.25 | 0.050 | 0.046 | 0.054 | 0.062 | 0.070 | 0.072 |
| 8.75 | 0.038 | 0.052 | 0.067 | 0.072 | 0.077 | 0.076 |
| 9.25 | 0.061 | 0.076 | 0.077 | 0.082 | 0.081 | 0.080 |
| 9.75 | 0.089 | 0.084 | 0.082 | 0.092 | 0.086 | 0.083 |
| 10.25 | 0.061 | 0.097 | 0.104 | 0.100 | 0.089 | 0.081 |
| 10.75 | 0.132 | 0.127 | 0.113 | 0.098 | 0.087 | 0.079 |
| 11.25 | 0.144 | 0.108 | 0.097 | 0.090 | 0.082 | 0.076 |
| 11.75 | 0.085 | 0.089 | 0.091 | 0.083 | 0.078 | 0.072 |
| 12.25 | 0.095 | 0.085 | 0.086 | 0.076 | 0.073 | 0.070 |
| 12.75 | 0.084 | 0.082 | 0.076 | 0.071 | 0.067 | 0.067 |
| 13.25 | 0.084 | 0.076 | 0.067 | 0.064 | 0.064 | 0.064 |
| 13.75 | 0.068 | 0.066 | 0.060 | 0.060 | 0.060 | 0.062 |
| 14.25 | 0.058 | 0.061 | 0.062 | 0.061 | 0.060 | 0.060 |
| 14.75 | 0.058 | 0.062 | 0.063 | 0.058 | 0.059 | 0.056 |
| 15.25 | 0.070 | 0.060 | 0.059 | 0.058 | 0.057 | 0.054 |
| 15.75 | 0.050 | 0.057 | 0.059 | 0.059 | 0.057 | 0.049 |
| 16.25 | 0.050 | 0.062 | 0.062 | 0.058 | 0.051 | 0.044 |
| 16.75 | 0.084 | 0.083 | 0.060 | 0.048 | 0.040 | 0.038 |
| 17.25 | 0.100 | 0.059 | 0.042 | 0.034 | 0.031 | 0.031 |
| 17.75 | 0.032 | 0.023 | 0.023 | 0.022 | 0.024 | 0.026 |
| 18.25 | 0.007 | 0.010 | 0.013 | 0.016 | 0.019 | 0.023 |
| 18.75 | 0.001 | 0.005 | 0.009 | 0.014 | 0.018 | 0.021 |
| 19.25 | 0.000 | 0.004 | 0.008 | 0.016 | 0.020 | 0.021 |
| 19.75 | 0.000 | 0.005 | 0.012 | 0.021 | 0.023 | 0.019 |
| 20.25 | 0.000 | 0.010 | 0.023 | 0.024 | 0.021 | 0.015 |
| 20.75 | 0.006 | 0.029 | 0.032 | 0.019 | 0.014 | 0.012 |
| 21.25 | 0.051 | 0.031 | 0.021 | 0.012 | 0.009 | 0.009 |
| 21.75 | 0.041 | 0.012 | 0.009 | 0.007 | 0.007 | 0.007 |
| 22.25 | 0.006 | 0.004 | 0.005 | 0.005 | 0.005 | 0.006 |
| 22.75 | 0.000 | 0.002 | 0.003 | 0.004 | 0.004 | 0.005 |
| 23.25 | 0.000 | 0.001 | 0.002 | 0.003 | 0.004 | 0.004 |
| 23.75 | 0.000 | 0.001 | 0.002 | 0.003 | 0.003 | 0.004 |
| 24.25 | 0.000 | 0.001 | 0.002 | 0.002 | 0.003 | 0.003 |
| 24.75 | 0.000 | 0.001 | 0.002 | 0.002 | 0.003 | 0.003 |
| 25.25 | 0.000 | 0.001 | 0.002 | 0.002 | 0.002 | 0.002 |

The spectrum of Ca in 1/THz, smoothed by a Gaussian of σ = 0.30 THz, up to 25.2 THz and without the empty rows:

| THz | Harmonic | 300 K | 575 K | 850 K | 1150 K | 1425 K |
| --- | --- | --- | --- | --- | --- | --- |
| 0.25 | 0.007 | 0.006 | 0.005 | 0.007 | 0.009 | 0.012 |
| 0.75 | 0.017 | 0.020 | 0.017 | 0.022 | 0.022 | 0.028 |
| 1.25 | 0.024 | 0.029 | 0.025 | 0.032 | 0.033 | 0.041 |
| 1.75 | 0.032 | 0.034 | 0.035 | 0.044 | 0.049 | 0.054 |
| 2.25 | 0.042 | 0.046 | 0.050 | 0.059 | 0.064 | 0.070 |
| 2.75 | 0.047 | 0.054 | 0.056 | 0.066 | 0.072 | 0.082 |
| 3.25 | 0.044 | 0.055 | 0.059 | 0.070 | 0.080 | 0.091 |
| 3.75 | 0.057 | 0.066 | 0.076 | 0.082 | 0.091 | 0.106 |
| 4.25 | 0.078 | 0.084 | 0.106 | 0.108 | 0.117 | 0.134 |
| 4.75 | 0.093 | 0.110 | 0.132 | 0.144 | 0.150 | 0.157 |
| 5.25 | 0.117 | 0.164 | 0.177 | 0.171 | 0.168 | 0.163 |
| 5.75 | 0.218 | 0.220 | 0.193 | 0.173 | 0.167 | 0.155 |
| 6.25 | 0.253 | 0.208 | 0.186 | 0.165 | 0.164 | 0.152 |
| 6.75 | 0.196 | 0.178 | 0.173 | 0.164 | 0.159 | 0.148 |
| 7.25 | 0.161 | 0.158 | 0.150 | 0.155 | 0.146 | 0.132 |
| 7.75 | 0.144 | 0.153 | 0.147 | 0.144 | 0.127 | 0.111 |
| 8.25 | 0.149 | 0.127 | 0.127 | 0.117 | 0.102 | 0.084 |
| 8.75 | 0.126 | 0.092 | 0.089 | 0.075 | 0.069 | 0.057 |
| 9.25 | 0.061 | 0.050 | 0.046 | 0.041 | 0.043 | 0.040 |
| 9.75 | 0.023 | 0.023 | 0.024 | 0.027 | 0.030 | 0.031 |
| 10.25 | 0.008 | 0.018 | 0.020 | 0.023 | 0.023 | 0.024 |
| 10.75 | 0.021 | 0.022 | 0.020 | 0.018 | 0.018 | 0.019 |
| 11.25 | 0.020 | 0.017 | 0.015 | 0.014 | 0.015 | 0.016 |
| 11.75 | 0.009 | 0.011 | 0.011 | 0.011 | 0.012 | 0.013 |
| 12.25 | 0.010 | 0.010 | 0.009 | 0.009 | 0.010 | 0.010 |
| 12.75 | 0.008 | 0.008 | 0.008 | 0.008 | 0.008 | 0.009 |
| 13.25 | 0.007 | 0.006 | 0.006 | 0.007 | 0.007 | 0.008 |
| 13.75 | 0.003 | 0.004 | 0.005 | 0.006 | 0.006 | 0.007 |
| 14.25 | 0.002 | 0.004 | 0.004 | 0.005 | 0.006 | 0.006 |
| 14.75 | 0.002 | 0.004 | 0.004 | 0.005 | 0.005 | 0.005 |
| 15.25 | 0.003 | 0.004 | 0.004 | 0.004 | 0.004 | 0.004 |
| 15.75 | 0.003 | 0.004 | 0.004 | 0.004 | 0.004 | 0.004 |
| 16.25 | 0.003 | 0.003 | 0.003 | 0.003 | 0.003 | 0.003 |
| 16.75 | 0.003 | 0.003 | 0.003 | 0.003 | 0.003 | 0.003 |
| 17.25 | 0.003 | 0.002 | 0.002 | 0.002 | 0.002 | 0.002 |
| 17.75 | 0.001 | 0.001 | 0.001 | 0.001 | 0.002 | 0.002 |
| 18.25 | 0.000 | 0.001 | 0.001 | 0.001 | 0.001 | 0.001 |
| 18.75 | 0.000 | 0.000 | 0.001 | 0.001 | 0.001 | 0.001 |
| 19.25 | 0.000 | 0.000 | 0.001 | 0.001 | 0.001 | 0.001 |
| 19.75 | 0.000 | 0.000 | 0.001 | 0.001 | 0.001 | 0.001 |
| 20.25 | 0.000 | 0.000 | 0.000 | 0.001 | 0.001 | 0.001 |
| 20.75 | 0.000 | 0.000 | 0.000 | 0.001 | 0.001 | 0.001 |
| 21.25 | 0.000 | 0.000 | 0.000 | 0.000 | 0.001 | 0.001 |
| 21.75 | 0.000 | 0.000 | 0.000 | 0.000 | 0.000 | 0.001 |
| 22.25 | 0.000 | 0.000 | 0.000 | 0.000 | 0.000 | 0.001 |

The spectrum of Sn in 1/THz, smoothed by a Gaussian of σ = 0.30 THz, up to 25.2 THz and without the empty rows:

| THz | Harmonic | 300 K | 575 K | 850 K | 1150 K | 1425 K |
| --- | --- | --- | --- | --- | --- | --- |
| 0.25 | 0.028 | 0.033 | 0.033 | 0.038 | 0.044 | 0.059 |
| 0.75 | 0.093 | 0.119 | 0.112 | 0.120 | 0.120 | 0.141 |
| 1.25 | 0.141 | 0.160 | 0.141 | 0.166 | 0.159 | 0.183 |
| 1.75 | 0.181 | 0.181 | 0.178 | 0.203 | 0.200 | 0.214 |
| 2.25 | 0.235 | 0.230 | 0.243 | 0.241 | 0.250 | 0.250 |
| 2.75 | 0.250 | 0.262 | 0.256 | 0.247 | 0.265 | 0.243 |
| 3.25 | 0.236 | 0.250 | 0.239 | 0.233 | 0.234 | 0.208 |
| 3.75 | 0.231 | 0.193 | 0.193 | 0.174 | 0.167 | 0.155 |
| 4.25 | 0.114 | 0.112 | 0.123 | 0.115 | 0.116 | 0.111 |
| 4.75 | 0.088 | 0.092 | 0.100 | 0.099 | 0.094 | 0.087 |
| 5.25 | 0.083 | 0.075 | 0.076 | 0.070 | 0.061 | 0.059 |
| 5.75 | 0.047 | 0.044 | 0.044 | 0.041 | 0.036 | 0.039 |
| 6.25 | 0.032 | 0.030 | 0.029 | 0.028 | 0.028 | 0.030 |
| 6.75 | 0.022 | 0.022 | 0.023 | 0.024 | 0.024 | 0.024 |
| 7.25 | 0.022 | 0.020 | 0.021 | 0.021 | 0.021 | 0.021 |
| 7.75 | 0.020 | 0.021 | 0.022 | 0.020 | 0.019 | 0.018 |
| 8.25 | 0.022 | 0.016 | 0.018 | 0.016 | 0.016 | 0.015 |
| 8.75 | 0.014 | 0.011 | 0.014 | 0.013 | 0.013 | 0.013 |
| 9.25 | 0.008 | 0.010 | 0.011 | 0.012 | 0.012 | 0.011 |
| 9.75 | 0.009 | 0.009 | 0.010 | 0.011 | 0.011 | 0.010 |
| 10.25 | 0.006 | 0.010 | 0.011 | 0.011 | 0.010 | 0.009 |
| 10.75 | 0.013 | 0.012 | 0.012 | 0.010 | 0.009 | 0.009 |
| 11.25 | 0.013 | 0.010 | 0.010 | 0.010 | 0.009 | 0.008 |
| 11.75 | 0.009 | 0.009 | 0.010 | 0.009 | 0.008 | 0.007 |
| 12.25 | 0.011 | 0.009 | 0.009 | 0.008 | 0.007 | 0.007 |
| 12.75 | 0.009 | 0.008 | 0.008 | 0.007 | 0.007 | 0.006 |
| 13.25 | 0.007 | 0.007 | 0.006 | 0.006 | 0.006 | 0.006 |
| 13.75 | 0.006 | 0.006 | 0.006 | 0.005 | 0.005 | 0.005 |
| 14.25 | 0.007 | 0.006 | 0.005 | 0.005 | 0.005 | 0.005 |
| 14.75 | 0.005 | 0.004 | 0.005 | 0.004 | 0.004 | 0.004 |
| 15.25 | 0.004 | 0.004 | 0.004 | 0.004 | 0.004 | 0.004 |
| 15.75 | 0.003 | 0.003 | 0.004 | 0.004 | 0.004 | 0.003 |
| 16.25 | 0.003 | 0.003 | 0.004 | 0.004 | 0.003 | 0.003 |
| 16.75 | 0.004 | 0.005 | 0.004 | 0.003 | 0.003 | 0.003 |
| 17.25 | 0.005 | 0.003 | 0.003 | 0.002 | 0.002 | 0.002 |
| 17.75 | 0.002 | 0.001 | 0.002 | 0.002 | 0.002 | 0.002 |
| 18.25 | 0.001 | 0.001 | 0.001 | 0.001 | 0.001 | 0.002 |
| 18.75 | 0.000 | 0.000 | 0.001 | 0.001 | 0.001 | 0.002 |
| 19.25 | 0.000 | 0.000 | 0.001 | 0.001 | 0.001 | 0.001 |
| 19.75 | 0.000 | 0.000 | 0.001 | 0.001 | 0.002 | 0.001 |
| 20.25 | 0.000 | 0.001 | 0.002 | 0.002 | 0.001 | 0.001 |
| 20.75 | 0.000 | 0.002 | 0.002 | 0.001 | 0.001 | 0.001 |
| 21.25 | 0.004 | 0.002 | 0.001 | 0.001 | 0.001 | 0.001 |
| 21.75 | 0.003 | 0.001 | 0.001 | 0.001 | 0.001 | 0.001 |

The spectrum of I in 1/THz, smoothed by a Gaussian of σ = 0.30 THz, up to 25.2 THz and without the empty rows:

| THz | Harmonic | 300 K | 575 K | 850 K | 1150 K | 1425 K |
| --- | --- | --- | --- | --- | --- | --- |
| 0.25 | 0.039 | 0.063 | 0.066 | 0.064 | 0.073 | 0.107 |
| 0.75 | 0.207 | 0.278 | 0.281 | 0.259 | 0.270 | 0.331 |
| 1.25 | 0.394 | 0.387 | 0.401 | 0.404 | 0.408 | 0.474 |
| 1.75 | 0.453 | 0.395 | 0.424 | 0.457 | 0.457 | 0.431 |
| 2.25 | 0.339 | 0.323 | 0.351 | 0.355 | 0.345 | 0.286 |
| 2.75 | 0.258 | 0.263 | 0.231 | 0.220 | 0.205 | 0.154 |
| 3.25 | 0.144 | 0.169 | 0.122 | 0.112 | 0.103 | 0.079 |
| 3.75 | 0.100 | 0.058 | 0.051 | 0.045 | 0.045 | 0.042 |
| 4.25 | 0.018 | 0.014 | 0.018 | 0.021 | 0.024 | 0.024 |
| 4.75 | 0.004 | 0.007 | 0.012 | 0.015 | 0.017 | 0.017 |
| 5.25 | 0.005 | 0.009 | 0.013 | 0.013 | 0.014 | 0.013 |
| 5.75 | 0.013 | 0.012 | 0.011 | 0.010 | 0.009 | 0.008 |
| 6.25 | 0.010 | 0.006 | 0.006 | 0.006 | 0.006 | 0.006 |
| 6.75 | 0.003 | 0.003 | 0.003 | 0.004 | 0.004 | 0.004 |
| 7.25 | 0.001 | 0.001 | 0.002 | 0.002 | 0.003 | 0.003 |
| 7.75 | 0.000 | 0.001 | 0.001 | 0.002 | 0.002 | 0.002 |
| 8.25 | 0.000 | 0.001 | 0.001 | 0.001 | 0.002 | 0.002 |
| 8.75 | 0.000 | 0.001 | 0.001 | 0.001 | 0.001 | 0.001 |
| 9.25 | 0.000 | 0.000 | 0.001 | 0.001 | 0.001 | 0.001 |
| 9.75 | 0.000 | 0.000 | 0.000 | 0.001 | 0.001 | 0.001 |
| 10.25 | 0.000 | 0.000 | 0.000 | 0.000 | 0.001 | 0.001 |

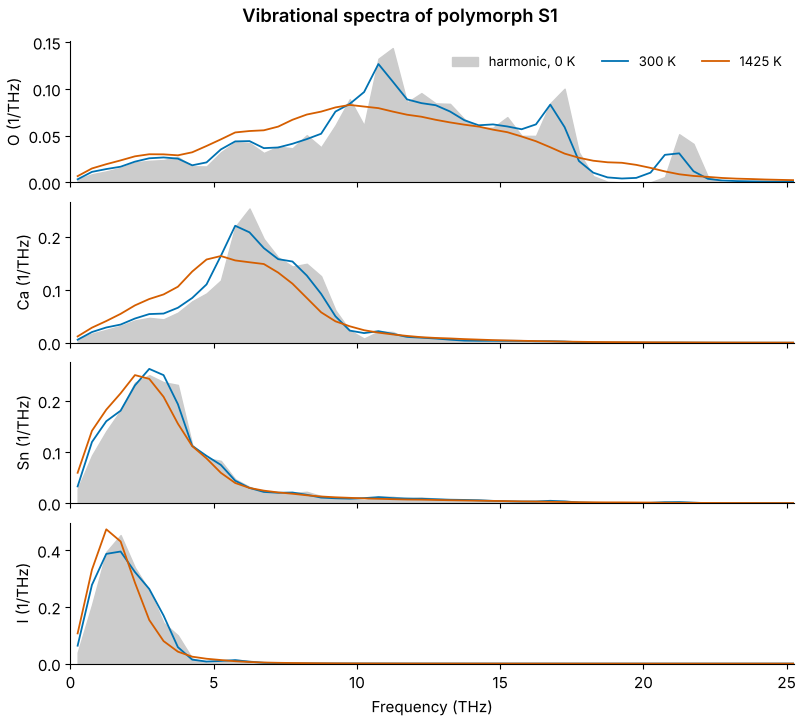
Each element's vibrational spectrum in polymorph S1, from its velocities at 300 and 1425 K, over the harmonic spectrum of the same box at 0 K (grey). Each curve has an area of 1.

Each element's mean frequency is the first moment of its spectrum before smoothing, from 0.2 THz to a quarter above the highest harmonic mode. Broad tails count in it, so it can rise while the peaks fall. The table has it in THz, with the error from the scatter between parts of the run, and its change from the harmonic one.

| Element | Harmonic | 300 K | 575 K | 850 K | 1150 K | 1425 K |
| --- | --- | --- | --- | --- | --- | --- |
| O | 11.76 | 11.51 ± 0.05 (−2.2%) | 11.45 ± 0.02 (−2.7%) | 11.21 ± 0.03 (−4.7%) | 11.03 ± 0.08 (−6.2%) | 10.80 ± 0.03 (−8.2%) |
| Ca | 6.49 | 6.35 ± 0.01 (−2.1%) | 6.31 ± 0.03 (−2.7%) | 6.18 ± 0.01 (−4.8%) | 6.10 ± 0.06 (−5.9%) | 5.93 ± 0.04 (−8.5%) |
| Sn | 3.87 | 3.73 ± 0.03 (−3.5%) | 3.82 ± 0.02 (−1.3%) | 3.70 ± 0.04 (−4.2%) | 3.66 ± 0.05 (−5.2%) | 3.55 ± 0.02 (−8.3%) |
| I | 2.04 | 1.98 ± 0.02 (−3.1%) | 1.94 ± 0.01 (−5.0%) | 1.95 ± 0.03 (−4.5%) | 1.94 ± 0.01 (−5.2%) | 1.79 ± 0.01 (−12.2%) |

## Ion migration in Ca2Sn5I2O6, polymorph S1

Barriers to a vacancy's hops by the climbing-image nudged elastic band, in a learned interatomic potential that is given the cell's charge. It asks whether any ion moves easily enough to conduct. Only single vacancies are followed. Interstitials, the cost of making a vacancy, its trapping by dopants, grain boundaries and electronic conduction are left out, and the nuclei are classical. No run with vacancies was made. No barrier was checked in DFT.

### The cell

The hops below are between the numbered atoms of the cell as the potential relaxed it.

Relaxed again in the learned potential, the cell has 30 atoms, with a = 8.277, b = 9.537 and c = 10.300 Å, α = 70.8°, β = 83.7° and γ = 65.5°. Its volume is 23.292 Å³ per atom, 1.1% less than in r²SCAN+rVV10. This is the smallest cell with its shortest edges, and all directions below refer to it.

(This table is printed above, under “Molecular dynamics of Ca2Sn5I2O6, polymorph S1”.)

### Hops of an O vacancy

Taking out one O ion leaves a cell of charge +2, by the nominal charges, and that was given to the potential. The box was 2×2×2 cells, with 240 sites and a width of 15.1 Å. All energies are differences at one charge. In P-1 the cell's 12 O sites are of 6 kinds, with 58 distinct hops of up to 6.5 Å. The shortest, and any others needed to join the sites, were calculated, 36 in all. A longer hop, or a way through another element's sites, can be easier, so the barriers below are upper bounds in that respect.

For each hop both ends were relaxed, and a band of seven images between them was relaxed with its highest image climbing to the saddle, until no nudged force was over 0.03 eV/Å. Each band follows, with the moving ion's fractional coordinates. Energies are measured from the lowest point of all the bands, which is the vacancy's lowest form and can lie between two sites. A band can settle on a ridge or fail to converge, so those that failed, and those within 0.25 eV of the highest crossing, were tried twice more from other starts. The lowest is kept.

Hop 1 takes the ion from the site of atom 8 in cell [0 0 0] to that of atom 1. At the highest image its neighbours are Sn at 2.06, Sn at 2.08, Sn at 2.69, O at 2.92, O at 3.13, Ca at 3.55 Å. The tries that converged had saddles at 1.129, 1.112 and 1.140 eV.

| Path (Å) | x | y | z | Energy (eV) |
| --- | --- | --- | --- | --- |
| 0.00 | 0.381 | 0.039 | 0.282 | 0.571 |
| 0.53 | 0.377 | 0.039 | 0.281 | 0.596 |
| 1.06 | 0.366 | 0.041 | 0.259 | 0.759 |
| 1.61 | 0.342 | 0.044 | 0.222 | 0.960 |
| 2.17 | 0.301 | 0.043 | 0.193 | 1.112 |
| 2.74 | 0.250 | 0.037 | 0.173 | 0.879 |
| 3.32 | 0.198 | 0.028 | 0.163 | 0.348 |
| 3.90 | 0.155 | 0.017 | 0.172 | 0.069 |
| 4.49 | 0.139 | 0.019 | 0.169 | 0.041 |

Hop 2 takes the ion from the site of atom 4 in cell [0 0 0] to that of atom 2. At the highest image its neighbours are Sn at 2.00, Ca at 2.24, Ca at 2.46, O at 2.71, Sn at 2.90, O at 2.96 Å. The tries that converged had saddles at 1.054, 1.054 and 1.054 eV.

| Path (Å) | x | y | z | Energy (eV) |
| --- | --- | --- | --- | --- |
| 0.00 | 0.251 | 0.780 | 0.425 | 0.278 |
| 0.57 | 0.233 | 0.788 | 0.440 | 0.342 |
| 1.13 | 0.207 | 0.803 | 0.460 | 0.560 |
| 1.69 | 0.171 | 0.823 | 0.483 | 0.833 |
| 2.25 | 0.123 | 0.831 | 0.520 | 1.054 |
| 2.71 | 0.089 | 0.830 | 0.550 | 0.872 |
| 3.17 | 0.060 | 0.829 | 0.577 | 0.583 |
| 3.63 | 0.048 | 0.827 | 0.591 | 0.502 |
| 4.09 | 0.042 | 0.828 | 0.598 | 0.495 |

Hop 3 takes the ion from the site of atom 4 in cell [0 −1 0] to that of atom 1. At the highest image its neighbours are Sn at 2.03, Sn at 2.22, Ca at 2.26, O at 2.62, Sn at 2.72, O at 2.77 Å. The tries that converged had saddles at 1.358 and 1.201 eV.

| Path (Å) | x | y | z | Energy (eV) |
| --- | --- | --- | --- | --- |
| 0.00 | 0.249 | -0.220 | 0.409 | 0.572 |
| 0.74 | 0.248 | -0.215 | 0.403 | 0.637 |
| 1.47 | 0.241 | -0.201 | 0.392 | 0.788 |
| 2.20 | 0.224 | -0.165 | 0.367 | 1.091 |
| 2.92 | 0.191 | -0.112 | 0.311 | 1.201 |
| 3.50 | 0.166 | -0.081 | 0.263 | 0.980 |
| 4.06 | 0.147 | -0.050 | 0.223 | 0.632 |
| 4.62 | 0.137 | -0.026 | 0.204 | 0.512 |
| 5.17 | 0.134 | -0.014 | 0.195 | 0.492 |

Hop 4 takes the ion from the site of atom 10 in cell [−1 0 0] to that of atom 2. At the highest image its neighbours are Sn at 1.98, Ca at 2.26, Sn at 2.60, Ca at 2.83, O at 2.85, O at 3.08 Å. The tries that converged had saddles at 1.150, 1.152 and 1.153 eV.

| Path (Å) | x | y | z | Energy (eV) |
| --- | --- | --- | --- | --- |
| 0.00 | -0.105 | 0.967 | 0.816 | 0.277 |
| 0.58 | -0.100 | 0.969 | 0.807 | 0.306 |
| 1.17 | -0.072 | 0.952 | 0.796 | 0.595 |
| 1.77 | -0.024 | 0.916 | 0.785 | 0.955 |
| 2.38 | 0.010 | 0.884 | 0.755 | 1.150 |
| 3.07 | 0.019 | 0.863 | 0.703 | 0.969 |
| 3.76 | 0.012 | 0.860 | 0.654 | 0.756 |
| 4.46 | 0.011 | 0.856 | 0.627 | 0.625 |
| 5.17 | 0.015 | 0.849 | 0.618 | 0.570 |

Hop 5 takes the ion from the site of atom 12 in cell [0 −1 0] to that of atom 3. At the highest image its neighbours are Sn at 1.95, Ca at 2.28, Ca at 2.78, O at 3.05, O at 3.06, Sn at 3.13 Å. The tries that converged had saddles at 1.333, 1.319 and 1.320 eV.

| Path (Å) | x | y | z | Energy (eV) |
| --- | --- | --- | --- | --- |
| 0.00 | 0.777 | -0.026 | 0.160 | 0.830 |
| 0.83 | 0.775 | -0.029 | 0.174 | 1.120 |
| 1.66 | 0.777 | 0.012 | 0.182 | 1.252 |
| 2.48 | 0.775 | 0.036 | 0.185 | 1.226 |
| 3.31 | 0.755 | 0.075 | 0.221 | 1.319 |
| 3.97 | 0.725 | 0.103 | 0.265 | 1.037 |
| 4.63 | 0.693 | 0.111 | 0.308 | 0.570 |
| 5.29 | 0.674 | 0.119 | 0.330 | 0.352 |
| 5.94 | 0.664 | 0.130 | 0.335 | 0.309 |

Hop 6 takes the ion from the site of atom 5 in cell [0 0 0] to that of atom 3. At the highest image its neighbours are Sn at 2.08, Sn at 2.12, Ca at 2.35, O at 2.79, O at 2.87, Sn at 3.06 Å. The tries that converged had saddles at 1.162, 1.158 and 1.162 eV.

| Path (Å) | x | y | z | Energy (eV) |
| --- | --- | --- | --- | --- |
| 0.00 | 0.959 | 0.168 | 0.374 | 0.832 |
| 0.47 | 0.940 | 0.177 | 0.365 | 0.851 |
| 0.94 | 0.905 | 0.189 | 0.341 | 0.974 |
| 1.42 | 0.868 | 0.198 | 0.320 | 1.111 |
| 1.90 | 0.831 | 0.201 | 0.304 | 1.158 |
| 2.86 | 0.757 | 0.193 | 0.285 | 0.994 |
| 3.80 | 0.728 | 0.171 | 0.303 | 0.947 |
| 4.74 | 0.688 | 0.135 | 0.340 | 0.437 |
| 5.67 | 0.678 | 0.123 | 0.352 | 0.276 |

Hop 7 takes the ion from the site of atom 8 in cell [0 0 0] to that of atom 3. At the highest image its neighbours are Sn at 1.96, Ca at 2.18, Sn at 2.98, O at 3.02, Sn at 3.39, I at 3.52 Å. The tries that converged had saddles at 1.252, 1.250 and 1.248 eV.

| Path (Å) | x | y | z | Energy (eV) |
| --- | --- | --- | --- | --- |
| 0.00 | 0.397 | 0.075 | 0.265 | 0.830 |
| 0.96 | 0.394 | 0.077 | 0.273 | 0.879 |
| 1.91 | 0.399 | 0.078 | 0.275 | 0.826 |
| 2.86 | 0.422 | 0.092 | 0.279 | 0.899 |
| 3.82 | 0.493 | 0.104 | 0.298 | 1.248 |
| 4.66 | 0.568 | 0.110 | 0.320 | 0.786 |
| 5.51 | 0.641 | 0.103 | 0.341 | 0.184 |
| 6.36 | 0.655 | 0.111 | 0.339 | 0.094 |
| 7.21 | 0.658 | 0.121 | 0.329 | 0.041 |

Hop 8 takes the ion from the site of atom 7 in cell [0 0 0] to that of atom 3. At the highest image its neighbours are Sn at 2.01, Ca at 2.33, Sn at 2.48, Ca at 2.60, O at 2.72, O at 2.82 Å. The tries that converged had saddles at 1.283, 1.282 and 1.284 eV.

| Path (Å) | x | y | z | Energy (eV) |
| --- | --- | --- | --- | --- |
| 0.00 | 0.734 | 0.231 | 0.580 | 0.831 |
| 0.73 | 0.728 | 0.208 | 0.570 | 0.925 |
| 1.46 | 0.711 | 0.182 | 0.555 | 1.090 |
| 2.17 | 0.675 | 0.160 | 0.530 | 1.152 |
| 2.87 | 0.670 | 0.143 | 0.501 | 1.205 |
| 3.56 | 0.675 | 0.120 | 0.462 | 1.282 |
| 4.29 | 0.665 | 0.121 | 0.402 | 0.848 |
| 5.00 | 0.658 | 0.130 | 0.361 | 0.517 |
| 5.70 | 0.657 | 0.136 | 0.346 | 0.495 |

Hop 9 takes the ion from the site of atom 11 in cell [0 −1 0] to that of atom 7. At the highest image its neighbours are Sn at 2.06, Sn at 2.14, Ca at 2.27, O at 2.62, Sn at 2.83, O at 3.04 Å. The tries that converged had saddles at 0.594, 0.594 and 0.594 eV.

| Path (Å) | x | y | z | Energy (eV) |
| --- | --- | --- | --- | --- |
| 0.00 | 0.604 | -0.031 | 0.714 | 0.496 |
| 0.65 | 0.613 | -0.023 | 0.700 | 0.535 |
| 1.30 | 0.638 | -0.009 | 0.669 | 0.594 |
| 2.19 | 0.665 | 0.038 | 0.625 | 0.434 |
| 3.09 | 0.685 | 0.069 | 0.611 | 0.293 |
| 4.01 | 0.681 | 0.110 | 0.595 | 0.184 |
| 4.92 | 0.706 | 0.147 | 0.588 | 0.133 |
| 5.83 | 0.732 | 0.197 | 0.591 | 0.100 |
| 6.73 | 0.741 | 0.230 | 0.592 | 0.040 |

Hop 10 takes the ion from the site of atom 5 in cell [−1 1 0] to that of atom 2. At the highest image its neighbours are Sn at 2.10, Sn at 2.10, Ca at 2.42, Ca at 2.42, O at 2.79, O at 2.79 Å. The tries that converged had saddles at 1.416, 1.510 and 1.510 eV.

| Path (Å) | x | y | z | Energy (eV) |
| --- | --- | --- | --- | --- |
| 0.00 | -0.012 | 1.152 | 0.393 | 0.281 |
| 0.85 | -0.004 | 1.125 | 0.408 | 0.550 |
| 1.70 | 0.008 | 1.095 | 0.426 | 1.107 |
| 2.55 | 0.016 | 1.042 | 0.464 | 1.334 |
| 3.40 | -0.001 | 0.997 | 0.502 | 1.416 |
| 4.24 | -0.018 | 0.953 | 0.541 | 1.293 |
| 5.08 | -0.007 | 0.903 | 0.576 | 1.090 |
| 5.92 | 0.005 | 0.874 | 0.593 | 0.543 |
| 6.77 | 0.012 | 0.849 | 0.608 | 0.277 |

Hop 11 takes the ion from the site of atom 10 in cell [−1 −1 0] to that of atom 9. At the highest image its neighbours are Sn at 2.01, Ca at 2.17, Ca at 2.25, O at 2.73, O at 3.16, Sn at 3.21 Å. The tries that converged had saddles at 1.562, 1.567 and 1.565 eV.

| Path (Å) | x | y | z | Energy (eV) |
| --- | --- | --- | --- | --- |
| 0.00 | -0.118 | -0.016 | 0.821 | 0.308 |
| 0.98 | -0.106 | -0.005 | 0.810 | 0.403 |
| 1.97 | -0.025 | -0.037 | 0.812 | 1.182 |
| 2.95 | 0.056 | -0.069 | 0.820 | 1.319 |
| 3.94 | 0.114 | -0.043 | 0.826 | 1.562 |
| 4.86 | 0.158 | 0.002 | 0.826 | 1.428 |
| 5.77 | 0.182 | 0.048 | 0.823 | 1.260 |
| 6.68 | 0.190 | 0.064 | 0.827 | 0.637 |
| 7.58 | 0.192 | 0.064 | 0.829 | 0.569 |

Hop 12 takes the ion from the site of atom 11 in cell [−1 0 0] to that of atom 2. At the highest image its neighbours are Sn at 1.97, Ca at 2.34, Ca at 2.54, Ca at 2.72, O at 2.79, O at 3.01 Å. The tries that converged had saddles at 0.791, 0.786 and 0.813 eV.

| Path (Å) | x | y | z | Energy (eV) |
| --- | --- | --- | --- | --- |
| 0.00 | -0.377 | 0.930 | 0.728 | 0.277 |
| 0.82 | -0.354 | 0.930 | 0.705 | 0.355 |
| 1.65 | -0.304 | 0.933 | 0.662 | 0.488 |
| 2.47 | -0.244 | 0.936 | 0.618 | 0.718 |
| 3.29 | -0.192 | 0.905 | 0.592 | 0.779 |
| 4.12 | -0.128 | 0.895 | 0.595 | 0.786 |
| 5.04 | -0.034 | 0.854 | 0.609 | 0.523 |
| 5.96 | 0.024 | 0.825 | 0.630 | 0.112 |
| 6.87 | 0.036 | 0.820 | 0.633 | 0.040 |

Hop 14 takes the ion from the site of atom 9 in cell [0 0 −1] to that of atom 1. At the highest image its neighbours are Sn at 2.09, Ca at 2.36, Sn at 2.39, Sn at 2.62, O at 3.30, O at 3.70 Å. The tries that converged had saddles at 1.025, 1.025 and 1.025 eV.

| Path (Å) | x | y | z | Energy (eV) |
| --- | --- | --- | --- | --- |
| 0.00 | 0.233 | 0.052 | -0.133 | 0.571 |
| 0.78 | 0.254 | 0.037 | -0.104 | 0.618 |
| 1.56 | 0.273 | 0.020 | -0.066 | 0.810 |
| 2.33 | 0.277 | 0.013 | -0.013 | 1.025 |
| 3.84 | 0.214 | 0.049 | 0.051 | 0.838 |
| 5.34 | 0.166 | 0.078 | 0.091 | 0.836 |
| 6.86 | 0.133 | 0.029 | 0.152 | 0.280 |
| 8.40 | 0.133 | -0.001 | 0.170 | 0.197 |
| 9.94 | 0.128 | 0.003 | 0.173 | 0.308 |

Hop 16 takes the ion from the site of atom 11 in cell [0 −1 0] to that of atom 3. At the highest image its neighbours are Sn at 2.13, Sn at 2.15, Ca at 2.27, O at 2.76, O at 2.90, O at 2.97 Å. The tries that converged had saddles at 1.030, 1.030 and 1.030 eV.

| Path (Å) | x | y | z | Energy (eV) |
| --- | --- | --- | --- | --- |
| 0.00 | 0.612 | -0.056 | 0.692 | 0.830 |
| 0.88 | 0.633 | -0.045 | 0.662 | 0.893 |
| 1.77 | 0.655 | -0.014 | 0.620 | 1.030 |
| 2.78 | 0.672 | 0.015 | 0.580 | 0.770 |
| 3.79 | 0.707 | 0.004 | 0.526 | 0.677 |
| 4.81 | 0.701 | 0.036 | 0.494 | 0.749 |
| 5.83 | 0.675 | 0.077 | 0.415 | 0.691 |
| 6.83 | 0.663 | 0.102 | 0.384 | 0.222 |
| 7.83 | 0.661 | 0.109 | 0.370 | 0.041 |

Hop 17 takes the ion from the site of atom 3 in cell [−1 1 0] to that of atom 2. At the highest image its neighbours are Sn at 2.03, Ca at 2.20, Ca at 2.56, Ca at 2.61, O at 2.75, O at 2.89 Å.

| Path (Å) | x | y | z | Energy (eV) |
| --- | --- | --- | --- | --- |
| 0.00 | -0.333 | 1.123 | 0.351 | 0.276 |
| 1.06 | -0.321 | 1.096 | 0.373 | 0.448 |
| 2.13 | -0.285 | 1.040 | 0.426 | 1.238 |
| 3.22 | -0.224 | 0.976 | 0.499 | 0.983 |
| 4.32 | -0.190 | 0.971 | 0.522 | 1.232 |
| 5.43 | -0.141 | 0.925 | 0.553 | 1.801 |
| 6.28 | -0.059 | 0.883 | 0.577 | 1.639 |
| 7.11 | 0.008 | 0.845 | 0.598 | 0.969 |
| 7.93 | 0.021 | 0.836 | 0.606 | 0.831 |

Hop 18 takes the ion from the site of atom 10 in cell [−1 0 0] to that of atom 6. At the highest image its neighbours are Ca at 2.28, Sn at 2.31, Sn at 2.38, Sn at 2.65, Ca at 2.66, O at 2.80 Å. The tries that converged had saddles at 2.461, 2.464 and 2.459 eV.

| Path (Å) | x | y | z | Energy (eV) |
| --- | --- | --- | --- | --- |
| 0.00 | -0.136 | 0.983 | 0.828 | 0.830 |
| 1.02 | -0.130 | 1.001 | 0.816 | 0.963 |
| 2.03 | -0.083 | 0.994 | 0.799 | 1.650 |
| 3.04 | 0.019 | 0.948 | 0.792 | 2.167 |
| 4.04 | 0.118 | 0.915 | 0.766 | 2.459 |
| 5.27 | 0.226 | 0.895 | 0.719 | 1.835 |
| 6.50 | 0.296 | 0.904 | 0.665 | 1.031 |
| 7.73 | 0.327 | 0.888 | 0.646 | 0.684 |
| 8.95 | 0.342 | 0.874 | 0.648 | 0.572 |

Hop 19 takes the ion from the site of atom 9 in cell [0 1 0] to that of atom 2. At the highest image its neighbours are Sn at 2.09, Sn at 2.19, Ca at 2.28, O at 2.70, O at 2.85, Sn at 2.87 Å.

| Path (Å) | x | y | z | Energy (eV) |
| --- | --- | --- | --- | --- |
| 0.00 | 0.213 | 1.063 | 0.835 | 0.276 |
| 2.32 | 0.225 | 1.056 | 0.841 | 0.557 |
| 4.63 | 0.199 | 1.001 | 0.843 | 0.969 |
| 6.95 | 0.137 | 0.961 | 0.808 | 1.206 |
| 9.28 | 0.149 | 0.904 | 0.738 | 1.818 |
| 11.16 | 0.063 | 0.861 | 0.661 | 0.941 |
| 13.04 | 0.012 | 0.852 | 0.620 | 0.000 |
| 14.89 | 0.014 | 0.845 | 0.617 | 0.184 |
| 16.76 | 0.014 | 0.838 | 0.609 | 0.310 |

Hop 20 takes the ion from the site of atom 12 in cell [−1 0 0] to that of atom 4. At the highest image its neighbours are Sn at 2.03, Sn at 2.18, Ca at 2.23, O at 2.70, Ca at 3.33, I at 3.48 Å.

| Path (Å) | x | y | z | Energy (eV) |
| --- | --- | --- | --- | --- |
| 0.00 | -0.219 | 0.950 | 0.163 | 0.495 |
| 1.96 | -0.200 | 0.933 | 0.179 | 0.418 |
| 3.91 | -0.066 | 0.841 | 0.219 | 1.540 |
| 5.87 | 0.101 | 0.767 | 0.308 | 1.966 |
| 7.89 | 0.126 | 0.687 | 0.372 | 1.849 |
| 9.93 | 0.204 | 0.721 | 0.405 | 1.575 |
| 11.95 | 0.246 | 0.760 | 0.425 | 0.951 |
| 13.96 | 0.258 | 0.770 | 0.428 | 0.232 |
| 15.96 | 0.270 | 0.771 | 0.426 | 0.311 |

Hop 21 takes the ion from the site of atom 10 in cell [0 −1 0] to that of atom 5. At the highest image its neighbours are Sn at 2.01, Ca at 2.13, Sn at 2.34, O at 2.72, O at 2.82, O at 2.93 Å.

| Path (Å) | x | y | z | Energy (eV) |
| --- | --- | --- | --- | --- |
| 0.00 | 0.873 | -0.023 | 0.831 | 0.278 |
| 2.08 | 0.870 | 0.009 | 0.801 | 1.507 |
| 4.17 | 0.844 | 0.114 | 0.701 | 2.987 |
| 5.62 | 0.829 | 0.181 | 0.619 | 2.853 |
| 7.09 | 0.850 | 0.187 | 0.562 | 2.882 |
| 8.57 | 0.887 | 0.149 | 0.500 | 2.649 |
| 10.05 | 0.959 | 0.169 | 0.416 | 1.899 |
| 11.53 | 0.977 | 0.172 | 0.391 | 1.030 |
| 13.01 | 0.986 | 0.168 | 0.381 | 0.572 |

Hop 22 takes the ion from the site of atom 10 in cell [−1 −1 −1] to that of atom 1. At the highest image its neighbours are Sn at 1.98, Ca at 2.09, O at 2.78, I at 3.03, Sn at 3.21, O at 3.32 Å.

| Path (Å) | x | y | z | Energy (eV) |
| --- | --- | --- | --- | --- |
| 0.00 | -0.127 | -0.001 | -0.179 | 0.572 |
| 1.41 | -0.118 | -0.001 | -0.178 | 0.692 |
| 2.83 | -0.009 | -0.076 | -0.156 | 2.229 |
| 4.25 | 0.106 | -0.139 | -0.100 | 3.878 |
| 5.67 | 0.195 | -0.145 | -0.013 | 4.879 |
| 7.17 | 0.227 | -0.091 | 0.069 | 3.586 |
| 8.67 | 0.171 | -0.005 | 0.134 | 1.645 |
| 10.19 | 0.136 | 0.003 | 0.170 | 0.706 |
| 11.71 | 0.127 | 0.001 | 0.179 | 0.572 |

Hop 23 takes the ion from the site of atom 6 in cell [0 −1 0] to that of atom 3. At the highest image its neighbours are I at 1.93, Ca at 2.15, O at 2.74, Sn at 2.81, Ca at 2.93, O at 3.03 Å.

| Path (Å) | x | y | z | Energy (eV) |
| --- | --- | --- | --- | --- |
| 0.00 | 0.321 | -0.147 | 0.686 | 0.831 |
| 1.35 | 0.309 | -0.072 | 0.652 | 1.774 |
| 2.70 | 0.316 | 0.055 | 0.618 | 4.442 |
| 4.04 | 0.335 | 0.164 | 0.555 | 5.728 |
| 5.30 | 0.427 | 0.205 | 0.511 | 5.550 |
| 6.54 | 0.512 | 0.199 | 0.428 | 4.596 |
| 7.76 | 0.614 | 0.149 | 0.370 | 1.633 |
| 8.98 | 0.665 | 0.136 | 0.341 | 1.028 |
| 10.20 | 0.678 | 0.149 | 0.312 | 0.830 |

Hop 24 takes the ion from the site of atom 11 in cell [0 −1 0] to that of atom 8. At the highest image its neighbours are Ca at 2.14, Ca at 2.23, I at 2.42, O at 2.74, O at 2.97, Sn at 3.04 Å.

| Path (Å) | x | y | z | Energy (eV) |
| --- | --- | --- | --- | --- |
| 0.00 | 0.620 | -0.080 | 0.750 | 0.040 |
| 1.67 | 0.615 | -0.060 | 0.712 | 0.143 |
| 3.34 | 0.651 | -0.052 | 0.659 | 0.678 |
| 5.01 | 0.736 | -0.116 | 0.568 | 2.637 |
| 6.67 | 0.746 | -0.162 | 0.459 | 5.166 |
| 8.18 | 0.719 | -0.134 | 0.368 | 3.342 |
| 9.68 | 0.584 | -0.095 | 0.304 | 2.175 |
| 11.18 | 0.449 | 0.013 | 0.273 | 0.827 |
| 12.68 | 0.380 | 0.080 | 0.250 | 0.040 |

Hop 29 takes the ion from the site of atom 7 in cell [0 0 0] to that of atom 4. At the highest image its neighbours are Sn at 2.15, Sn at 2.15, Sn at 3.18, Sn at 3.18, I at 3.42, I at 3.42 Å. The tries that converged had saddles at 3.048, 3.074 and 3.074 eV.

| Path (Å) | x | y | z | Energy (eV) |
| --- | --- | --- | --- | --- |
| 0.00 | 0.731 | 0.229 | 0.582 | 0.495 |
| 1.11 | 0.716 | 0.249 | 0.581 | 0.555 |
| 2.22 | 0.672 | 0.298 | 0.574 | 0.982 |
| 3.32 | 0.574 | 0.385 | 0.551 | 1.993 |
| 4.42 | 0.500 | 0.500 | 0.500 | 3.048 |
| 5.53 | 0.425 | 0.615 | 0.450 | 1.980 |
| 6.64 | 0.327 | 0.702 | 0.427 | 0.973 |
| 7.75 | 0.284 | 0.750 | 0.420 | 0.554 |
| 8.86 | 0.269 | 0.771 | 0.418 | 0.496 |

Hop 30 takes the ion from the site of atom 10 in cell [0 −1 0] to that of atom 3. At the highest image its neighbours are Sn at 2.11, Sn at 2.14, Sn at 2.25, O at 2.66, O at 2.75, O at 2.76 Å.

| Path (Å) | x | y | z | Energy (eV) |
| --- | --- | --- | --- | --- |
| 0.00 | 0.867 | -0.026 | 0.821 | 0.832 |
| 1.42 | 0.851 | 0.027 | 0.792 | 1.368 |
| 2.84 | 0.822 | 0.081 | 0.733 | 2.467 |
| 4.27 | 0.771 | 0.121 | 0.630 | 2.647 |
| 5.68 | 0.710 | 0.109 | 0.583 | 3.086 |
| 7.46 | 0.704 | 0.057 | 0.509 | 2.466 |
| 9.23 | 0.667 | 0.104 | 0.390 | 1.133 |
| 11.00 | 0.661 | 0.133 | 0.361 | 0.864 |
| 12.76 | 0.668 | 0.125 | 0.357 | 0.569 |

Hop 31 takes the ion from the site of atom 9 in cell [0 0 −1] to that of atom 8. At the highest image its neighbours are Sn at 2.09, Sn at 2.09, Sn at 2.73, O at 2.85, Sn at 3.16, Sn at 3.19 Å.

| Path (Å) | x | y | z | Energy (eV) |
| --- | --- | --- | --- | --- |
| 0.00 | 0.210 | 0.066 | -0.166 | 0.040 |
| 1.43 | 0.248 | 0.047 | -0.128 | 0.203 |
| 2.85 | 0.339 | 0.012 | -0.075 | 0.950 |
| 4.27 | 0.462 | -0.017 | -0.030 | 1.698 |
| 5.67 | 0.467 | 0.032 | 0.037 | 1.988 |
| 7.36 | 0.481 | 0.038 | 0.113 | 1.875 |
| 9.04 | 0.427 | 0.031 | 0.227 | 1.273 |
| 10.70 | 0.393 | 0.037 | 0.281 | 0.114 |
| 12.36 | 0.387 | 0.044 | 0.283 | 0.308 |

Hop 34 takes the ion from the site of atom 12 in cell [0 0 0] to that of atom 4. At the highest image its neighbours are Sn at 2.00, Sn at 2.00, O at 2.92, Sn at 3.33, I at 3.35, O at 3.74 Å.

| Path (Å) | x | y | z | Energy (eV) |
| --- | --- | --- | --- | --- |
| 0.00 | 0.798 | 0.947 | 0.159 | 0.493 |
| 2.43 | 0.729 | 0.956 | 0.110 | 0.875 |
| 4.84 | 0.548 | 0.882 | 0.157 | 0.564 |
| 7.23 | 0.570 | 0.891 | 0.150 | 0.832 |
| 9.59 | 0.769 | 0.941 | 0.144 | 0.483 |
| 11.94 | 0.760 | 0.955 | 0.145 | 0.657 |
| 14.29 | 0.627 | 0.887 | 0.157 | 2.126 |
| 17.82 | 0.427 | 0.800 | 0.345 | 1.264 |
| 21.35 | 0.262 | 0.773 | 0.419 | 0.308 |

Hop 35 takes the ion from the site of atom 10 in cell [−1 0 0] to that of atom 4. At the highest image its neighbours are Sn at 1.95, Sn at 2.05, O at 2.75, O at 3.06, Ca at 3.23, Sn at 3.28 Å.

| Path (Å) | x | y | z | Energy (eV) |
| --- | --- | --- | --- | --- |
| 0.00 | -0.114 | 0.972 | 0.818 | 0.496 |
| 1.57 | -0.029 | 0.909 | 0.812 | 1.347 |
| 3.14 | 0.118 | 0.767 | 0.810 | 2.291 |
| 4.72 | 0.208 | 0.633 | 0.779 | 2.235 |
| 6.30 | 0.249 | 0.563 | 0.727 | 1.899 |
| 7.89 | 0.201 | 0.564 | 0.696 | 2.477 |
| 9.46 | 0.170 | 0.633 | 0.627 | 3.368 |
| 11.48 | 0.239 | 0.726 | 0.467 | 2.169 |
| 13.50 | 0.265 | 0.779 | 0.420 | 0.572 |

Hop 36 takes the ion from the site of atom 11 in cell [0 0 0] to that of atom 4. At the highest image its neighbours are Sn at 1.94, Ca at 2.17, O at 2.63, I at 2.83, Sn at 3.38, I at 3.50 Å.

| Path (Å) | x | y | z | Energy (eV) |
| --- | --- | --- | --- | --- |
| 0.00 | 0.615 | 0.947 | 0.716 | 0.496 |
| 1.50 | 0.626 | 0.946 | 0.707 | 0.471 |
| 2.99 | 0.649 | 0.834 | 0.705 | 1.936 |
| 4.48 | 0.644 | 0.762 | 0.680 | 3.041 |
| 5.98 | 0.577 | 0.720 | 0.620 | 3.826 |
| 7.09 | 0.499 | 0.738 | 0.545 | 2.946 |
| 8.18 | 0.407 | 0.775 | 0.485 | 1.042 |
| 9.26 | 0.331 | 0.810 | 0.452 | 0.295 |
| 10.34 | 0.292 | 0.825 | 0.427 | 0.041 |

A hop's forward barrier is its saddle less its start, and its backward one the saddle less its end. The last column is the furthest that any other atom ends from where it began, which is large when the hop rearranges its surroundings.

| Hop | Length (Å) | Start (eV) | Saddle (eV) | End (eV) | Forward (eV) | Back (eV) | Steps | Others move (Å) |
| --- | --- | --- | --- | --- | --- | --- | --- | --- |
| 1 | 2.73 | 0.571 | 1.112 | 0.041 | 0.541 | 1.071 | 91 | 0.91 |
| 2 | 2.76 | 0.278 | 1.054 | 0.495 | 0.776 | 0.559 | 58 | 0.52 |
| 3 | 2.78 | 0.572 | 1.201 | 0.492 | 0.629 | 0.709 | 136 | 1.10 |
| 4 | 2.86 | 0.277 | 1.150 | 0.570 | 0.873 | 0.580 | 67 | 1.22 |
| 5 | 2.86 | 0.830 | 1.319 | 0.309 | 0.489 | 1.010 | 105 | 1.47 |
| 6 | 2.87 | 0.832 | 1.158 | 0.276 | 0.327 | 0.882 | 159 | 0.65 |
| 7 | 2.88 | 0.830 | 1.248 | 0.041 | 0.419 | 1.207 | 128 | 1.07 |
| 8 | 3.03 | 0.831 | 1.282 | 0.495 | 0.451 | 0.787 | 77 | 0.63 |
| 9 | 3.09 | 0.496 | 0.594 | 0.040 | 0.098 | 0.554 | 94 | 0.91 |
| 10 | 3.15 | 0.281 | 1.416 | 0.277 | 1.136 | 1.139 | 86 | 0.59 |
| 11 | 3.19 | 0.308 | 1.562 | 0.569 | 1.254 | 0.993 | 96 | 1.38 |
| 12 | 3.20 | 0.277 | 0.786 | 0.040 | 0.510 | 0.746 | 74 | 1.00 |
| 13 | 3.30 | did not converge |  |  |  |  |  |  |
| 14 | 3.36 | 0.571 | 1.025 | 0.308 | 0.454 | 0.717 | 173 | 1.36 |
| 15 | 3.41 | did not converge |  |  |  |  |  |  |
| 16 | 3.63 | 0.830 | 1.030 | 0.041 | 0.199 | 0.989 | 132 | 0.87 |
| 17 | 3.67 | 0.276 | 1.801 | 0.831 | 1.525 | 0.970 | 292 | 0.64 |
| 18 | 3.92 | 0.830 | 2.459 | 0.572 | 1.629 | 1.887 | 124 | 1.17 |
| 19 | 4.39 | 0.276 | 1.818 | 0.310 | 1.542 | 1.508 | 312 | 1.23 |
| 20 | 4.42 | 0.495 | 1.966 | 0.311 | 1.471 | 1.655 | 237 | 1.31 |
| 21 | 4.44 | 0.278 | 2.987 | 0.572 | 2.709 | 2.415 | 288 | 1.24 |
| 22 | 4.49 | 0.572 | 4.879 | 0.572 | 4.307 | 4.307 | 149 | 1.28 |
| 23 | 4.63 | 0.831 | 5.728 | 0.830 | 4.897 | 4.898 | 187 | 1.28 |
| 24 | 4.64 | 0.040 | 5.166 | 0.040 | 5.126 | 5.127 | 185 | 1.16 |
| 25 | 4.67 | did not converge |  |  |  |  |  |  |
| 26 | 4.78 | did not converge |  |  |  |  |  |  |
| 27 | 4.84 | did not converge |  |  |  |  |  |  |
| 28 | 4.87 | did not converge |  |  |  |  |  |  |
| 29 | 4.88 | 0.495 | 3.048 | 0.496 | 2.553 | 2.552 | 107 | 0.32 |
| 30 | 4.94 | 0.832 | 3.086 | 0.569 | 2.254 | 2.517 | 351 | 1.26 |
| 31 | 4.94 | 0.040 | 1.988 | 0.308 | 1.948 | 1.680 | 218 | 1.21 |
| 32 | 5.21 | did not converge |  |  |  |  |  |  |
| 33 | 5.34 | did not converge |  |  |  |  |  |  |
| 34 | 5.36 | 0.493 | 2.126 | 0.308 | 1.633 | 1.817 | 276 | 1.49 |
| 35 | 5.43 | 0.496 | 3.368 | 0.572 | 2.872 | 2.796 | 257 | 1.09 |
| 36 | 5.44 | 0.496 | 3.826 | 0.041 | 3.330 | 3.785 | 95 | 0.84 |

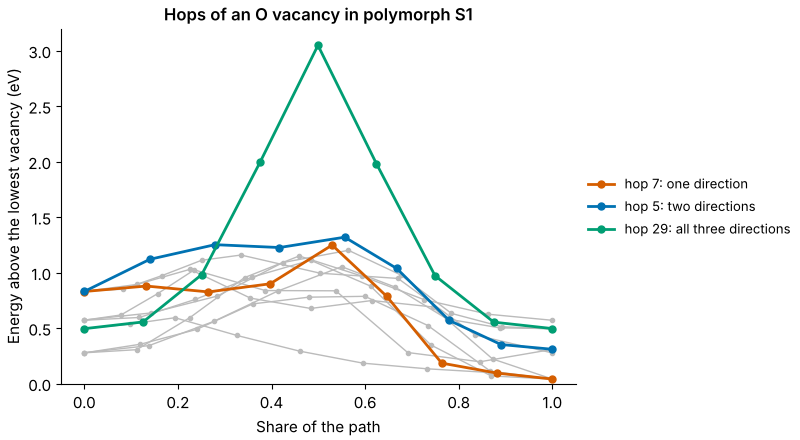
The energy along the ten lowest hops of an O vacancy in polymorph S1, and 2 more that open a way across, with a point for each image of the band. The coloured ones are those that first open a way across the crystal.

The ends also give a vacancy's energy on each kind of site. Where the lowest and highest differ, the vacancy can relax in more than one way.

| Atoms | Lowest end (eV) | Highest end (eV) |
| --- | --- | --- |
| 8 and 11 | 0.040 | 0.041 |
| 2 and 5 | 0.276 | 0.281 |
| 9 and 12 | 0.308 | 0.311 |
| 4 and 7 | 0.492 | 0.496 |
| 1 and 10 | 0.569 | 0.572 |
| 3 and 6 | 0.830 | 0.832 |

An easy hop may only rattle a vacancy between two sites. So the hops and their copies under the symmetry were added in order of their saddles, until they joined a site to its own image in another cell. That saddle, measured from the lowest vacancy, is the barrier to crossing the crystal.

| Crosses | Barrier (eV) | Set by hop |
| --- | --- | --- |
| along [1 0 0] | 1.248 | 7 |
| within the (0 1 0) planes | 1.319 | 5 |
| in all three directions | 3.048 | 29 |

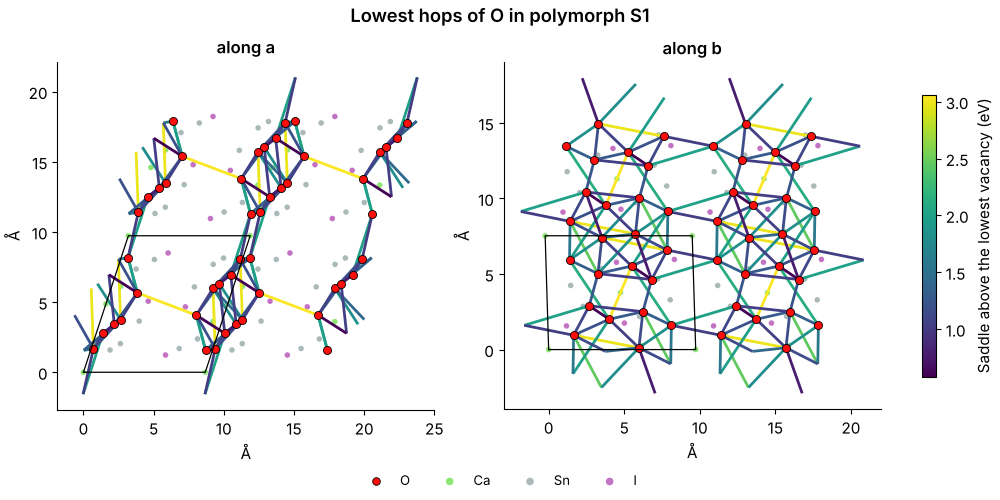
The O sites of polymorph S1 (outlined) and the hops between them whose saddles lie at most 3.05 eV above the lowest vacancy, drawn as straight lines and coloured by that height. They cross the crystal in all three directions. The black outline is the smallest cell (a, b, c = 8.28, 9.54, 10.30 Å; α, β, γ = 71°, 84°, 66°), whose axes needn't be the conventional cell's. Hops that overlap in projection may lie at different depths.

A vacancy's strain and charge reach its images, so the limiting hops were found again in 3×3×2 cells (540 sites, 19.5 Å wide). The largest of the changes in a hop's forward barrier, its backward barrier and its saddle's height above the band's lowest point is taken as the error, or 0.01 eV if it's less.

| Hop | The band's energies in the larger box (eV) | Forward and back there (eV) | In the first box (eV) |
| --- | --- | --- | --- |
| 5 | 0.000, 0.011, 0.215, 0.426, 0.382, 0.414, -0.331, -0.419, 0.240 | 0.426, 0.186 | 0.489, 1.010 |
| 7 | 0.000, 0.057, 0.019, 0.074, 0.392, -0.039, -0.651, -0.753, -0.812 | 0.392, 1.204 | 0.419, 1.207 |
| 29 | 0.000, 0.164, 0.906, 2.480, 1.502, 0.561, 0.067, 0.074, 0.001 | 2.480, 2.479 | 2.553, 2.552 |

In hop 5 the difference between the ends, or the band's dip below its start, changes by over 0.1 eV, so the vacancy relaxed differently in the larger box.

An O vacancy crosses the crystal along [1 0 0] over 1.25 ± 0.03 eV, within the (0 1 0) planes over 1.32 ± 0.82 eV and in all three directions over 3.05 ± 0.07 eV. The error is the change in the limiting hop's own barrier in a larger box,
  though a way in more directions may need an earlier row's hop too, and share its error. It leaves out any change in that hop's height above the lowest vacancy, and the potential's own error. Of the 36 bands, 8 did not converge and are left out, so an easier way may exist.

With no vacancies put in, no diffusion of O through the framework was resolved in 40 ps at up to 1425 K.

### Hops of a Ca vacancy

Taking out one Ca ion leaves a cell of charge -2, by the nominal charges, and that was given to the potential. The box was 2×2×2 cells, with 240 sites and a width of 15.1 Å. All energies are differences at one charge. In P-1 the cell's 4 Ca sites are of 3 kinds, with 5 distinct hops of up to 6.5 Å. All were calculated. A longer hop, or a way through another element's sites, can be easier, so the barriers below are upper bounds in that respect.

For each hop both ends were relaxed, and a band of seven images between them was relaxed with its highest image climbing to the saddle, until no nudged force was over 0.03 eV/Å. Each band follows, with the moving ion's fractional coordinates. Energies are measured from the lowest point of all the bands, which is the vacancy's lowest form and can lie between two sites. A band can settle on a ridge or fail to converge, so those that failed, and those within 0.25 eV of the highest crossing, were tried twice more from other starts. The lowest is kept.

Hop 1 takes the ion from the site of atom 15 in cell [1 1 0] to that of atom 13. At the highest image its neighbours are O at 2.25, O at 2.26, O at 2.30, O at 2.31, O at 3.04, O at 3.07 Å. The tries that converged had saddles at 1.126, 1.124 and 1.132 eV.

| Path (Å) | x | y | z | Energy (eV) |
| --- | --- | --- | --- | --- |
| 0.00 | 1.027 | 1.034 | 0.566 | 0.807 |
| 0.56 | 1.028 | 1.024 | 0.563 | 0.840 |
| 1.13 | 1.029 | 1.017 | 0.557 | 0.856 |
| 1.70 | 1.024 | 1.008 | 0.531 | 0.985 |
| 2.25 | 0.998 | 0.998 | 0.498 | 1.124 |
| 2.76 | 0.973 | 0.989 | 0.467 | 0.991 |
| 3.27 | 0.967 | 0.980 | 0.441 | 0.871 |
| 3.77 | 0.970 | 0.973 | 0.432 | 0.829 |
| 4.29 | 0.972 | 0.967 | 0.434 | 0.835 |

Hop 2 takes the ion from the site of atom 16 in cell [0 0 1] to that of atom 15. At the highest image its neighbours are O at 2.27, O at 2.31, O at 2.50, I at 3.06, O at 3.07, I at 3.17 Å. The tries that converged had saddles at 1.425, 1.430 and 1.433 eV.

| Path (Å) | x | y | z | Energy (eV) |
| --- | --- | --- | --- | --- |
| 0.00 | 0.019 | 0.010 | 0.985 | 0.806 |
| 0.73 | 0.030 | 0.005 | 0.977 | 0.845 |
| 1.49 | 0.061 | -0.006 | 0.944 | 1.141 |
| 2.25 | 0.086 | -0.016 | 0.881 | 1.425 |
| 3.24 | 0.076 | -0.009 | 0.807 | 1.151 |
| 4.23 | 0.060 | 0.017 | 0.751 | 0.799 |
| 5.22 | 0.055 | 0.032 | 0.711 | 0.554 |
| 6.19 | 0.056 | 0.043 | 0.681 | 0.145 |
| 7.16 | 0.052 | 0.055 | 0.653 | 0.006 |

Hop 3 takes the ion from the site of atom 15 in cell [0 0 0] to that of atom 14. At the highest image its neighbours are O at 2.22, O at 2.27, O at 2.48, O at 2.68, O at 2.77, I at 3.14 Å. The tries that converged had saddles at 1.206, 1.212 and 1.211 eV.

| Path (Å) | x | y | z | Energy (eV) |
| --- | --- | --- | --- | --- |
| 0.00 | 0.053 | 0.069 | 0.622 | 0.559 |
| 0.78 | 0.071 | 0.059 | 0.621 | 0.635 |
| 1.56 | 0.093 | 0.060 | 0.608 | 0.691 |
| 2.32 | 0.126 | 0.052 | 0.576 | 0.905 |
| 3.09 | 0.195 | 0.040 | 0.531 | 1.206 |
| 4.07 | 0.268 | 0.031 | 0.510 | 1.168 |
| 5.05 | 0.375 | 0.002 | 0.512 | 1.150 |
| 6.04 | 0.444 | -0.009 | 0.509 | 0.883 |
| 7.03 | 0.460 | -0.011 | 0.510 | 0.839 |

Hop 4 takes the ion from the site of atom 14 in cell [1 1 0] to that of atom 13. At the highest image its neighbours are O at 2.21, O at 2.23, O at 2.32, O at 2.36, O at 2.55, O at 2.81 Å.

| Path (Å) | x | y | z | Energy (eV) |
| --- | --- | --- | --- | --- |
| 0.00 | 1.478 | 0.996 | 0.502 | 0.806 |
| 1.40 | 1.473 | 0.986 | 0.500 | 0.878 |
| 2.80 | 1.427 | 0.994 | 0.472 | 1.510 |
| 4.18 | 1.295 | 1.023 | 0.443 | 2.754 |
| 5.55 | 1.178 | 1.011 | 0.431 | 3.355 |
| 6.58 | 1.077 | 0.994 | 0.410 | 2.863 |
| 7.61 | 0.996 | 0.971 | 0.388 | 1.434 |
| 8.63 | 0.972 | 0.938 | 0.375 | 0.723 |
| 9.64 | 0.964 | 0.926 | 0.370 | 0.559 |

Hop 5 takes the ion from the site of atom 16 in cell [0 0 1] to that of atom 14. At the highest image its neighbours are O at 2.18, O at 2.19, O at 2.32, I at 2.97, Sn at 3.08, Sn at 3.13 Å.

| Path (Å) | x | y | z | Energy (eV) |
| --- | --- | --- | --- | --- |
| 0.00 | 0.008 | 0.006 | 0.994 | 0.560 |
| 2.02 | 0.045 | 0.003 | 0.981 | 1.140 |
| 4.04 | 0.123 | 0.011 | 0.942 | 3.095 |
| 6.05 | 0.282 | 0.010 | 0.861 | 4.648 |
| 8.06 | 0.323 | 0.030 | 0.830 | 4.589 |
| 10.08 | 0.400 | 0.032 | 0.763 | 4.858 |
| 12.02 | 0.453 | 0.031 | 0.667 | 4.030 |
| 13.96 | 0.490 | 0.007 | 0.548 | 1.146 |
| 15.90 | 0.501 | -0.002 | 0.506 | 0.000 |

A hop's forward barrier is its saddle less its start, and its backward one the saddle less its end. The last column is the furthest that any other atom ends from where it began, which is large when the hop rearranges its surroundings.

| Hop | Length (Å) | Start (eV) | Saddle (eV) | End (eV) | Forward (eV) | Back (eV) | Steps | Others move (Å) |
| --- | --- | --- | --- | --- | --- | --- | --- | --- |
| 1 | 3.59 | 0.807 | 1.124 | 0.835 | 0.317 | 0.289 | 81 | 1.02 |
| 2 | 3.66 | 0.806 | 1.425 | 0.006 | 0.618 | 1.419 | 106 | 1.19 |
| 3 | 3.78 | 0.559 | 1.206 | 0.839 | 0.647 | 0.367 | 142 | 0.90 |
| 4 | 5.14 | 0.806 | 3.355 | 0.559 | 2.549 | 2.796 | 125 | 0.92 |
| 5 | 6.24 | 0.560 | 4.858 | 0.000 | 4.298 | 4.858 | 329 | 1.25 |

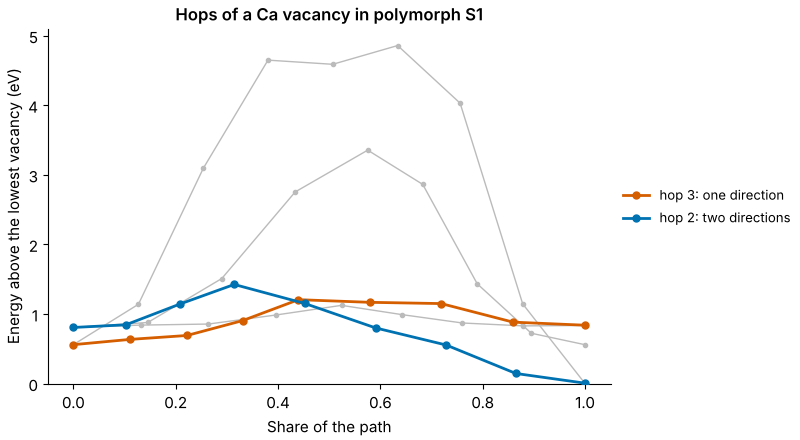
The energy along 5 hops of a Ca vacancy in polymorph S1, with a point for each image of the band. The coloured ones are those that first open a way across the crystal.

The ends also give a vacancy's energy on each kind of site. Where the lowest and highest differ, the vacancy can relax in more than one way.

| Atoms | Lowest end (eV) | Highest end (eV) |
| --- | --- | --- |
| 16 | 0.000 | 0.006 |
| 14 | 0.559 | 0.560 |
| 13 and 15 | 0.806 | 0.839 |

An easy hop may only rattle a vacancy between two sites. So the hops and their copies under the symmetry were added in order of their saddles, until they joined a site to its own image in another cell. That saddle, measured from the lowest vacancy, is the barrier to crossing the crystal.

| Crosses | Barrier (eV) | Set by hop |
| --- | --- | --- |
| along [1 0 0] | 1.206 | 3 |
| within the (0 1 0) planes | 1.425 | 2 |

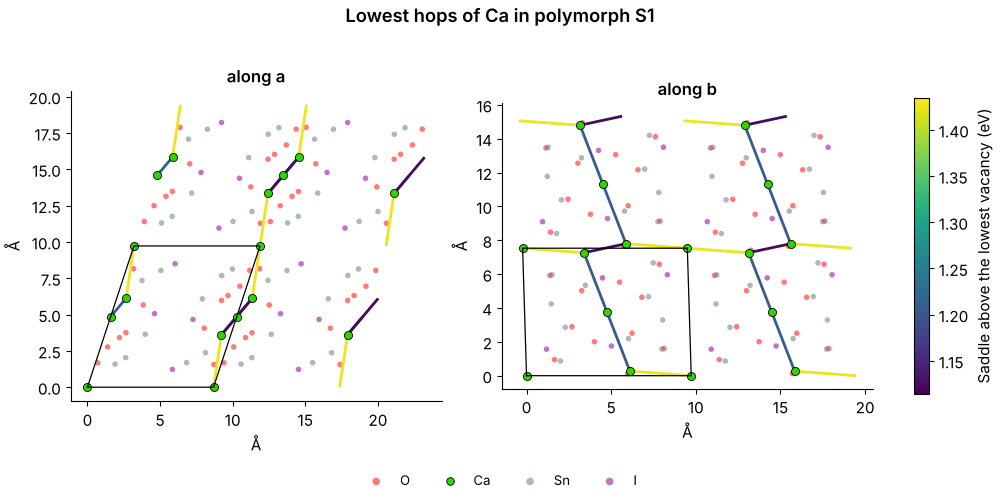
The Ca sites of polymorph S1 (outlined) and the hops between them whose saddles lie at most 1.42 eV above the lowest vacancy, drawn as straight lines and coloured by that height. They cross the crystal within the (0 1 0) planes. The black outline is the smallest cell (a, b, c = 8.28, 9.54, 10.30 Å; α, β, γ = 71°, 84°, 66°), whose axes needn't be the conventional cell's. Hops that overlap in projection may lie at different depths.

A vacancy's strain and charge reach its images, so the limiting hops were found again in 3×3×2 cells (540 sites, 19.5 Å wide). The largest of the changes in a hop's forward barrier, its backward barrier and its saddle's height above the band's lowest point is taken as the error, or 0.01 eV if it's less.

| Hop | The band's energies in the larger box (eV) | Forward and back there (eV) | In the first box (eV) |
| --- | --- | --- | --- |
| 2 | 0.000, 0.056, 0.341, 0.572, 0.306, -0.032, -0.265, -0.678, -0.813 | 0.572, 1.385 | 0.618, 1.419 |
| 3 | 0.000, 0.066, 0.103, 0.415, 0.576, 0.540, 0.536, 0.321, 0.200 | 0.576, 0.376 | 0.647, 0.367 |

A Ca vacancy crosses the crystal along [1 0 0] over 1.21 ± 0.07 eV and within the (0 1 0) planes over 1.42 ± 0.05 eV. The error is the change in the limiting hop's own barrier in a larger box,
  though a way in more directions may need an earlier row's hop too, and share its error. It leaves out any change in that hop's height above the lowest vacancy, and the potential's own error. No chain of the hops tried crosses it in the third direction.

With no vacancies put in, no diffusion of Ca through the framework was resolved in 40 ps at up to 1425 K.

### Hops of an Sn vacancy

Taking out one Sn ion leaves a cell of charge -2, by the nominal charges, and that was given to the potential. The box was 2×2×2 cells, with 240 sites and a width of 15.1 Å. All energies are differences at one charge. In P-1 the cell's 10 Sn sites are of 5 kinds, with 42 distinct hops of up to 6.5 Å. The shortest, and any others needed to join the sites, were calculated, 17 in all. A longer hop, or a way through another element's sites, can be easier, so the barriers below are upper bounds in that respect.

For each hop both ends were relaxed, and a band of seven images between them was relaxed with its highest image climbing to the saddle, until no nudged force was over 0.03 eV/Å. Each band follows, with the moving ion's fractional coordinates. Energies are measured from the lowest point of all the bands, which is the vacancy's lowest form and can lie between two sites. A band can settle on a ridge or fail to converge, so those that failed, and those within 0.25 eV of the highest crossing, were tried twice more from other starts. The lowest is kept.

Hop 1 takes the ion from the site of atom 23 in cell [0 0 0] to that of atom 17. At the highest image its neighbours are O at 2.02, I at 2.93, O at 3.15, I at 3.16, Sn at 3.52, Ca at 3.65 Å. The tries that converged had saddles at 2.014, 2.014 and 2.014 eV.

| Path (Å) | x | y | z | Energy (eV) |
| --- | --- | --- | --- | --- |
| 0.00 | 0.752 | 0.766 | 0.169 | 1.996 |
| 0.54 | 0.713 | 0.793 | 0.175 | 2.014 |
| 1.22 | 0.645 | 0.835 | 0.186 | 1.712 |
| 1.91 | 0.592 | 0.854 | 0.195 | 1.479 |
| 2.58 | 0.547 | 0.855 | 0.218 | 1.380 |
| 3.24 | 0.487 | 0.847 | 0.241 | 0.899 |
| 3.90 | 0.427 | 0.858 | 0.234 | 0.291 |
| 4.57 | 0.405 | 0.851 | 0.236 | 0.046 |
| 5.23 | 0.396 | 0.839 | 0.242 | 0.005 |

Hop 3 takes the ion from the site of atom 22 in cell [0 0 0] to that of atom 21. At the highest image its neighbours are O at 1.97, O at 2.51, O at 2.73, Ca at 3.15, I at 3.29, O at 3.37 Å. The tries that converged had saddles at 3.178, 2.981 and 2.982 eV.

| Path (Å) | x | y | z | Energy (eV) |
| --- | --- | --- | --- | --- |
| 0.00 | 0.880 | 0.774 | 0.792 | 1.135 |
| 0.92 | 0.860 | 0.775 | 0.787 | 1.293 |
| 1.82 | 0.838 | 0.774 | 0.768 | 1.554 |
| 2.73 | 0.787 | 0.772 | 0.744 | 2.151 |
| 3.64 | 0.696 | 0.775 | 0.741 | 2.981 |
| 4.53 | 0.602 | 0.783 | 0.772 | 2.577 |
| 5.41 | 0.514 | 0.815 | 0.807 | 1.909 |
| 6.31 | 0.443 | 0.848 | 0.828 | 1.164 |
| 7.20 | 0.423 | 0.841 | 0.839 | 1.058 |

Hop 5 takes the ion from the site of atom 26 in cell [0 0 0] to that of atom 25. At the highest image its neighbours are O at 1.91, O at 2.38, Ca at 3.22, O at 3.24, O at 3.44, I at 3.45 Å. The tries that converged had saddles at 3.553, 3.552 and 3.551 eV.

| Path (Å) | x | y | z | Energy (eV) |
| --- | --- | --- | --- | --- |
| 0.00 | 0.715 | 0.316 | 0.377 | 1.136 |
| 0.94 | 0.707 | 0.299 | 0.365 | 1.264 |
| 1.87 | 0.685 | 0.277 | 0.356 | 1.676 |
| 2.81 | 0.633 | 0.255 | 0.339 | 2.563 |
| 3.75 | 0.568 | 0.239 | 0.290 | 3.551 |
| 4.81 | 0.588 | 0.191 | 0.233 | 3.257 |
| 5.86 | 0.589 | 0.165 | 0.196 | 2.723 |
| 6.90 | 0.575 | 0.157 | 0.172 | 2.414 |
| 7.94 | 0.564 | 0.155 | 0.160 | 2.291 |

Hop 6 takes the ion from the site of atom 24 in cell [0 1 0] to that of atom 21. At the highest image its neighbours are O at 1.96, O at 2.09, O at 3.24, Sn at 3.35, Sn at 3.38, Sn at 3.38 Å. The tries that converged had saddles at 3.592, 3.592 and 3.592 eV.

| Path (Å) | x | y | z | Energy (eV) |
| --- | --- | --- | --- | --- |
| 0.00 | 0.619 | 1.142 | 0.752 | 1.135 |
| 1.18 | 0.626 | 1.098 | 0.773 | 1.261 |
| 2.36 | 0.624 | 1.055 | 0.797 | 1.709 |
| 3.54 | 0.593 | 0.989 | 0.855 | 3.201 |
| 4.71 | 0.517 | 0.930 | 0.903 | 3.592 |
| 5.57 | 0.483 | 0.874 | 0.890 | 3.406 |
| 6.42 | 0.451 | 0.844 | 0.851 | 2.387 |
| 7.26 | 0.443 | 0.818 | 0.837 | 2.045 |
| 8.10 | 0.444 | 0.806 | 0.833 | 1.998 |

Hop 7 takes the ion from the site of atom 21 in cell [0 −1 0] to that of atom 20. At the highest image its neighbours are O at 1.91, O at 2.79, I at 3.02, Sn at 3.13, Ca at 3.50, O at 3.67 Å. The tries that converged had saddles at 1.959, 1.746 and 1.959 eV.

| Path (Å) | x | y | z | Energy (eV) |
| --- | --- | --- | --- | --- |
| 0.00 | 0.435 | -0.171 | 0.835 | 0.000 |
| 0.94 | 0.426 | -0.140 | 0.837 | 0.060 |
| 1.89 | 0.420 | -0.076 | 0.856 | 0.780 |
| 2.85 | 0.419 | -0.002 | 0.883 | 1.301 |
| 3.82 | 0.365 | 0.084 | 0.857 | 1.570 |
| 4.80 | 0.278 | 0.185 | 0.828 | 1.746 |
| 5.64 | 0.217 | 0.249 | 0.824 | 1.447 |
| 6.48 | 0.191 | 0.290 | 0.807 | 1.204 |
| 7.32 | 0.190 | 0.304 | 0.796 | 1.135 |

Hop 8 takes the ion from the site of atom 18 in cell [0 0 0] to that of atom 17. At the highest image its neighbours are O at 1.88, I at 3.34, I at 3.44, I at 3.47, Sn at 3.52, Ca at 3.59 Å. The tries that converged had saddles at 3.988, 3.988 and 3.984 eV.

| Path (Å) | x | y | z | Energy (eV) |
| --- | --- | --- | --- | --- |
| 0.00 | 0.296 | 0.677 | 0.638 | 1.996 |
| 1.48 | 0.292 | 0.693 | 0.614 | 1.758 |
| 2.97 | 0.341 | 0.678 | 0.603 | 2.477 |
| 4.43 | 0.378 | 0.665 | 0.565 | 3.245 |
| 5.89 | 0.384 | 0.635 | 0.450 | 3.984 |
| 7.00 | 0.373 | 0.720 | 0.366 | 3.546 |
| 8.11 | 0.364 | 0.816 | 0.301 | 2.454 |
| 9.22 | 0.364 | 0.859 | 0.270 | 2.274 |
| 10.32 | 0.376 | 0.845 | 0.252 | 2.292 |

Hop 9 takes the ion from the site of atom 23 in cell [0 0 1] to that of atom 22. At the highest image its neighbours are O at 2.03, O at 2.41, O at 2.94, I at 3.16, Sn at 3.25, Ca at 3.33 Å. The tries that converged had saddles at 1.698, 1.698 and 1.698 eV.

| Path (Å) | x | y | z | Energy (eV) |
| --- | --- | --- | --- | --- |
| 0.00 | 0.806 | 0.803 | 1.051 | 1.057 |
| 0.61 | 0.804 | 0.808 | 1.031 | 1.087 |
| 1.23 | 0.804 | 0.811 | 0.995 | 1.324 |
| 1.87 | 0.806 | 0.801 | 0.947 | 1.698 |
| 2.46 | 0.827 | 0.790 | 0.899 | 1.432 |
| 3.05 | 0.855 | 0.783 | 0.852 | 0.663 |
| 3.65 | 0.875 | 0.775 | 0.818 | 0.135 |
| 4.25 | 0.884 | 0.768 | 0.803 | 0.011 |
| 4.83 | 0.887 | 0.770 | 0.793 | 0.003 |

Hop 10 takes the ion from the site of atom 26 in cell [0 0 0] to that of atom 23. At the highest image its neighbours are O at 2.08, I at 2.96, I at 3.16, Sn at 3.29, O at 3.55, Ca at 3.70 Å. The tries that converged had saddles at 2.839, 2.845 and 2.845 eV.

| Path (Å) | x | y | z | Energy (eV) |
| --- | --- | --- | --- | --- |
| 0.00 | 0.706 | 0.324 | 0.374 | 0.005 |
| 1.54 | 0.713 | 0.343 | 0.356 | 0.173 |
| 3.07 | 0.728 | 0.377 | 0.345 | 1.063 |
| 4.58 | 0.791 | 0.459 | 0.323 | 2.295 |
| 6.09 | 0.850 | 0.558 | 0.225 | 2.628 |
| 7.58 | 0.845 | 0.604 | 0.209 | 2.574 |
| 9.05 | 0.812 | 0.686 | 0.194 | 2.839 |
| 10.67 | 0.799 | 0.707 | 0.181 | 2.359 |
| 12.28 | 0.794 | 0.715 | 0.178 | 2.292 |

Hop 11 takes the ion from the site of atom 25 in cell [0 0 1] to that of atom 24. At the highest image its neighbours are O at 2.05, O at 2.73, I at 2.98, O at 2.99, O at 3.16, Ca at 3.26 Å. The tries that converged had saddles at 3.565, 3.556 and 3.561 eV.

| Path (Å) | x | y | z | Energy (eV) |
| --- | --- | --- | --- | --- |
| 0.00 | 0.569 | 0.160 | 1.163 | 1.998 |
| 1.09 | 0.578 | 0.144 | 1.154 | 2.078 |
| 2.17 | 0.598 | 0.122 | 1.133 | 2.375 |
| 3.26 | 0.628 | 0.102 | 1.052 | 3.556 |
| 4.45 | 0.644 | 0.091 | 0.969 | 3.070 |
| 5.64 | 0.640 | 0.091 | 0.904 | 2.751 |
| 6.83 | 0.634 | 0.131 | 0.804 | 2.173 |
| 8.00 | 0.625 | 0.145 | 0.772 | 1.370 |
| 9.15 | 0.619 | 0.150 | 0.759 | 1.135 |

Hop 12 takes the ion from the site of atom 22 in cell [−1 0 0] to that of atom 20. At the highest image its neighbours are O at 2.45, O at 2.56, I at 3.03, I at 3.12, Sn at 3.24, Sn at 3.55 Å. The tries that converged had saddles at 1.732, 1.728 and 1.734 eV.

| Path (Å) | x | y | z | Energy (eV) |
| --- | --- | --- | --- | --- |
| 0.00 | -0.112 | 0.770 | 0.792 | 0.003 |
| 1.16 | -0.095 | 0.738 | 0.796 | 0.060 |
| 2.32 | -0.089 | 0.703 | 0.778 | 0.503 |
| 3.47 | -0.038 | 0.617 | 0.740 | 1.458 |
| 4.63 | 0.057 | 0.523 | 0.722 | 1.481 |
| 5.80 | 0.126 | 0.470 | 0.764 | 1.508 |
| 6.98 | 0.147 | 0.404 | 0.761 | 1.728 |
| 8.32 | 0.189 | 0.316 | 0.798 | 1.161 |
| 9.67 | 0.209 | 0.286 | 0.820 | 1.056 |

Hop 13 takes the ion from the site of atom 23 in cell [0 0 1] to that of atom 21. At the highest image its neighbours are O at 2.03, Sn at 2.86, O at 3.02, O at 3.50, I at 3.50, Sn at 3.59 Å. The tries that converged had saddles at 2.709, 1.980 and 2.716 eV.

| Path (Å) | x | y | z | Energy (eV) |
| --- | --- | --- | --- | --- |
| 0.00 | 0.793 | 0.725 | 1.171 | 1.135 |
| 0.87 | 0.779 | 0.736 | 1.160 | 1.240 |
| 1.76 | 0.767 | 0.741 | 1.156 | 1.586 |
| 2.66 | 0.740 | 0.754 | 1.144 | 1.741 |
| 3.57 | 0.677 | 0.799 | 1.095 | 1.980 |
| 5.00 | 0.577 | 0.862 | 1.016 | 1.472 |
| 6.45 | 0.518 | 0.848 | 0.939 | 1.876 |
| 7.92 | 0.461 | 0.838 | 0.863 | 0.580 |
| 9.38 | 0.438 | 0.836 | 0.837 | 0.002 |

Hop 14 takes the ion from the site of atom 26 in cell [0 0 0] to that of atom 17. At the highest image its neighbours are O at 1.97, O at 2.59, O at 2.78, I at 3.47, I at 3.49, Ca at 3.58 Å. The tries that converged had saddles at 3.572, 3.575 and 3.569 eV.

| Path (Å) | x | y | z | Energy (eV) |
| --- | --- | --- | --- | --- |
| 0.00 | 0.715 | 0.315 | 0.373 | 1.997 |
| 2.51 | 0.714 | 0.317 | 0.374 | 0.664 |
| 5.03 | 0.674 | 0.350 | 0.380 | 0.267 |
| 7.55 | 0.556 | 0.457 | 0.407 | 2.287 |
| 10.07 | 0.535 | 0.481 | 0.410 | 2.652 |
| 12.60 | 0.447 | 0.598 | 0.358 | 3.569 |
| 14.35 | 0.410 | 0.732 | 0.296 | 2.998 |
| 16.08 | 0.394 | 0.804 | 0.265 | 2.445 |
| 17.82 | 0.377 | 0.846 | 0.243 | 2.291 |

Hop 15 takes the ion from the site of atom 24 in cell [0 1 −1] to that of atom 23. At the highest image its neighbours are O at 2.02, O at 2.06, O at 2.96, Sn at 3.12, Ca at 3.15, Sn at 3.51 Å. The tries that converged had saddles at 2.127, 2.129 and 2.124 eV.

| Path (Å) | x | y | z | Energy (eV) |
| --- | --- | --- | --- | --- |
| 0.00 | 0.621 | 1.150 | -0.243 | 0.005 |
| 1.06 | 0.632 | 1.116 | -0.224 | 0.090 |
| 2.10 | 0.642 | 1.087 | -0.197 | 0.591 |
| 3.13 | 0.648 | 1.051 | -0.128 | 1.235 |
| 4.17 | 0.657 | 0.984 | -0.057 | 1.796 |
| 5.22 | 0.714 | 0.884 | 0.006 | 2.124 |
| 6.19 | 0.795 | 0.801 | 0.062 | 1.809 |
| 7.16 | 0.827 | 0.764 | 0.094 | 1.808 |
| 8.14 | 0.811 | 0.728 | 0.158 | 1.997 |

Hop 16 takes the ion from the site of atom 26 in cell [0 0 0] to that of atom 18. At the highest image its neighbours are O at 2.20, O at 2.21, I at 3.22, I at 3.23, Sn at 3.54, Sn at 3.54 Å.

| Path (Å) | x | y | z | Energy (eV) |
| --- | --- | --- | --- | --- |
| 0.00 | 0.711 | 0.321 | 0.375 | 2.293 |
| 1.04 | 0.691 | 0.334 | 0.379 | 2.414 |
| 2.08 | 0.600 | 0.381 | 0.403 | 3.288 |
| 3.12 | 0.540 | 0.463 | 0.428 | 3.737 |
| 4.17 | 0.501 | 0.499 | 0.500 | 4.592 |
| 5.24 | 0.461 | 0.535 | 0.573 | 3.739 |
| 6.32 | 0.397 | 0.620 | 0.600 | 3.268 |
| 7.40 | 0.306 | 0.667 | 0.623 | 2.403 |
| 8.47 | 0.290 | 0.679 | 0.626 | 2.291 |

Hop 17 takes the ion from the site of atom 22 in cell [−1 0 0] to that of atom 21. At the highest image its neighbours are O at 2.19, O at 2.25, O at 2.29, O at 2.58, Sn at 2.89, Ca at 2.92 Å. The tries that converged had saddles at 3.523, 3.505 and 3.518 eV.

| Path (Å) | x | y | z | Energy (eV) |
| --- | --- | --- | --- | --- |
| 0.00 | -0.117 | 0.771 | 0.792 | 1.134 |
| 1.28 | -0.102 | 0.753 | 0.794 | 1.177 |
| 2.56 | -0.040 | 0.728 | 0.805 | 1.776 |
| 3.86 | 0.089 | 0.734 | 0.827 | 3.062 |
| 5.14 | 0.187 | 0.788 | 0.818 | 3.505 |
| 6.30 | 0.301 | 0.789 | 0.837 | 3.121 |
| 7.46 | 0.406 | 0.812 | 0.833 | 1.610 |
| 8.63 | 0.438 | 0.828 | 0.839 | 1.104 |
| 9.82 | 0.439 | 0.842 | 0.843 | 1.056 |

A hop's forward barrier is its saddle less its start, and its backward one the saddle less its end. The last column is the furthest that any other atom ends from where it began, which is large when the hop rearranges its surroundings.

| Hop | Length (Å) | Start (eV) | Saddle (eV) | End (eV) | Forward (eV) | Back (eV) | Steps | Others move (Å) |
| --- | --- | --- | --- | --- | --- | --- | --- | --- |
| 1 | 3.20 | 1.996 | 2.014 | 0.005 | 0.018 | 2.009 | 70 | 0.72 |
| 2 | 3.29 | did not converge |  |  |  |  |  |  |
| 3 | 3.50 | 1.135 | 2.981 | 1.058 | 1.846 | 1.923 | 113 | 1.26 |
| 4 | 3.50 | did not converge |  |  |  |  |  |  |
| 5 | 3.59 | 1.136 | 3.551 | 2.291 | 2.415 | 1.260 | 168 | 1.15 |
| 6 | 3.70 | 1.135 | 3.592 | 1.998 | 2.456 | 1.594 | 199 | 0.95 |
| 7 | 3.76 | 0.000 | 1.746 | 1.135 | 1.746 | 0.612 | 108 | 0.87 |
| 8 | 3.84 | 1.996 | 3.984 | 2.292 | 1.988 | 1.692 | 167 | 1.04 |
| 9 | 3.85 | 1.057 | 1.698 | 0.003 | 0.641 | 1.694 | 72 | 0.57 |
| 10 | 4.01 | 0.005 | 2.839 | 2.292 | 2.834 | 0.546 | 323 | 1.04 |
| 11 | 4.18 | 1.998 | 3.556 | 1.135 | 1.558 | 2.421 | 96 | 0.97 |
| 12 | 4.27 | 0.003 | 1.728 | 1.056 | 1.726 | 0.672 | 182 | 1.23 |
| 13 | 4.34 | 1.135 | 1.980 | 0.002 | 0.845 | 1.978 | 160 | 0.74 |
| 14 | 4.41 | 1.997 | 3.569 | 2.291 | 1.573 | 1.278 | 389 | 0.98 |
| 15 | 4.73 | 0.005 | 2.124 | 1.997 | 2.119 | 0.127 | 150 | 0.73 |
| 16 | 4.95 | 2.293 | 4.592 | 2.291 | 2.298 | 2.301 | 107 | 1.01 |
| 17 | 4.96 | 1.134 | 3.505 | 1.056 | 2.371 | 2.449 | 323 | 1.17 |

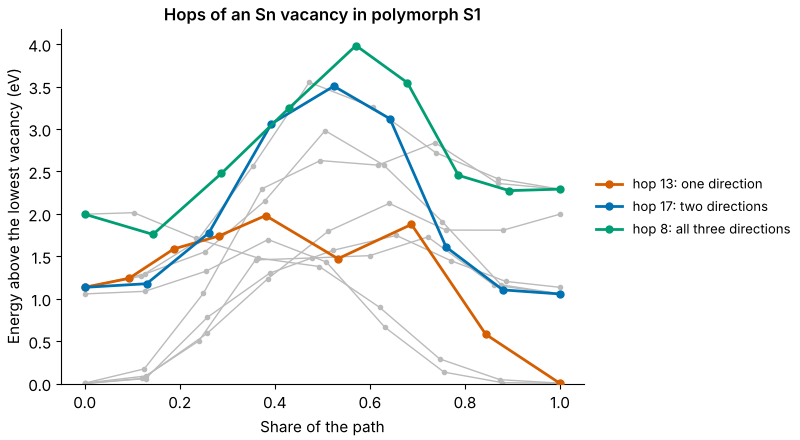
The energy along the ten lowest hops of an Sn vacancy in polymorph S1, and 1 more that opens a way across, with a point for each image of the band. The coloured ones are those that first open a way across the crystal.

The ends also give a vacancy's energy on each kind of site. Where the lowest and highest differ, the vacancy can relax in more than one way.

| Atoms | Lowest end (eV) | Highest end (eV) |
| --- | --- | --- |
| 20 and 23 | 0.000 | 0.005 |
| 19 and 22 | 1.056 | 1.058 |
| 21 and 25 | 1.134 | 1.136 |
| 17 and 24 | 1.996 | 1.998 |
| 18 and 26 | 2.291 | 2.293 |

An easy hop may only rattle a vacancy between two sites. So the hops and their copies under the symmetry were added in order of their saddles, until they joined a site to its own image in another cell. That saddle, measured from the lowest vacancy, is the barrier to crossing the crystal.

| Crosses | Barrier (eV) | Set by hop |
| --- | --- | --- |
| along [1 −1 0] | 1.980 | 13 |
| within the (0 0 1) planes | 3.505 | 17 |
| in all three directions | 3.984 | 8 |

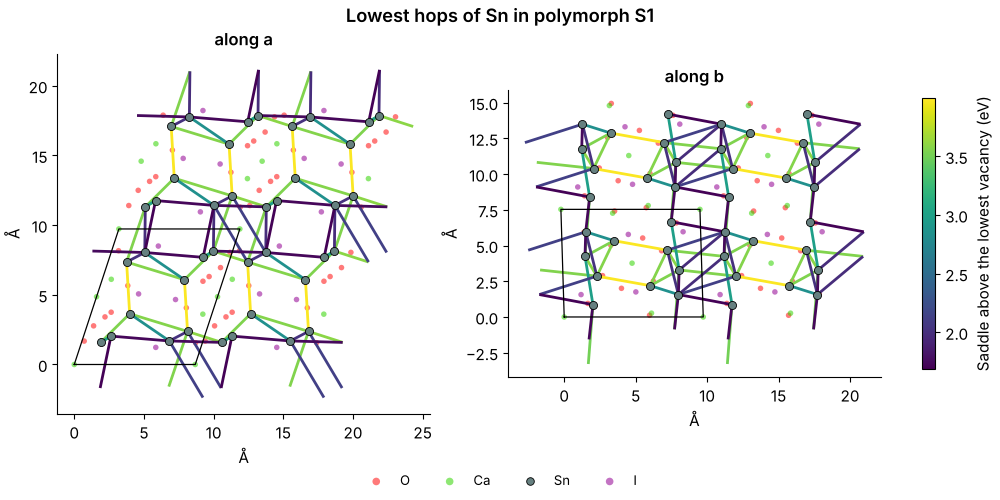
The Sn sites of polymorph S1 (outlined) and the hops between them whose saddles lie at most 3.98 eV above the lowest vacancy, drawn as straight lines and coloured by that height. They cross the crystal in all three directions. The black outline is the smallest cell (a, b, c = 8.28, 9.54, 10.30 Å; α, β, γ = 71°, 84°, 66°), whose axes needn't be the conventional cell's. Hops that overlap in projection may lie at different depths.

A vacancy's strain and charge reach its images, so the limiting hops were found again in 3×3×2 cells (540 sites, 19.5 Å wide). The largest of the changes in a hop's forward barrier, its backward barrier and its saddle's height above the band's lowest point is taken as the error, or 0.01 eV if it's less.

| Hop | The band's energies in the larger box (eV) | Forward and back there (eV) | In the first box (eV) |
| --- | --- | --- | --- |
| 8 | 0.000, -0.696, -0.450, 0.396, 1.045, 1.533, 0.965, 0.401, 0.257 | 1.533, 1.276 | 1.988, 1.692 |
| 13 | 0.000, 0.177, 1.312, 1.264, 1.294, 1.637, 0.218, -1.114, -1.175 | 1.637, 2.811 | 0.845, 1.978 |
| 17 | 0.000, 0.052, 0.615, 1.816, 2.286, 2.137, 0.915, 0.027, -0.111 | 2.286, 2.397 | 2.371, 2.449 |

In hop 8 the difference between the ends, or the band's dip below its start, changes by over 0.1 eV, so the vacancy relaxed differently in the larger box.

An Sn vacancy crosses the crystal along [1 −1 0] over 1.98 ± 0.83 eV, within the (0 0 1) planes over 3.51 ± 0.08 eV and in all three directions over 3.98 ± 0.46 eV. The error is the change in the limiting hop's own barrier in a larger box,
  though a way in more directions may need an earlier row's hop too, and share its error. It leaves out any change in that hop's height above the lowest vacancy, and the potential's own error. Of the 17 bands, 2 did not converge and are left out, so an easier way may exist.

With no vacancies put in, no diffusion of Sn through the framework was resolved in 40 ps at up to 1425 K.

### Hops of an I vacancy

Taking out one I ion leaves a cell of charge +1, by the nominal charges, and that was given to the potential. The box was 2×2×2 cells, with 240 sites and a width of 15.1 Å. All energies are differences at one charge. In P-1 the cell's 4 I sites are of 2 kinds, with 9 distinct hops of up to 6.5 Å. All were calculated. A longer hop, or a way through another element's sites, can be easier, so the barriers below are upper bounds in that respect.

For each hop both ends were relaxed, and a band of seven images between them was relaxed with its highest image climbing to the saddle, until no nudged force was over 0.03 eV/Å. Each band follows, with the moving ion's fractional coordinates. Energies are measured from the lowest point of all the bands, which is the vacancy's lowest form and can lie between two sites. A band can settle on a ridge or fail to converge, so those that failed, and those within 0.25 eV of the highest crossing, were tried twice more from other starts. The lowest is kept.

Hop 1 takes the ion from the site of atom 30 in cell [−1 0 0] to that of atom 27. At the highest image its neighbours are Sn at 3.22, Sn at 3.27, Ca at 3.67, Ca at 3.73, O at 3.80, O at 3.83 Å. The tries that converged had saddles at 0.543, 0.545 and 0.542 eV.

| Path (Å) | x | y | z | Energy (eV) |
| --- | --- | --- | --- | --- |
| 0.00 | -0.184 | 0.631 | 0.485 | 0.420 |
| 0.54 | -0.157 | 0.612 | 0.491 | 0.418 |
| 1.07 | -0.103 | 0.576 | 0.495 | 0.487 |
| 1.59 | -0.048 | 0.535 | 0.499 | 0.531 |
| 2.09 | 0.009 | 0.494 | 0.502 | 0.542 |
| 2.57 | 0.062 | 0.454 | 0.503 | 0.526 |
| 3.06 | 0.111 | 0.416 | 0.508 | 0.476 |
| 3.55 | 0.159 | 0.384 | 0.511 | 0.417 |
| 4.04 | 0.185 | 0.368 | 0.515 | 0.421 |

Hop 2 takes the ion from the site of atom 28 in cell [0 0 0] to that of atom 27. At the highest image its neighbours are Sn at 3.21, O at 3.53, Sn at 3.55, Sn at 3.73, O at 3.78, O at 3.87 Å. The tries that converged had saddles at 0.703, 0.699 and 0.701 eV.

| Path (Å) | x | y | z | Energy (eV) |
| --- | --- | --- | --- | --- |
| 0.00 | 0.212 | 0.620 | 0.141 | 0.424 |
| 0.79 | 0.215 | 0.601 | 0.180 | 0.433 |
| 1.56 | 0.216 | 0.556 | 0.247 | 0.602 |
| 2.33 | 0.223 | 0.496 | 0.312 | 0.699 |
| 2.95 | 0.234 | 0.443 | 0.364 | 0.613 |
| 3.59 | 0.236 | 0.403 | 0.421 | 0.405 |
| 4.23 | 0.233 | 0.374 | 0.473 | 0.113 |
| 4.90 | 0.230 | 0.354 | 0.499 | 0.010 |
| 5.57 | 0.232 | 0.343 | 0.513 | 0.003 |

Hop 3 takes the ion from the site of atom 29 in cell [−1 0 0] to that of atom 27. At the highest image its neighbours are Sn at 2.83, Ca at 3.25, O at 3.30, I at 3.50, Ca at 3.87, O at 3.87 Å. The tries that converged had saddles at 1.033, 1.034 and 1.037 eV.

| Path (Å) | x | y | z | Energy (eV) |
| --- | --- | --- | --- | --- |
| 0.00 | -0.221 | 0.376 | 0.891 | 0.421 |
| 0.94 | -0.184 | 0.373 | 0.857 | 0.527 |
| 1.87 | -0.127 | 0.364 | 0.818 | 0.723 |
| 2.81 | -0.050 | 0.355 | 0.776 | 0.919 |
| 3.73 | 0.035 | 0.360 | 0.721 | 1.033 |
| 4.63 | 0.109 | 0.355 | 0.658 | 0.890 |
| 5.52 | 0.178 | 0.337 | 0.598 | 0.432 |
| 6.42 | 0.221 | 0.334 | 0.547 | 0.091 |
| 7.31 | 0.239 | 0.339 | 0.514 | 0.001 |

Hop 4 takes the ion from the site of atom 29 in cell [0 0 −1] to that of atom 28. At the highest image its neighbours are Sn at 3.24, Sn at 3.24, Sn at 3.88, Sn at 3.88, O at 3.96, O at 3.96 Å. The tries that converged had saddles at 1.313, 1.312 and 1.314 eV.

| Path (Å) | x | y | z | Energy (eV) |
| --- | --- | --- | --- | --- |
| 0.00 | 0.791 | 0.373 | -0.126 | 0.004 |
| 0.81 | 0.767 | 0.381 | -0.078 | 0.093 |
| 1.63 | 0.693 | 0.410 | -0.037 | 0.491 |
| 2.44 | 0.599 | 0.459 | -0.019 | 1.068 |
| 3.25 | 0.501 | 0.500 | 0.000 | 1.312 |
| 4.05 | 0.405 | 0.540 | 0.019 | 1.085 |
| 4.86 | 0.312 | 0.588 | 0.037 | 0.522 |
| 5.67 | 0.237 | 0.619 | 0.077 | 0.102 |
| 6.49 | 0.209 | 0.627 | 0.126 | 0.002 |

Hop 5 takes the ion from the site of atom 29 in cell [−1 0 −1] to that of atom 28. At the highest image its neighbours are Sn at 2.83, Sn at 3.09, Sn at 3.44, O at 3.65, O at 3.73, Ca at 4.02 Å. The tries that converged had saddles at 2.581, 2.626 and 2.373 eV.

| Path (Å) | x | y | z | Energy (eV) |
| --- | --- | --- | --- | --- |
| 0.00 | -0.209 | 0.374 | -0.123 | 0.001 |
| 1.24 | -0.205 | 0.381 | -0.068 | 0.116 |
| 2.48 | -0.194 | 0.415 | -0.001 | 0.674 |
| 3.74 | -0.179 | 0.507 | 0.028 | 1.863 |
| 5.00 | -0.103 | 0.579 | 0.037 | 2.373 |
| 6.20 | 0.024 | 0.598 | 0.039 | 1.710 |
| 7.41 | 0.141 | 0.606 | 0.048 | 0.598 |
| 8.62 | 0.201 | 0.615 | 0.088 | 0.100 |
| 9.84 | 0.208 | 0.626 | 0.124 | 0.003 |

Hop 6 takes the ion from the site of atom 29 in cell [−1 1 −1] to that of atom 28. At the highest image its neighbours are Sn at 2.90, Ca at 2.97, O at 3.26, Sn at 3.26, O at 3.50, O at 3.58 Å. The tries that converged had saddles at 4.495, 3.310 and 3.195 eV.

| Path (Å) | x | y | z | Energy (eV) |
| --- | --- | --- | --- | --- |
| 0.00 | -0.213 | 1.377 | -0.126 | 0.005 |
| 1.83 | -0.218 | 1.369 | -0.108 | 0.301 |
| 3.67 | -0.252 | 1.360 | -0.081 | 1.500 |
| 5.49 | -0.297 | 1.301 | -0.025 | 2.564 |
| 7.32 | -0.334 | 1.131 | 0.050 | 3.195 |
| 9.86 | -0.267 | 0.937 | 0.078 | 2.649 |
| 12.40 | -0.030 | 0.752 | 0.099 | 2.276 |
| 14.93 | 0.169 | 0.652 | 0.096 | 0.835 |
| 17.46 | 0.214 | 0.622 | 0.125 | 0.002 |

Hop 7 takes the ion from the site of atom 30 in cell [0 0 0] to that of atom 27. At the highest image its neighbours are Sn at 3.03, Sn at 3.03, O at 3.10, O at 3.10, Sn at 3.37, Sn at 3.38 Å. The tries that converged had saddles at 3.812 and 3.806 eV.

| Path (Å) | x | y | z | Energy (eV) |
| --- | --- | --- | --- | --- |
| 0.00 | 0.768 | 0.660 | 0.479 | 0.418 |
| 1.31 | 0.746 | 0.652 | 0.484 | 0.576 |
| 2.61 | 0.691 | 0.618 | 0.489 | 1.235 |
| 3.90 | 0.606 | 0.555 | 0.496 | 2.772 |
| 5.17 | 0.500 | 0.501 | 0.499 | 3.806 |
| 6.48 | 0.392 | 0.446 | 0.503 | 2.746 |
| 7.78 | 0.307 | 0.382 | 0.510 | 1.206 |
| 9.07 | 0.252 | 0.348 | 0.515 | 0.568 |
| 10.36 | 0.231 | 0.340 | 0.521 | 0.419 |

Hop 8 takes the ion from the site of atom 30 in cell [0 −1 0] to that of atom 27. At the highest image its neighbours are Ca at 2.78, Sn at 3.00, O at 3.05, O at 3.05, O at 3.07, Ca at 3.16 Å.

| Path (Å) | x | y | z | Energy (eV) |
| --- | --- | --- | --- | --- |
| 0.00 | 0.773 | -0.342 | 0.479 | 0.423 |
| 1.44 | 0.755 | -0.295 | 0.488 | 1.243 |
| 2.86 | 0.716 | -0.216 | 0.501 | 2.801 |
| 4.27 | 0.667 | -0.092 | 0.521 | 4.740 |
| 5.68 | 0.595 | 0.051 | 0.516 | 5.438 |
| 7.01 | 0.464 | 0.177 | 0.506 | 4.641 |
| 8.34 | 0.340 | 0.271 | 0.513 | 2.535 |
| 9.67 | 0.273 | 0.311 | 0.515 | 1.083 |
| 11.02 | 0.228 | 0.342 | 0.521 | 0.421 |

Hop 9 takes the ion from the site of atom 29 in cell [0 0 0] to that of atom 27. At the highest image its neighbours are Sn at 2.96, Sn at 3.06, O at 3.14, Sn at 3.26, Sn at 3.45, O at 3.57 Å. The tries that converged had saddles at 3.540, 3.537 and 3.551 eV.

| Path (Å) | x | y | z | Energy (eV) |
| --- | --- | --- | --- | --- |
| 0.00 | 0.790 | 0.375 | 0.877 | 0.422 |
| 1.43 | 0.792 | 0.373 | 0.874 | 0.378 |
| 2.84 | 0.790 | 0.359 | 0.836 | 0.616 |
| 4.24 | 0.750 | 0.349 | 0.793 | 1.227 |
| 5.66 | 0.616 | 0.390 | 0.731 | 2.621 |
| 7.08 | 0.485 | 0.410 | 0.658 | 3.537 |
| 8.82 | 0.343 | 0.381 | 0.588 | 1.761 |
| 10.57 | 0.263 | 0.340 | 0.543 | 0.283 |
| 12.32 | 0.233 | 0.339 | 0.521 | 0.000 |

A hop's forward barrier is its saddle less its start, and its backward one the saddle less its end. The last column is the furthest that any other atom ends from where it began, which is large when the hop rearranges its surroundings.

| Hop | Length (Å) | Start (eV) | Saddle (eV) | End (eV) | Forward (eV) | Back (eV) | Steps | Others move (Å) |
| --- | --- | --- | --- | --- | --- | --- | --- | --- |
| 1 | 3.76 | 0.420 | 0.542 | 0.421 | 0.123 | 0.122 | 44 | 0.40 |
| 2 | 4.06 | 0.424 | 0.699 | 0.003 | 0.276 | 0.696 | 84 | 0.45 |
| 3 | 4.85 | 0.421 | 1.033 | 0.001 | 0.612 | 1.033 | 67 | 0.66 |
| 4 | 5.26 | 0.004 | 1.312 | 0.002 | 1.309 | 1.310 | 49 | 0.21 |
| 5 | 6.12 | 0.001 | 2.373 | 0.003 | 2.372 | 2.370 | 109 | 0.21 |
| 6 | 6.22 | 0.005 | 3.195 | 0.002 | 3.190 | 3.193 | 281 | 0.23 |
| 7 | 6.25 | 0.418 | 3.806 | 0.419 | 3.388 | 3.387 | 119 | 0.45 |
| 8 | 6.28 | 0.423 | 5.438 | 0.421 | 5.015 | 5.017 | 110 | 0.45 |
| 9 | 6.36 | 0.422 | 3.537 | 0.000 | 3.115 | 3.537 | 210 | 0.41 |

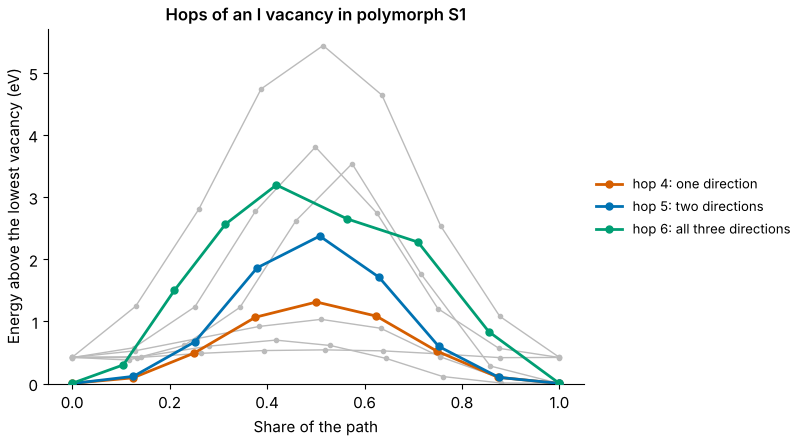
The energy along 9 hops of an I vacancy in polymorph S1, with a point for each image of the band. The coloured ones are those that first open a way across the crystal.

The ends also give a vacancy's energy on each kind of site. Where the lowest and highest differ, the vacancy can relax in more than one way.

| Atoms | Lowest end (eV) | Highest end (eV) |
| --- | --- | --- |
| 28 and 29 | 0.000 | 0.005 |
| 27 and 30 | 0.418 | 0.424 |

An easy hop may only rattle a vacancy between two sites. So the hops and their copies under the symmetry were added in order of their saddles, until they joined a site to its own image in another cell. That saddle, measured from the lowest vacancy, is the barrier to crossing the crystal.

| Crosses | Barrier (eV) | Set by hop |
| --- | --- | --- |
| along [1 0 −1] | 1.312 | 4 |
| within the (0 1 0) planes | 2.373 | 5 |
| in all three directions | 3.195 | 6 |

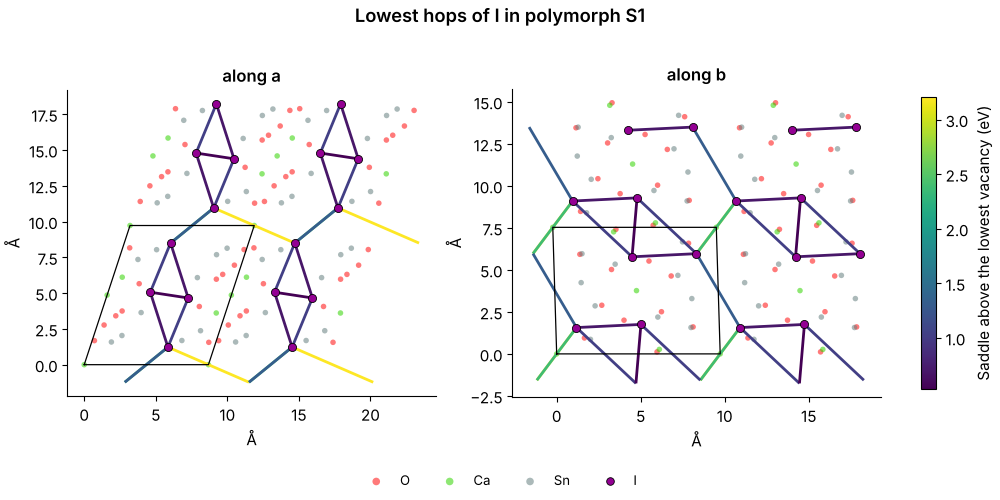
The I sites of polymorph S1 (outlined) and the hops between them whose saddles lie at most 3.20 eV above the lowest vacancy, drawn as straight lines and coloured by that height. They cross the crystal in all three directions. The black outline is the smallest cell (a, b, c = 8.28, 9.54, 10.30 Å; α, β, γ = 71°, 84°, 66°), whose axes needn't be the conventional cell's. Hops that overlap in projection may lie at different depths.

A vacancy's strain and charge reach its images, so the limiting hops were found again in 3×3×2 cells (540 sites, 19.5 Å wide). The largest of the changes in a hop's forward barrier, its backward barrier and its saddle's height above the band's lowest point is taken as the error, or 0.01 eV if it's less.

| Hop | The band's energies in the larger box (eV) | Forward and back there (eV) | In the first box (eV) |
| --- | --- | --- | --- |
| 4 | 0.000, 0.101, 0.542, 1.183, 1.398, 1.189, 0.567, 0.112, -0.001 | 1.398, 1.399 | 1.309, 1.310 |
| 5 | 0.000, 0.111, 0.599, 1.898, 2.428, 1.866, 0.608, 0.114, 0.003 | 2.428, 2.425 | 2.372, 2.370 |
| 6 | 0.000, 0.699, 1.779, 2.631, 2.545, 3.125, 2.357, 0.729, -0.003 | 3.125, 3.128 | 3.190, 3.193 |

An I vacancy crosses the crystal along [1 0 −1] over 1.31 ± 0.09 eV, within the (0 1 0) planes over 2.37 ± 0.06 eV and in all three directions over 3.20 ± 0.07 eV. The error is the change in the limiting hop's own barrier in a larger box,
  though a way in more directions may need an earlier row's hop too, and share its error. It leaves out any change in that hop's height above the lowest vacancy, and the potential's own error.

With no vacancies put in, no diffusion of I through the framework was resolved in 40 ps at up to 1425 K.

No run with vacancies was made.

## NMR shieldings of Ca2Sn5I2O6, polymorph S1

A magnetic field drives currents in the electrons, whose own field at a nucleus is −σB. The shielding tensor σ has principal values σ₁₁ ≤ σ₂₂ ≤ σ₃₃. Their mean is the isotropic shielding, which places a line under fast spinning. The span σ₃₃ − σ₁₁ and the skew, 3(mean − σ₂₂)/span, give the shape of a powder's line at rest. A spectrum shows shifts and not shieldings, δ = σ(reference) − σ, so each reference here is calculated too.

VASP finds the currents by linear response with gauge-including projectors (GIPAW), at a cutoff of 600 eV and with scalar relativity. It has that response neither for hybrids nor with the kinetic-energy density, so the functional is r²SCAN-L, the form of r²SCAN that takes the density's Laplacian in its place, on the structures as r²SCAN+rVV10 relaxed them. Its gaps are too narrow, which tends to stretch the differences between sites. The k-meshes are moved off Γ, which makes them converge faster, and each crystal is run on two. Their difference is the error bar, which leaves out the functional's error, vibrations and spin–orbit coupling. That last omission matters at and beside Sn, I.

VASP lists each atom's tensor without and with the field of the sample's own magnetisation. The first is used here, and that field is added for a sphere from the valence electrons' susceptibility, since spherical cores add nothing to another nucleus's isotropic shielding. VASP has two approximations to that susceptibility, and this is the one called vGv, whereas its own second column takes pGv. The tensors are then averaged over the crystal's symmetry, of which VASP may use only a part.

Polymorph S1 has the space group P-1 and 30 atoms in its cell. Taken as metals: Sn.

For reference, CaSnO3, SnI2 and Sn are relaxed in the same way and put through the same calculation. They made up the lowest mixture of competing phases at 0 K in the learned potential of the structure search. DFT may favour another mixture, so a sample that split could hold other phases, with other spectra.

### Ca2Sn5I2O6, polymorph S1

Within 0.02 Å its space group is P-1, and its cell of 30 atoms has these vectors in Å, which fix x, y and z: a₁ = (8.3015, 0.0000, 0.0000); a₂ = (3.9744, 8.7334, 0.0000); a₃ = (1.1313, 3.1208, 9.7472). Each atom's number in VASP's tables for this cell (a supercell has its own), its site and its fractional coordinates are:

```
  1 O1    0.12501 0.01829 0.17287
  2 O2    0.01572 0.83978 0.61235
  3 O3    0.66754 0.12248 0.35312
  4 O4    0.26522 0.77167 0.41557
  5 O2    0.98428 0.16022 0.38765
  6 O3    0.33246 0.87752 0.64688
  7 O4    0.73478 0.22833 0.58443
  8 O5    0.38395 0.05366 0.28685
  9 O6    0.21080 0.05800 0.83874
 10 O1    0.87499 0.98171 0.82713
 11 O5    0.61605 0.94634 0.71315
 12 O6    0.78920 0.94200 0.16126
 13 Ca1   0.96493 0.92616 0.37074
 14 Ca2   0.50000 0.00000 0.50000
 15 Ca1   0.03507 0.07385 0.62926
 16 Ca3   0.00000 0.00000 0.00000
 17 Sn1   0.37987 0.84697 0.24217
 18 Sn2   0.29122 0.68195 0.62352
 19 Sn3   0.11513 0.22526 0.21120
 20 Sn4   0.20716 0.27782 0.82843
 21 Sn5   0.43593 0.84416 0.83587
 22 Sn3   0.88487 0.77474 0.78880
 23 Sn4   0.79284 0.72218 0.17157
 24 Sn1   0.62013 0.15303 0.75783
 25 Sn5   0.56407 0.15584 0.16413
 26 Sn2   0.70878 0.31805 0.37648
 27 I1    0.23395 0.33924 0.52022
 28 I2    0.21216 0.62796 0.12017
 29 I2    0.78784 0.37204 0.87983
 30 I1    0.76605 0.66076 0.47978
```

| Site | Atoms in the cell | Neighbours (within 1.2 times either atom's nearest, as they are or scaled by covalent radii, with no atom but hydrogen between; a cation among anions lists only those) |
| --- | --- | --- |
| O1 | 2 | 2 Sn at 2.09–2.11 Å; 2 Ca at 2.24–2.43 Å; 1 I at 3.72 Å |
| O2 | 2 | 2 Sn at 2.07–2.15 Å; 2 Ca at 2.38 Å |
| O3 | 2 | 2 Sn at 2.09–2.13 Å; 2 Ca at 2.31–2.39 Å |
| O4 | 2 | 2 Sn at 2.00–2.03 Å; 1 Ca at 2.32 Å |
| O5 | 2 | 3 Sn at 2.19 Å; 1 Ca at 2.31 Å |
| O6 | 2 | 2 Sn at 2.07–2.13 Å; 2 Ca at 2.39–2.66 Å; 2 I at 3.56–3.65 Å |
| Ca1 | 2 | 6 O at 2.32–2.66 Å; 1 I at 3.42 Å |
| Ca2 | 1 | 4 O at 2.31 Å; 2 I at 3.15 Å |
| Ca3 | 1 | 4 O at 2.24–2.39 Å; 2 I at 3.13 Å |
| Sn1 | 2 | 3 O at 2.00–2.19 Å; 1 I at 3.53 Å |
| Sn2 | 2 | 3 O at 2.03–2.15 Å |
| Sn3 | 2 | 3 O at 2.07–2.19 Å |
| Sn4 | 2 | 1 O at 2.07 Å; 2 I at 3.04–3.24 Å |
| Sn5 | 2 | 3 O at 2.09–2.19 Å |
| I1 | 2 | 1 Sn at 3.04 Å; 2 Ca at 3.15–3.42 Å; 1 O at 3.56 Å |
| I2 | 2 | 1 Ca at 3.13 Å; 2 Sn at 3.24–3.53 Å; 2 O at 3.65–3.72 Å |

The main mesh makes the crystal repeat after at least 19.2 Å, with 12 k-points. On it r²SCAN-L's least direct gap is 2.14 eV. VASP's susceptibility, in 10⁻⁶ cm³ per mole of cells, and its tensors, in ppm, are:

```
Approximate magnetic susceptibility, vGv (10^-6 cm^3/mole)
     1       -284.422839         -5.011708        -12.463903
     2         -5.020816       -324.787350         11.152354
     3        -11.124901         10.033373       -313.211261

CSA tensor (J. Mason, Solid State Nucl. Magn. Reson. 2, 285 (1993))
  for chemical shielding  (including the isotropic core contribution)
  BDIR labels direction of applied magnetic field (i.e. B0)
  For BDIR==1, B0 along x-axis, etc.
  Induced field listed along cartesian directions for each BDIR
 ------------------------------------------------------------------------------------------
                 EXCLUDING G=0 CONTRIBUTION              INCLUDING G=0 CONTRIBUTION
 ------------------------------------------------------------------------------------------
  ion  BDIR            X           Y           Z                X           Y           Z
          (   iso_shield        span        skew ) (   iso_shield        span        skew )
 ------------------------------------------------------------------------------------------
    1     1      11.8707    -19.0473      2.5941          19.7612    -18.9485      2.7993
          2      -4.8361      8.9709     -1.1565          -4.7376     17.5890     -1.3889
          3      58.5935     15.7593     25.7721          58.7909     15.5418     34.2173
          (      15.5379     69.6428     -0.0073 ) (      23.8558     69.8671     -0.0071 )
    2     1     -36.2136     26.2703     40.7362         -28.3231     26.3691     40.9415
          2       8.8388    -55.1295    -15.2659           8.9373    -46.5113    -15.4982
          3      45.9510    -17.5771     37.3323          46.1484    -17.7947     45.7775
          (     -18.0036    136.6688      0.3333 ) (      -9.6856    137.1660      0.3303 )
    3     1     -37.1013    -18.7129    -62.1447         -29.2108    -18.6140    -61.9394
          2      -4.7394     24.3273    -13.1609          -4.6410     32.9455    -13.3933
          3     -51.9040    -34.8810      6.9264         -51.7066    -35.0985     15.3716
          (      -1.9492    134.4957     -0.5442 ) (       6.3688    134.6890     -0.5415 )
    4     1      99.1276     -6.5687      7.4278         107.0181     -6.4699      7.6331
          2      -1.8364     52.1831    -29.1749          -1.7380     60.8013    -29.4073
          3      21.9928      0.5192     18.3575          22.1902      0.3017     26.8027
          (      56.5561     91.3039      0.0278 ) (      64.8740     91.0362      0.0149 )
    5     1     -36.2136     26.2703     40.7362         -28.3231     26.3691     40.9415
          2       8.8388    -55.1295    -15.2659           8.9373    -46.5113    -15.4982
          3      45.9510    -17.5771     37.3323          46.1484    -17.7947     45.7775
          (     -18.0036    136.6688      0.3333 ) (      -9.6856    137.1660      0.3303 )
    6     1     -37.1013    -18.7129    -62.1447         -29.2108    -18.6140    -61.9394
          2      -4.7394     24.3273    -13.1609          -4.6410     32.9455    -13.3933
          3     -51.9040    -34.8810      6.9264         -51.7066    -35.0985     15.3716
          (      -1.9492    134.4957     -0.5442 ) (       6.3688    134.6890     -0.5415 )
    7     1      99.1276     -6.5687      7.4278         107.0181     -6.4699      7.6331
          2      -1.8364     52.1831    -29.1749          -1.7380     60.8013    -29.4073
          3      21.9928      0.5192     18.3575          22.1902      0.3017     26.8027
          (      56.5561     91.3039      0.0278 ) (      64.8740     91.0362      0.0149 )
    8     1     -73.6629      0.3190     13.8705         -65.7724      0.4178     14.0758
          2      -2.3456     47.1521     32.6535          -2.2472     55.7702     32.4212
          3     -48.6165     10.9984     27.2648         -48.4191     10.7809     35.7100
          (       0.2513    138.6177     -0.3276 ) (       8.5693    138.9707     -0.3342 )
    9     1      12.2821     -1.5727     44.4199          20.1726     -1.4739     44.6252
          2       5.2919     36.8082     -1.0378           5.3903     45.4263     -1.2701
          3      31.5812    -41.1760      1.3199          31.7786    -41.3936      9.7651
          (      16.8034     91.1242     -0.4614 ) (      25.1213     91.7749     -0.4606 )
   10     1      11.8707    -19.0473      2.5941          19.7612    -18.9485      2.7993
          2      -4.8361      8.9709     -1.1565          -4.7376     17.5890     -1.3889
          3      58.5935     15.7593     25.7721          58.7909     15.5418     34.2173
          (      15.5379     69.6428     -0.0073 ) (      23.8558     69.8671     -0.0071 )
   11     1     -73.6629      0.3190     13.8705         -65.7724      0.4178     14.0758
          2      -2.3456     47.1521     32.6535          -2.2472     55.7702     32.4212
          3     -48.6165     10.9984     27.2648         -48.4191     10.7809     35.7100
          (       0.2513    138.6177     -0.3276 ) (       8.5693    138.9707     -0.3342 )
   12     1      12.2821     -1.5727     44.4199          20.1726     -1.4739     44.6252
          2       5.2919     36.8082     -1.0378           5.3903     45.4263     -1.2701
          3      31.5812    -41.1760      1.3199          31.7786    -41.3936      9.7651
          (      16.8034     91.1242     -0.4614 ) (      25.1213     91.7749     -0.4606 )
   13     1    1078.1969    -61.0186     13.3647        1086.0874    -60.9198     13.5700
          2     -47.0140   1043.0158     -5.8031         -46.9156   1051.6340     -6.0355
          3       0.6695      1.7775   1029.5004           0.8669      1.5600   1037.9456
          (    1050.2377    114.3928      0.5514 ) (    1058.5557    114.0217      0.5513 )
   14     1    1035.0118     17.7264    -28.4208        1042.9023     17.8252    -28.2155
          2      19.6365    971.0421     -9.0782          19.7349    979.6603     -9.3105
          3     -11.5377     -9.4875   1066.5670         -11.3403     -9.7050   1075.0122
          (    1024.2070    113.0082     -0.0990 ) (    1032.5250    112.7510     -0.0963 )
   15     1    1078.1969    -61.0186     13.3647        1086.0874    -60.9198     13.5700
          2     -47.0140   1043.0158     -5.8031         -46.9156   1051.6340     -6.0355
          3       0.6695      1.7775   1029.5004           0.8669      1.5600   1037.9456
          (    1050.2377    114.3928      0.5514 ) (    1058.5557    114.0217      0.5513 )
   16     1    1021.2306     10.3122     31.6771        1029.1212     10.4111     31.8824
          2      21.4898   1011.7453      7.1578          21.5882   1020.3634      6.9255
          3      34.3275      5.7404   1064.6963          34.5249      5.5229   1073.1414
          (    1032.5574     89.7038      0.5021 ) (    1040.8754     90.1999      0.4906 )
   17     1    2991.6412   -313.8542   -123.5935        2999.5317   -313.7554   -123.3883
          2    -235.8850   2948.7895    162.8406        -235.7866   2957.4077    162.6083
          3    -211.3129    355.8682   2863.0196        -211.1155    355.6507   2871.4648
          (    2934.4834    782.7093      0.6563 ) (    2942.8014    782.0138      0.6569 )
   18     1    2821.0533    -56.6393     21.0912        2828.9439    -56.5405     21.2965
          2     -61.2513   3258.0591   -273.6531         -61.1529   3266.6773   -273.8855
          3      55.0970   -338.0403   3129.2579          55.2944   -338.2578   3137.7031
          (    3069.4568    700.0592      0.8036 ) (    3077.7747    700.8884      0.8030 )
   19     1    2796.3743    208.1630    -50.6073        2804.2648    208.2619    -50.4021
          2      73.1618   3045.4042   -286.2272          73.2602   3054.0224   -286.4595
          3       8.8093   -442.8042   2991.6797           9.0067   -443.0217   3000.1249
          (    2944.4861    793.1221      0.4981 ) (    2952.8040    793.7650      0.4983 )
   20     1    2782.6560    180.4584    201.1628        2790.5465    180.5572    201.3681
          2     390.7028   3229.7841     20.4985         390.8013   3238.4022     20.2662
          3     119.0450    -22.4471   2868.0791         119.2424    -22.6646   2876.5243
          (    2960.1731    807.0842      0.1124 ) (    2968.4910    807.7790      0.1112 )
   21     1    2841.7864    -44.2005    126.8669        2849.6769    -44.1017    127.0722
          2     -54.8740   3091.0250   -190.7938         -54.7756   3099.6432   -191.0261
          3     155.3716   -203.9118   3245.9505         155.5690   -204.1293   3254.3956
          (    3059.5873    620.2958      0.4572 ) (    3067.9052    621.1952      0.4560 )
   22     1    2796.3743    208.1630    -50.6073        2804.2648    208.2619    -50.4021
          2      73.1618   3045.4042   -286.2272          73.2602   3054.0224   -286.4595
          3       8.8093   -442.8042   2991.6797           9.0067   -443.0217   3000.1249
          (    2944.4861    793.1221      0.4981 ) (    2952.8040    793.7650      0.4983 )
   23     1    2782.6560    180.4584    201.1628        2790.5465    180.5572    201.3681
          2     390.7028   3229.7841     20.4985         390.8013   3238.4022     20.2662
          3     119.0450    -22.4471   2868.0791         119.2424    -22.6646   2876.5243
          (    2960.1731    807.0842      0.1124 ) (    2968.4910    807.7790      0.1112 )
   24     1    2991.6412   -313.8542   -123.5935        2999.5317   -313.7554   -123.3883
          2    -235.8850   2948.7895    162.8406        -235.7866   2957.4077    162.6083
          3    -211.3129    355.8682   2863.0196        -211.1155    355.6507   2871.4648
          (    2934.4834    782.7093      0.6563 ) (    2942.8014    782.0138      0.6569 )
   25     1    2841.7864    -44.2005    126.8669        2849.6769    -44.1017    127.0722
          2     -54.8740   3091.0250   -190.7938         -54.7756   3099.6432   -191.0261
          3     155.3716   -203.9118   3245.9505         155.5690   -204.1293   3254.3956
          (    3059.5873    620.2958      0.4572 ) (    3067.9052    621.1952      0.4560 )
   26     1    2821.0533    -56.6393     21.0912        2828.9439    -56.5405     21.2965
          2     -61.2513   3258.0591   -273.6531         -61.1529   3266.6773   -273.8855
          3      55.0970   -338.0403   3129.2579          55.2944   -338.2578   3137.7031
          (    3069.4568    700.0592      0.8036 ) (    3077.7747    700.8884      0.8030 )
   27     1    3842.2874     99.7092    -96.3218        3850.1779     99.8080    -96.1165
          2      77.4562   4435.7631    -44.1014          77.5546   4444.3812    -44.3337
          3     -12.2909     20.0915   4331.0894         -12.0935     19.8740   4339.5346
          (    4203.0466    628.0322     -0.6212 ) (    4211.3646    628.7903     -0.6205 )
   28     1    4368.7704     34.8128   -101.2454        4376.6609     34.9117   -101.0401
          2     -37.4619   4042.0168   -181.2780         -37.3635   4050.6350   -181.5104
          3     -99.4049   -143.9529   3945.6726         -99.2075   -144.1704   3954.1178
          (    4118.8200    583.1162     -0.1551 ) (    4127.1379    582.6421     -0.1574 )
   29     1    4368.7704     34.8128   -101.2454        4376.6609     34.9117   -101.0401
          2     -37.4619   4042.0168   -181.2780         -37.3635   4050.6350   -181.5104
          3     -99.4049   -143.9529   3945.6726         -99.2075   -144.1704   3954.1178
          (    4118.8200    583.1162     -0.1551 ) (    4127.1379    582.6421     -0.1574 )
   30     1    3842.2874     99.7092    -96.3218        3850.1779     99.8080    -96.1165
          2      77.4562   4435.7631    -44.1014          77.5546   4444.3812    -44.3337
          3     -12.2909     20.0915   4331.0894         -12.0935     19.8740   4339.5346
          (    4203.0466    628.0322     -0.6212 ) (    4211.3646    628.7903     -0.6205 )
```

The susceptibility's mean is -307.5. For a cell of 706.7 Å³ that is -0.722×10⁻⁶ by volume, so the sample's own field adds −(8π/3) × (-0.722) = 6.05 ppm. Atom 1's tensor without that term has the diagonal 11.87, 8.97, 25.77, whose mean is 15.54. With the term, and averaged over like atoms, O1 has 21.59 ppm. Like atoms differ by at most 0.00 ppm before they are averaged.

| Site | σ₁₁ | σ₂₂ | σ₃₃ | Isotropic |
| --- | --- | --- | --- | --- |
| O1 | -13.5 | 21.8 | 56.5 | 21.6 |
| O2 | -73.0 | -27.1 | 64.2 | -12.0 |
| O3 | -75.4 | 28.4 | 59.3 | 4.1 |
| O4 | 17.3 | 62.2 | 108.3 | 62.6 |
| O5 | -70.9 | 21.8 | 68.1 | 6.3 |
| O6 | -30.1 | 37.0 | 61.7 | 22.9 |
| Ca1 | 1009.8 | 1035.3 | 1123.8 | 1056.3 |
| Ca2 | 972.1 | 1033.9 | 1084.8 | 1030.3 |
| Ca3 | 1000.9 | 1023.9 | 1091.1 | 1038.6 |
| Sn1 | 2635.1 | 2769.3 | 3417.2 | 2940.5 |
| Sn2 | 2818.8 | 2887.9 | 3519.8 | 3075.5 |
| Sn3 | 2619.6 | 2818.7 | 3413.3 | 2950.5 |
| Sn4 | 2577.3 | 2936.3 | 3385.1 | 2966.2 |
| Sn5 | 2802.2 | 2971.3 | 3423.4 | 3065.6 |
| I1 | 3829.7 | 4339.1 | 4458.5 | 4209.1 |
| I2 | 3818.3 | 4155.4 | 4400.9 | 4124.9 |

The coarser mesh makes the crystal repeat after at least 16.6 Å, with 8 k-points. On it r²SCAN-L's least direct gap is 2.22 eV. VASP's susceptibility, in 10⁻⁶ cm³ per mole of cells, and its tensors, in ppm, are:

```
Approximate magnetic susceptibility, vGv (10^-6 cm^3/mole)
     1       -281.065875         -2.862564        -11.640070
     2         -2.733405       -328.385449         13.693885
     3        -10.538058         12.783213       -343.436656

CSA tensor (J. Mason, Solid State Nucl. Magn. Reson. 2, 285 (1993))
  for chemical shielding  (including the isotropic core contribution)
  BDIR labels direction of applied magnetic field (i.e. B0)
  For BDIR==1, B0 along x-axis, etc.
  Induced field listed along cartesian directions for each BDIR
 ------------------------------------------------------------------------------------------
                 EXCLUDING G=0 CONTRIBUTION              INCLUDING G=0 CONTRIBUTION
 ------------------------------------------------------------------------------------------
  ion  BDIR            X           Y           Z                X           Y           Z
          (   iso_shield        span        skew ) (   iso_shield        span        skew )
 ------------------------------------------------------------------------------------------
    1     1      15.7869    -14.3976      2.9601          23.6040    -14.3317      3.1430
          2      -9.8497      8.2838      1.1554          -9.7975     16.9780      0.8592
          3      59.8156     13.5174     11.5143          59.9917     13.2107     20.5854
          (      11.8617     69.2127     -0.0802 ) (      20.3891     69.2861     -0.0776 )
    2     1     -36.0782     24.7858     39.9189         -28.2611     24.8517     40.1019
          2      20.1782    -45.1689     -0.3650          20.2304    -36.4747     -0.6612
          3      60.9802      3.4081     35.0837          61.1563      3.1015     44.1548
          (     -15.3878    137.6121      0.3979 ) (      -6.8603    138.5236      0.3910 )
    3     1     -38.2559    -20.3018    -61.7827         -30.4388    -20.2359    -61.5998
          2      -5.6445     27.0913    -13.1682          -5.5923     35.7855    -13.4644
          3     -50.2452    -33.1010      8.9325         -50.0691    -33.4076     18.0035
          (      -0.7440    133.5961     -0.5895 ) (       7.7834    134.1624     -0.5822 )
    4     1     102.9630     -5.3293     10.3037         110.7801     -5.2634     10.4866
          2      -1.6537     63.7927    -46.5955          -1.6015     72.4869    -46.8918
          3      29.9632     -1.5332     22.1788          30.1393     -1.8399     31.2499
          (      62.9781    101.5595     -0.2414 ) (      71.5056    100.9226     -0.2516 )
    5     1     -36.0782     24.7858     39.9189         -28.2611     24.8517     40.1019
          2      20.1782    -45.1689     -0.3650          20.2304    -36.4747     -0.6612
          3      60.9802      3.4081     35.0837          61.1563      3.1015     44.1548
          (     -15.3878    137.6121      0.3979 ) (      -6.8603    138.5236      0.3910 )
    6     1     -38.2559    -20.3018    -61.7827         -30.4388    -20.2359    -61.5998
          2      -5.6445     27.0913    -13.1682          -5.5923     35.7855    -13.4644
          3     -50.2452    -33.1010      8.9325         -50.0691    -33.4076     18.0035
          (      -0.7440    133.5961     -0.5895 ) (       7.7834    134.1624     -0.5822 )
    7     1     102.9630     -5.3293     10.3037         110.7801     -5.2634     10.4866
          2      -1.6537     63.7927    -46.5955          -1.6015     72.4869    -46.8918
          3      29.9632     -1.5332     22.1788          30.1393     -1.8399     31.2499
          (      62.9781    101.5595     -0.2414 ) (      71.5056    100.9226     -0.2516 )
    8     1     -75.4592     -2.7697      7.9680         -67.6421     -2.7038      8.1509
          2      18.1493     72.8479     65.1066          18.2015     81.5421     64.8104
          3     -33.5038     26.1926     32.5161         -33.3277     25.8859     41.5872
          (       9.9683    180.7897      0.0739 ) (      18.4957    181.4150      0.0634 )
    9     1      11.2350     -3.0288     43.0628          19.0521     -2.9629     43.2457
          2       4.4731     38.6617     -1.5724           4.5252     47.3559     -1.8686
          3      33.2525    -38.0023      8.2762          33.4286    -38.3089     17.3473
          (      19.3910     89.8137     -0.4085 ) (      27.9184     90.5080     -0.4015 )
   10     1      15.7869    -14.3976      2.9601          23.6040    -14.3317      3.1430
          2      -9.8497      8.2838      1.1554          -9.7975     16.9780      0.8592
          3      59.8156     13.5174     11.5143          59.9917     13.2107     20.5854
          (      11.8617     69.2127     -0.0802 ) (      20.3891     69.2861     -0.0776 )
   11     1     -75.4592     -2.7697      7.9680         -67.6421     -2.7038      8.1509
          2      18.1493     72.8479     65.1066          18.2015     81.5421     64.8104
          3     -33.5038     26.1926     32.5161         -33.3277     25.8859     41.5872
          (       9.9683    180.7897      0.0739 ) (      18.4957    181.4150      0.0634 )
   12     1      11.2350     -3.0288     43.0628          19.0521     -2.9629     43.2457
          2       4.4731     38.6617     -1.5724           4.5252     47.3559     -1.8686
          3      33.2525    -38.0023      8.2762          33.4286    -38.3089     17.3473
          (      19.3910     89.8137     -0.4085 ) (      27.9184     90.5080     -0.4015 )
   13     1    1078.0178    -61.0563     13.8891        1085.8349    -60.9903     14.0720
          2     -45.6074   1040.6062     -5.6446         -45.5552   1049.3004     -5.9408
          3       2.1814      3.9870   1027.3070           2.3575      3.6803   1036.3781
          (    1048.6437    114.2288      0.5582 ) (    1057.1711    113.8367      0.5486 )
   14     1    1034.6445     18.5764    -29.2481        1042.4616     18.6423    -29.0652
          2      18.0431    968.4514     -9.5704          18.0953    977.1457     -9.8666
          3     -12.9513     -9.4426   1066.9083         -12.7752     -9.7493   1075.9794
          (    1023.3347    116.3168     -0.0832 ) (    1031.8622    116.4648     -0.0761 )
   15     1    1078.0178    -61.0563     13.8891        1085.8349    -60.9903     14.0720
          2     -45.6074   1040.6062     -5.6446         -45.5552   1049.3004     -5.9408
          3       2.1814      3.9870   1027.3070           2.3575      3.6803   1036.3781
          (    1048.6437    114.2288      0.5582 ) (    1057.1711    113.8367      0.5486 )
   16     1    1017.6941      9.2579     30.1382        1025.5112      9.3239     30.3212
          2      24.9258   1010.2889      9.4354          24.9780   1018.9832      9.1391
          3      30.7220      3.4652   1064.6981          30.8981      3.1585   1073.7692
          (    1030.8937     89.4837      0.4391 ) (    1039.4212     90.3190      0.4289 )
   17     1    2991.7114   -308.1210   -125.6607        2999.5285   -308.0550   -125.4778
          2    -246.0616   2990.0661    119.0621        -246.0094   2998.7604    118.7659
          3    -198.7617    315.2666   2926.6672        -198.5856    314.9600   2935.7383
          (    2969.4816    717.0853      0.7338 ) (    2978.0090    716.5791      0.7331 )
   18     1    2822.9416    -57.2828     20.2774        2830.7587    -57.2168     20.4604
          2     -58.7984   3258.2758   -267.2293         -58.7463   3266.9700   -267.5255
          3      59.0707   -328.8174   3139.8517          59.2468   -329.1241   3148.9228
          (    3073.6897    694.7181      0.7687 ) (    3082.2172    696.0154      0.7669 )
   19     1    2799.4717    204.7288    -53.5251        2807.2888    204.7947    -53.3421
          2      68.4066   3066.1443   -269.1087          68.4588   3074.8386   -269.4049
          3      -3.3054   -430.3152   3009.7687          -3.1293   -430.6219   3018.8398
          (    2958.4616    764.2878      0.5638 ) (    2966.9891    765.1120      0.5643 )
   20     1    2787.6877    184.4659    194.3335        2795.5048    184.5319    194.5165
          2     395.3780   3245.9063     -1.7673         395.4302   3254.6005     -2.0635
          3     109.0240    -31.4754   2869.2424         109.2001    -31.7821   2878.3134
          (    2967.6121    815.5949      0.1192 ) (    2976.1396    816.2060      0.1168 )
   21     1    2838.0916    -47.5704    127.3400        2845.9087    -47.5045    127.5230
          2     -57.7824   3120.7855   -173.2498         -57.7302   3129.4798   -173.5460
          3     153.1765   -188.6968   3251.9173         153.3527   -189.0035   3260.9884
          (    3070.2648    620.4950      0.3383 ) (    3078.7923    621.8758      0.3374 )
   22     1    2799.4717    204.7288    -53.5251        2807.2888    204.7947    -53.3421
          2      68.4066   3066.1443   -269.1087          68.4588   3074.8386   -269.4049
          3      -3.3054   -430.3152   3009.7687          -3.1293   -430.6219   3018.8398
          (    2958.4616    764.2878      0.5638 ) (    2966.9891    765.1120      0.5643 )
   23     1    2787.6877    184.4659    194.3335        2795.5048    184.5319    194.5165
          2     395.3780   3245.9063     -1.7673         395.4302   3254.6005     -2.0635
          3     109.0240    -31.4754   2869.2424         109.2001    -31.7821   2878.3134
          (    2967.6121    815.5949      0.1192 ) (    2976.1396    816.2060      0.1168 )
   24     1    2991.7114   -308.1210   -125.6607        2999.5285   -308.0550   -125.4778
          2    -246.0616   2990.0661    119.0621        -246.0094   2998.7604    118.7659
          3    -198.7617    315.2666   2926.6672        -198.5856    314.9600   2935.7383
          (    2969.4816    717.0853      0.7338 ) (    2978.0090    716.5791      0.7331 )
   25     1    2838.0916    -47.5704    127.3400        2845.9087    -47.5045    127.5230
          2     -57.7824   3120.7855   -173.2498         -57.7302   3129.4798   -173.5460
          3     153.1765   -188.6968   3251.9173         153.3527   -189.0035   3260.9884
          (    3070.2648    620.4950      0.3383 ) (    3078.7923    621.8758      0.3374 )
   26     1    2822.9416    -57.2828     20.2774        2830.7587    -57.2168     20.4604
          2     -58.7984   3258.2758   -267.2293         -58.7463   3266.9700   -267.5255
          3      59.0707   -328.8174   3139.8517          59.2468   -329.1241   3148.9228
          (    3073.6897    694.7181      0.7687 ) (    3082.2172    696.0154      0.7669 )
   27     1    3838.1278     92.6769    -94.7297        3845.9449     92.7429    -94.5468
          2      81.1381   4454.6870    -63.3133          81.1903   4463.3812    -63.6095
          3     -14.0470     10.0073   4302.6827         -13.8709      9.7006   4311.7538
          (    4198.4991    652.7081     -0.4715 ) (    4207.0266    653.6453     -0.4725 )
   28     1    4340.8115     57.3277    -80.4827        4348.6286     57.3936    -80.2997
          2     -95.1658   4305.2122   -225.3707         -95.1136   4313.9064   -225.6669
          3    -116.0618   -177.9219   4234.6144        -115.8856   -178.2285   4243.6855
          (    4293.5460    453.0028     -0.3664 ) (    4302.0735    453.3061     -0.3623 )
   29     1    4340.8115     57.3277    -80.4827        4348.6286     57.3936    -80.2997
          2     -95.1658   4305.2122   -225.3707         -95.1136   4313.9064   -225.6669
          3    -116.0618   -177.9219   4234.6144        -115.8856   -178.2285   4243.6855
          (    4293.5460    453.0028     -0.3664 ) (    4302.0735    453.3061     -0.3623 )
   30     1    3838.1278     92.6769    -94.7297        3845.9449     92.7429    -94.5468
          2      81.1381   4454.6870    -63.3133          81.1903   4463.3812    -63.6095
          3     -14.0470     10.0073   4302.6827         -13.8709      9.7006   4311.7538
          (    4198.4991    652.7081     -0.4715 ) (    4207.0266    653.6453     -0.4725 )
```

The susceptibility's mean is -317.6. For a cell of 706.7 Å³ that is -0.746×10⁻⁶ by volume, so the sample's own field adds −(8π/3) × (-0.746) = 6.25 ppm. Atom 1's tensor without that term has the diagonal 15.79, 8.28, 11.51, whose mean is 11.86. With the term, and averaged over like atoms, O1 has 18.11 ppm. Like atoms differ by at most 0.00 ppm before they are averaged.

| Site | σ₁₁ | σ₂₂ | σ₃₃ | Isotropic |
| --- | --- | --- | --- | --- |
| O1 | -17.5 | 20.0 | 51.9 | 18.1 |
| O2 | -69.4 | -27.2 | 69.2 | -9.1 |
| O3 | -74.6 | 31.6 | 59.5 | 5.5 |
| O4 | 14.5 | 77.7 | 115.5 | 69.2 |
| O5 | -72.6 | 12.3 | 108.9 | 16.2 |
| O6 | -25.7 | 37.8 | 64.8 | 25.6 |
| Ca1 | 1008.4 | 1034.1 | 1122.2 | 1054.9 |
| Ca2 | 969.9 | 1032.6 | 1086.3 | 1029.6 |
| Ca3 | 998.5 | 1024.2 | 1088.8 | 1037.1 |
| Sn1 | 2705.0 | 2800.6 | 3421.6 | 2975.7 |
| Sn2 | 2820.9 | 2902.0 | 3516.9 | 3079.9 |
| Sn3 | 2654.1 | 2820.8 | 3419.2 | 2964.7 |
| Sn4 | 2581.6 | 2942.1 | 3397.9 | 2973.9 |
| Sn5 | 2800.5 | 3006.6 | 3422.4 | 3076.5 |
| I1 | 3826.5 | 4307.7 | 4480.1 | 4204.8 |
| I2 | 4045.8 | 4354.5 | 4499.0 | 4299.8 |

| Site | Atoms | Isotropic shielding (ppm) | Span (ppm) | Skew |
| --- | --- | --- | --- | --- |
| O1 | 2 | 21.6 ± 3.5 | 69.9 ± 0.6 | -0.01 |
| O2 | 2 | -12.0 ± 2.8 | 137.2 ± 1.4 | +0.33 |
| O3 | 2 | 4.1 ± 1.4 | 134.6 ± 0.6 | -0.54 |
| O4 | 2 | 62.6 ± 6.6 | 91.0 ± 9.9 | +0.01 |
| O5 | 2 | 6.3 ± 9.9 | 139.0 ± 42.4 | -0.33 |
| O6 | 2 | 22.9 ± 2.8 | 91.8 ± 1.3 | -0.46 |
| Ca1 | 2 | 1056.3 ± 1.4 | 114.0 ± 0.2 | +0.55 |
| Ca2 | 1 | 1030.3 ± 0.7 | 112.7 ± 3.7 | -0.10 |
| Ca3 | 1 | 1038.6 ± 1.5 | 90.2 ± 0.1 | +0.49 |
| Sn1 | 2 | 2940.5 ± 35.2 | 782.0 ± 65.4 | +0.66 |
| Sn2 | 2 | 3075.5 ± 4.4 | 700.9 ± 4.9 | +0.80 |
| Sn3 | 2 | 2950.5 ± 14.2 | 793.8 ± 28.7 | +0.50 |
| Sn4 | 2 | 2966.2 ± 7.6 | 807.8 ± 8.4 | +0.11 |
| Sn5 | 2 | 3065.6 ± 10.9 | 621.2 ± 0.6 | +0.46 |
| I1 | 2 | 4209.1 ± 4.3 | 628.8 ± 24.8 | -0.62 |
| I2 | 2 | 4124.9 ± 174.9 | 582.6 ± 129.4 | -0.16 |

### CaSnO3, a competing phase

Within 0.02 Å its space group is Pnma, and its cell of 20 atoms has these vectors in Å, which fix x, y and z: a₁ = (0.0000, 0.0000, 5.4959); a₂ = (5.6728, 0.0000, 0.0000); a₃ = (0.0000, 7.8701, 0.0000). Each atom's number in VASP's tables for this cell (a supercell has its own), its site and its fractional coordinates are:

```
  1 O1    0.69674 0.79955 0.44514
  2 O1    0.19674 0.70045 0.55486
  3 O1    0.80326 0.29955 0.05486
  4 O1    0.30326 0.20045 0.94514
  5 O1    0.30326 0.20045 0.55486
  6 O1    0.80326 0.29955 0.44514
  7 O1    0.19674 0.70045 0.94514
  8 O1    0.69674 0.79955 0.05486
  9 O2    0.10506 0.96064 0.25000
 10 O2    0.60506 0.53936 0.75000
 11 O2    0.39494 0.46064 0.25000
 12 O2    0.89494 0.03936 0.75000
 13 Ca1   0.98569 0.55430 0.25000
 14 Ca1   0.48569 0.94570 0.75000
 15 Ca1   0.51431 0.05430 0.25000
 16 Ca1   0.01431 0.44570 0.75000
 17 Sn1   0.00000 0.00000 0.50000
 18 Sn1   0.50000 0.50000 0.50000
 19 Sn1   0.50000 0.50000 0.00000
 20 Sn1   0.00000 0.00000 0.00000
```

| Site | Atoms in the cell | Neighbours (within 1.2 times either atom's nearest, as they are or scaled by covalent radii, with no atom but hydrogen between; a cation among anions lists only those) |
| --- | --- | --- |
| O1 | 8 | 2 Sn at 2.06 Å; 3 Ca at 2.34–2.79 Å |
| O2 | 4 | 2 Sn at 2.06 Å; 2 Ca at 2.31–2.40 Å |
| Ca1 | 4 | 8 O at 2.31–2.79 Å |
| Sn1 | 4 | 6 O at 2.06 Å |

The main mesh makes the crystal repeat after at least 31.5 Å, with 144 k-points. On it r²SCAN-L's least direct gap is 3.31 eV. VASP's susceptibility, in 10⁻⁶ cm³ per mole of cells, and its tensors, in ppm, are:

```
Approximate magnetic susceptibility, vGv (10^-6 cm^3/mole)
     1       -146.757337          0.000000          0.000000
     2          0.000000       -153.360156          0.000000
     3          0.000000          0.000000       -147.753007

CSA tensor (J. Mason, Solid State Nucl. Magn. Reson. 2, 285 (1993))
  for chemical shielding  (including the isotropic core contribution)
  BDIR labels direction of applied magnetic field (i.e. B0)
  For BDIR==1, B0 along x-axis, etc.
  Induced field listed along cartesian directions for each BDIR
 ------------------------------------------------------------------------------------------
                 EXCLUDING G=0 CONTRIBUTION              INCLUDING G=0 CONTRIBUTION
 ------------------------------------------------------------------------------------------
  ion  BDIR            X           Y           Z                X           Y           Z
          (   iso_shield        span        skew ) (   iso_shield        span        skew )
 ------------------------------------------------------------------------------------------
    1     1     110.4318    -26.1524     24.1471         120.4631    -26.1524     24.1471
          2     -23.4894     82.0464      6.8449         -23.4894     92.2266      6.8449
          3      23.2166      9.8374    112.2666          23.2166      9.8374    122.3713
          (     101.5816     77.7927     -0.2022 ) (     111.6870     77.7347     -0.2030 )
    2     1     110.4318    -26.1524    -24.1471         120.4631    -26.1524    -24.1471
          2     -23.4894     82.0464     -6.8449         -23.4894     92.2266     -6.8449
          3     -23.2166     -9.8374    112.2666         -23.2166     -9.8374    122.3713
          (     101.5816     77.7927     -0.2022 ) (     111.6870     77.7347     -0.2030 )
    3     1     110.4318     26.1524    -24.1471         120.4631     26.1524    -24.1471
          2      23.4894     82.0464      6.8449          23.4894     92.2266      6.8449
          3     -23.2166      9.8374    112.2666         -23.2166      9.8374    122.3713
          (     101.5816     77.7927     -0.2022 ) (     111.6870     77.7347     -0.2030 )
    4     1     110.4318     26.1524     24.1471         120.4631     26.1524     24.1471
          2      23.4894     82.0464     -6.8449          23.4894     92.2266     -6.8449
          3      23.2166     -9.8374    112.2666          23.2166     -9.8374    122.3713
          (     101.5816     77.7927     -0.2022 ) (     111.6870     77.7347     -0.2030 )
    5     1     110.4318    -26.1524     24.1471         120.4631    -26.1524     24.1471
          2     -23.4894     82.0464      6.8449         -23.4894     92.2266      6.8449
          3      23.2166      9.8374    112.2666          23.2166      9.8374    122.3713
          (     101.5816     77.7927     -0.2022 ) (     111.6870     77.7347     -0.2030 )
    6     1     110.4318    -26.1524    -24.1471         120.4631    -26.1524    -24.1471
          2     -23.4894     82.0464     -6.8449         -23.4894     92.2266     -6.8449
          3     -23.2166     -9.8374    112.2666         -23.2166     -9.8374    122.3713
          (     101.5816     77.7927     -0.2022 ) (     111.6870     77.7347     -0.2030 )
    7     1     110.4318     26.1524    -24.1471         120.4631     26.1524    -24.1471
          2      23.4894     82.0464      6.8449          23.4894     92.2266      6.8449
          3     -23.2166      9.8374    112.2666         -23.2166      9.8374    122.3713
          (     101.5816     77.7927     -0.2022 ) (     111.6870     77.7347     -0.2030 )
    8     1     110.4318     26.1524     24.1471         120.4631     26.1524     24.1471
          2      23.4894     82.0464     -6.8449          23.4894     92.2266     -6.8449
          3      23.2166     -9.8374    112.2666          23.2166     -9.8374    122.3713
          (     101.5816     77.7927     -0.2022 ) (     111.6870     77.7347     -0.2030 )
    9     1      58.8488     -0.0000      5.1717          68.8801     -0.0000      5.1717
          2       0.0000     93.8554     -0.0000           0.0000    104.0356     -0.0000
          3      -6.9072      0.0000     86.0251          -6.9072      0.0000     96.1298
          (      79.5764     35.0343     -0.5546 ) (      89.6818     35.1831     -0.5522 )
   10     1      58.8488      0.0000     -5.1717          68.8801      0.0000     -5.1717
          2       0.0000     93.8554     -0.0000           0.0000    104.0356     -0.0000
          3       6.9072     -0.0000     86.0251           6.9072     -0.0000     96.1298
          (      79.5764     35.0343     -0.5546 ) (      89.6818     35.1831     -0.5522 )
   11     1      58.8488      0.0000     -5.1717          68.8801      0.0000     -5.1717
          2       0.0000     93.8554     -0.0000           0.0000    104.0356     -0.0000
          3       6.9072      0.0000     86.0251           6.9072      0.0000     96.1298
          (      79.5764     35.0343     -0.5546 ) (      89.6818     35.1831     -0.5522 )
   12     1      58.8488     -0.0000      5.1717          68.8801     -0.0000      5.1717
          2       0.0000     93.8554     -0.0000           0.0000    104.0356     -0.0000
          3      -6.9072      0.0000     86.0251          -6.9072      0.0000     96.1298
          (      79.5764     35.0343     -0.5546 ) (      89.6818     35.1831     -0.5522 )
   13     1    1063.1780      0.0000     15.3895        1073.2093      0.0000     15.3895
          2      -0.0000   1041.2577      0.0000          -0.0000   1051.4378      0.0000
          3      17.7138      0.0000   1088.2093          17.7138      0.0000   1098.3140
          (    1064.2150     55.1869      0.5040 ) (    1074.3204     55.0968      0.5081 )
   14     1    1063.1780      0.0000    -15.3895        1073.2093      0.0000    -15.3895
          2       0.0000   1041.2577      0.0000           0.0000   1051.4378      0.0000
          3     -17.7138      0.0000   1088.2093         -17.7138      0.0000   1098.3140
          (    1064.2150     55.1869      0.5040 ) (    1074.3204     55.0968      0.5081 )
   15     1    1063.1780      0.0000    -15.3895        1073.2093      0.0000    -15.3895
          2       0.0000   1041.2577      0.0000           0.0000   1051.4378      0.0000
          3     -17.7138      0.0000   1088.2093         -17.7138      0.0000   1098.3140
          (    1064.2150     55.1869      0.5040 ) (    1074.3204     55.0968      0.5081 )
   16     1    1063.1780      0.0000     15.3895        1073.2093      0.0000     15.3895
          2      -0.0000   1041.2577      0.0000          -0.0000   1051.4378      0.0000
          3      17.7138      0.0000   1088.2093          17.7138      0.0000   1098.3140
          (    1064.2150     55.1869      0.5040 ) (    1074.3204     55.0968      0.5081 )
   17     1    3285.8598     33.0883     16.0312        3295.8911     33.0883     16.0312
          2      39.9764   3286.0454    -25.6789          39.9764   3296.2255    -25.6789
          3     -37.1533     47.1811   3273.9632         -37.1533     47.1811   3284.0679
          (    3281.9561     80.2282      0.0311 ) (    3292.0615     80.2289      0.0311 )
   18     1    3285.8598     33.0883    -16.0312        3295.8911     33.0883    -16.0312
          2      39.9764   3286.0454     25.6789          39.9764   3296.2255     25.6789
          3      37.1533    -47.1811   3273.9632          37.1533    -47.1811   3284.0679
          (    3281.9561     80.2282      0.0311 ) (    3292.0615     80.2289      0.0311 )
   19     1    3285.8598    -33.0883    -16.0312        3295.8911    -33.0883    -16.0312
          2     -39.9764   3286.0454    -25.6789         -39.9764   3296.2255    -25.6789
          3      37.1533     47.1811   3273.9632          37.1533     47.1811   3284.0679
          (    3281.9561     80.2282      0.0311 ) (    3292.0615     80.2289      0.0311 )
   20     1    3285.8598    -33.0883     16.0312        3295.8911    -33.0883     16.0312
          2     -39.9764   3286.0454     25.6789         -39.9764   3296.2255     25.6789
          3     -37.1533    -47.1811   3273.9632         -37.1533    -47.1811   3284.0679
          (    3281.9561     80.2282      0.0311 ) (    3292.0615     80.2289      0.0311 )
```

The susceptibility's mean is -149.3. For a cell of 245.4 Å³ that is -1.010×10⁻⁶ by volume, so the sample's own field adds −(8π/3) × (-1.010) = 8.46 ppm. Atom 1's tensor without that term has the diagonal 110.43, 82.05, 112.27, whose mean is 101.58. With the term, and averaged over like atoms, O1 has 110.05 ppm. Like atoms differ by at most 0.00 ppm before they are averaged.

| Site | σ₁₁ | σ₂₂ | σ₃₃ | Isotropic |
| --- | --- | --- | --- | --- |
| O1 | 68.6 | 115.3 | 146.2 | 110.0 |
| O2 | 67.1 | 94.4 | 102.6 | 88.0 |
| Ca1 | 1050.0 | 1063.3 | 1104.8 | 1072.7 |
| Sn1 | 3250.7 | 3289.5 | 3331.0 | 3290.4 |

The coarser mesh makes the crystal repeat after at least 22.7 Å, with 60 k-points. On it r²SCAN-L's least direct gap is 3.49 eV. VASP's susceptibility, in 10⁻⁶ cm³ per mole of cells, and its tensors, in ppm, are:

```
Approximate magnetic susceptibility, vGv (10^-6 cm^3/mole)
     1       -135.024464          0.000000          0.000000
     2          0.000000       -141.644197          0.000000
     3          0.000000          0.000000       -135.259447

CSA tensor (J. Mason, Solid State Nucl. Magn. Reson. 2, 285 (1993))
  for chemical shielding  (including the isotropic core contribution)
  BDIR labels direction of applied magnetic field (i.e. B0)
  For BDIR==1, B0 along x-axis, etc.
  Induced field listed along cartesian directions for each BDIR
 ------------------------------------------------------------------------------------------
                 EXCLUDING G=0 CONTRIBUTION              INCLUDING G=0 CONTRIBUTION
 ------------------------------------------------------------------------------------------
  ion  BDIR            X           Y           Z                X           Y           Z
          (   iso_shield        span        skew ) (   iso_shield        span        skew )
 ------------------------------------------------------------------------------------------
    1     1     110.7016    -26.1246     24.1140         120.0742    -26.1246     24.1140
          2     -23.4210     82.6018      6.8952         -23.4210     92.1261      6.8952
          3      23.2326      9.7782    113.4657          23.2326      9.7782    122.8578
          (     102.2564     77.8107     -0.2071 ) (     111.6860     77.7379     -0.2076 )
    2     1     110.7016    -26.1246    -24.1140         120.0742    -26.1246    -24.1140
          2     -23.4210     82.6018     -6.8952         -23.4210     92.1261     -6.8952
          3     -23.2326     -9.7782    113.4657         -23.2326     -9.7782    122.8578
          (     102.2564     77.8107     -0.2071 ) (     111.6860     77.7379     -0.2076 )
    3     1     110.7016     26.1246    -24.1140         120.0742     26.1246    -24.1140
          2      23.4210     82.6018      6.8952          23.4210     92.1261      6.8952
          3     -23.2326      9.7782    113.4657         -23.2326      9.7782    122.8578
          (     102.2564     77.8107     -0.2071 ) (     111.6860     77.7379     -0.2076 )
    4     1     110.7016     26.1246     24.1140         120.0742     26.1246     24.1140
          2      23.4210     82.6018     -6.8952          23.4210     92.1261     -6.8952
          3      23.2326     -9.7782    113.4657          23.2326     -9.7782    122.8578
          (     102.2564     77.8107     -0.2071 ) (     111.6860     77.7379     -0.2076 )
    5     1     110.7016    -26.1246     24.1140         120.0742    -26.1246     24.1140
          2     -23.4210     82.6018      6.8952         -23.4210     92.1261      6.8952
          3      23.2326      9.7782    113.4657          23.2326      9.7782    122.8578
          (     102.2564     77.8107     -0.2071 ) (     111.6860     77.7379     -0.2076 )
    6     1     110.7016    -26.1246    -24.1140         120.0742    -26.1246    -24.1140
          2     -23.4210     82.6018     -6.8952         -23.4210     92.1261     -6.8952
          3     -23.2326     -9.7782    113.4657         -23.2326     -9.7782    122.8578
          (     102.2564     77.8107     -0.2071 ) (     111.6860     77.7379     -0.2076 )
    7     1     110.7016     26.1246    -24.1140         120.0742     26.1246    -24.1140
          2      23.4210     82.6018      6.8952          23.4210     92.1261      6.8952
          3     -23.2326      9.7782    113.4657         -23.2326      9.7782    122.8578
          (     102.2564     77.8107     -0.2071 ) (     111.6860     77.7379     -0.2076 )
    8     1     110.7016     26.1246     24.1140         120.0742     26.1246     24.1140
          2      23.4210     82.6018     -6.8952          23.4210     92.1261     -6.8952
          3      23.2326     -9.7782    113.4657          23.2326     -9.7782    122.8578
          (     102.2564     77.8107     -0.2071 ) (     111.6860     77.7379     -0.2076 )
    9     1      59.0510      0.0000      5.1528          68.4236      0.0000      5.1528
          2       0.0000     94.3515      0.0000           0.0000    103.8758      0.0000
          3      -6.9545      0.0000     86.9121          -6.9545      0.0000     96.3042
          (      80.1049     35.3295     -0.5805 ) (      89.5346     35.4812     -0.5748 )
   10     1      59.0510      0.0000     -5.1528          68.4236      0.0000     -5.1528
          2       0.0000     94.3515      0.0000           0.0000    103.8758      0.0000
          3       6.9545      0.0000     86.9121           6.9545      0.0000     96.3042
          (      80.1049     35.3295     -0.5805 ) (      89.5346     35.4812     -0.5748 )
   11     1      59.0510      0.0000     -5.1528          68.4236      0.0000     -5.1528
          2       0.0000     94.3515      0.0000           0.0000    103.8758      0.0000
          3       6.9545      0.0000     86.9121           6.9545      0.0000     96.3042
          (      80.1049     35.3295     -0.5805 ) (      89.5346     35.4812     -0.5748 )
   12     1      59.0510      0.0000      5.1528          68.4236      0.0000      5.1528
          2       0.0000     94.3515      0.0000           0.0000    103.8758      0.0000
          3      -6.9545      0.0000     86.9121          -6.9545      0.0000     96.3042
          (      80.1049     35.3295     -0.5805 ) (      89.5346     35.4812     -0.5748 )
   13     1    1063.3115      0.0000     15.3977        1072.6841      0.0000     15.3977
          2       0.0000   1041.4548     -0.0000           0.0000   1050.9792     -0.0000
          3      17.6795      0.0000   1088.4913          17.6795      0.0000   1097.8834
          (    1064.4192     55.2319      0.5053 ) (    1073.8489     55.0958      0.5095 )
   14     1    1063.3115     -0.0000    -15.3977        1072.6841     -0.0000    -15.3977
          2      -0.0000   1041.4548     -0.0000          -0.0000   1050.9792     -0.0000
          3     -17.6795      0.0000   1088.4913         -17.6795      0.0000   1097.8834
          (    1064.4192     55.2319      0.5053 ) (    1073.8489     55.0958      0.5095 )
   15     1    1063.3115     -0.0000    -15.3977        1072.6841     -0.0000    -15.3977
          2      -0.0000   1041.4548     -0.0000          -0.0000   1050.9792     -0.0000
          3     -17.6795      0.0000   1088.4913         -17.6795      0.0000   1097.8834
          (    1064.4192     55.2319      0.5053 ) (    1073.8489     55.0958      0.5095 )
   16     1    1063.3115      0.0000     15.3977        1072.6841      0.0000     15.3977
          2       0.0000   1041.4548     -0.0000           0.0000   1050.9792     -0.0000
          3      17.6795      0.0000   1088.4913          17.6795      0.0000   1097.8834
          (    1064.4192     55.2319      0.5053 ) (    1073.8489     55.0958      0.5095 )
   17     1    3286.0109     33.1143     16.0094        3295.3835     33.1143     16.0094
          2      40.0135   3286.7855    -25.7696          40.0135   3296.3099    -25.7696
          3     -37.0996     47.2380   3274.3296         -37.0996     47.2380   3283.7216
          (    3282.3753     80.2855      0.0334 ) (    3291.8050     80.2975      0.0344 )
   18     1    3286.0109     33.1143    -16.0094        3295.3835     33.1143    -16.0094
          2      40.0135   3286.7855     25.7696          40.0135   3296.3099     25.7696
          3      37.0996    -47.2380   3274.3296          37.0996    -47.2380   3283.7216
          (    3282.3753     80.2855      0.0334 ) (    3291.8050     80.2975      0.0344 )
   19     1    3286.0109    -33.1143    -16.0094        3295.3835    -33.1143    -16.0094
          2     -40.0135   3286.7855    -25.7696         -40.0135   3296.3099    -25.7696
          3      37.0996     47.2380   3274.3296          37.0996     47.2380   3283.7216
          (    3282.3753     80.2855      0.0334 ) (    3291.8050     80.2975      0.0344 )
   20     1    3286.0109    -33.1143     16.0094        3295.3835    -33.1143     16.0094
          2     -40.0135   3286.7855     25.7696         -40.0135   3296.3099     25.7696
          3     -37.0996    -47.2380   3274.3296         -37.0996    -47.2380   3283.7216
          (    3282.3753     80.2855      0.0334 ) (    3291.8050     80.2975      0.0344 )
```

The susceptibility's mean is -137.3. For a cell of 245.4 Å³ that is -0.929×10⁻⁶ by volume, so the sample's own field adds −(8π/3) × (-0.929) = 7.78 ppm. Atom 1's tensor without that term has the diagonal 110.70, 82.60, 113.47, whose mean is 102.26. With the term, and averaged over like atoms, O1 has 110.04 ppm. Like atoms differ by at most 0.00 ppm before they are averaged.

| Site | σ₁₁ | σ₂₂ | σ₃₃ | Isotropic |
| --- | --- | --- | --- | --- |
| O1 | 68.5 | 115.4 | 146.2 | 110.0 |
| O2 | 66.7 | 94.6 | 102.4 | 87.9 |
| Ca1 | 1049.5 | 1062.8 | 1104.4 | 1072.2 |
| Sn1 | 3250.5 | 3289.2 | 3330.8 | 3290.2 |

| Site | Atoms | Isotropic shielding (ppm) | Span (ppm) | Skew |
| --- | --- | --- | --- | --- |
| O1 | 8 | 110.0 ± <0.1 | 77.6 ± <0.1 | -0.20 |
| O2 | 4 | 88.0 ± 0.2 | 35.4 ± 0.3 | -0.54 |
| Ca1 | 4 | 1072.7 ± 0.5 | 54.9 ± <0.1 | +0.51 |
| Sn1 | 4 | 3290.4 ± 0.3 | 80.3 ± 0.1 | +0.03 |

### SnI2, a competing phase

Within 0.02 Å its space group is P3m1, and its cell of 30 atoms has these vectors in Å, which fix x, y and z: a₁ = (4.4811, 0.0000, 0.0000); a₂ = (-2.2406, 3.8808, 0.0000); a₃ = (0.0000, 0.0000, 70.4566). Each atom's number in VASP's tables for this cell (a supercell has its own), its site and its fractional coordinates are:

```
  1 Sn1   0.33333 0.66667 0.82667
  2 Sn2   0.66667 0.33333 0.32666
  3 Sn3   0.66667 0.33333 0.52670
  4 Sn4   0.66667 0.33333 0.12666
  5 Sn5   0.33333 0.66667 0.92665
  6 Sn6   0.66667 0.33333 0.42670
  7 Sn7   0.66667 0.33333 0.72660
  8 Sn8   0.66667 0.33333 0.22663
  9 Sn9   0.66667 0.33333 0.02671
 10 Sn10  0.66667 0.33333 0.62667
 11 I1    0.33333 0.66667 0.10021
 12 I2    0.66667 0.33333 0.90018
 13 I3    0.33333 0.66667 0.60022
 14 I4    0.00000 0.00000 0.85314
 15 I5    0.33333 0.66667 0.30021
 16 I6    0.33333 0.66667 0.20018
 17 I7    0.33333 0.66667 0.40024
 18 I8    0.00000 0.00000 0.15312
 19 I9    0.00000 0.00000 0.35312
 20 I10   0.66667 0.33333 0.80023
 21 I11   0.33333 0.66667 0.00027
 22 I12   0.00000 0.00000 0.55316
 23 I13   0.00000 0.00000 0.05318
 24 I14   0.00000 0.00000 0.65313
 25 I15   0.00000 0.00000 0.75304
 26 I16   0.00000 0.00000 0.95308
 27 I17   0.00000 0.00000 0.25309
 28 I18   0.33333 0.66667 0.50025
 29 I19   0.33333 0.66667 0.70014
 30 I20   0.00000 0.00000 0.45316
```

| Site | Atoms in the cell | Neighbours (within 1.2 times either atom's nearest, as they are or scaled by covalent radii, with no atom but hydrogen between; a cation among anions lists only those) |
| --- | --- | --- |
| Sn1 | 1 | 6 I at 3.19 Å |
| Sn2 | 1 | 6 I at 3.19 Å |
| Sn3 | 1 | 6 I at 3.19 Å |
| Sn4 | 1 | 6 I at 3.19 Å |
| Sn5 | 1 | 6 I at 3.19 Å |
| Sn6 | 1 | 6 I at 3.19 Å |
| Sn7 | 1 | 6 I at 3.19 Å |
| Sn8 | 1 | 6 I at 3.19 Å |
| Sn9 | 1 | 6 I at 3.19 Å |
| Sn10 | 1 | 6 I at 3.19 Å |
| I1 | 1 | 3 Sn at 3.19 Å |
| I2 | 1 | 3 Sn at 3.19 Å |
| I3 | 1 | 3 Sn at 3.19 Å |
| I4 | 1 | 3 Sn at 3.19 Å |
| I5 | 1 | 3 Sn at 3.19 Å |
| I6 | 1 | 3 Sn at 3.19 Å |
| I7 | 1 | 3 Sn at 3.19 Å |
| I8 | 1 | 3 Sn at 3.19 Å |
| I9 | 1 | 3 Sn at 3.19 Å |
| I10 | 1 | 3 Sn at 3.19 Å |
| I11 | 1 | 3 Sn at 3.19 Å |
| I12 | 1 | 3 Sn at 3.19 Å |
| I13 | 1 | 3 Sn at 3.19 Å |
| I14 | 1 | 3 Sn at 3.19 Å |
| I15 | 1 | 3 Sn at 3.19 Å |
| I16 | 1 | 3 Sn at 3.19 Å |
| I17 | 1 | 3 Sn at 3.19 Å |
| I18 | 1 | 3 Sn at 3.19 Å |
| I19 | 1 | 3 Sn at 3.19 Å |
| I20 | 1 | 3 Sn at 3.19 Å |

The main mesh makes the crystal repeat after at least 13.4 Å, with 9 k-points. On it r²SCAN-L's least direct gap is 2.48 eV. VASP's susceptibility, in 10⁻⁶ cm³ per mole of cells, and its tensors, in ppm, are:

```
Approximate magnetic susceptibility, vGv (10^-6 cm^3/mole)
     1       -595.811495          0.000000          0.000000
     2          0.000000       -778.661009       -123.740956
     3          0.000000       -128.200738       -886.283301

CSA tensor (J. Mason, Solid State Nucl. Magn. Reson. 2, 285 (1993))
  for chemical shielding  (including the isotropic core contribution)
  BDIR labels direction of applied magnetic field (i.e. B0)
  For BDIR==1, B0 along x-axis, etc.
  Induced field listed along cartesian directions for each BDIR
 ------------------------------------------------------------------------------------------
                 EXCLUDING G=0 CONTRIBUTION              INCLUDING G=0 CONTRIBUTION
 ------------------------------------------------------------------------------------------
  ion  BDIR            X           Y           Z                X           Y           Z
          (   iso_shield        span        skew ) (   iso_shield        span        skew )
 ------------------------------------------------------------------------------------------
    1     1    3145.4765      0.0000      0.0000        3155.4416      0.0000      0.0000
          2       0.0000   3146.2265     60.9685           0.0000   3158.8902     62.7106
          3       0.0000     81.9708   3177.3004           0.0000     83.7347   3190.6539
          (    3156.3345    146.2780      0.2227 ) (    3168.3286    149.8505      0.2580 )
    2     1    3116.7094      0.0000      0.0000        3126.6746      0.0000      0.0000
          2       0.0000   3147.0707    -41.5983           0.0000   3159.7343    -39.8562
          3       0.0000    -68.9800   3170.3241           0.0000    -67.2161   3183.6777
          (    3144.7014    112.9968      0.7432 ) (    3156.6955    109.7167      0.8209 )
    3     1    3116.7122      0.0000      0.0000        3126.6774      0.0000      0.0000
          2       0.0000   3147.1983    -41.0253           0.0000   3159.8620    -39.2832
          3       0.0000    -68.6817   3170.1977           0.0000    -66.9178   3183.5513
          (    3144.7027    112.0919      0.7491 ) (    3156.6969    108.8110      0.8277 )
    4     1    3115.7717      0.0000      0.0000        3125.7368      0.0000      0.0000
          2       0.0000   3147.0294    -40.9180           0.0000   3159.6931    -39.1759
          3       0.0000    -68.6669   3170.1654           0.0000    -66.9030   3183.5190
          (    3144.3222    112.0006      0.7647 ) (    3156.3163    108.7217      0.8438 )
    5     1    3127.0091      0.0000      0.0000        3136.9742      0.0000      0.0000
          2       0.0000   3142.3734     51.8231           0.0000   3155.0371     53.5652
          3       0.0000     84.9835   3171.1529           0.0000     86.7474   3184.5065
          (    3146.8451    139.8010      0.4257 ) (    3158.8393    143.3739      0.4575 )
    6     1    3116.4493      0.0000      0.0000        3126.4145      0.0000      0.0000
          2       0.0000   3146.9503    -41.5937           0.0000   3159.6140    -39.8516
          3       0.0000    -69.0876   3169.9911           0.0000    -67.3237   3183.3447
          (    3144.4636    113.0541      0.7434 ) (    3156.4577    109.7711      0.8211 )
    7     1    3127.8936      0.0000      0.0000        3137.8587      0.0000      0.0000
          2       0.0000   3142.9794    -51.5675           0.0000   3155.6431    -49.8254
          3       0.0000    -84.3389   3171.9530           0.0000    -82.5750   3185.3065
          (    3147.6087    138.9605      0.4256 ) (    3159.6028    135.6826      0.4808 )
    8     1    3116.2549      0.0000      0.0000        3126.2201      0.0000      0.0000
          2       0.0000   3146.9240    -41.2039           0.0000   3159.5877    -39.4618
          3       0.0000    -68.7815   3170.1148           0.0000    -67.0176   3183.4684
          (    3144.4312    112.4038      0.7520 ) (    3156.4254    109.1245      0.8304 )
    9     1    3145.6254      0.0000      0.0000        3155.5906      0.0000      0.0000
          2       0.0000   3147.1328    -60.9166           0.0000   3159.7965    -59.1745
          3       0.0000    -81.8056   3177.8214           0.0000    -80.0417   3191.1750
          (    3156.8599    145.9843      0.2309 ) (    3168.8540    142.7086      0.2788 )
   10     1    3115.8035      0.0000      0.0000        3125.7687      0.0000      0.0000
          2       0.0000   3146.8346    -40.9067           0.0000   3159.4983    -39.1646
          3       0.0000    -68.1442   3169.6184           0.0000    -66.3803   3182.9720
          (    3144.0855    111.4056      0.7616 ) (    3156.0797    108.1237      0.8410 )
   11     1    6023.7620      0.0000      0.0000        6033.7272      0.0000      0.0000
          2       0.0000   4124.0481  -1309.6994           0.0000   4136.7118  -1307.9573
          3       0.0000  -1307.4844   4963.6952           0.0000  -1305.7205   4977.0488
          (    5037.1685   2854.1773     -0.9260 ) (    5049.1626   2849.5703     -0.9269 )
   12     1    6112.1604      0.0000      0.0000        6122.1256      0.0000      0.0000
          2       0.0000   4096.9229   1411.0262           0.0000   4109.5866   1412.7683
          3       0.0000   1377.8125   4941.2164           0.0000   1379.5765   4954.5700
          (    5050.0999   3050.0099     -0.9107 ) (    5062.0941   3048.7442     -0.9138 )
   13     1    6025.7757      0.0000      0.0000        6035.7409      0.0000      0.0000
          2       0.0000   4122.1760  -1309.9518           0.0000   4134.8397  -1308.2097
          3       0.0000  -1309.1099   4963.6752           0.0000  -1307.3460   4977.0288
          (    5037.2090   2858.3142     -0.9249 ) (    5049.2031   2853.7076     -0.9258 )
   14     1    6049.9755      0.0000      0.0000        6059.9407      0.0000      0.0000
          2       0.0000   4144.7801   1320.9483           0.0000   4157.4438   1322.6904
          3       0.0000   1295.9491   4955.7742           0.0000   1297.7130   4969.1278
          (    5050.1766   2869.5398     -0.9095 ) (    5062.1708   2868.2729     -0.9128 )
   15     1    6029.4086      0.0000      0.0000        6039.3738      0.0000      0.0000
          2       0.0000   4124.9053  -1310.9874           0.0000   4137.5690  -1309.2453
          3       0.0000  -1311.0426   4964.7608           0.0000  -1309.2787   4978.1144
          (    5039.6916   2861.2018     -0.9245 ) (    5051.6857   2856.5943     -0.9255 )
   16     1    6027.8531      0.0000      0.0000        6037.8183      0.0000      0.0000
          2       0.0000   4125.3106  -1310.4355           0.0000   4137.9743  -1308.6934
          3       0.0000  -1309.2369   4964.4588           0.0000  -1307.4730   4977.8124
          (    5039.2075   2858.3642     -0.9247 ) (    5051.2016   2853.7567     -0.9256 )
   17     1    6027.4010      0.0000      0.0000        6037.3661      0.0000      0.0000
          2       0.0000   4125.7236  -1309.0150           0.0000   4138.3873  -1307.2729
          3       0.0000  -1308.9559   4964.1252           0.0000  -1307.1920   4977.4788
          (    5039.0833   2856.9482     -0.9244 ) (    5051.0774   2852.3407     -0.9253 )
   18     1    6027.5745      0.0000      0.0000        6037.5397      0.0000      0.0000
          2       0.0000   4127.2158  -1309.9756           0.0000   4139.8795  -1308.2335
          3       0.0000  -1309.1449   4966.9941           0.0000  -1307.3810   4980.3477
          (    5040.5948   2855.6986     -0.9263 ) (    5052.5890   2851.0914     -0.9272 )
   19     1    6031.8488      0.0000      0.0000        6041.8140      0.0000      0.0000
          2       0.0000   4125.9113  -1312.0467           0.0000   4138.5750  -1310.3046
          3       0.0000  -1311.8988   4966.7095           0.0000  -1310.1349   4980.0631
          (    5041.4899   2863.2205     -0.9247 ) (    5053.4840   2858.6131     -0.9256 )
   20     1    6083.4147      0.0000      0.0000        6093.3799      0.0000      0.0000
          2       0.0000   4123.5150   1365.1141           0.0000   4136.1787   1366.8562
          3       0.0000   1366.8319   4976.0877           0.0000   1368.5958   4989.4413
          (    5061.0058   2964.5579     -0.9307 ) (    5073.0000   2963.2906     -0.9340 )
   21     1    6084.2164      0.0000      0.0000        6094.1815      0.0000      0.0000
          2       0.0000   4126.2407  -1365.0252           0.0000   4138.9044  -1363.2831
          3       0.0000  -1366.2875   4977.3450           0.0000  -1364.5236   4990.6986
          (    5062.6007   2962.8472     -0.9311 ) (    5074.5949   2958.2329     -0.9320 )
   22     1    6029.7748      0.0000      0.0000        6039.7399      0.0000      0.0000
          2       0.0000   4124.4159  -1311.8006           0.0000   4137.0796  -1310.0584
          3       0.0000  -1311.0020   4965.6130           0.0000  -1309.2381   4978.9666
          (    5039.9346   2861.9591     -0.9248 ) (    5051.9287   2857.3520     -0.9257 )
   23     1    6055.1867      0.0000      0.0000        6065.1518      0.0000      0.0000
          2       0.0000   4144.5576  -1323.0704           0.0000   4157.2213  -1321.3283
          3       0.0000  -1296.5937   4958.0064           0.0000  -1294.8298   4971.3600
          (    5052.5836   2875.4311     -0.9079 ) (    5064.5777   2870.8160     -0.9088 )
   24     1    6022.0330      0.0000      0.0000        6031.9982      0.0000      0.0000
          2       0.0000   4124.6067  -1308.7014           0.0000   4137.2704  -1306.9593
          3       0.0000  -1308.1869   4963.0651           0.0000  -1306.4230   4976.4187
          (    5036.5683   2852.1618     -0.9269 ) (    5048.5624   2847.5545     -0.9278 )
   25     1    5988.9526      0.0000      0.0000        5998.9178      0.0000      0.0000
          2       0.0000   4108.9819  -1343.8884           0.0000   4121.6456  -1342.1462
          3       0.0000  -1441.6906   4973.7181           0.0000  -1439.9267   4987.0717
          (    5023.8842   2916.7137     -0.9926 ) (    5035.8783   2913.5704     -0.9916 )
   26     1    5988.1463      0.0000      0.0000        5998.1115      0.0000      0.0000
          2       0.0000   4109.9368   1343.6730           0.0000   4122.6005   1345.4151
          3       0.0000   1442.0651   4973.6219           0.0000   1443.8290   4986.9755
          (    5023.9017   2916.5542     -0.9918 ) (    5035.8958   2920.1072     -0.9885 )
   27     1    6032.0435      0.0000      0.0000        6042.0087      0.0000      0.0000
          2       0.0000   4125.1107  -1312.9087           0.0000   4137.7744  -1311.1666
          3       0.0000  -1312.9724   4967.0898           0.0000  -1311.2085   4980.4434
          (    5041.4147   2864.7272     -0.9252 ) (    5053.4088   2860.1200     -0.9261 )
   28     1    6026.9262      0.0000      0.0000        6036.8914      0.0000      0.0000
          2       0.0000   4124.7029  -1309.7614           0.0000   4137.3666  -1308.0193
          3       0.0000  -1309.3347   4964.0206           0.0000  -1307.5708   4977.3742
          (    5038.5499   2857.7116     -0.9248 ) (    5050.5441   2853.1043     -0.9257 )
   29     1    6112.9358      0.0000      0.0000        6122.9009      0.0000      0.0000
          2       0.0000   4097.6038  -1409.9643           0.0000   4110.2675  -1408.2222
          3       0.0000  -1376.9088   4941.4942           0.0000  -1375.1449   4954.8478
          (    5050.6779   3049.3068     -0.9098 ) (    5062.6721   3044.6858     -0.9107 )
   30     1    6032.2690      0.0000      0.0000        6042.2342      0.0000      0.0000
          2       0.0000   4123.7200  -1313.5315           0.0000   4136.3836  -1311.7894
          3       0.0000  -1313.5998   4966.1031           0.0000  -1311.8359   4979.4567
          (    5040.6974   2866.7983     -0.9247 ) (    5052.6915   2862.1911     -0.9256 )
```

The susceptibility's mean is -753.6. For a cell of 1225.3 Å³ that is -1.021×10⁻⁶ by volume, so the sample's own field adds −(8π/3) × (-1.021) = 8.56 ppm. Atom 1's tensor without that term has the diagonal 3145.48, 3146.23, 3177.30, whose mean is 3156.33. With the term, and averaged over like atoms, Sn1 has 3164.89 ppm. Like atoms differ by at most 0.00 ppm before they are averaged.

| Site | σ₁₁ | σ₂₂ | σ₃₃ | Isotropic |
| --- | --- | --- | --- | --- |
| Sn1 | 3153.7 | 3153.7 | 3187.4 | 3164.9 |
| Sn2 | 3139.7 | 3139.7 | 3180.4 | 3153.3 |
| Sn3 | 3139.8 | 3139.8 | 3180.3 | 3153.3 |
| Sn4 | 3139.2 | 3139.2 | 3180.2 | 3152.9 |
| Sn5 | 3142.5 | 3142.5 | 3181.2 | 3155.4 |
| Sn6 | 3139.5 | 3139.5 | 3180.1 | 3153.0 |
| Sn7 | 3143.2 | 3143.2 | 3182.0 | 3156.2 |
| Sn8 | 3139.4 | 3139.4 | 3180.2 | 3153.0 |
| Sn9 | 3154.2 | 3154.2 | 3187.9 | 3165.4 |
| Sn10 | 3139.1 | 3139.1 | 3179.7 | 3152.6 |
| I1 | 4973.8 | 5081.7 | 5081.7 | 5045.7 |
| I2 | 4951.3 | 5112.3 | 5112.3 | 5058.7 |
| I3 | 4973.7 | 5081.8 | 5081.8 | 5045.8 |
| I4 | 4965.8 | 5105.2 | 5105.2 | 5058.7 |
| I5 | 4974.8 | 5085.0 | 5085.0 | 5048.2 |
| I6 | 4974.5 | 5084.4 | 5084.4 | 5047.8 |
| I7 | 4974.2 | 5084.4 | 5084.4 | 5047.6 |
| I8 | 4977.1 | 5085.2 | 5085.2 | 5049.2 |
| I9 | 4976.8 | 5086.7 | 5086.7 | 5050.0 |
| I10 | 4986.2 | 5111.3 | 5111.3 | 5069.6 |
| I11 | 4987.4 | 5113.0 | 5113.0 | 5071.2 |
| I12 | 4975.7 | 5084.9 | 5084.9 | 5048.5 |
| I13 | 4968.1 | 5107.7 | 5107.7 | 5061.1 |
| I14 | 4973.1 | 5081.1 | 5081.1 | 5045.1 |
| I15 | 4983.8 | 5056.8 | 5056.8 | 5032.4 |
| I16 | 4983.7 | 5056.8 | 5056.8 | 5032.5 |
| I17 | 4977.2 | 5086.4 | 5086.4 | 5050.0 |
| I18 | 4974.1 | 5083.6 | 5083.6 | 5047.1 |
| I19 | 4951.6 | 5113.1 | 5113.1 | 5059.2 |
| I20 | 4976.2 | 5085.8 | 5085.8 | 5049.3 |

| Site | Atoms | Isotropic shielding (ppm) | Span (ppm) | Skew |
| --- | --- | --- | --- | --- |
| Sn1 | 1 | 3164.9 | 33.7 | +1.00 |
| Sn2 | 1 | 3153.3 | 40.7 | +1.00 |
| Sn3 | 1 | 3153.3 | 40.5 | +1.00 |
| Sn4 | 1 | 3152.9 | 41.0 | +1.00 |
| Sn5 | 1 | 3155.4 | 38.7 | +1.00 |
| Sn6 | 1 | 3153.0 | 40.6 | +1.00 |
| Sn7 | 1 | 3156.2 | 38.8 | +1.00 |
| Sn8 | 1 | 3153.0 | 40.8 | +1.00 |
| Sn9 | 1 | 3165.4 | 33.7 | +1.00 |
| Sn10 | 1 | 3152.6 | 40.6 | +1.00 |
| I1 | 1 | 5045.7 | 107.9 | -1.00 |
| I2 | 1 | 5058.7 | 161.1 | -1.00 |
| I3 | 1 | 5045.8 | 108.0 | -1.00 |
| I4 | 1 | 5058.7 | 139.3 | -1.00 |
| I5 | 1 | 5048.2 | 110.1 | -1.00 |
| I6 | 1 | 5047.8 | 109.9 | -1.00 |
| I7 | 1 | 5047.6 | 110.2 | -1.00 |
| I8 | 1 | 5049.2 | 108.1 | -1.00 |
| I9 | 1 | 5050.0 | 109.9 | -1.00 |
| I10 | 1 | 5069.6 | 125.1 | -1.00 |
| I11 | 1 | 5071.2 | 125.6 | -1.00 |
| I12 | 1 | 5048.5 | 109.2 | -1.00 |
| I13 | 1 | 5061.1 | 139.6 | -1.00 |
| I14 | 1 | 5045.1 | 108.0 | -1.00 |
| I15 | 1 | 5032.4 | 73.0 | -1.00 |
| I16 | 1 | 5032.5 | 73.2 | -1.00 |
| I17 | 1 | 5050.0 | 109.2 | -1.00 |
| I18 | 1 | 5047.1 | 109.5 | -1.00 |
| I19 | 1 | 5059.2 | 161.5 | -1.00 |
| I20 | 1 | 5049.3 | 109.6 | -1.00 |

### Sn, a competing phase

It has no shieldings, since it has next to no gap in r²SCAN.

### Shifts

O's mean shielding in CaSnO3 is 102.7 ppm, so O1 has a shift of 102.7 − (21.6) = +81.1 ppm. The others follow in the same way.

| Element | Reference | Its mean shielding (ppm) |
| --- | --- | --- |
| O | CaSnO3 | 102.7 |
| Ca | CaSnO3 | 1072.7 |
| Sn | CaSnO3 | 3290.4 |
| I | SnI2 | 5050.9 |

| Phase | Site | Reference | Shift (ppm) |
| --- | --- | --- | --- |
| S1 | O1 | CaSnO3 | +81.1 ± 3.4 |
| S1 | O2 | CaSnO3 | +114.7 ± 2.9 |
| S1 | O3 | CaSnO3 | +98.6 ± 1.5 |
| S1 | O4 | CaSnO3 | +40.1 ± 6.7 |
| S1 | O5 | CaSnO3 | +96.4 ± 10.0 |
| S1 | O6 | CaSnO3 | +79.9 ± 2.8 |
| CaSnO3 | O1 | CaSnO3 | -7.3 ± <0.1 |
| CaSnO3 | O2 | CaSnO3 | +14.7 ± 0.1 |
| S1 | Ca1 | CaSnO3 | +16.4 ± 0.9 |
| S1 | Ca2 | CaSnO3 | +42.4 ± 0.2 |
| S1 | Ca3 | CaSnO3 | +34.1 ± 1.0 |
| S1 | Sn1 | CaSnO3 | +349.9 ± 35.5 |
| S1 | Sn2 | CaSnO3 | +214.9 ± 4.7 |
| S1 | Sn3 | CaSnO3 | +339.9 ± 14.4 |
| S1 | Sn4 | CaSnO3 | +324.2 ± 7.9 |
| S1 | Sn5 | CaSnO3 | +224.8 ± 11.1 |
| SnI2 | Sn1 | CaSnO3 | +125.5 |
| SnI2 | Sn2 | CaSnO3 | +137.2 |
| SnI2 | Sn3 | CaSnO3 | +137.2 |
| SnI2 | Sn4 | CaSnO3 | +137.5 |
| SnI2 | Sn5 | CaSnO3 | +135.0 |
| SnI2 | Sn6 | CaSnO3 | +137.4 |
| SnI2 | Sn7 | CaSnO3 | +134.3 |
| SnI2 | Sn8 | CaSnO3 | +137.4 |
| SnI2 | Sn9 | CaSnO3 | +125.0 |
| SnI2 | Sn10 | CaSnO3 | +137.8 |
| S1 | I1 | SnI2 | +841.8 |
| S1 | I2 | SnI2 | +926.0 |
| SnI2 | I1 | SnI2 | +5.2 |
| SnI2 | I2 | SnI2 | -7.8 |
| SnI2 | I3 | SnI2 | +5.1 |
| SnI2 | I4 | SnI2 | -7.8 |
| SnI2 | I5 | SnI2 | +2.6 |
| SnI2 | I6 | SnI2 | +3.1 |
| SnI2 | I7 | SnI2 | +3.2 |
| SnI2 | I8 | SnI2 | +1.7 |
| SnI2 | I9 | SnI2 | +0.8 |
| SnI2 | I10 | SnI2 | -18.7 |
| SnI2 | I11 | SnI2 | -20.3 |
| SnI2 | I12 | SnI2 | +2.4 |
| SnI2 | I13 | SnI2 | -10.3 |
| SnI2 | I14 | SnI2 | +5.8 |
| SnI2 | I15 | SnI2 | +18.4 |
| SnI2 | I16 | SnI2 | +18.4 |
| SnI2 | I17 | SnI2 | +0.9 |
| SnI2 | I18 | SnI2 | +3.8 |
| SnI2 | I19 | SnI2 | -8.4 |
| SnI2 | I20 | SnI2 | +1.6 |

### Pictures

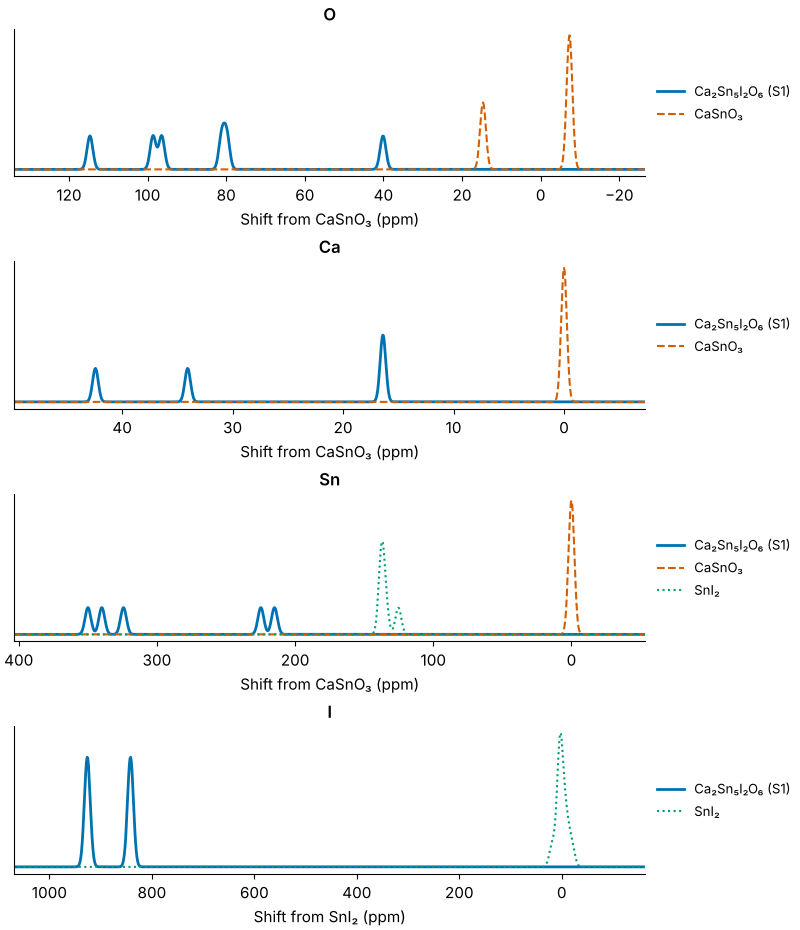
The isotropic NMR lines of Ca2Sn5I2O6 (S1) and of its competing phases, as fast spinning would leave them, in r²SCAN-L. Areas follow the numbers of atoms. The widths are only for drawing, and quadrupolar shifts and broadening are left out.

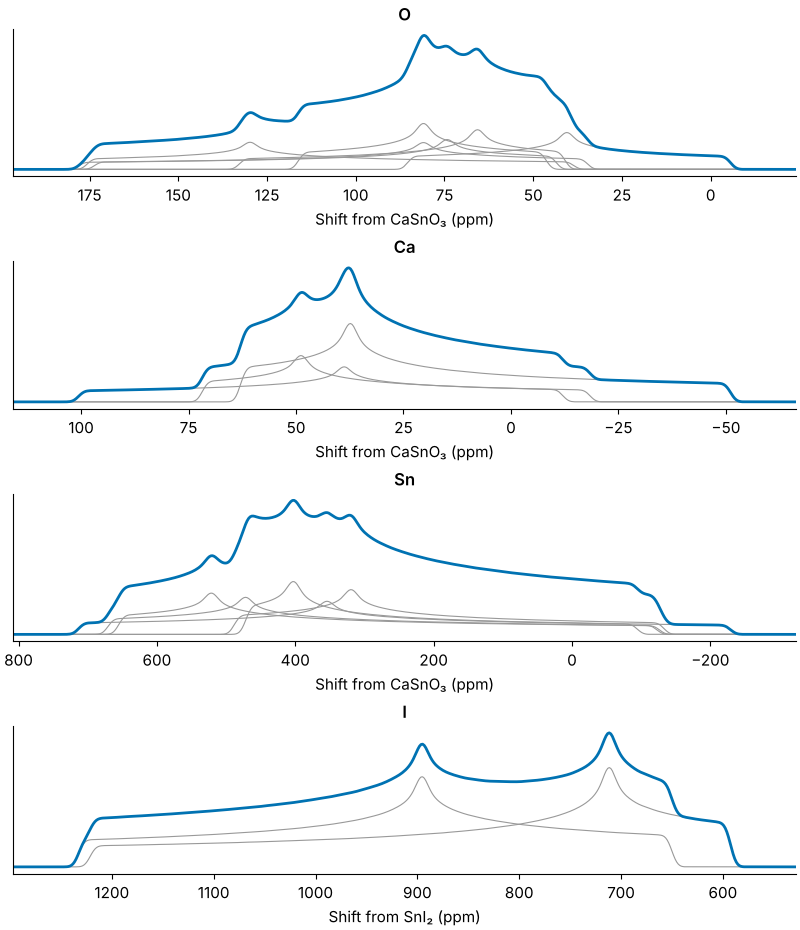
The lines of a powder of Ca2Sn5I2O6 (S1) at rest, from the shieldings' anisotropy alone. Thick lines are the sums, and thin ones single sites. Quadrupolar and dipolar broadening are left out.

Each is the whole time from the start to the converged result. Like runs can differ several times over from one machine to another.

```
```

## Core-level photoemission of Ca2Sn5I2O6, polymorph S1

A core electron's binding energy is the cost of taking it out, and has two parts. The first is the depth of its level in the ground state, which follows the electrostatic potential at the atom. The second is the energy that the other electrons gain as they screen the hole. The second's change between crystals can outweigh the first's, so both are calculated. What the hole adds to the depth is E(hole) − E(ground) + the level in that supercell + the images' correction, or in a metal less the Fermi level in place of that correction. Softer PAW files move the zero of all levels, so a supercell's level differs from that in the crystal's own cell.

The depths come from the crystal's own cell, in r²SCAN at a cutoff of 500 eV, on the structure that r²SCAN+rVV10 relaxed. They are repeated in LAK, a meta-GGA of another design, for an error bar. A level includes exchange and correlation, and feels the potential over its own shell, so its shifts differ from shell to shell, and from those of the electrostatic potential at the core. The holes are made one at a time in supercells, in the same functional at 450 eV with the atoms held, and with softer PAW files for the atoms that only screen. They are made on sites that are picked to differ in depth and in neighbours, and each other site takes the screening of the one that is most like it in both.

Every energy with a hole holds a constant of that atom's PAW file, so the sums below aren't binding energies, and only their differences between crystals or sites have meaning. Each crystal's energies are counted from its own valence top, or from its Fermi level if it has no gap. A spectrometer counts from the Fermi level, whose place in a gap depends on the sample, so a measurement would shift all of one insulator's lines together, and their spacings are the safer test. Spin–orbit partners, multiplets and satellites aren't calculated.

Polymorph S1 has the space group P-1 and 30 atoms in its cell. Taken as metals: Sn.

For reference, CaSnO3, SnI2 and Sn are relaxed in the same way and put through the same calculation. They made up the lowest mixture of competing phases at 0 K in the learned potential of the structure search. DFT may favour another mixture, so a sample that split could hold other phases, with other spectra.

### Ca2Sn5I2O6, polymorph S1

Within 0.02 Å its space group is P-1, and its cell of 30 atoms has these vectors in Å, which fix x, y and z: a₁ = (8.3015, 0.0041, -0.0012); a₂ = (3.9701, 8.7353, -0.0386); a₃ = (1.1312, 3.1638, 9.7334). Each atom's number in VASP's tables for this cell (a supercell has its own), its site and its fractional coordinates are:

(This output is printed above, under “Field gradients at the nuclei of Ca2Sn5I2O6, polymorph S1”.)

(This table is printed above, under “NMR shieldings of Ca2Sn5I2O6, polymorph S1”.)

The ground state in r²SCAN, on a 3×3×3 mesh, where the highest filled level is at 2.9580 and the lowest empty one at 4.9620 eV. Its core levels, by atom, are:

```
       N       E                     dE             d eps       ncg     rms          rms(c)
DAV:  19    -0.517669755139E+03    0.33199E-05   -0.35953E-06  3328   0.309E-02
   1 F= -.51766976E+03 E0= -.51766976E+03  d E =-.782638E-33

the core state eigenenergies are
   1-  1s   -514.9316
   2-  1s   -514.7999
   3-  1s   -514.9868
   4-  1s   -514.6801
   5-  1s   -514.7999
   6-  1s   -514.9868
   7-  1s   -514.6801
   8-  1s   -515.4118
   9-  1s   -515.3070
  10-  1s   -514.9316
  11-  1s   -515.4118
  12-  1s   -515.3070
  13-  1s  -3978.8832  2s   -415.6094  2p   -336.3538
  14-  1s  -3979.0265  2s   -415.7658  2p   -336.5085
  15-  1s  -3978.8832  2s   -415.6094  2p   -336.3538
  16-  1s  -3978.8107  2s   -415.5542  2p   -336.2964
  17-  1s -29117.1100  2s  -4413.7949  2p  -3967.6048  3s   -856.0124  3p   -708.9881
       3d   -482.7172  4s   -133.2842  4p    -88.3727
  18-  1s -29116.7143  2s  -4413.4037  2p  -3967.2140  3s   -855.6147  3p   -708.5905
       3d   -482.3203  4s   -132.8775  4p    -87.9664
  19-  1s -29116.9426  2s  -4413.6357  2p  -3967.4459  3s   -855.8451  3p   -708.8209
       3d   -482.5510  4s   -133.1055  4p    -88.1945
  20-  1s -29117.7627  2s  -4414.4636  2p  -3968.2750  3s   -856.6533  3p   -709.6292
       3d   -483.3615  4s   -133.8795  4p    -88.9665
  21-  1s -29117.0614  2s  -4413.7557  2p  -3967.5661  3s   -855.9628  3p   -708.9386
       3d   -482.6689  4s   -133.2200  4p    -88.3090
  22-  1s -29116.9426  2s  -4413.6357  2p  -3967.4459  3s   -855.8451  3p   -708.8209
       3d   -482.5510  4s   -133.1055  4p    -88.1945
  23-  1s -29117.7627  2s  -4414.4636  2p  -3968.2750  3s   -856.6533  3p   -709.6292
       3d   -483.3615  4s   -133.8795  4p    -88.9665
  24-  1s -29117.1100  2s  -4413.7949  2p  -3967.6048  3s   -856.0124  3p   -708.9881
       3d   -482.7172  4s   -133.2842  4p    -88.3727
  25-  1s -29117.0614  2s  -4413.7557  2p  -3967.5661  3s   -855.9628  3p   -708.9386
       3d   -482.6689  4s   -133.2200  4p    -88.3090
  26-  1s -29116.7143  2s  -4413.4037  2p  -3967.2140  3s   -855.6147  3p   -708.5905
       3d   -482.3203  4s   -132.8775  4p    -87.9664
  27-  1s -33095.0471  2s  -5133.3740  2p  -4613.0243  3s  -1040.8981  3p   -871.0899
       3d   -617.0064  4s   -180.8094  4p   -127.0330  4d    -47.9790
  28-  1s -33094.6257  2s  -5132.9480  2p  -4612.5990  3s  -1040.4643  3p   -870.6562
       3d   -616.5735  4s   -180.3622  4p   -126.5845  4d    -47.5265
  29-  1s -33094.6257  2s  -5132.9480  2p  -4612.5990  3s  -1040.4643  3p   -870.6562
       3d   -616.5735  4s   -180.3622  4p   -126.5845  4d    -47.5265
  30-  1s -33095.0471  2s  -5133.3740  2p  -4613.0243  3s  -1040.8981  3p   -871.0899
       3d   -617.0064  4s   -180.8094  4p   -127.0330  4d    -47.9790
```

The ground state in LAK, on a 3×3×3 mesh, where the highest filled level is at 3.2184 and the lowest empty one at 5.2735 eV. Its core levels, by atom, are:

```
       N       E                     dE             d eps       ncg     rms          rms(c)
DAV:  14     0.292654592498E+03    0.11742E-06   -0.62649E-06  3688   0.534E-02
   1 F= 0.29265459E+03 E0= 0.29265459E+03  d E =-.300926E-33

the core state eigenenergies are
   1-  1s   -515.3378
   2-  1s   -515.1926
   3-  1s   -515.3841
   4-  1s   -515.0973
   5-  1s   -515.1926
   6-  1s   -515.3841
   7-  1s   -515.0973
   8-  1s   -515.8076
   9-  1s   -515.6973
  10-  1s   -515.3378
  11-  1s   -515.8076
  12-  1s   -515.6973
  13-  1s  -3985.5744  2s   -418.7600  2p   -339.6532
  14-  1s  -3985.7068  2s   -418.9078  2p   -339.7992
  15-  1s  -3985.5744  2s   -418.7600  2p   -339.6532
  16-  1s  -3985.4961  2s   -418.7008  2p   -339.5919
  17-  1s -29138.9777  2s  -4425.8093  2p  -3980.6520  3s   -860.5422  3p   -713.6038
       3d   -487.8197  4s   -135.1849  4p    -90.1664
  18-  1s -29138.5630  2s  -4425.3975  2p  -3980.2406  3s   -860.1264  3p   -713.1880
       3d   -487.4040  4s   -134.7606  4p    -89.7441
  19-  1s -29138.7965  2s  -4425.6363  2p  -3980.4793  3s   -860.3644  3p   -713.4260
       3d   -487.6422  4s   -134.9956  4p    -89.9796
  20-  1s -29139.6124  2s  -4426.4608  2p  -3981.3053  3s   -861.1652  3p   -714.2268
       3d   -488.4452  4s   -135.7447  4p    -90.7254
  21-  1s -29138.9149  2s  -4425.7565  2p  -3980.5995  3s   -860.4834  3p   -713.5449
       3d   -487.7612  4s   -135.1118  4p    -90.0960
  22-  1s -29138.7965  2s  -4425.6363  2p  -3980.4793  3s   -860.3644  3p   -713.4260
       3d   -487.6422  4s   -134.9956  4p    -89.9796
  23-  1s -29139.6124  2s  -4426.4608  2p  -3981.3053  3s   -861.1652  3p   -714.2268
       3d   -488.4452  4s   -135.7447  4p    -90.7254
  24-  1s -29138.9777  2s  -4425.8093  2p  -3980.6520  3s   -860.5422  3p   -713.6038
       3d   -487.8197  4s   -135.1849  4p    -90.1664
  25-  1s -29138.9149  2s  -4425.7565  2p  -3980.5995  3s   -860.4834  3p   -713.5449
       3d   -487.7612  4s   -135.1118  4p    -90.0960
  26-  1s -29138.5630  2s  -4425.3975  2p  -3980.2406  3s   -860.1264  3p   -713.1880
       3d   -487.4040  4s   -134.7606  4p    -89.7441
  27-  1s -33119.2556  2s  -5146.9480  2p  -4627.7785  3s  -1046.2227  3p   -876.5862
       3d   -623.1954  4s   -183.3983  4p   -129.5226  4d    -49.9798
  28-  1s -33118.8198  2s  -5146.5086  2p  -4627.3396  3s  -1045.7766  3p   -876.1401
       3d   -622.7499  4s   -182.9408  4p   -129.0643  4d    -49.5187
  29-  1s -33118.8198  2s  -5146.5086  2p  -4627.3396  3s  -1045.7766  3p   -876.1401
       3d   -622.7499  4s   -182.9408  4p   -129.0643  4d    -49.5187
  30-  1s -33119.2556  2s  -5146.9480  2p  -4627.7785  3s  -1046.2227  3p   -876.5862
       3d   -623.1954  4s   -183.3983  4p   -129.5226  4d    -49.9798
```

A level's depth is the highest filled level less its own energy:

| Site | Shell | Depth in r²SCAN (eV) | Depth in LAK (eV) |
| --- | --- | --- | --- |
| O1 | 1s | 517.890 | 518.556 |
| O2 | 1s | 517.758 | 518.411 |
| O3 | 1s | 517.945 | 518.602 |
| O4 | 1s | 517.638 | 518.316 |
| O5 | 1s | 518.370 | 519.026 |
| O6 | 1s | 518.265 | 518.916 |
| Ca1 | 2p | 339.312 | 342.872 |
| Ca2 | 2p | 339.467 | 343.018 |
| Ca3 | 2p | 339.254 | 342.810 |
| Sn1 | 3d | 485.675 | 491.038 |
| Sn2 | 3d | 485.278 | 490.622 |
| Sn3 | 3d | 485.509 | 490.861 |
| Sn4 | 3d | 486.320 | 491.664 |
| Sn5 | 3d | 485.627 | 490.980 |
| I1 | 3d | 619.964 | 626.414 |
| I2 | 3d | 619.531 | 625.968 |

Its holes are made in a supercell of 60 atoms, in which a hole's images lie at least 9.7 Å away. The electron leaves the cell, whose charge a uniform background cancels.

The charge's images are screened by the electrons' permittivity, which r²SCAN gives, for independent particles and at zero frequency, as:

```
  frequency dependent      REAL DIELECTRIC FUNCTION (independent particle, no local field effects) density-density
     E(ev)        X           Y           Z          XY          YZ          ZX
  --------------------------------------------------------------------------------------------------------------
    0.000000    6.091265    4.864590    5.399122   -0.244704    0.245810   -0.226809
```

With it, Ewald's sum for a point charge in this supercell gives 0.331 eV, which the images have taken off the hole's energy and is added back.

A hole in O3's 1s shell, on a 3×2×2 mesh. The settings with the hole are below, and then the last cycles without it and with it.

```
ENCUT = 450
LREAL = Auto
NBANDS = 181
ISMEAR = 0
SIGMA = 0.03
METAGGA = R2SCAN
ICORELEVEL = 2
CLNT = 1
CLN = 1
CLL = 0
CLZ = 1
NELECT = 344.0

       N       E                     dE             d eps       ncg     rms          rms(c)
DAV:  10    -0.995849313932E+03   -0.20399E-04   -0.18656E-03  3960   0.137E-01    0.565E-02
DAV:  11    -0.995849323074E+03   -0.91426E-05   -0.34201E-04  2960   0.799E-02
   1 F= -.99584932E+03 E0= -.99584932E+03  d E =-.325039E-23
the core state eigenenergies are
   1-  1s   -515.7267

       N       E                     dE             d eps       ncg     rms          rms(c)
DAV:  18    -0.112586318705E+04    0.61012E-04   -0.43525E-04  2896   0.886E-02    0.463E-02
DAV:  19    -0.112586318677E+04    0.27541E-06   -0.11630E-04  1832   0.387E-02
   1 F= -.11258632E+04 E0= -.11258632E+04  d E =-.300651E-19
```

VASP's list of core levels for the supercell without the hole has it at -515.7267 eV. So the hole adds (-1125.863) − (-995.849) + (-515.727) + 0.331 = -645.410 eV to the level's depth.

A hole in O4's 1s shell, on a 3×2×2 mesh. The settings with the hole are below, and then the last cycles without it and with it.

```
ENCUT = 450
LREAL = Auto
NBANDS = 181
ISMEAR = 0
SIGMA = 0.03
METAGGA = R2SCAN
ICORELEVEL = 2
CLNT = 1
CLN = 1
CLL = 0
CLZ = 1
NELECT = 344.0

       N       E                     dE             d eps       ncg     rms          rms(c)
DAV:   8    -0.995848414471E+03   -0.27595E-04   -0.64169E-04  3824   0.797E-02    0.102E-01
DAV:   9    -0.995848374777E+03    0.39694E-04   -0.24059E-04  2424   0.699E-02
   1 F= -.99584837E+03 E0= -.99584837E+03  d E =-.162117E-22
the core state eigenenergies are
   1-  1s   -515.4190

       N       E                     dE             d eps       ncg     rms          rms(c)
DAV:  14    -0.112610791331E+04    0.93723E-04   -0.29660E-03  4336   0.167E-01    0.717E-02
DAV:  15    -0.112610793076E+04   -0.17453E-04   -0.42073E-04  3304   0.100E-01
   1 F= -.11261079E+04 E0= -.11261079E+04  d E =-.415705E-14
```

VASP's list of core levels for the supercell without the hole has it at -515.4190 eV. So the hole adds (-1126.108) − (-995.848) + (-515.419) + 0.331 = -645.348 eV to the level's depth.

A hole in O5's 1s shell, on a 3×2×2 mesh. The settings with the hole are below, and then the last cycles without it and with it.

```
ENCUT = 450
LREAL = Auto
NBANDS = 181
ISMEAR = 0
SIGMA = 0.03
METAGGA = R2SCAN
ICORELEVEL = 2
CLNT = 1
CLN = 1
CLL = 0
CLZ = 1
NELECT = 344.0

       N       E                     dE             d eps       ncg     rms          rms(c)
DAV:  10    -0.995850196063E+03   -0.64060E-04   -0.15275E-03  3960   0.113E-01    0.591E-02
DAV:  11    -0.995850171435E+03    0.24628E-04   -0.17794E-04  2032   0.659E-02
   1 F= -.99585017E+03 E0= -.99585017E+03  d E =-.159027E-21
the core state eigenenergies are
   1-  1s   -516.1619

       N       E                     dE             d eps       ncg     rms          rms(c)
DAV:  15    -0.112561097027E+04    0.61468E-04   -0.73279E-04  3936   0.126E-01    0.606E-02
DAV:  16    -0.112561100884E+04   -0.38568E-04   -0.28989E-04  2632   0.678E-02
   1 F= -.11256110E+04 E0= -.11256110E+04  d E =-.276546E-14
```

VASP's list of core levels for the supercell without the hole has it at -516.1619 eV. So the hole adds (-1125.611) − (-995.850) + (-516.162) + 0.331 = -645.592 eV to the level's depth.

A hole in O6's 1s shell, on a 3×2×2 mesh. The settings with the hole are below, and then the last cycles without it and with it.

```
ENCUT = 450
LREAL = Auto
NBANDS = 181
ISMEAR = 0
SIGMA = 0.03
METAGGA = R2SCAN
ICORELEVEL = 2
CLNT = 1
CLN = 1
CLL = 0
CLZ = 1
NELECT = 344.0

       N       E                     dE             d eps       ncg     rms          rms(c)
DAV:  10    -0.995852319474E+03   -0.57696E-04   -0.18750E-03  3960   0.138E-01    0.621E-02
DAV:  11    -0.995852304688E+03    0.14786E-04   -0.40570E-04  3224   0.838E-02
   1 F= -.99585230E+03 E0= -.99585230E+03  d E =-.194829E-15
the core state eigenenergies are
   1-  1s   -516.0436

       N       E                     dE             d eps       ncg     rms          rms(c)
DAV:  14    -0.112568223927E+04    0.27116E-04   -0.13639E-03  3920   0.133E-01    0.668E-02
DAV:  15    -0.112568229077E+04   -0.51505E-04   -0.35604E-04  3104   0.875E-02
   1 F= -.11256823E+04 E0= -.11256823E+04  d E =-.586881E-15
```

VASP's list of core levels for the supercell without the hole has it at -516.0436 eV. So the hole adds (-1125.682) − (-995.852) + (-516.044) + 0.331 = -645.543 eV to the level's depth.

A hole in Ca1's 2p shell, on a 3×2×2 mesh. The settings with the hole are below, and then the last cycles without it and with it.

```
ENCUT = 450
LREAL = Auto
NBANDS = 182
ISMEAR = 0
SIGMA = 0.03
NELECT = 346.0
METAGGA = R2SCAN
ICORELEVEL = 2
CLNT = 2
CLN = 2
CLL = 1
CLZ = 1

       N       E                     dE             d eps       ncg     rms          rms(c)
DAV:   9    -0.100083305055E+04    0.33743E-04   -0.18212E-03  3576   0.133E-01    0.460E-02
DAV:  10    -0.100083307979E+04   -0.29242E-04   -0.22402E-04  2440   0.639E-02
   1 F= -.10008331E+04 E0= -.10008331E+04  d E =-.365614E-17
the core state eigenenergies are
  25-  1s  -3979.4151  2s   -416.1626  2p   -336.9047

       N       E                     dE             d eps       ncg     rms          rms(c)
DAV:  15    -0.117064074631E+04    0.42979E-04   -0.10519E-03  3944   0.111E-01    0.171E-01
DAV:  16    -0.117064072282E+04    0.23487E-04   -0.22064E-04  2368   0.708E-02
   1 F= -.11706407E+04 E0= -.11706407E+04  d E =-.759378E-26
```

VASP's list of core levels for the supercell without the hole has it at -336.9047 eV. So the hole adds (-1170.641) − (-1000.833) + (-336.905) + 0.331 = -506.382 eV to the level's depth.

A hole in Ca2's 2p shell, on a 3×2×2 mesh. The settings with the hole are below, and then the last cycles without it and with it.

```
ENCUT = 450
LREAL = Auto
NBANDS = 182
ISMEAR = 0
SIGMA = 0.03
NELECT = 346.0
METAGGA = R2SCAN
ICORELEVEL = 2
CLNT = 2
CLN = 2
CLL = 1
CLZ = 1

       N       E                     dE             d eps       ncg     rms          rms(c)
DAV:   9    -0.100083986802E+04    0.10589E-03   -0.13800E-03  3432   0.121E-01    0.463E-02
DAV:  10    -0.100083991262E+04   -0.44597E-04   -0.39415E-04  2832   0.685E-02
   1 F= -.10008399E+04 E0= -.10008399E+04  d E =-.109738E-27
the core state eigenenergies are
  25-  1s  -3979.5671  2s   -416.3273  2p   -337.0678

       N       E                     dE             d eps       ncg     rms          rms(c)
DAV:  16    -0.117065376139E+04   -0.10886E-03   -0.11402E-03  3776   0.941E-02    0.873E-02
DAV:  17    -0.117065378248E+04   -0.21090E-04   -0.13793E-04  2008   0.774E-02
   1 F= -.11706538E+04 E0= -.11706538E+04  d E =-.115633E-14
```

VASP's list of core levels for the supercell without the hole has it at -337.0678 eV. So the hole adds (-1170.654) − (-1000.840) + (-337.068) + 0.331 = -506.551 eV to the level's depth.

A hole in Ca3's 2p shell, on a 3×2×2 mesh. The settings with the hole are below, and then the last cycles without it and with it.

```
ENCUT = 450
LREAL = Auto
NBANDS = 182
ISMEAR = 0
SIGMA = 0.03
NELECT = 346.0
METAGGA = R2SCAN
ICORELEVEL = 2
CLNT = 2
CLN = 2
CLL = 1
CLZ = 1

       N       E                     dE             d eps       ncg     rms          rms(c)
DAV:   9    -0.100084152864E+04    0.73988E-04   -0.25703E-03  3696   0.151E-01    0.437E-02
DAV:  10    -0.100084156776E+04   -0.39126E-04   -0.32492E-04  2528   0.747E-02
   1 F= -.10008416E+04 E0= -.10008416E+04  d E =-.371766E-19
the core state eigenenergies are
  25-  1s  -3979.3476  2s   -416.1122  2p   -336.8522

       N       E                     dE             d eps       ncg     rms          rms(c)
DAV:  17    -0.117082268108E+04    0.83630E-04   -0.40192E-04  2776   0.112E-01    0.129E-01
DAV:  18    -0.117082271464E+04   -0.33565E-04   -0.48059E-04  3368   0.609E-02
   1 F= -.11708227E+04 E0= -.11708227E+04  d E =-.791132E-24
```

VASP's list of core levels for the supercell without the hole has it at -336.8522 eV. So the hole adds (-1170.823) − (-1000.842) + (-336.852) + 0.331 = -506.503 eV to the level's depth.

A hole in Sn1's 3d shell, on a 3×2×2 mesh. The settings with the hole are below, and then the last cycles without it and with it.

```
ENCUT = 450
LREAL = Auto
NBANDS = 186
ISMEAR = 0
SIGMA = 0.03
NELECT = 354.0
METAGGA = R2SCAN
ICORELEVEL = 2
CLNT = 3
CLN = 3
CLL = 2
CLZ = 1

       N       E                     dE             d eps       ncg     rms          rms(c)
DAV:   9    -0.995820361058E+03    0.60491E-04   -0.47572E-04  3728   0.120E-01    0.453E-02
DAV:  10    -0.995820356650E+03    0.44072E-05   -0.98995E-05  1776   0.704E-02
   1 F= -.99582036E+03 E0= -.99582036E+03  d E =-.101227E-12
the core state eigenenergies are
  33-  1s -29117.7330  2s  -4414.4181  2p  -3968.2280  3s   -856.6361  3p   -709.6118
       3d   -483.3409  4s   -133.9086  4p    -88.9973

       N       E                     dE             d eps       ncg     rms          rms(c)
DAV:  15    -0.124637831327E+04    0.67862E-04   -0.10371E-03  4512   0.123E-01    0.297E-02
DAV:  16    -0.124637829803E+04    0.15240E-04   -0.86150E-05  2032   0.628E-02
   1 F= -.12463783E+04 E0= -.12463783E+04  d E =-.763086E-25
```

VASP's list of core levels for the supercell without the hole has it at -483.3409 eV. So the hole adds (-1246.378) − (-995.820) + (-483.341) + 0.331 = -733.568 eV to the level's depth.

A hole in Sn2's 3d shell, on a 3×2×2 mesh. The settings with the hole are below, and then the last cycles without it and with it.

```
ENCUT = 450
LREAL = Auto
NBANDS = 186
ISMEAR = 0
SIGMA = 0.03
NELECT = 354.0
METAGGA = R2SCAN
ICORELEVEL = 2
CLNT = 3
CLN = 3
CLL = 2
CLZ = 1

       N       E                     dE             d eps       ncg     rms          rms(c)
DAV:   9    -0.995829651808E+03    0.69071E-04   -0.34136E-04  3112   0.120E-01    0.429E-02
DAV:  10    -0.995829660830E+03   -0.90218E-05   -0.27715E-04  2280   0.950E-02
   1 F= -.99582966E+03 E0= -.99582966E+03  d E =-.123371E-11
the core state eigenenergies are
  33-  1s -29117.3363  2s  -4414.0259  2p  -3967.8361  3s   -856.2371  3p   -709.2128
       3d   -482.9426  4s   -133.5000  4p    -88.5889

       N       E                     dE             d eps       ncg     rms          rms(c)
DAV:  14    -0.124651368718E+04    0.15075E-04   -0.77765E-04  4632   0.131E-01    0.638E-02
DAV:  15    -0.124651366284E+04    0.24346E-04   -0.50069E-04  3528   0.123E-01
   1 F= -.12465137E+04 E0= -.12465137E+04  d E =-.524048E-28
```

VASP's list of core levels for the supercell without the hole has it at -482.9426 eV. So the hole adds (-1246.514) − (-995.830) + (-482.943) + 0.331 = -733.296 eV to the level's depth.

A hole in Sn4's 3d shell, on a 3×2×2 mesh. The settings with the hole are below, and then the last cycles without it and with it.

```
ENCUT = 450
LREAL = Auto
NBANDS = 186
ISMEAR = 0
SIGMA = 0.03
NELECT = 354.0
METAGGA = R2SCAN
ICORELEVEL = 2
CLNT = 3
CLN = 3
CLL = 2
CLZ = 1

       N       E                     dE             d eps       ncg     rms          rms(c)
DAV:  10    -0.995866753473E+03   -0.40915E-04   -0.69526E-04  3832   0.111E-01    0.422E-02
DAV:  11    -0.995866697039E+03    0.56435E-04   -0.62906E-05  1728   0.702E-02
   1 F= -.99586670E+03 E0= -.99586670E+03  d E =-.168736E-15
the core state eigenenergies are
  33-  1s -29118.3798  2s  -4415.0809  2p  -3968.8923  3s   -857.2708  3p   -710.2467
       3d   -483.9790  4s   -134.4974  4p    -89.5844

       N       E                     dE             d eps       ncg     rms          rms(c)
DAV:  13    -0.124595233895E+04    0.34081E-04   -0.90195E-04  4632   0.129E-01    0.516E-02
DAV:  14    -0.124595234518E+04   -0.62274E-05   -0.36540E-04  3048   0.822E-02
   1 F= -.12459523E+04 E0= -.12459523E+04  d E =-.510211E-16
```

VASP's list of core levels for the supercell without the hole has it at -483.9790 eV. So the hole adds (-1245.952) − (-995.867) + (-483.979) + 0.331 = -733.734 eV to the level's depth.

A hole in Sn5's 3d shell, on a 3×2×2 mesh. The settings with the hole are below, and then the last cycles without it and with it.

```
ENCUT = 450
LREAL = Auto
NBANDS = 186
ISMEAR = 0
SIGMA = 0.03
NELECT = 354.0
METAGGA = R2SCAN
ICORELEVEL = 2
CLNT = 3
CLN = 3
CLL = 2
CLZ = 1

       N       E                     dE             d eps       ncg     rms          rms(c)
DAV:   8    -0.995829473544E+03   -0.24950E-04   -0.74252E-04  4320   0.120E-01    0.663E-02
DAV:   9    -0.995829432780E+03    0.40764E-04   -0.26070E-04  2608   0.967E-02
   1 F= -.99582943E+03 E0= -.99582943E+03  d E =-.808414E-17
the core state eigenenergies are
  33-  1s -29117.6844  2s  -4414.3784  2p  -3968.1889  3s   -856.5850  3p   -709.5608
       3d   -483.2911  4s   -133.8411  4p    -88.9302

       N       E                     dE             d eps       ncg     rms          rms(c)
DAV:  13    -0.124622072986E+04   -0.29870E-04   -0.69293E-04  3808   0.120E-01    0.567E-02
DAV:  14    -0.124622069307E+04    0.36792E-04   -0.13897E-04  1992   0.137E-01
   1 F= -.12462207E+04 E0= -.12462207E+04  d E =-.317666E-15
```

VASP's list of core levels for the supercell without the hole has it at -483.2911 eV. So the hole adds (-1246.221) − (-995.829) + (-483.291) + 0.331 = -733.352 eV to the level's depth.

A hole in I1's 3d shell, on a 3×2×2 mesh. The settings with the hole are below, and then the last cycles without it and with it.

```
ENCUT = 450
LREAL = Auto
NBANDS = 181
ISMEAR = 0
SIGMA = 0.03
METAGGA = R2SCAN
ICORELEVEL = 2
CLNT = 4
CLN = 3
CLL = 2
CLZ = 1
NELECT = 344.0

       N       E                     dE             d eps       ncg     rms          rms(c)
DAV:   7    -0.995862325590E+03    0.10870E-03   -0.28110E-03  4368   0.200E-01    0.154E-01
DAV:   8    -0.995862339390E+03   -0.13799E-04   -0.52531E-04  3448   0.752E-02
   1 F= -.99586234E+03 E0= -.99586234E+03  d E =-.319366E-22
the core state eigenenergies are
  53-  1s -33095.6830  2s  -5134.0097  2p  -4613.6600  3s  -1041.5337  3p   -871.7255
       3d   -617.6421  4s   -181.4448  4p   -127.6684  4d    -48.6142

       N       E                     dE             d eps       ncg     rms          rms(c)
DAV:  14    -0.979484165348E+03   -0.56143E-04   -0.91937E-04  4392   0.958E-02    0.623E-02
DAV:  15    -0.979484165340E+03    0.83637E-08   -0.16158E-04  2032   0.475E-02
   1 F= -.97948417E+03 E0= -.97948417E+03  d E =-.149469E-18
```

VASP's list of core levels for the supercell without the hole has it at -617.6421 eV. So the hole adds (-979.484) − (-995.862) + (-617.642) + 0.331 = -600.933 eV to the level's depth.

A hole in I2's 3d shell, on a 3×2×2 mesh. The settings with the hole are below, and then the last cycles without it and with it.

```
ENCUT = 450
LREAL = Auto
NBANDS = 181
ISMEAR = 0
SIGMA = 0.03
METAGGA = R2SCAN
ICORELEVEL = 2
CLNT = 4
CLN = 3
CLL = 2
CLZ = 1
NELECT = 344.0

       N       E                     dE             d eps       ncg     rms          rms(c)
DAV:   9    -0.995861560067E+03    0.10249E-03   -0.73340E-04  3480   0.995E-02    0.381E-02
DAV:  10    -0.995861596999E+03   -0.36932E-04   -0.38807E-04  2792   0.587E-02
   1 F= -.99586160E+03 E0= -.99586160E+03  d E =-.138662E-13
the core state eigenenergies are
  53-  1s -33095.2632  2s  -5133.5851  2p  -4613.2361  3s  -1041.1006  3p   -871.2926
       3d   -617.2099  4s   -180.9974  4p   -127.2195  4d    -48.1612

       N       E                     dE             d eps       ncg     rms          rms(c)
DAV:  15    -0.980046565169E+03    0.84910E-04   -0.87145E-04  4400   0.121E-01    0.504E-02
DAV:  16    -0.980046601858E+03   -0.36689E-04   -0.28436E-04  2608   0.554E-02
   1 F= -.98004660E+03 E0= -.98004660E+03  d E =-.240798E-11
```

VASP's list of core levels for the supercell without the hole has it at -617.2099 eV. So the hole adds (-980.047) − (-995.862) + (-617.210) + 0.331 = -601.064 eV to the level's depth.

| Site | Depth (eV) | Hole taken from | What it adds (eV) | Sum (eV) |
| --- | --- | --- | --- | --- |
| O1 | 517.890 | O3 | -645.410 | -127.520 |
| O2 | 517.758 | O3 | -645.410 | -127.652 |
| O3 | 517.945 | O3 | -645.410 | -127.465 |
| O4 | 517.638 | O4 | -645.348 | -127.710 |
| O5 | 518.370 | O5 | -645.592 | -127.222 |
| O6 | 518.265 | O6 | -645.543 | -127.278 |
| Ca1 | 339.312 | Ca1 | -506.382 | -167.070 |
| Ca2 | 339.467 | Ca2 | -506.551 | -167.084 |
| Ca3 | 339.254 | Ca3 | -506.503 | -167.248 |
| Sn1 | 485.675 | Sn1 | -733.568 | -247.893 |
| Sn2 | 485.278 | Sn2 | -733.296 | -248.018 |
| Sn3 | 485.509 | Sn5 | -733.352 | -247.843 |
| Sn4 | 486.320 | Sn4 | -733.734 | -247.414 |
| Sn5 | 485.627 | Sn5 | -733.352 | -247.725 |
| I1 | 619.964 | I1 | -600.933 | 19.031 |
| I2 | 619.531 | I2 | -601.064 | 18.467 |

### CaSnO3, a competing phase

Within 0.02 Å its space group is Pnma, and its cell of 20 atoms has these vectors in Å, which fix x, y and z: a₁ = (0.0000, 0.0000, 5.4959); a₂ = (5.6728, 0.0000, 0.0000); a₃ = (0.0000, 7.8701, 0.0000). Each atom's number in VASP's tables for this cell (a supercell has its own), its site and its fractional coordinates are:

(This output is printed above, under “NMR shieldings of Ca2Sn5I2O6, polymorph S1”.)

(This table is printed above, under “NMR shieldings of Ca2Sn5I2O6, polymorph S1”.)

The ground state in r²SCAN, on a 4×4×3 mesh, where the highest filled level is at 4.6241 and the lowest empty one at 7.9385 eV. Its core levels, by atom, are:

```
       N       E                     dE             d eps       ncg     rms          rms(c)
DAV:  13    -0.269143707995E+03    0.71648E-06   -0.36162E-06  3064   0.406E-02
   1 F= -.26914371E+03 E0= -.26914371E+03  d E =-.108400E-27

the core state eigenenergies are
   1-  1s   -511.6711
   2-  1s   -511.6711
   3-  1s   -511.6711
   4-  1s   -511.6711
   5-  1s   -511.6711
   6-  1s   -511.6711
   7-  1s   -511.6711
   8-  1s   -511.6711
   9-  1s   -511.6591
  10-  1s   -511.6591
  11-  1s   -511.6591
  12-  1s   -511.6591
  13-  1s  -3975.4561  2s   -412.1896  2p   -332.9330
  14-  1s  -3975.4561  2s   -412.1896  2p   -332.9330
  15-  1s  -3975.4561  2s   -412.1896  2p   -332.9330
  16-  1s  -3975.4561  2s   -412.1896  2p   -332.9330
  17-  1s -29113.9884  2s  -4410.5913  2p  -3964.3993  3s   -852.8896  3p   -705.8645
       3d   -479.5817  4s   -130.3160  4p    -85.4164
  18-  1s -29113.9884  2s  -4410.5913  2p  -3964.3993  3s   -852.8896  3p   -705.8645
       3d   -479.5817  4s   -130.3160  4p    -85.4164
  19-  1s -29113.9884  2s  -4410.5913  2p  -3964.3993  3s   -852.8896  3p   -705.8645
       3d   -479.5817  4s   -130.3160  4p    -85.4164
  20-  1s -29113.9884  2s  -4410.5913  2p  -3964.3993  3s   -852.8896  3p   -705.8645
       3d   -479.5817  4s   -130.3160  4p    -85.4164
```

The ground state in LAK, on a 4×4×3 mesh, where the highest filled level is at 4.8044 and the lowest empty one at 8.3714 eV. Its core levels, by atom, are:

```
       N       E                     dE             d eps       ncg     rms          rms(c)
DAV:  15    -0.649395157368E+01   -0.31927E-05   -0.63151E-06  3042   0.603E-02
   1 F= -.64939516E+01 E0= -.64939516E+01  d E =-.157836E-23

the core state eigenenergies are
   1-  1s   -512.0878
   2-  1s   -512.0878
   3-  1s   -512.0878
   4-  1s   -512.0878
   5-  1s   -512.0878
   6-  1s   -512.0878
   7-  1s   -512.0878
   8-  1s   -512.0878
   9-  1s   -512.0713
  10-  1s   -512.0713
  11-  1s   -512.0713
  12-  1s   -512.0713
  13-  1s  -3982.2004  2s   -415.3915  2p   -336.2840
  14-  1s  -3982.2004  2s   -415.3915  2p   -336.2840
  15-  1s  -3982.2004  2s   -415.3915  2p   -336.2840
  16-  1s  -3982.2004  2s   -415.3915  2p   -336.2840
  17-  1s -29135.8776  2s  -4422.6174  2p  -3977.4575  3s   -857.4217  3p   -710.4831
       3d   -484.6904  4s   -132.2395  4p    -87.2275
  18-  1s -29135.8776  2s  -4422.6174  2p  -3977.4575  3s   -857.4217  3p   -710.4831
       3d   -484.6904  4s   -132.2395  4p    -87.2275
  19-  1s -29135.8776  2s  -4422.6174  2p  -3977.4575  3s   -857.4217  3p   -710.4831
       3d   -484.6904  4s   -132.2395  4p    -87.2275
  20-  1s -29135.8776  2s  -4422.6174  2p  -3977.4575  3s   -857.4217  3p   -710.4831
       3d   -484.6904  4s   -132.2395  4p    -87.2275
```

A level's depth is the highest filled level less its own energy:

| Site | Shell | Depth in r²SCAN (eV) | Depth in LAK (eV) |
| --- | --- | --- | --- |
| O1 | 1s | 516.295 | 516.892 |
| O2 | 1s | 516.283 | 516.876 |
| Ca1 | 2p | 337.557 | 341.088 |
| Sn1 | 3d | 484.206 | 489.495 |

Its holes are made in a supercell of 80 atoms, in which a hole's images lie at least 11.0 Å away. The electron leaves the cell, whose charge a uniform background cancels.

The charge's images are screened by the electrons' permittivity, which r²SCAN gives, for independent particles and at zero frequency, as:

```
  frequency dependent      REAL DIELECTRIC FUNCTION (independent particle, no local field effects) density-density
     E(ev)        X           Y           Z          XY          YZ          ZX
  --------------------------------------------------------------------------------------------------------------
    0.000000    3.821944    3.786613    3.838904    0.000000    0.000000    0.000000
```

With it, Ewald's sum for a point charge in this supercell gives 0.548 eV, which the images have taken off the hole's energy and is added back.

A hole in O1's 1s shell, on a 2×2×2 mesh. The settings with the hole are below, and then the last cycles without it and with it.

```
ENCUT = 450
LREAL = Auto
NBANDS = 252
ISMEAR = 0
SIGMA = 0.03
METAGGA = R2SCAN
ICORELEVEL = 2
CLNT = 1
CLN = 1
CLL = 0
CLZ = 1
NELECT = 480.0

       N       E                     dE             d eps       ncg     rms          rms(c)
DAV:   7    -0.998487267255E+03   -0.15887E-03   -0.46676E-04  4296   0.804E-02    0.295E-02
DAV:   8    -0.998487195662E+03    0.71593E-04   -0.69667E-05  2304   0.490E-02
   1 F= -.99848720E+03 E0= -.99848720E+03  d E =-.503437E-13
the core state eigenenergies are
   1-  1s   -513.3194

       N       E                     dE             d eps       ncg     rms          rms(c)
DAV:  15    -0.113059345120E+04   -0.79522E-04   -0.13718E-03  5496   0.987E-02    0.443E-02
DAV:  16    -0.113059343070E+04    0.20503E-04   -0.65121E-05  2336   0.433E-02
   1 F= -.11305934E+04 E0= -.11305934E+04  d E =-.814415E-19
```

VASP's list of core levels for the supercell without the hole has it at -513.3194 eV. So the hole adds (-1130.593) − (-998.487) + (-513.319) + 0.548 = -644.877 eV to the level's depth.

A hole in O2's 1s shell, on a 2×2×2 mesh. The settings with the hole are below, and then the last cycles without it and with it.

```
ENCUT = 450
LREAL = Auto
NBANDS = 252
ISMEAR = 0
SIGMA = 0.03
METAGGA = R2SCAN
ICORELEVEL = 2
CLNT = 1
CLN = 1
CLL = 0
CLZ = 1
NELECT = 480.0

       N       E                     dE             d eps       ncg     rms          rms(c)
DAV:   8    -0.998487585424E+03    0.16438E-03   -0.55651E-04  3480   0.955E-02    0.631E-02
DAV:   9    -0.998487580944E+03    0.44792E-05   -0.31875E-04  2888   0.519E-02
   1 F= -.99848758E+03 E0= -.99848758E+03  d E =-.226573E-11
the core state eigenenergies are
   1-  1s   -513.2951

       N       E                     dE             d eps       ncg     rms          rms(c)
DAV:  14    -0.113059258055E+04    0.49179E-03   -0.21515E-03  3384   0.185E-01    0.245E-02
DAV:  15    -0.113059263947E+04   -0.58919E-04   -0.55247E-04  2752   0.652E-02
   1 F= -.11305926E+04 E0= -.11305926E+04  d E =-.240284E-24
```

VASP's list of core levels for the supercell without the hole has it at -513.2951 eV. So the hole adds (-1130.593) − (-998.488) + (-513.295) + 0.548 = -644.852 eV to the level's depth.

A hole in Ca1's 2p shell, on a 2×2×2 mesh. The settings with the hole are below, and then the last cycles without it and with it.

```
ENCUT = 450
LREAL = Auto
NBANDS = 253
ISMEAR = 0
SIGMA = 0.03
NELECT = 482.0
METAGGA = R2SCAN
ICORELEVEL = 2
CLNT = 2
CLN = 2
CLL = 1
CLZ = 1

       N       E                     dE             d eps       ncg     rms          rms(c)
DAV:   9    -0.100347512611E+04   -0.42831E-04   -0.14266E-03  3800   0.115E-01    0.369E-02
DAV:  10    -0.100347510133E+04    0.24774E-04   -0.15769E-04  1992   0.531E-02
   1 F= -.10034751E+04 E0= -.10034751E+04  d E =-.556447E-31
the core state eigenenergies are
  49-  1s  -3976.8975  2s   -413.6485  2p   -334.3901

       N       E                     dE             d eps       ncg     rms          rms(c)
DAV:  13    -0.117572727338E+04    0.32523E-03   -0.18336E-03  4120   0.221E-01    0.389E-01
DAV:  14    -0.117572730074E+04   -0.27364E-04   -0.32707E-04  2712   0.837E-02
   1 F= -.11757273E+04 E0= -.11757273E+04  d E =-.515748E-38
```

VASP's list of core levels for the supercell without the hole has it at -334.3901 eV. So the hole adds (-1175.727) − (-1003.475) + (-334.390) + 0.548 = -506.094 eV to the level's depth.

A hole in Sn1's 3d shell, on a 2×2×2 mesh. The settings with the hole are below, and then the last cycles without it and with it.

```
ENCUT = 450
LREAL = Auto
NBANDS = 257
ISMEAR = 0
SIGMA = 0.03
NELECT = 490.0
METAGGA = R2SCAN
ICORELEVEL = 2
CLNT = 3
CLN = 3
CLL = 2
CLZ = 1

       N       E                     dE             d eps       ncg     rms          rms(c)
DAV:   7    -0.998381673585E+03   -0.86262E-04   -0.13410E-03  7392   0.156E-01    0.903E-02
DAV:   8    -0.998381671369E+03    0.22158E-05   -0.34919E-04  4048   0.865E-02
   1 F= -.99838167E+03 E0= -.99838167E+03  d E =-.153120E-16
the core state eigenenergies are
  65-  1s -29115.5256  2s  -4412.1291  2p  -3965.9370  3s   -854.4282  3p   -707.4031
       3d   -481.1203  4s   -131.8559  4p    -86.9564

       N       E                     dE             d eps       ncg     rms          rms(c)
DAV:  13    -0.125094376479E+04    0.23484E-03   -0.28749E-03  7168   0.231E-01    0.114E-01
DAV:  14    -0.125094380813E+04   -0.43340E-04   -0.21630E-04  3296   0.164E-01
   1 F= -.12509438E+04 E0= -.12509438E+04  d E =-.320891E-31
```

VASP's list of core levels for the supercell without the hole has it at -481.1203 eV. So the hole adds (-1250.944) − (-998.382) + (-481.120) + 0.548 = -733.134 eV to the level's depth.

| Site | Depth (eV) | Hole taken from | What it adds (eV) | Sum (eV) |
| --- | --- | --- | --- | --- |
| O1 | 516.295 | O1 | -644.877 | -128.582 |
| O2 | 516.283 | O2 | -644.852 | -128.569 |
| Ca1 | 337.557 | Ca1 | -506.094 | -168.537 |
| Sn1 | 484.206 | Sn1 | -733.134 | -248.928 |

### SnI2, a competing phase

This crystal would need a supercell of 330 atoms, which wasn't run.

### Sn, a competing phase

Within 0.02 Å its space group is Fd-3m, and its cell of 2 atoms has these vectors in Å, which fix x, y and z: a₁ = (0.0000, 3.2705, 3.2705); a₂ = (3.2705, 0.0000, 3.2705); a₃ = (3.2705, 3.2705, 0.0000). Each atom's number in VASP's tables for this cell (a supercell has its own), its site and its fractional coordinates are:

```
  1 Sn1   0.00000 0.00000 0.00000
  2 Sn1   0.25000 0.25000 0.25000
```

| Site | Atoms in the cell | Neighbours (within 1.2 times either atom's nearest, as they are or scaled by covalent radii, with no atom but hydrogen between; a cation among anions lists only those) |
| --- | --- | --- |
| Sn1 | 2 | 4 Sn at 2.83 Å |

The ground state in r²SCAN, on a 9×9×9 mesh, where the Fermi level is at 3.4979 eV. Its core levels, by atom, are:

```
       N       E                     dE             d eps       ncg     rms          rms(c)
DAV:  10    -0.494993086578E+02   -0.11246E-06   -0.63508E-08  1240   0.634E-03
   1 F= -.49499309E+02 E0= -.49499077E+02  d E =-.462885E-03

the core state eigenenergies are
   1-  1s -29117.8906  2s  -4414.6188  2p  -3968.4285  3s   -856.7921  3p   -709.7682
       3d   -483.5053  4s   -133.9522  4p    -89.0249
   2-  1s -29117.8906  2s  -4414.6188  2p  -3968.4285  3s   -856.7921  3p   -709.7682
       3d   -483.5053  4s   -133.9522  4p    -89.0249
```

The ground state in LAK, on a 9×9×9 mesh, where the Fermi level is at 3.8305 eV. Its core levels, by atom, are:

```
       N       E                     dE             d eps       ncg     rms          rms(c)
DAV:  16     0.558009040015E+02    0.14529E-07   -0.24297E-08  1112   0.835E-03
   1 F= 0.55800904E+02 E0= 0.55801035E+02  d E =-.261713E-03

the core state eigenenergies are
   1-  1s -29139.4963  2s  -4426.3804  2p  -3981.2218  3s   -861.1003  3p   -714.1623
       3d   -488.3821  4s   -135.6895  4p    -90.6583
   2-  1s -29139.4963  2s  -4426.3804  2p  -3981.2218  3s   -861.1003  3p   -714.1623
       3d   -488.3821  4s   -135.6895  4p    -90.6583
```

A level's depth is the Fermi level less its own energy:

| Site | Shell | Depth in r²SCAN (eV) | Depth in LAK (eV) |
| --- | --- | --- | --- |
| Sn1 | 3d | 487.003 | 492.213 |

Its holes are made in a supercell of 26 atoms, in which a hole's images lie at least 10.3 Å away. It has no gap, so the electron stays in the cell, at the Fermi level.

A hole in Sn1's 3d shell, on a 4×4×4 mesh. The settings with the hole are below, and then the last cycles without it and with it.

```
ENCUT = 450
LREAL = Auto
NBANDS = 69
ISMEAR = 0
SIGMA = 0.1
NELECT = 115.0
METAGGA = R2SCAN
ICORELEVEL = 2
CLNT = 1
CLN = 3
CLL = 2
CLZ = 1

       N       E                     dE             d eps       ncg     rms          rms(c)
DAV:   4    -0.643461403993E+03   -0.48007E-03   -0.10061E-03  2954   0.220E-01    0.413E-02
DAV:   5    -0.643461379078E+03    0.24916E-04   -0.78112E-05  1855   0.107E-01
   1 F= -.64346138E+03 E0= -.64345908E+03  d E =-.460779E-02
the core state eigenenergies are
   1-  1s -29118.1362  2s  -4414.8641  2p  -3968.6739  3s   -857.0348  3p   -710.0109
       3d   -483.7483  4s   -134.1900  4p    -89.2625

       N       E                     dE             d eps       ncg     rms          rms(c)
DAV:  12    -0.890866164553E+03   -0.67752E-04   -0.39885E-04  2574   0.848E-02    0.336E-02
DAV:  13    -0.890866169678E+03   -0.51241E-05   -0.45141E-05  1589   0.400E-02
   1 F= -.89086617E+03 E0= -.89085978E+03  d E =-.127884E-01
```

VASP's list of core levels for the supercell without the hole has it at -483.7483 eV, and that run has its Fermi level at 3.2682 eV. So the hole adds (-890.860) − (-643.459) + (-483.748) − (3.268) = -734.417 eV to the level's depth.

| Site | Depth (eV) | Hole taken from | What it adds (eV) | Sum (eV) |
| --- | --- | --- | --- | --- |
| Sn1 | 487.003 | Sn1 | -734.417 | -247.414 |

### Shifts

The mean of O's sums in CaSnO3, weighted by atoms, is -128.578 eV. So O1's line lies at -127.520 − (-128.578) = +1.06 eV from it. The column without the hole is the same difference of the depths alone, and the error bar is how much that changes in LAK.

| Element | Reference | Mean of its sums (eV) |
| --- | --- | --- |
| O | CaSnO3 | -128.578 |
| Ca | CaSnO3 | -168.537 |
| Sn | CaSnO3 | -248.928 |
| I | S1 itself, for want of another | 18.749 |

| Line | Phase | Site | Atoms | Reference | Shift (eV) | That shell's level, without the hole (eV) | Own hole |
| --- | --- | --- | --- | --- | --- | --- | --- |
| O 1s | S1 | O1 | 2 | CaSnO3 | +1.06 ± 0.07 | +1.60 | no |
| O 1s | S1 | O2 | 2 | CaSnO3 | +0.93 ± 0.06 | +1.47 | no |
| O 1s | S1 | O3 | 2 | CaSnO3 | +1.11 ± 0.06 | +1.65 | yes |
| O 1s | S1 | O4 | 2 | CaSnO3 | +0.87 ± 0.08 | +1.35 | yes |
| O 1s | S1 | O5 | 2 | CaSnO3 | +1.36 ± 0.06 | +2.08 | yes |
| O 1s | S1 | O6 | 2 | CaSnO3 | +1.30 ± 0.06 | +1.97 | yes |
| O 1s | CaSnO3 | O1 | 8 | CaSnO3 | +0.00 ± <0.01 | +0.00 | yes |
| O 1s | CaSnO3 | O2 | 4 | CaSnO3 | +0.01 ± <0.01 | -0.01 | yes |
| Ca 2p | S1 | Ca1 | 2 | CaSnO3 | +1.47 ± 0.03 | +1.75 | yes |
| Ca 2p | S1 | Ca2 | 1 | CaSnO3 | +1.45 ± 0.02 | +1.91 | yes |
| Ca 2p | S1 | Ca3 | 1 | CaSnO3 | +1.29 ± 0.02 | +1.70 | yes |
| Sn 3d | S1 | Sn1 | 2 | CaSnO3 | +1.04 ± 0.07 | +1.47 | yes |
| Sn 3d | S1 | Sn2 | 2 | CaSnO3 | +0.91 ± 0.06 | +1.07 | yes |
| Sn 3d | S1 | Sn3 | 2 | CaSnO3 | +1.09 ± 0.06 | +1.30 | no |
| Sn 3d | S1 | Sn4 | 2 | CaSnO3 | +1.51 ± 0.06 | +2.11 | yes |
| Sn 3d | S1 | Sn5 | 2 | CaSnO3 | +1.20 ± 0.06 | +1.42 | yes |
| Sn 3d | Sn | Sn1 | 2 | CaSnO3 | +1.51 ± 0.08 | +2.80 | yes |
| I 3d | S1 | I1 | 2 | S1's own mean | +0.28 ± 0.01 | +0.22 | yes |
| I 3d | S1 | I2 | 2 | S1's own mean | -0.28 ± 0.01 | -0.22 | yes |

The spacing of two elements' lines needs no valence top, and no correction for images while both holes stay compact, so its change from a competing phase is the surer mark. Its error bar is how much the same change, taken from the depths alone, differs in LAK.

| Lines | Phase | Competing phase | Difference of the mean sums (eV) | The same in the competing phase (eV) | Change (eV) |
| --- | --- | --- | --- | --- | --- |
| Ca 2p − O 1s | S1 | CaSnO3 | -39.644 | -39.959 | +0.32 ± 0.04 |
| Sn 3d − O 1s | S1 | CaSnO3 | -120.304 | -120.351 | +0.05 ± <0.01 |
| Sn 3d − Ca 2p | S1 | CaSnO3 | -80.660 | -80.391 | -0.27 ± 0.04 |

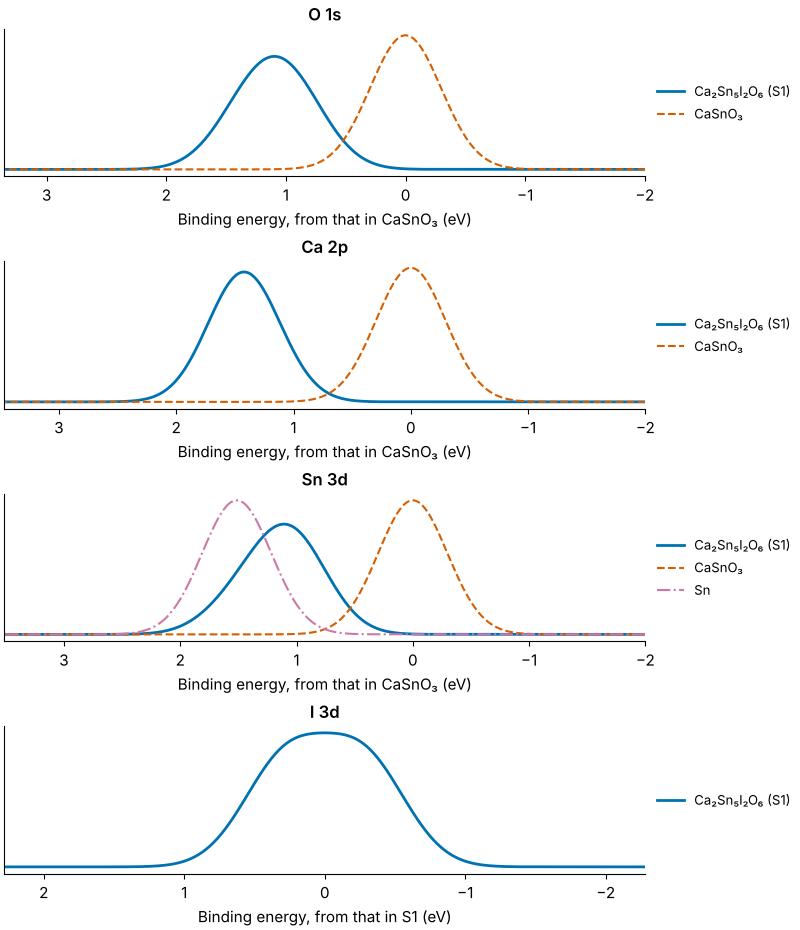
The core-level photoemission lines of Ca2Sn5I2O6 (S1) and of its competing phases, with a core hole, in r²SCAN. Each crystal's energies are counted from its own valence top, or Fermi level if it has no gap, so unless both are metals, an offset between two crystals' lines includes the difference between those zeros. Each panel's zero is the mean line of the phase that its axis names. No competing phase is drawn for I. Lines are drawn 0.7 eV wide, without spin–orbit partners or satellites.

Each is the whole time from the start to the converged result. Like runs can differ several times over from one machine to another.

```
```

## Valence photoemission of Ca2Sn5I2O6, polymorph S1

An X-ray ejects a valence electron from close to a nucleus, where its orbital is much as in the free atom. So the spectrum is the density of filled states, with each element's s, p, d and f parts weighted by that atomic shell's cross-section: I(E) = Σ (σ/s) × D(E), with s the share that is explained below. The weights fall at different rates as the photons harden, so two photon energies tell the orbitals apart.

The states are from r²SCAN, at a cutoff of 500 eV, on the structure that r²SCAN+rVV10 relaxed, and are repeated in LAK, a meta-GGA of another design, for an error bar. Their energies are Kohn–Sham levels, which put localised bands at too small a binding energy. Spin–orbit splitting, satellites, lifetimes and the angle of emission are left out. Spectra are broadened to 0.6 eV at half height.

A cross-section is for a whole electron, while D(E) counts only the part of each state that lies inside the atoms' spheres. So each cross-section is divided by the share of the free atom's orbital that lies inside the same sphere. That is rough where the share is small, as for a cation's empty outer shells.

Nothing bound by more than 34 eV is shown.

Polymorph S1 has the space group P-1 and 30 atoms in its cell. Taken as metals: Sn.

For reference, CaSnO3, SnI2 and Sn are relaxed in the same way and put through the same calculation. They made up the lowest mixture of competing phases at 0 K in the learned potential of the structure search. DFT may favour another mixture, so a sample that split could hold other phases, with other spectra.

The cross-sections are calculated for free atoms in their ground configurations, in the Hartree–Fock–Slater model, without relativity. For each electron of a shell l they are σ = (4π²αω/3)[l R(l − 1)² + (l + 1) R(l + 1)²]/(2l + 1), with R the radial dipole integral to the continuum. Each orbital is given the cross-section of the element's outermost shell of that kind. Where the filled s or p shell beneath is in the valence too, states within 6 eV of that deep band's peak are given the deep shell's cross-section instead. A d or f part with no such shell in the valence is mostly the neighbours' tails, and gets no weight.

| Shell | Level in the free atom (eV) | Barns per electron at 1.5 keV | Barns per electron at 6 keV | Radius set for the sphere (Å) | Share inside it |
| --- | --- | --- | --- | --- | --- |
| O 2s | -29.2 | 934 | 18.3 | 0.85 | 0.85 |
| O 2p | -14.2 | 63.5 | 0.31 | 0.85 | 0.778 |
| Ca 4s | -5.4 | 179 | 7.33 | 1.45 | 0.208 |
| Ca 4p | -3.1 | 40.2 | 0.508 | 1.45 | 0.0626 |
| Ca 3p | -33.8 | 1120 | 13.9 | 1.45 | 0.99 |
| Ca 3d | -5.7 | 32.7 | 0.0921 | 1.45 | 0.853 |
| Sn 5s | -12.5 | 621 | 42.6 | 1.39 | 0.665 |
| Sn 5p | -6.0 | 393 | 17.3 | 1.39 | 0.398 |
| Sn 4d | -34.4 | 3640 | 48 | 1.39 | 0.995 |
| I 5s | -19.5 | 979 | 67.7 | 1.39 | 0.841 |
| I 5p | -10.0 | 768 | 36.1 | 1.39 | 0.669 |

### Ca2Sn5I2O6, polymorph S1

In r²SCAN, on a 4×4×3 mesh, the highest filled level is at 2.9591 eV. The settings and the last cycles are below, and then, as a sample of VASP's projections, those of the highest filled band at the first k-point. The atoms are 12 O, 4 Ca, 10 Sn, 4 I, in that order.

```
ENCUT = 500
ISMEAR = 0
SIGMA = 0.03
METAGGA = R2SCAN
LORBIT = 1
RWIGS = 0.85 1.45 1.39 1.39

       N       E                     dE             d eps       ncg     rms          rms(c)
DAV:  12    -0.517656726969E+03    0.54446E-04   -0.16770E-04  7504   0.125E-01    0.327E-02
DAV:  13    -0.517656720273E+03    0.66962E-05   -0.63217E-05  6952   0.166E-01
   1 F= -.51765672E+03 E0= -.51765672E+03  d E =-.123509E-16

band   140 # energy    2.94525260 # occ.  2.00000000
ion      s     py     pz     px    dxy    dyz    dz2    dxz  x2-y2  fy3x2   fxyz   fyz2    fz3   fxz2   fzx2    fx3    tot
    1  0.000  0.011  0.001  0.005  0.000  0.000  0.000  0.000  0.000  0.000  0.000  0.000  0.000  0.000  0.000  0.000  0.017
    2  0.000  0.001  0.000  0.001  0.000  0.000  0.000  0.000  0.000  0.000  0.000  0.000  0.000  0.000  0.000  0.000  0.003
    3  0.000  0.007  0.000  0.000  0.000  0.000  0.000  0.000  0.000  0.000  0.000  0.000  0.000  0.000  0.000  0.000  0.007
    4  0.000  0.000  0.012  0.003  0.000  0.000  0.000  0.000  0.000  0.000  0.000  0.000  0.000  0.000  0.000  0.000  0.015
    5  0.000  0.001  0.000  0.001  0.000  0.000  0.000  0.000  0.000  0.000  0.000  0.000  0.000  0.000  0.000  0.000  0.003
    6  0.000  0.007  0.000  0.000  0.000  0.000  0.000  0.000  0.000  0.000  0.000  0.000  0.000  0.000  0.000  0.000  0.007
    7  0.000  0.000  0.012  0.003  0.000  0.000  0.000  0.000  0.000  0.000  0.000  0.000  0.000  0.000  0.000  0.000  0.015
    8  0.000  0.019  0.000  0.000  0.000  0.000  0.000  0.000  0.000  0.000  0.000  0.000  0.000  0.000  0.000  0.000  0.019
    9  0.000  0.002  0.001  0.003  0.000  0.000  0.000  0.000  0.000  0.000  0.000  0.000  0.000  0.000  0.000  0.000  0.006
   10  0.000  0.011  0.001  0.005  0.000  0.000  0.000  0.000  0.000  0.000  0.000  0.000  0.000  0.000  0.000  0.000  0.017
   11  0.000  0.019  0.000  0.000  0.000  0.000  0.000  0.000  0.000  0.000  0.000  0.000  0.000  0.000  0.000  0.000  0.019
   12  0.000  0.002  0.001  0.003  0.000  0.000  0.000  0.000  0.000  0.000  0.000  0.000  0.000  0.000  0.000  0.000  0.006
   13  0.000  0.000  0.000  0.000  0.000  0.001  0.000  0.000  0.000  0.000  0.000  0.000  0.000  0.000  0.000  0.000  0.001
   14  0.000  0.001  0.000  0.000  0.000  0.000  0.000  0.000  0.000  0.000  0.000  0.000  0.000  0.000  0.000  0.000  0.001
   15  0.000  0.000  0.000  0.000  0.000  0.001  0.000  0.000  0.000  0.000  0.000  0.000  0.000  0.000  0.000  0.000  0.001
   16  0.000  0.000  0.000  0.000  0.000  0.000  0.000  0.000  0.000  0.000  0.000  0.000  0.000  0.000  0.000  0.000  0.000
   17  0.036  0.009  0.006  0.012  0.000  0.000  0.000  0.000  0.000  0.000  0.000  0.000  0.000  0.000  0.000  0.000  0.064
   18  0.009  0.004  0.003  0.000  0.000  0.000  0.000  0.000  0.000  0.000  0.000  0.000  0.000  0.000  0.000  0.000  0.017
   19  0.008  0.003  0.002  0.000  0.000  0.000  0.000  0.000  0.000  0.000  0.000  0.000  0.000  0.000  0.000  0.000  0.013
   20  0.035  0.009  0.000  0.000  0.000  0.000  0.001  0.000  0.000  0.000  0.000  0.000  0.000  0.000  0.000  0.000  0.045
   21  0.004  0.000  0.001  0.000  0.000  0.000  0.000  0.000  0.000  0.000  0.000  0.000  0.000  0.000  0.000  0.000  0.005
   22  0.008  0.003  0.002  0.000  0.000  0.000  0.000  0.000  0.000  0.000  0.000  0.000  0.000  0.000  0.000  0.000  0.013
   23  0.035  0.009  0.000  0.000  0.000  0.000  0.001  0.000  0.000  0.000  0.000  0.000  0.000  0.000  0.000  0.000  0.045
   24  0.036  0.009  0.006  0.012  0.000  0.000  0.000  0.000  0.000  0.000  0.000  0.000  0.000  0.000  0.000  0.000  0.064
   25  0.004  0.000  0.001  0.000  0.000  0.000  0.000  0.000  0.000  0.000  0.000  0.000  0.000  0.000  0.000  0.000  0.005
   26  0.009  0.004  0.003  0.000  0.000  0.000  0.000  0.000  0.000  0.000  0.000  0.000  0.000  0.000  0.000  0.000  0.017
   27  0.000  0.004  0.001  0.008  0.000  0.000  0.000  0.000  0.000  0.000  0.000  0.000  0.000  0.000  0.000  0.000  0.013
   28  0.000  0.001  0.002  0.094  0.000  0.000  0.000  0.000  0.000  0.000  0.000  0.000  0.000  0.000  0.000  0.000  0.097
   29  0.000  0.001  0.002  0.094  0.000  0.000  0.000  0.000  0.000  0.000  0.000  0.000  0.000  0.000  0.000  0.000  0.097
   30  0.000  0.004  0.001  0.008  0.000  0.000  0.000  0.000  0.000  0.000  0.000  0.000  0.000  0.000  0.000  0.000  0.013
tot    0.185  0.141  0.055  0.255  0.002  0.002  0.002  0.001  0.001  0.000  0.001  0.000  0.001  0.001  0.000  0.001  0.648
```

In LAK, on a 4×4×3 mesh, the highest filled level is at 3.2182 eV. The settings and the last cycles are below, and then, as a sample of VASP's projections, those of the highest filled band at the first k-point. The atoms are 12 O, 4 Ca, 10 Sn, 4 I, in that order.

```
ENCUT = 500
ISMEAR = 0
SIGMA = 0.03
METAGGA = LAK
LORBIT = 1
RWIGS = 0.85 1.45 1.39 1.39

       N       E                     dE             d eps       ncg     rms          rms(c)
DAV:  29     0.292786464507E+03   -0.13595E-04   -0.54901E-04 12712   0.240E-01    0.554E-01
DAV:  30     0.292786457510E+03   -0.69970E-05   -0.15140E-04  7936   0.819E-02
   1 F= 0.29278646E+03 E0= 0.29278646E+03  d E =-.271470E-23

band   140 # energy    3.20814341 # occ.  2.00000000
ion      s     py     pz     px    dxy    dyz    dz2    dxz  x2-y2  fy3x2   fxyz   fyz2    fz3   fxz2   fzx2    fx3    tot
    1  0.000  0.011  0.000  0.005  0.000  0.000  0.000  0.000  0.000  0.000  0.000  0.000  0.000  0.000  0.000  0.000  0.016
    2  0.000  0.001  0.000  0.002  0.000  0.000  0.000  0.000  0.000  0.000  0.000  0.000  0.000  0.000  0.000  0.000  0.003
    3  0.000  0.007  0.000  0.000  0.000  0.000  0.000  0.000  0.000  0.000  0.000  0.000  0.000  0.000  0.000  0.000  0.007
    4  0.000  0.000  0.012  0.003  0.000  0.000  0.000  0.000  0.000  0.000  0.000  0.000  0.000  0.000  0.000  0.000  0.015
    5  0.000  0.001  0.000  0.002  0.000  0.000  0.000  0.000  0.000  0.000  0.000  0.000  0.000  0.000  0.000  0.000  0.003
    6  0.000  0.007  0.000  0.000  0.000  0.000  0.000  0.000  0.000  0.000  0.000  0.000  0.000  0.000  0.000  0.000  0.007
    7  0.000  0.000  0.012  0.003  0.000  0.000  0.000  0.000  0.000  0.000  0.000  0.000  0.000  0.000  0.000  0.000  0.015
    8  0.000  0.019  0.000  0.000  0.000  0.000  0.000  0.000  0.000  0.000  0.000  0.000  0.000  0.000  0.000  0.000  0.019
    9  0.000  0.002  0.001  0.003  0.000  0.000  0.000  0.000  0.000  0.000  0.000  0.000  0.000  0.000  0.000  0.000  0.007
   10  0.000  0.011  0.000  0.005  0.000  0.000  0.000  0.000  0.000  0.000  0.000  0.000  0.000  0.000  0.000  0.000  0.016
   11  0.000  0.019  0.000  0.000  0.000  0.000  0.000  0.000  0.000  0.000  0.000  0.000  0.000  0.000  0.000  0.000  0.019
   12  0.000  0.002  0.001  0.003  0.000  0.000  0.000  0.000  0.000  0.000  0.000  0.000  0.000  0.000  0.000  0.000  0.007
   13  0.000  0.000  0.000  0.000  0.000  0.001  0.000  0.000  0.000  0.000  0.000  0.000  0.000  0.000  0.000  0.000  0.001
   14  0.000  0.001  0.000  0.000  0.000  0.000  0.000  0.000  0.000  0.000  0.000  0.000  0.000  0.000  0.000  0.000  0.001
   15  0.000  0.000  0.000  0.000  0.000  0.001  0.000  0.000  0.000  0.000  0.000  0.000  0.000  0.000  0.000  0.000  0.001
   16  0.000  0.000  0.000  0.000  0.000  0.000  0.000  0.000  0.000  0.000  0.000  0.000  0.000  0.000  0.000  0.000  0.000
   17  0.036  0.009  0.006  0.012  0.000  0.000  0.000  0.000  0.000  0.000  0.000  0.000  0.000  0.000  0.000  0.000  0.063
   18  0.010  0.004  0.003  0.000  0.000  0.000  0.000  0.000  0.000  0.000  0.000  0.000  0.000  0.000  0.000  0.000  0.018
   19  0.008  0.003  0.002  0.000  0.000  0.000  0.000  0.000  0.000  0.000  0.000  0.000  0.000  0.000  0.000  0.000  0.014
   20  0.036  0.009  0.000  0.000  0.000  0.000  0.001  0.000  0.000  0.000  0.000  0.000  0.000  0.000  0.000  0.000  0.047
   21  0.004  0.000  0.001  0.000  0.000  0.000  0.000  0.000  0.000  0.000  0.000  0.000  0.000  0.000  0.000  0.000  0.005
   22  0.008  0.003  0.002  0.000  0.000  0.000  0.000  0.000  0.000  0.000  0.000  0.000  0.000  0.000  0.000  0.000  0.014
   23  0.036  0.009  0.000  0.000  0.000  0.000  0.001  0.000  0.000  0.000  0.000  0.000  0.000  0.000  0.000  0.000  0.047
   24  0.036  0.009  0.006  0.012  0.000  0.000  0.000  0.000  0.000  0.000  0.000  0.000  0.000  0.000  0.000  0.000  0.063
   25  0.004  0.000  0.001  0.000  0.000  0.000  0.000  0.000  0.000  0.000  0.000  0.000  0.000  0.000  0.000  0.000  0.005
   26  0.010  0.004  0.003  0.000  0.000  0.000  0.000  0.000  0.000  0.000  0.000  0.000  0.000  0.000  0.000  0.000  0.018
   27  0.000  0.004  0.001  0.007  0.000  0.000  0.000  0.000  0.000  0.000  0.000  0.000  0.000  0.000  0.000  0.000  0.012
   28  0.000  0.001  0.002  0.093  0.000  0.000  0.000  0.000  0.000  0.000  0.000  0.000  0.000  0.000  0.000  0.000  0.096
   29  0.000  0.001  0.002  0.093  0.000  0.000  0.000  0.000  0.000  0.000  0.000  0.000  0.000  0.000  0.000  0.000  0.096
   30  0.000  0.004  0.001  0.007  0.000  0.000  0.000  0.000  0.000  0.000  0.000  0.000  0.000  0.000  0.000  0.000  0.012
tot    0.189  0.138  0.056  0.249  0.002  0.002  0.002  0.001  0.001  0.000  0.001  0.000  0.001  0.001  0.000  0.001  0.645
```

The filled states of r²SCAN, per eV and atom, summed from VASP's projections with a Gaussian of standard deviation 0.15 eV, and the two spectra in barns per eV and atom, are below. Rows with next to no filled states are left out.

| Binding energy (eV) | O s | O p | Ca s | Ca p | Ca d | Sn s | Sn p | Sn d | Sn f | I s | I p | At 1.5 keV | At 6 keV |
| --- | --- | --- | --- | --- | --- | --- | --- | --- | --- | --- | --- | --- | --- |
| -0.4 | 0.000 | 0.000 | 0.000 | 0.000 | 0.000 | 0.000 | 0.000 | 0.000 | 0.000 | 0.000 | 0.000 | 10.7 | 0.553 |
| -0.2 | 0.000 | 0.006 | 0.000 | 0.000 | 0.000 | 0.006 | 0.003 | 0.000 | 0.000 | 0.000 | 0.005 | 40.8 | 2.11 |
| 0.0 | 0.001 | 0.037 | 0.000 | 0.000 | 0.001 | 0.037 | 0.018 | 0.001 | 0.001 | 0.000 | 0.028 | 100 | 5.16 |
| 0.2 | 0.001 | 0.089 | 0.000 | 0.001 | 0.003 | 0.075 | 0.040 | 0.002 | 0.002 | 0.000 | 0.051 | 171 | 8.77 |
| 0.4 | 0.002 | 0.150 | 0.000 | 0.001 | 0.004 | 0.101 | 0.061 | 0.003 | 0.004 | 0.001 | 0.063 | 220 | 11.2 |
| 0.6 | 0.002 | 0.151 | 0.001 | 0.002 | 0.005 | 0.095 | 0.061 | 0.003 | 0.004 | 0.001 | 0.065 | 222 | 11.1 |
| 0.8 | 0.002 | 0.106 | 0.001 | 0.001 | 0.003 | 0.063 | 0.040 | 0.002 | 0.003 | 0.001 | 0.055 | 189 | 9.34 |
| 1.0 | 0.001 | 0.064 | 0.000 | 0.001 | 0.002 | 0.034 | 0.022 | 0.002 | 0.002 | 0.001 | 0.049 | 171 | 8.2 |
| 1.2 | 0.000 | 0.058 | 0.000 | 0.001 | 0.002 | 0.018 | 0.015 | 0.002 | 0.001 | 0.001 | 0.115 | 208 | 9.59 |
| 1.4 | 0.001 | 0.116 | 0.001 | 0.002 | 0.004 | 0.016 | 0.018 | 0.003 | 0.002 | 0.001 | 0.227 | 272 | 12.2 |
| 1.6 | 0.001 | 0.185 | 0.001 | 0.003 | 0.006 | 0.013 | 0.020 | 0.004 | 0.003 | 0.001 | 0.230 | 301 | 13 |
| 1.8 | 0.001 | 0.259 | 0.001 | 0.005 | 0.008 | 0.011 | 0.020 | 0.006 | 0.004 | 0.001 | 0.172 | 291 | 12 |
| 2.0 | 0.001 | 0.351 | 0.001 | 0.006 | 0.011 | 0.012 | 0.021 | 0.008 | 0.006 | 0.001 | 0.151 | 282 | 11.1 |
| 2.2 | 0.001 | 0.416 | 0.002 | 0.008 | 0.014 | 0.013 | 0.027 | 0.011 | 0.007 | 0.001 | 0.148 | 285 | 10.7 |
| 2.4 | 0.002 | 0.471 | 0.002 | 0.009 | 0.017 | 0.013 | 0.034 | 0.013 | 0.007 | 0.001 | 0.139 | 278 | 10.1 |
| 2.6 | 0.002 | 0.402 | 0.003 | 0.007 | 0.016 | 0.010 | 0.033 | 0.011 | 0.006 | 0.001 | 0.110 | 252 | 8.99 |
| 2.8 | 0.002 | 0.306 | 0.004 | 0.005 | 0.012 | 0.010 | 0.031 | 0.010 | 0.005 | 0.001 | 0.081 | 223 | 7.85 |
| 3.0 | 0.003 | 0.328 | 0.004 | 0.005 | 0.010 | 0.013 | 0.040 | 0.011 | 0.005 | 0.001 | 0.064 | 214 | 7.35 |
| 3.2 | 0.003 | 0.390 | 0.005 | 0.006 | 0.011 | 0.016 | 0.052 | 0.014 | 0.005 | 0.001 | 0.055 | 221 | 7.36 |
| 3.4 | 0.003 | 0.433 | 0.006 | 0.006 | 0.012 | 0.016 | 0.064 | 0.015 | 0.005 | 0.001 | 0.048 | 223 | 7.29 |
| 3.6 | 0.003 | 0.387 | 0.006 | 0.005 | 0.011 | 0.015 | 0.064 | 0.014 | 0.004 | 0.001 | 0.036 | 209 | 6.8 |
| 3.8 | 0.002 | 0.314 | 0.006 | 0.006 | 0.009 | 0.015 | 0.057 | 0.012 | 0.003 | 0.001 | 0.029 | 183 | 6 |
| 4.0 | 0.002 | 0.247 | 0.004 | 0.005 | 0.007 | 0.013 | 0.049 | 0.009 | 0.002 | 0.001 | 0.025 | 155 | 5.11 |
| 4.2 | 0.002 | 0.206 | 0.002 | 0.004 | 0.005 | 0.009 | 0.046 | 0.008 | 0.001 | 0.001 | 0.013 | 133 | 4.31 |
| 4.4 | 0.002 | 0.219 | 0.001 | 0.005 | 0.006 | 0.007 | 0.054 | 0.008 | 0.001 | 0.001 | 0.010 | 113 | 3.6 |
| 4.6 | 0.001 | 0.157 | 0.001 | 0.003 | 0.004 | 0.003 | 0.042 | 0.006 | 0.001 | 0.001 | 0.009 | 81.1 | 2.58 |
| 4.8 | 0.000 | 0.044 | 0.000 | 0.000 | 0.001 | 0.001 | 0.012 | 0.002 | 0.000 | 0.000 | 0.003 | 41.5 | 1.33 |
| 5.0 | 0.000 | 0.003 | 0.000 | 0.000 | 0.000 | 0.000 | 0.001 | 0.000 | 0.000 | 0.000 | 0.000 | 15.1 | 0.52 |
| 5.2 | 0.000 | 0.001 | 0.000 | 0.000 | 0.000 | 0.000 | 0.000 | 0.000 | 0.000 | 0.000 | 0.000 | 13 | 0.638 |
| 5.4 | 0.002 | 0.011 | 0.000 | 0.000 | 0.000 | 0.012 | 0.001 | 0.000 | 0.000 | 0.000 | 0.000 | 37.9 | 2.01 |
| 5.6 | 0.008 | 0.060 | 0.001 | 0.001 | 0.001 | 0.064 | 0.006 | 0.002 | 0.001 | 0.000 | 0.002 | 82.1 | 4.38 |
| 5.8 | 0.013 | 0.089 | 0.001 | 0.001 | 0.002 | 0.101 | 0.009 | 0.003 | 0.001 | 0.001 | 0.003 | 119 | 6.42 |
| 6.0 | 0.013 | 0.077 | 0.001 | 0.001 | 0.002 | 0.098 | 0.007 | 0.003 | 0.001 | 0.001 | 0.004 | 135 | 7.34 |
| 6.2 | 0.012 | 0.079 | 0.000 | 0.001 | 0.002 | 0.108 | 0.007 | 0.003 | 0.001 | 0.001 | 0.004 | 136 | 7.52 |
| 6.4 | 0.010 | 0.071 | 0.000 | 0.001 | 0.001 | 0.101 | 0.008 | 0.002 | 0.001 | 0.002 | 0.004 | 128 | 7.17 |
| 6.6 | 0.006 | 0.057 | 0.000 | 0.000 | 0.001 | 0.077 | 0.006 | 0.002 | 0.000 | 0.001 | 0.003 | 118 | 6.73 |
| 6.8 | 0.006 | 0.080 | 0.000 | 0.001 | 0.001 | 0.102 | 0.007 | 0.002 | 0.001 | 0.002 | 0.003 | 115 | 6.6 |
| 7.0 | 0.004 | 0.066 | 0.000 | 0.000 | 0.001 | 0.085 | 0.006 | 0.002 | 0.001 | 0.001 | 0.002 | 111 | 6.48 |
| 7.2 | 0.003 | 0.062 | 0.000 | 0.000 | 0.001 | 0.084 | 0.005 | 0.001 | 0.001 | 0.001 | 0.002 | 112 | 6.66 |
| 7.4 | 0.003 | 0.077 | 0.000 | 0.000 | 0.001 | 0.113 | 0.006 | 0.002 | 0.001 | 0.002 | 0.003 | 117 | 7.01 |
| 7.6 | 0.002 | 0.073 | 0.000 | 0.000 | 0.001 | 0.110 | 0.005 | 0.001 | 0.001 | 0.002 | 0.002 | 102 | 6.18 |
| 7.8 | 0.001 | 0.033 | 0.000 | 0.000 | 0.000 | 0.051 | 0.002 | 0.001 | 0.000 | 0.001 | 0.001 | 63 | 3.84 |
| 8.0 | 0.000 | 0.004 | 0.000 | 0.000 | 0.000 | 0.006 | 0.000 | 0.000 | 0.000 | 0.000 | 0.000 | 24.8 | 1.52 |
| 11.6 | 0.000 | 0.000 | 0.000 | 0.000 | 0.000 | 0.000 | 0.000 | 0.000 | 0.000 | 0.010 | 0.000 | 58.3 | 4.01 |
| 11.8 | 0.000 | 0.000 | 0.000 | 0.000 | 0.000 | 0.001 | 0.000 | 0.000 | 0.000 | 0.122 | 0.000 | 143 | 9.86 |
| 12.0 | 0.000 | 0.000 | 0.000 | 0.001 | 0.000 | 0.001 | 0.001 | 0.000 | 0.000 | 0.259 | 0.000 | 206 | 14.2 |
| 12.2 | 0.000 | 0.000 | 0.000 | 0.000 | 0.000 | 0.001 | 0.000 | 0.000 | 0.000 | 0.140 | 0.000 | 209 | 14.4 |
| 12.4 | 0.000 | 0.000 | 0.000 | 0.001 | 0.000 | 0.001 | 0.001 | 0.000 | 0.000 | 0.172 | 0.000 | 196 | 13.4 |
| 12.6 | 0.000 | 0.000 | 0.000 | 0.001 | 0.000 | 0.001 | 0.001 | 0.000 | 0.000 | 0.185 | 0.000 | 168 | 11.5 |
| 12.8 | 0.000 | 0.000 | 0.000 | 0.000 | 0.000 | 0.001 | 0.000 | 0.000 | 0.000 | 0.074 | 0.000 | 102 | 6.99 |
| 13.0 | 0.000 | 0.000 | 0.000 | 0.000 | 0.000 | 0.000 | 0.000 | 0.000 | 0.000 | 0.007 | 0.000 | 38.3 | 2.62 |
| 16.8 | 0.000 | 0.000 | 0.000 | 0.000 | 0.000 | 0.000 | 0.000 | 0.000 | 0.000 | 0.000 | 0.000 | 32 | 0.54 |
| 17.0 | 0.017 | 0.000 | 0.000 | 0.001 | 0.000 | 0.000 | 0.001 | 0.005 | 0.000 | 0.000 | 0.000 | 136 | 2.31 |
| 17.2 | 0.141 | 0.000 | 0.000 | 0.011 | 0.001 | 0.001 | 0.005 | 0.039 | 0.001 | 0.000 | 0.000 | 349 | 5.92 |
| 17.4 | 0.315 | 0.000 | 0.000 | 0.027 | 0.001 | 0.003 | 0.010 | 0.085 | 0.002 | 0.000 | 0.000 | 572 | 9.74 |
| 17.6 | 0.345 | 0.001 | 0.000 | 0.032 | 0.002 | 0.004 | 0.010 | 0.089 | 0.002 | 0.000 | 0.000 | 670 | 11.5 |
| 17.8 | 0.289 | 0.001 | 0.001 | 0.026 | 0.002 | 0.005 | 0.008 | 0.073 | 0.002 | 0.000 | 0.000 | 647 | 11.2 |
| 18.0 | 0.286 | 0.001 | 0.001 | 0.030 | 0.001 | 0.008 | 0.008 | 0.066 | 0.002 | 0.000 | 0.000 | 586 | 10.3 |
| 18.2 | 0.253 | 0.001 | 0.001 | 0.031 | 0.001 | 0.010 | 0.008 | 0.052 | 0.001 | 0.000 | 0.000 | 506 | 9.06 |
| 18.4 | 0.206 | 0.001 | 0.001 | 0.025 | 0.001 | 0.009 | 0.006 | 0.039 | 0.001 | 0.000 | 0.000 | 404 | 7.35 |
| 18.6 | 0.134 | 0.001 | 0.000 | 0.021 | 0.000 | 0.007 | 0.004 | 0.023 | 0.001 | 0.000 | 0.000 | 305 | 5.64 |
| 18.8 | 0.116 | 0.001 | 0.000 | 0.025 | 0.000 | 0.008 | 0.003 | 0.017 | 0.001 | 0.000 | 0.000 | 237 | 4.47 |
| 19.0 | 0.104 | 0.001 | 0.001 | 0.016 | 0.000 | 0.007 | 0.003 | 0.014 | 0.000 | 0.000 | 0.000 | 189 | 3.63 |
| 19.2 | 0.087 | 0.000 | 0.001 | 0.009 | 0.000 | 0.006 | 0.002 | 0.010 | 0.000 | 0.000 | 0.000 | 133 | 2.61 |
| 19.4 | 0.029 | 0.000 | 0.000 | 0.003 | 0.000 | 0.002 | 0.001 | 0.003 | 0.000 | 0.000 | 0.000 | 69.3 | 1.38 |
| 19.6 | 0.002 | 0.000 | 0.000 | 0.000 | 0.000 | 0.000 | 0.000 | 0.000 | 0.000 | 0.000 | 0.000 | 25 | 0.491 |
| 20.0 | 0.000 | 0.000 | 0.000 | 0.000 | 0.000 | 0.000 | 0.000 | 0.001 | 0.000 | 0.000 | 0.000 | 227 | 2.98 |
| 20.2 | 0.000 | 0.000 | 0.000 | 0.014 | 0.000 | 0.000 | 0.000 | 0.050 | 0.000 | 0.000 | 0.000 | 1150 | 15 |
| 20.4 | 0.001 | 0.001 | 0.000 | 0.214 | 0.000 | 0.000 | 0.000 | 0.550 | 0.000 | 0.000 | 0.000 | 3630 | 47.5 |
| 20.6 | 0.007 | 0.004 | 0.000 | 0.831 | 0.000 | 0.000 | 0.000 | 1.825 | 0.000 | 0.000 | 0.000 | 7560 | 99.1 |
| 20.8 | 0.020 | 0.008 | 0.000 | 1.120 | 0.000 | 0.000 | 0.000 | 3.301 | 0.000 | 0.000 | 0.000 | 10800 | 142 |
| 21.0 | 0.033 | 0.007 | 0.000 | 0.707 | 0.000 | 0.001 | 0.000 | 3.397 | 0.000 | 0.000 | 0.000 | 10900 | 143 |
| 21.2 | 0.073 | 0.003 | 0.000 | 0.290 | 0.000 | 0.002 | 0.001 | 1.780 | 0.000 | 0.000 | 0.000 | 8620 | 114 |
| 21.4 | 0.125 | 0.002 | 0.000 | 0.166 | 0.000 | 0.002 | 0.003 | 1.514 | 0.000 | 0.000 | 0.000 | 6920 | 91.9 |
| 21.6 | 0.143 | 0.002 | 0.000 | 0.137 | 0.000 | 0.002 | 0.003 | 2.008 | 0.000 | 0.000 | 0.000 | 6000 | 79.8 |
| 21.8 | 0.090 | 0.001 | 0.000 | 0.066 | 0.000 | 0.001 | 0.002 | 1.160 | 0.000 | 0.000 | 0.000 | 4190 | 55.8 |
| 22.0 | 0.024 | 0.000 | 0.000 | 0.012 | 0.000 | 0.000 | 0.000 | 0.255 | 0.000 | 0.000 | 0.000 | 1950 | 25.9 |
| 22.2 | 0.002 | 0.000 | 0.000 | 0.001 | 0.000 | 0.000 | 0.000 | 0.018 | 0.000 | 0.000 | 0.000 | 565 | 7.54 |

The peaks at 1.5 keV are below. A peak's place in LAK is the energy that has the same share of the electrons above it.

| Phase | Binding energy (eV) | In LAK (eV) | Height (b/eV per atom) | Made of |
| --- | --- | --- | --- | --- |
| S1 | 0.5 ± <0.1 | 0.5 | 227 | Sn s 36%, I p 30%, Sn p 23% |
| S1 | 1.6 ± 0.1 | 1.7 | 301 | I p 77% |
| S1 | 6.1 ± <0.1 | 6.1 | 137 | Sn s 69% |
| S1 | 12.1 ± 0.1 | 12.2 | 213 | I s 99% |
| S1 | 17.6 ± 0.5 | 18.1 | 670 | O s 50%, Sn d 43% |
| S1 | 20.9 ± 0.3 | 21.2 | 11300 | Sn d 92% |

### CaSnO3, a competing phase

In r²SCAN, on a 5×5×4 mesh, the highest filled level is at 4.5998 eV. The settings and the last cycles are below, and then, as a sample of VASP's projections, those of the highest filled band at the first k-point. The atoms are 12 O, 4 Ca, 4 Sn, in that order.

```
ENCUT = 500
ISMEAR = 0
SIGMA = 0.03
METAGGA = R2SCAN
LORBIT = 1
RWIGS = 0.85 1.45 1.39

       N       E                     dE             d eps       ncg     rms          rms(c)
DAV:   7    -0.269146015151E+03   -0.33993E-04   -0.47158E-04  7808   0.246E-01    0.264E-02
DAV:   8    -0.269146013458E+03    0.16931E-05   -0.11090E-04  5696   0.193E-01
   1 F= -.26914601E+03 E0= -.26914601E+03  d E =-.381572E-12

band    84 # energy    4.50024908 # occ.  2.00000000
ion      s     py     pz     px    dxy    dyz    dz2    dxz  x2-y2  fy3x2   fxyz   fyz2    fz3   fxz2   fzx2    fx3    tot
    1  0.000  0.009  0.022  0.044  0.000  0.000  0.000  0.000  0.000  0.000  0.000  0.000  0.000  0.000  0.000  0.000  0.075
    2  0.000  0.009  0.022  0.044  0.000  0.000  0.000  0.000  0.000  0.000  0.000  0.000  0.000  0.000  0.000  0.000  0.075
    3  0.000  0.009  0.022  0.044  0.000  0.000  0.000  0.000  0.000  0.000  0.000  0.000  0.000  0.000  0.000  0.000  0.075
    4  0.000  0.009  0.022  0.044  0.000  0.000  0.000  0.000  0.000  0.000  0.000  0.000  0.000  0.000  0.000  0.000  0.075
    5  0.000  0.009  0.022  0.044  0.000  0.000  0.000  0.000  0.000  0.000  0.000  0.000  0.000  0.000  0.000  0.000  0.075
    6  0.000  0.009  0.022  0.044  0.000  0.000  0.000  0.000  0.000  0.000  0.000  0.000  0.000  0.000  0.000  0.000  0.075
    7  0.000  0.009  0.022  0.044  0.000  0.000  0.000  0.000  0.000  0.000  0.000  0.000  0.000  0.000  0.000  0.000  0.075
    8  0.000  0.009  0.022  0.044  0.000  0.000  0.000  0.000  0.000  0.000  0.000  0.000  0.000  0.000  0.000  0.000  0.075
    9  0.000  0.021  0.000  0.000  0.000  0.000  0.000  0.000  0.000  0.000  0.000  0.000  0.000  0.000  0.000  0.000  0.021
   10  0.000  0.021  0.000  0.000  0.000  0.000  0.000  0.000  0.000  0.000  0.000  0.000  0.000  0.000  0.000  0.000  0.021
   11  0.000  0.021  0.000  0.000  0.000  0.000  0.000  0.000  0.000  0.000  0.000  0.000  0.000  0.000  0.000  0.000  0.021
   12  0.000  0.021  0.000  0.000  0.000  0.000  0.000  0.000  0.000  0.000  0.000  0.000  0.000  0.000  0.000  0.000  0.021
   13  0.000  0.002  0.000  0.000  0.009  0.000  0.000  0.000  0.000  0.000  0.001  0.000  0.000  0.000  0.000  0.000  0.012
   14  0.000  0.002  0.000  0.000  0.009  0.000  0.000  0.000  0.000  0.000  0.001  0.000  0.000  0.000  0.000  0.000  0.012
   15  0.000  0.002  0.000  0.000  0.009  0.000  0.000  0.000  0.000  0.000  0.001  0.000  0.000  0.000  0.000  0.000  0.012
   16  0.000  0.002  0.000  0.000  0.009  0.000  0.000  0.000  0.000  0.000  0.001  0.000  0.000  0.000  0.000  0.000  0.012
   17  0.000  0.000  0.000  0.000  0.000  0.001  0.000  0.000  0.005  0.000  0.000  0.000  0.000  0.000  0.000  0.000  0.007
   18  0.000  0.000  0.000  0.000  0.000  0.001  0.000  0.000  0.005  0.000  0.000  0.000  0.000  0.000  0.000  0.000  0.007
   19  0.000  0.000  0.000  0.000  0.000  0.001  0.000  0.000  0.005  0.000  0.000  0.000  0.000  0.000  0.000  0.000  0.007
   20  0.000  0.000  0.000  0.000  0.000  0.001  0.000  0.000  0.005  0.000  0.000  0.000  0.000  0.000  0.000  0.000  0.007
tot    0.000  0.166  0.175  0.349  0.036  0.003  0.001  0.002  0.021  0.000  0.004  0.000  0.000  0.000  0.000  0.000  0.758
```

In LAK, on a 5×5×4 mesh, the highest filled level is at 4.7828 eV. The settings and the last cycles are below, and then, as a sample of VASP's projections, those of the highest filled band at the first k-point. The atoms are 12 O, 4 Ca, 4 Sn, in that order.

```
ENCUT = 500
ISMEAR = 0
SIGMA = 0.03
METAGGA = LAK
LORBIT = 1
RWIGS = 0.85 1.45 1.39

       N       E                     dE             d eps       ncg     rms          rms(c)
DAV:  13    -0.649598522882E+01   -0.16653E-04   -0.21070E-04  6536   0.937E-02    0.361E-02
DAV:  14    -0.649598490407E+01    0.32476E-06   -0.11454E-05  4536   0.898E-02
   1 F= -.64959849E+01 E0= -.64959849E+01  d E =-.826042E-30

band    84 # energy    4.68029741 # occ.  2.00000000
ion      s     py     pz     px    dxy    dyz    dz2    dxz  x2-y2  fy3x2   fxyz   fyz2    fz3   fxz2   fzx2    fx3    tot
    1  0.000  0.010  0.024  0.041  0.000  0.000  0.000  0.000  0.000  0.000  0.000  0.000  0.000  0.000  0.000  0.000  0.074
    2  0.000  0.010  0.024  0.041  0.000  0.000  0.000  0.000  0.000  0.000  0.000  0.000  0.000  0.000  0.000  0.000  0.074
    3  0.000  0.010  0.024  0.041  0.000  0.000  0.000  0.000  0.000  0.000  0.000  0.000  0.000  0.000  0.000  0.000  0.074
    4  0.000  0.010  0.024  0.041  0.000  0.000  0.000  0.000  0.000  0.000  0.000  0.000  0.000  0.000  0.000  0.000  0.074
    5  0.000  0.010  0.024  0.041  0.000  0.000  0.000  0.000  0.000  0.000  0.000  0.000  0.000  0.000  0.000  0.000  0.074
    6  0.000  0.010  0.024  0.041  0.000  0.000  0.000  0.000  0.000  0.000  0.000  0.000  0.000  0.000  0.000  0.000  0.074
    7  0.000  0.010  0.024  0.041  0.000  0.000  0.000  0.000  0.000  0.000  0.000  0.000  0.000  0.000  0.000  0.000  0.074
    8  0.000  0.010  0.024  0.041  0.000  0.000  0.000  0.000  0.000  0.000  0.000  0.000  0.000  0.000  0.000  0.000  0.074
    9  0.000  0.022  0.000  0.000  0.000  0.000  0.000  0.000  0.000  0.000  0.000  0.000  0.000  0.000  0.000  0.000  0.022
   10  0.000  0.022  0.000  0.000  0.000  0.000  0.000  0.000  0.000  0.000  0.000  0.000  0.000  0.000  0.000  0.000  0.022
   11  0.000  0.022  0.000  0.000  0.000  0.000  0.000  0.000  0.000  0.000  0.000  0.000  0.000  0.000  0.000  0.000  0.022
   12  0.000  0.022  0.000  0.000  0.000  0.000  0.000  0.000  0.000  0.000  0.000  0.000  0.000  0.000  0.000  0.000  0.022
   13  0.000  0.002  0.000  0.000  0.009  0.000  0.000  0.000  0.000  0.000  0.001  0.000  0.000  0.000  0.000  0.000  0.012
   14  0.000  0.002  0.000  0.000  0.009  0.000  0.000  0.000  0.000  0.000  0.001  0.000  0.000  0.000  0.000  0.000  0.012
   15  0.000  0.002  0.000  0.000  0.009  0.000  0.000  0.000  0.000  0.000  0.001  0.000  0.000  0.000  0.000  0.000  0.012
   16  0.000  0.002  0.000  0.000  0.009  0.000  0.000  0.000  0.000  0.000  0.001  0.000  0.000  0.000  0.000  0.000  0.012
   17  0.000  0.000  0.000  0.000  0.000  0.001  0.000  0.000  0.005  0.000  0.000  0.000  0.000  0.000  0.000  0.000  0.006
   18  0.000  0.000  0.000  0.000  0.000  0.001  0.000  0.000  0.005  0.000  0.000  0.000  0.000  0.000  0.000  0.000  0.006
   19  0.000  0.000  0.000  0.000  0.000  0.001  0.000  0.000  0.005  0.000  0.000  0.000  0.000  0.000  0.000  0.000  0.006
   20  0.000  0.000  0.000  0.000  0.000  0.001  0.000  0.000  0.005  0.000  0.000  0.000  0.000  0.000  0.000  0.000  0.006
tot    0.000  0.172  0.189  0.328  0.036  0.003  0.001  0.001  0.020  0.000  0.004  0.000  0.000  0.000  0.000  0.000  0.755
```

The filled states of r²SCAN, per eV and atom, summed from VASP's projections with a Gaussian of standard deviation 0.15 eV, and the two spectra in barns per eV and atom, are below. Rows with next to no filled states are left out.

| Binding energy (eV) | O s | O p | Ca s | Ca p | Ca d | Ca f | Sn s | Sn p | Sn d | Sn f | At 1.5 keV | At 6 keV |
| --- | --- | --- | --- | --- | --- | --- | --- | --- | --- | --- | --- | --- |
| -0.4 | 0.000 | 0.002 | 0.000 | 0.000 | 0.000 | 0.000 | 0.000 | 0.000 | 0.000 | 0.000 | 8.46 | 0.0899 |
| -0.2 | 0.000 | 0.050 | 0.000 | 0.001 | 0.001 | 0.000 | 0.000 | 0.000 | 0.001 | 0.001 | 38.1 | 0.411 |
| 0.0 | 0.000 | 0.427 | 0.001 | 0.005 | 0.010 | 0.002 | 0.000 | 0.001 | 0.011 | 0.006 | 106 | 1.18 |
| 0.2 | 0.000 | 1.105 | 0.003 | 0.013 | 0.027 | 0.006 | 0.001 | 0.006 | 0.031 | 0.018 | 193 | 2.22 |
| 0.4 | 0.001 | 1.288 | 0.004 | 0.014 | 0.036 | 0.007 | 0.002 | 0.011 | 0.044 | 0.024 | 245 | 2.93 |
| 0.6 | 0.001 | 1.026 | 0.004 | 0.012 | 0.035 | 0.005 | 0.002 | 0.013 | 0.038 | 0.018 | 235 | 2.95 |
| 0.8 | 0.001 | 0.744 | 0.003 | 0.010 | 0.030 | 0.004 | 0.002 | 0.013 | 0.027 | 0.013 | 193 | 2.56 |
| 1.0 | 0.002 | 0.534 | 0.002 | 0.009 | 0.023 | 0.002 | 0.002 | 0.012 | 0.020 | 0.010 | 153 | 2.21 |
| 1.2 | 0.003 | 0.462 | 0.003 | 0.010 | 0.019 | 0.002 | 0.005 | 0.012 | 0.017 | 0.008 | 129 | 2.07 |
| 1.4 | 0.005 | 0.372 | 0.003 | 0.009 | 0.015 | 0.002 | 0.007 | 0.012 | 0.013 | 0.007 | 116 | 2.03 |
| 1.6 | 0.005 | 0.334 | 0.003 | 0.010 | 0.013 | 0.001 | 0.006 | 0.013 | 0.012 | 0.006 | 113 | 2.11 |
| 1.8 | 0.007 | 0.331 | 0.003 | 0.011 | 0.012 | 0.001 | 0.007 | 0.016 | 0.013 | 0.005 | 123 | 2.41 |
| 2.0 | 0.010 | 0.377 | 0.006 | 0.012 | 0.012 | 0.001 | 0.008 | 0.022 | 0.017 | 0.005 | 143 | 2.87 |
| 2.2 | 0.011 | 0.421 | 0.011 | 0.010 | 0.013 | 0.002 | 0.007 | 0.027 | 0.020 | 0.005 | 157 | 3.23 |
| 2.4 | 0.010 | 0.409 | 0.016 | 0.007 | 0.012 | 0.001 | 0.005 | 0.029 | 0.020 | 0.005 | 153 | 3.2 |
| 2.6 | 0.006 | 0.287 | 0.011 | 0.004 | 0.009 | 0.001 | 0.003 | 0.025 | 0.016 | 0.003 | 129 | 2.8 |
| 2.8 | 0.004 | 0.175 | 0.004 | 0.003 | 0.005 | 0.001 | 0.003 | 0.025 | 0.011 | 0.001 | 102 | 2.36 |
| 3.0 | 0.004 | 0.141 | 0.001 | 0.002 | 0.003 | 0.000 | 0.003 | 0.030 | 0.008 | 0.001 | 86.2 | 2.22 |
| 3.2 | 0.003 | 0.135 | 0.001 | 0.002 | 0.003 | 0.000 | 0.003 | 0.035 | 0.006 | 0.002 | 85.2 | 2.39 |
| 3.4 | 0.004 | 0.167 | 0.001 | 0.002 | 0.004 | 0.000 | 0.003 | 0.048 | 0.007 | 0.002 | 92.8 | 2.75 |
| 3.6 | 0.004 | 0.193 | 0.001 | 0.003 | 0.004 | 0.001 | 0.003 | 0.060 | 0.006 | 0.003 | 97.8 | 3.03 |
| 3.8 | 0.002 | 0.179 | 0.000 | 0.002 | 0.004 | 0.000 | 0.002 | 0.061 | 0.004 | 0.003 | 93 | 3.02 |
| 4.0 | 0.001 | 0.171 | 0.000 | 0.002 | 0.004 | 0.000 | 0.001 | 0.062 | 0.002 | 0.003 | 79.5 | 2.7 |
| 4.2 | 0.001 | 0.119 | 0.000 | 0.002 | 0.003 | 0.000 | 0.002 | 0.045 | 0.001 | 0.002 | 59.5 | 2.1 |
| 4.4 | 0.002 | 0.051 | 0.000 | 0.001 | 0.001 | 0.000 | 0.006 | 0.017 | 0.001 | 0.001 | 39.2 | 1.45 |
| 4.6 | 0.002 | 0.024 | 0.000 | 0.000 | 0.000 | 0.000 | 0.006 | 0.006 | 0.001 | 0.000 | 27.4 | 1.08 |
| 4.8 | 0.002 | 0.026 | 0.000 | 0.000 | 0.000 | 0.000 | 0.008 | 0.007 | 0.001 | 0.000 | 28.4 | 1.22 |
| 5.0 | 0.003 | 0.043 | 0.000 | 0.000 | 0.001 | 0.000 | 0.017 | 0.011 | 0.001 | 0.001 | 39.3 | 1.76 |
| 5.2 | 0.005 | 0.056 | 0.000 | 0.000 | 0.001 | 0.000 | 0.027 | 0.012 | 0.002 | 0.001 | 52.6 | 2.41 |
| 5.4 | 0.007 | 0.066 | 0.000 | 0.000 | 0.001 | 0.000 | 0.036 | 0.013 | 0.002 | 0.001 | 61.3 | 2.85 |
| 5.6 | 0.006 | 0.054 | 0.000 | 0.000 | 0.001 | 0.000 | 0.034 | 0.009 | 0.002 | 0.001 | 65.2 | 3.1 |
| 5.8 | 0.006 | 0.056 | 0.000 | 0.000 | 0.001 | 0.000 | 0.039 | 0.009 | 0.002 | 0.001 | 72.6 | 3.53 |
| 6.0 | 0.010 | 0.078 | 0.000 | 0.001 | 0.001 | 0.000 | 0.060 | 0.010 | 0.003 | 0.001 | 81.9 | 4.05 |
| 6.2 | 0.009 | 0.069 | 0.000 | 0.000 | 0.001 | 0.000 | 0.057 | 0.008 | 0.003 | 0.001 | 80.6 | 4.05 |
| 6.4 | 0.006 | 0.055 | 0.000 | 0.000 | 0.001 | 0.000 | 0.048 | 0.006 | 0.002 | 0.001 | 68.4 | 3.52 |
| 6.6 | 0.004 | 0.040 | 0.000 | 0.000 | 0.001 | 0.000 | 0.036 | 0.004 | 0.001 | 0.001 | 54.8 | 2.91 |
| 6.8 | 0.003 | 0.034 | 0.000 | 0.000 | 0.000 | 0.000 | 0.033 | 0.003 | 0.001 | 0.000 | 46.1 | 2.54 |
| 7.0 | 0.003 | 0.036 | 0.000 | 0.000 | 0.000 | 0.000 | 0.037 | 0.003 | 0.000 | 0.000 | 40 | 2.27 |
| 7.2 | 0.002 | 0.024 | 0.000 | 0.000 | 0.000 | 0.000 | 0.025 | 0.002 | 0.000 | 0.000 | 32.3 | 1.88 |
| 7.4 | 0.001 | 0.018 | 0.000 | 0.000 | 0.000 | 0.000 | 0.020 | 0.001 | 0.000 | 0.000 | 24.7 | 1.48 |
| 7.6 | 0.001 | 0.016 | 0.000 | 0.000 | 0.000 | 0.000 | 0.019 | 0.001 | 0.000 | 0.000 | 18.4 | 1.12 |
| 7.8 | 0.000 | 0.009 | 0.000 | 0.000 | 0.000 | 0.000 | 0.011 | 0.000 | 0.000 | 0.000 | 11.5 | 0.712 |
| 8.0 | 0.000 | 0.002 | 0.000 | 0.000 | 0.000 | 0.000 | 0.003 | 0.000 | 0.000 | 0.000 | 5.23 | 0.328 |
| 8.2 | 0.000 | 0.000 | 0.000 | 0.000 | 0.000 | 0.000 | 0.000 | 0.000 | 0.000 | 0.000 | 1.61 | 0.102 |
| 14.8 | 0.001 | 0.000 | 0.000 | 0.000 | 0.000 | 0.000 | 0.000 | 0.000 | 0.000 | 0.000 | 34 | 0.548 |
| 15.0 | 0.022 | 0.000 | 0.000 | 0.001 | 0.000 | 0.000 | 0.000 | 0.000 | 0.008 | 0.000 | 124 | 2.01 |
| 15.2 | 0.117 | 0.000 | 0.000 | 0.006 | 0.001 | 0.000 | 0.000 | 0.001 | 0.040 | 0.000 | 286 | 4.64 |
| 15.4 | 0.221 | 0.001 | 0.000 | 0.012 | 0.001 | 0.000 | 0.000 | 0.002 | 0.073 | 0.000 | 444 | 7.27 |
| 15.6 | 0.233 | 0.001 | 0.000 | 0.014 | 0.001 | 0.000 | 0.001 | 0.004 | 0.071 | 0.001 | 532 | 8.82 |
| 15.8 | 0.268 | 0.002 | 0.000 | 0.018 | 0.002 | 0.001 | 0.002 | 0.007 | 0.074 | 0.002 | 561 | 9.46 |
| 16.0 | 0.258 | 0.002 | 0.000 | 0.022 | 0.002 | 0.000 | 0.003 | 0.008 | 0.063 | 0.002 | 559 | 9.61 |
| 16.2 | 0.264 | 0.002 | 0.000 | 0.030 | 0.002 | 0.000 | 0.005 | 0.010 | 0.053 | 0.002 | 557 | 9.81 |
| 16.4 | 0.310 | 0.002 | 0.000 | 0.047 | 0.002 | 0.000 | 0.006 | 0.013 | 0.047 | 0.003 | 571 | 10.3 |
| 16.6 | 0.327 | 0.002 | 0.000 | 0.063 | 0.002 | 0.000 | 0.006 | 0.016 | 0.031 | 0.004 | 593 | 11 |
| 16.8 | 0.407 | 0.002 | 0.000 | 0.089 | 0.002 | 0.000 | 0.011 | 0.020 | 0.022 | 0.005 | 603 | 11.5 |
| 17.0 | 0.387 | 0.002 | 0.001 | 0.086 | 0.002 | 0.000 | 0.013 | 0.018 | 0.013 | 0.005 | 552 | 10.8 |
| 17.2 | 0.273 | 0.001 | 0.001 | 0.076 | 0.001 | 0.000 | 0.014 | 0.012 | 0.005 | 0.003 | 434 | 8.62 |
| 17.4 | 0.170 | 0.001 | 0.001 | 0.058 | 0.000 | 0.000 | 0.012 | 0.006 | 0.002 | 0.001 | 304 | 6.13 |
| 17.6 | 0.108 | 0.001 | 0.001 | 0.043 | 0.000 | 0.000 | 0.010 | 0.003 | 0.001 | 0.001 | 202 | 4.12 |
| 17.8 | 0.069 | 0.000 | 0.001 | 0.029 | 0.000 | 0.000 | 0.008 | 0.001 | 0.001 | 0.000 | 130 | 2.69 |
| 18.0 | 0.041 | 0.000 | 0.001 | 0.017 | 0.000 | 0.000 | 0.005 | 0.001 | 0.000 | 0.000 | 81.1 | 1.7 |
| 18.2 | 0.025 | 0.000 | 0.000 | 0.009 | 0.000 | 0.000 | 0.003 | 0.000 | 0.000 | 0.000 | 58.3 | 1.14 |
| 18.4 | 0.009 | 0.000 | 0.000 | 0.004 | 0.000 | 0.000 | 0.001 | 0.000 | 0.000 | 0.000 | 121 | 1.72 |
| 18.6 | 0.003 | 0.000 | 0.000 | 0.082 | 0.000 | 0.000 | 0.000 | 0.000 | 0.003 | 0.000 | 440 | 5.65 |
| 18.8 | 0.009 | 0.002 | 0.000 | 0.778 | 0.000 | 0.000 | 0.000 | 0.000 | 0.034 | 0.000 | 1110 | 14.2 |
| 19.0 | 0.042 | 0.004 | 0.000 | 1.661 | 0.000 | 0.000 | 0.001 | 0.002 | 0.094 | 0.000 | 1780 | 23 |
| 19.2 | 0.106 | 0.004 | 0.000 | 1.379 | 0.000 | 0.000 | 0.006 | 0.004 | 0.124 | 0.000 | 2200 | 28.9 |
| 19.4 | 0.110 | 0.002 | 0.000 | 0.801 | 0.000 | 0.000 | 0.008 | 0.004 | 0.182 | 0.000 | 3190 | 42.2 |
| 19.6 | 0.031 | 0.002 | 0.000 | 0.199 | 0.000 | 0.000 | 0.002 | 0.001 | 1.258 | 0.000 | 5510 | 72.8 |
| 19.8 | 0.007 | 0.004 | 0.000 | 0.061 | 0.000 | 0.000 | 0.001 | 0.000 | 3.054 | 0.000 | 7170 | 94.5 |
| 20.0 | 0.012 | 0.005 | 0.000 | 0.031 | 0.000 | 0.000 | 0.000 | 0.000 | 1.539 | 0.000 | 5980 | 78.9 |
| 20.2 | 0.041 | 0.007 | 0.000 | 0.019 | 0.000 | 0.000 | 0.001 | 0.001 | 0.624 | 0.000 | 3890 | 51.6 |
| 20.4 | 0.097 | 0.007 | 0.000 | 0.032 | 0.000 | 0.000 | 0.002 | 0.001 | 0.744 | 0.000 | 3070 | 41.2 |
| 20.6 | 0.151 | 0.005 | 0.000 | 0.035 | 0.000 | 0.000 | 0.002 | 0.001 | 0.903 | 0.000 | 2840 | 38.3 |
| 20.8 | 0.114 | 0.002 | 0.000 | 0.020 | 0.000 | 0.000 | 0.001 | 0.000 | 0.617 | 0.000 | 2100 | 28.3 |
| 21.0 | 0.027 | 0.000 | 0.000 | 0.004 | 0.000 | 0.000 | 0.000 | 0.000 | 0.138 | 0.000 | 1020 | 13.8 |
| 21.2 | 0.002 | 0.000 | 0.000 | 0.000 | 0.000 | 0.000 | 0.000 | 0.000 | 0.008 | 0.000 | 304 | 4.11 |

The peaks at 1.5 keV are below. A peak's place in LAK is the energy that has the same share of the electrons above it.

| Phase | Binding energy (eV) | In LAK (eV) | Height (b/eV per atom) | Made of |
| --- | --- | --- | --- | --- |
| CaSnO3 | 0.5 ± <0.1 | 0.5 | 247 | Sn d 54%, O p 35% |
| CaSnO3 | 2.3 ± <0.1 | 2.3 | 158 | Sn d 43%, O p 20%, Sn p 17% |
| CaSnO3 | 6.1 ± 0.1 | 6.0 | 83 | Sn s 60%, Sn d 12%, O s 11%, Sn p 10% |
| CaSnO3 | 16.8 ± 0.5 | 17.3 | 603 | O s 67%, Ca p 15%, Sn d 14% |
| CaSnO3 | 19.8 ± 0.2 | 20.0 | 7170 | Sn d 97% |

### SnI2, a competing phase

In r²SCAN, on a 7×7×1 mesh, the highest filled level is at 2.5504 eV. The settings and the last cycles are below, and then, as a sample of VASP's projections, those of the highest filled band at the first k-point. The atoms are 10 Sn, 20 I, in that order.

```
ENCUT = 500
ISMEAR = 0
SIGMA = 0.03
METAGGA = R2SCAN
LORBIT = 1
RWIGS = 1.39 1.39

       N       E                     dE             d eps       ncg     rms          rms(c)
DAV:   4    -0.754642487095E+03   -0.14378E-04   -0.14193E-04  2512   0.906E-02    0.257E-02
DAV:   5    -0.754642475932E+03    0.11163E-04   -0.24252E-05  2056   0.767E-02
   1 F= -.75464248E+03 E0= -.75464248E+03  d E =-.206552E-11

band   140 # energy    2.55042988 # occ.  2.00000000
ion      s     py     pz     px    dxy    dyz    dz2    dxz  x2-y2  fy3x2   fxyz   fyz2    fz3   fxz2   fzx2    fx3    tot
    1  0.021  0.000  0.000  0.000  0.000  0.000  0.001  0.000  0.000  0.000  0.000  0.000  0.000  0.000  0.000  0.000  0.022
    2  0.015  0.000  0.000  0.000  0.000  0.000  0.000  0.000  0.000  0.000  0.000  0.000  0.000  0.000  0.000  0.000  0.016
    3  0.018  0.000  0.000  0.000  0.000  0.000  0.000  0.000  0.000  0.000  0.000  0.000  0.000  0.000  0.000  0.000  0.018
    4  0.016  0.000  0.000  0.000  0.000  0.000  0.000  0.000  0.000  0.000  0.000  0.000  0.000  0.000  0.000  0.000  0.017
    5  0.020  0.000  0.000  0.000  0.000  0.000  0.000  0.000  0.000  0.000  0.000  0.000  0.000  0.000  0.000  0.000  0.021
    6  0.016  0.000  0.000  0.000  0.000  0.000  0.000  0.000  0.000  0.000  0.000  0.000  0.000  0.000  0.000  0.000  0.017
    7  0.021  0.000  0.000  0.000  0.000  0.000  0.001  0.000  0.000  0.000  0.000  0.000  0.000  0.000  0.000  0.000  0.022
    8  0.015  0.000  0.000  0.000  0.000  0.000  0.000  0.000  0.000  0.000  0.000  0.000  0.000  0.000  0.000  0.000  0.016
    9  0.018  0.000  0.000  0.000  0.000  0.000  0.000  0.000  0.000  0.000  0.000  0.000  0.000  0.000  0.000  0.000  0.018
   10  0.020  0.000  0.000  0.000  0.000  0.000  0.001  0.000  0.000  0.000  0.000  0.000  0.000  0.000  0.000  0.000  0.020
   11  0.000  0.000  0.022  0.000  0.000  0.000  0.000  0.000  0.000  0.000  0.000  0.000  0.000  0.000  0.000  0.000  0.023
   12  0.000  0.000  0.028  0.000  0.000  0.000  0.000  0.000  0.000  0.000  0.000  0.000  0.000  0.000  0.000  0.000  0.028
   13  0.000  0.000  0.026  0.000  0.000  0.000  0.000  0.000  0.000  0.000  0.000  0.000  0.000  0.000  0.000  0.000  0.026
   14  0.000  0.000  0.028  0.000  0.000  0.000  0.000  0.000  0.000  0.000  0.000  0.000  0.000  0.000  0.000  0.000  0.028
   15  0.000  0.000  0.021  0.000  0.000  0.000  0.000  0.000  0.000  0.000  0.000  0.000  0.000  0.000  0.000  0.000  0.021
   16  0.000  0.000  0.021  0.000  0.000  0.000  0.000  0.000  0.000  0.000  0.000  0.000  0.000  0.000  0.000  0.000  0.021
   17  0.000  0.000  0.021  0.000  0.000  0.000  0.000  0.000  0.000  0.000  0.000  0.000  0.000  0.000  0.000  0.000  0.022
   18  0.000  0.000  0.021  0.000  0.000  0.000  0.000  0.000  0.000  0.000  0.000  0.000  0.000  0.000  0.000  0.000  0.022
   19  0.000  0.000  0.021  0.000  0.000  0.000  0.000  0.000  0.000  0.000  0.000  0.000  0.000  0.000  0.000  0.000  0.021
   20  0.000  0.000  0.029  0.000  0.000  0.000  0.000  0.000  0.000  0.000  0.000  0.000  0.000  0.000  0.000  0.000  0.029
   21  0.000  0.000  0.025  0.000  0.000  0.000  0.000  0.000  0.000  0.000  0.000  0.000  0.000  0.000  0.000  0.000  0.026
   22  0.000  0.000  0.025  0.000  0.000  0.000  0.000  0.000  0.000  0.000  0.000  0.000  0.000  0.000  0.000  0.000  0.025
   23  0.000  0.000  0.023  0.000  0.000  0.000  0.000  0.000  0.000  0.000  0.000  0.000  0.000  0.000  0.000  0.000  0.024
   24  0.000  0.000  0.027  0.000  0.000  0.000  0.000  0.000  0.000  0.000  0.000  0.000  0.000  0.000  0.000  0.000  0.028
   25  0.000  0.000  0.029  0.000  0.000  0.000  0.000  0.000  0.000  0.000  0.000  0.000  0.000  0.000  0.000  0.000  0.029
   26  0.000  0.000  0.026  0.000  0.000  0.000  0.000  0.000  0.000  0.000  0.000  0.000  0.000  0.000  0.000  0.000  0.027
   27  0.000  0.000  0.021  0.000  0.000  0.000  0.000  0.000  0.000  0.000  0.000  0.000  0.000  0.000  0.000  0.000  0.021
   28  0.000  0.000  0.023  0.000  0.000  0.000  0.000  0.000  0.000  0.000  0.000  0.000  0.000  0.000  0.000  0.000  0.024
   29  0.000  0.000  0.029  0.000  0.000  0.000  0.000  0.000  0.000  0.000  0.000  0.000  0.000  0.000  0.000  0.000  0.029
   30  0.000  0.000  0.022  0.000  0.000  0.000  0.000  0.000  0.000  0.000  0.000  0.000  0.000  0.000  0.000  0.000  0.023
tot    0.187  0.000  0.489  0.000  0.000  0.000  0.007  0.000  0.000  0.001  0.000  0.000  0.000  0.000  0.000  0.000  0.684
```

In LAK, on a 7×7×1 mesh, the highest filled level is at 2.8097 eV. The settings and the last cycles are below, and then, as a sample of VASP's projections, those of the highest filled band at the first k-point. The atoms are 10 Sn, 20 I, in that order.

```
ENCUT = 500
ISMEAR = 0
SIGMA = 0.03
METAGGA = LAK
LORBIT = 1
RWIGS = 1.39 1.39

       N       E                     dE             d eps       ncg     rms          rms(c)
DAV:  27     0.936707961692E+03   -0.30556E-04   -0.14853E-05  2080   0.554E-02    0.170E-01
DAV:  28     0.936707983991E+03    0.22298E-04   -0.97540E-06  2080   0.474E-02
   1 F= 0.93670798E+03 E0= 0.93670798E+03  d E =-.873566E-12

band   140 # energy    2.80969781 # occ.  2.00000000
ion      s     py     pz     px    dxy    dyz    dz2    dxz  x2-y2  fy3x2   fxyz   fyz2    fz3   fxz2   fzx2    fx3    tot
    1  0.021  0.000  0.000  0.000  0.000  0.000  0.001  0.000  0.000  0.000  0.000  0.000  0.000  0.000  0.000  0.000  0.021
    2  0.015  0.000  0.000  0.000  0.000  0.000  0.000  0.000  0.000  0.000  0.000  0.000  0.000  0.000  0.000  0.000  0.016
    3  0.018  0.000  0.000  0.000  0.000  0.000  0.000  0.000  0.000  0.000  0.000  0.000  0.000  0.000  0.000  0.000  0.018
    4  0.016  0.000  0.000  0.000  0.000  0.000  0.000  0.000  0.000  0.000  0.000  0.000  0.000  0.000  0.000  0.000  0.017
    5  0.020  0.000  0.000  0.000  0.000  0.000  0.000  0.000  0.000  0.000  0.000  0.000  0.000  0.000  0.000  0.000  0.021
    6  0.016  0.000  0.000  0.000  0.000  0.000  0.000  0.000  0.000  0.000  0.000  0.000  0.000  0.000  0.000  0.000  0.016
    7  0.021  0.000  0.000  0.000  0.000  0.000  0.000  0.000  0.000  0.000  0.000  0.000  0.000  0.000  0.000  0.000  0.022
    8  0.015  0.000  0.000  0.000  0.000  0.000  0.000  0.000  0.000  0.000  0.000  0.000  0.000  0.000  0.000  0.000  0.016
    9  0.018  0.000  0.000  0.000  0.000  0.000  0.000  0.000  0.000  0.000  0.000  0.000  0.000  0.000  0.000  0.000  0.018
   10  0.020  0.000  0.000  0.000  0.000  0.000  0.000  0.000  0.000  0.000  0.000  0.000  0.000  0.000  0.000  0.000  0.020
   11  0.000  0.000  0.022  0.000  0.000  0.000  0.000  0.000  0.000  0.000  0.000  0.000  0.000  0.000  0.000  0.000  0.023
   12  0.000  0.000  0.028  0.000  0.000  0.000  0.000  0.000  0.000  0.000  0.000  0.000  0.000  0.000  0.000  0.000  0.028
   13  0.000  0.000  0.026  0.000  0.000  0.000  0.000  0.000  0.000  0.000  0.000  0.000  0.000  0.000  0.000  0.000  0.026
   14  0.000  0.000  0.028  0.000  0.000  0.000  0.000  0.000  0.000  0.000  0.000  0.000  0.000  0.000  0.000  0.000  0.028
   15  0.000  0.000  0.021  0.000  0.000  0.000  0.000  0.000  0.000  0.000  0.000  0.000  0.000  0.000  0.000  0.000  0.021
   16  0.000  0.000  0.021  0.000  0.000  0.000  0.000  0.000  0.000  0.000  0.000  0.000  0.000  0.000  0.000  0.000  0.021
   17  0.000  0.000  0.021  0.000  0.000  0.000  0.000  0.000  0.000  0.000  0.000  0.000  0.000  0.000  0.000  0.000  0.022
   18  0.000  0.000  0.022  0.000  0.000  0.000  0.000  0.000  0.000  0.000  0.000  0.000  0.000  0.000  0.000  0.000  0.022
   19  0.000  0.000  0.021  0.000  0.000  0.000  0.000  0.000  0.000  0.000  0.000  0.000  0.000  0.000  0.000  0.000  0.021
   20  0.000  0.000  0.029  0.000  0.000  0.000  0.000  0.000  0.000  0.000  0.000  0.000  0.000  0.000  0.000  0.000  0.029
   21  0.000  0.000  0.025  0.000  0.000  0.000  0.000  0.000  0.000  0.000  0.000  0.000  0.000  0.000  0.000  0.000  0.026
   22  0.000  0.000  0.024  0.000  0.000  0.000  0.000  0.000  0.000  0.000  0.000  0.000  0.000  0.000  0.000  0.000  0.025
   23  0.000  0.000  0.023  0.000  0.000  0.000  0.000  0.000  0.000  0.000  0.000  0.000  0.000  0.000  0.000  0.000  0.024
   24  0.000  0.000  0.027  0.000  0.000  0.000  0.000  0.000  0.000  0.000  0.000  0.000  0.000  0.000  0.000  0.000  0.028
   25  0.000  0.000  0.029  0.000  0.000  0.000  0.000  0.000  0.000  0.000  0.000  0.000  0.000  0.000  0.000  0.000  0.029
   26  0.000  0.000  0.026  0.000  0.000  0.000  0.000  0.000  0.000  0.000  0.000  0.000  0.000  0.000  0.000  0.000  0.027
   27  0.000  0.000  0.021  0.000  0.000  0.000  0.000  0.000  0.000  0.000  0.000  0.000  0.000  0.000  0.000  0.000  0.021
   28  0.000  0.000  0.023  0.000  0.000  0.000  0.000  0.000  0.000  0.000  0.000  0.000  0.000  0.000  0.000  0.000  0.024
   29  0.000  0.000  0.029  0.000  0.000  0.000  0.000  0.000  0.000  0.000  0.000  0.000  0.000  0.000  0.000  0.000  0.029
   30  0.000  0.000  0.022  0.000  0.000  0.000  0.000  0.000  0.000  0.000  0.000  0.000  0.000  0.000  0.000  0.000  0.023
tot    0.187  0.000  0.488  0.000  0.000  0.000  0.007  0.000  0.000  0.001  0.000  0.000  0.000  0.000  0.000  0.000  0.682
```

The filled states of r²SCAN, per eV and atom, summed from VASP's projections with a Gaussian of standard deviation 0.15 eV, and the two spectra in barns per eV and atom, are below. Rows with next to no filled states are left out.

| Binding energy (eV) | Sn s | Sn p | Sn d | I s | I p | I d | At 1.5 keV | At 6 keV |
| --- | --- | --- | --- | --- | --- | --- | --- | --- |
| -0.2 | 0.002 | 0.000 | 0.000 | 0.000 | 0.006 | 0.000 | 57.3 | 2.95 |
| 0.0 | 0.024 | 0.001 | 0.000 | 0.001 | 0.068 | 0.000 | 189 | 9.7 |
| 0.2 | 0.099 | 0.003 | 0.001 | 0.002 | 0.286 | 0.001 | 394 | 20.3 |
| 0.4 | 0.155 | 0.004 | 0.001 | 0.003 | 0.450 | 0.003 | 546 | 28.1 |
| 0.6 | 0.148 | 0.004 | 0.002 | 0.002 | 0.424 | 0.003 | 528 | 27.1 |
| 0.8 | 0.082 | 0.002 | 0.001 | 0.002 | 0.226 | 0.002 | 381 | 19.5 |
| 1.0 | 0.028 | 0.001 | 0.001 | 0.001 | 0.086 | 0.001 | 294 | 14.4 |
| 1.2 | 0.009 | 0.002 | 0.003 | 0.001 | 0.204 | 0.000 | 441 | 20.5 |
| 1.4 | 0.002 | 0.007 | 0.011 | 0.002 | 0.696 | 0.000 | 785 | 35.9 |
| 1.6 | 0.004 | 0.016 | 0.015 | 0.004 | 1.035 | 0.001 | 1070 | 49 |
| 1.8 | 0.006 | 0.031 | 0.013 | 0.005 | 0.986 | 0.001 | 1130 | 51.7 |
| 2.0 | 0.007 | 0.040 | 0.010 | 0.005 | 0.830 | 0.002 | 1000 | 45.9 |
| 2.2 | 0.004 | 0.043 | 0.005 | 0.004 | 0.581 | 0.001 | 826 | 38.1 |
| 2.4 | 0.003 | 0.057 | 0.003 | 0.004 | 0.511 | 0.002 | 739 | 34.3 |
| 2.6 | 0.005 | 0.080 | 0.002 | 0.006 | 0.590 | 0.002 | 739 | 34.4 |
| 2.8 | 0.004 | 0.086 | 0.002 | 0.007 | 0.579 | 0.002 | 733 | 34.2 |
| 3.0 | 0.004 | 0.082 | 0.002 | 0.006 | 0.525 | 0.002 | 675 | 31.5 |
| 3.2 | 0.004 | 0.072 | 0.001 | 0.005 | 0.437 | 0.002 | 573 | 26.8 |
| 3.4 | 0.002 | 0.055 | 0.001 | 0.004 | 0.303 | 0.001 | 475 | 22.2 |
| 3.6 | 0.001 | 0.061 | 0.001 | 0.004 | 0.319 | 0.001 | 405 | 18.9 |
| 3.8 | 0.000 | 0.052 | 0.000 | 0.004 | 0.265 | 0.001 | 319 | 14.9 |
| 4.0 | 0.000 | 0.027 | 0.000 | 0.002 | 0.131 | 0.000 | 196 | 9.17 |
| 4.2 | 0.000 | 0.007 | 0.000 | 0.001 | 0.034 | 0.000 | 86 | 4.02 |
| 4.4 | 0.000 | 0.001 | 0.000 | 0.000 | 0.003 | 0.000 | 25.3 | 1.18 |
| 5.8 | 0.001 | 0.000 | 0.000 | 0.000 | 0.000 | 0.000 | 14.2 | 0.919 |
| 6.0 | 0.012 | 0.000 | 0.000 | 0.003 | 0.003 | 0.000 | 61.6 | 3.98 |
| 6.2 | 0.085 | 0.000 | 0.000 | 0.020 | 0.020 | 0.000 | 175 | 11.3 |
| 6.4 | 0.252 | 0.000 | 0.000 | 0.045 | 0.057 | 0.001 | 343 | 22.2 |
| 6.6 | 0.436 | 0.000 | 0.000 | 0.047 | 0.094 | 0.003 | 475 | 30.6 |
| 6.8 | 0.491 | 0.000 | 0.000 | 0.027 | 0.103 | 0.005 | 450 | 29 |
| 7.0 | 0.184 | 0.000 | 0.000 | 0.007 | 0.038 | 0.002 | 274 | 17.6 |
| 7.2 | 0.015 | 0.000 | 0.000 | 0.000 | 0.003 | 0.000 | 100 | 6.45 |
| 11.8 | 0.000 | 0.000 | 0.000 | 0.001 | 0.000 | 0.000 | 77.4 | 5.3 |
| 12.0 | 0.000 | 0.000 | 0.000 | 0.062 | 0.000 | 0.000 | 353 | 24.2 |
| 12.2 | 0.002 | 0.003 | 0.003 | 0.685 | 0.001 | 0.000 | 921 | 63.1 |
| 12.4 | 0.006 | 0.008 | 0.005 | 1.715 | 0.002 | 0.000 | 1420 | 97.2 |
| 12.6 | 0.013 | 0.008 | 0.002 | 1.342 | 0.002 | 0.000 | 1360 | 93.2 |
| 12.8 | 0.017 | 0.003 | 0.000 | 0.627 | 0.002 | 0.000 | 890 | 61.3 |
| 13.0 | 0.013 | 0.001 | 0.000 | 0.292 | 0.001 | 0.000 | 448 | 30.9 |
| 13.2 | 0.004 | 0.000 | 0.000 | 0.082 | 0.000 | 0.000 | 180 | 12.4 |
| 13.4 | 0.000 | 0.000 | 0.000 | 0.007 | 0.000 | 0.000 | 52.9 | 3.65 |
| 21.2 | 0.000 | 0.000 | 0.001 | 0.000 | 0.000 | 0.000 | 779 | 10.3 |
| 21.4 | 0.000 | 0.000 | 0.112 | 0.000 | 0.000 | 0.000 | 4140 | 54.6 |
| 21.6 | 0.000 | 0.000 | 2.350 | 0.000 | 0.000 | 0.000 | 11900 | 157 |
| 21.8 | 0.000 | 0.000 | 8.352 | 0.001 | 0.001 | 0.000 | 18500 | 244 |
| 22.0 | 0.000 | 0.000 | 5.028 | 0.001 | 0.000 | 0.000 | 15500 | 204 |
| 22.2 | 0.000 | 0.000 | 0.513 | 0.000 | 0.000 | 0.000 | 7020 | 92.5 |
| 22.4 | 0.000 | 0.000 | 0.009 | 0.000 | 0.000 | 0.000 | 1720 | 22.6 |

The peaks at 1.5 keV are below. A peak's place in LAK is the energy that has the same share of the electrons above it.

| Phase | Binding energy (eV) | In LAK (eV) | Height (b/eV per atom) | Made of |
| --- | --- | --- | --- | --- |
| SnI2 | 0.5 ± <0.1 | 0.5 | 560 | I p 76%, Sn s 22% |
| SnI2 | 1.7 ± <0.1 | 1.7 | 1130 | I p 93% |
| SnI2 | 6.7 ± 0.1 | 6.8 | 486 | Sn s 73%, I p 19% |
| SnI2 | 12.5 ± <0.1 | 12.5 | 1460 | I s 98% |
| SnI2 | 21.8 ± 0.3 | 22.1 | 18500 | Sn d 100% |

### Sn, a competing phase

In r²SCAN, on a 10×10×10 mesh, the Fermi level is at 3.4977 eV. The settings and the last cycles are below, and then, as a sample of VASP's projections, those of the highest filled band at the first k-point. The atoms are 2 Sn, in that order.

```
ENCUT = 500
ISMEAR = 0
SIGMA = 0.1
METAGGA = R2SCAN
LORBIT = 1
RWIGS = 1.39

       N       E                     dE             d eps       ncg     rms          rms(c)
DAV:   8    -0.495012796687E+02    0.39588E-05   -0.34033E-07  1600   0.249E-02    0.930E-04
DAV:   9    -0.495012812707E+02   -0.16020E-05   -0.21589E-07  1608   0.179E-02
   1 F= -.49501281E+02 E0= -.49501096E+02  d E =-.371187E-03

band    12 # energy    2.95002561 # occ.  2.00000000
ion      s     py     pz     px    dxy    dyz    dz2    dxz  x2-y2  fy3x2   fxyz   fyz2    fz3   fxz2   fzx2    fx3    tot
    1  0.392  0.000  0.000  0.000  0.000  0.000  0.000  0.000  0.000  0.000  0.005  0.000  0.000  0.000  0.000  0.000  0.397
    2  0.392  0.000  0.000  0.000  0.000  0.000  0.000  0.000  0.000  0.000  0.005  0.000  0.000  0.000  0.000  0.000  0.397
tot    0.784  0.000  0.000  0.000  0.000  0.000  0.000  0.000  0.000  0.000  0.011  0.000  0.000  0.000  0.000  0.000  0.795
```

In LAK, on a 10×10×10 mesh, the Fermi level is at 3.8303 eV. The settings and the last cycles are below, and then, as a sample of VASP's projections, those of the highest filled band at the first k-point. The atoms are 2 Sn, in that order.

```
ENCUT = 500
ISMEAR = 0
SIGMA = 0.1
METAGGA = LAK
LORBIT = 1
RWIGS = 1.39

       N       E                     dE             d eps       ncg     rms          rms(c)
DAV:  17     0.557990000529E+02    0.52699E-05   -0.84529E-07  1576   0.206E-02    0.133E-03
DAV:  18     0.557989981822E+02   -0.18707E-05   -0.49450E-07  1432   0.312E-02
   1 F= 0.55798998E+02 E0= 0.55799098E+02  d E =-.200495E-03

band    15 # energy    3.80499871 # occ.  1.27927256
ion      s     py     pz     px    dxy    dyz    dz2    dxz  x2-y2  fy3x2   fxyz   fyz2    fz3   fxz2   fzx2    fx3    tot
    1  0.000  0.141  0.104  0.000  0.009  0.000  0.000  0.013  0.000  0.000  0.000  0.000  0.001  0.000  0.000  0.000  0.268
    2  0.000  0.141  0.104  0.000  0.009  0.000  0.000  0.013  0.000  0.000  0.000  0.000  0.001  0.000  0.000  0.000  0.268
tot    0.000  0.283  0.207  0.000  0.018  0.000  0.000  0.025  0.000  0.001  0.000  0.001  0.001  0.000  0.000  0.000  0.536
```

The filled states of r²SCAN, per eV and atom, summed from VASP's projections with a Gaussian of standard deviation 0.15 eV, and the two spectra in barns per eV and atom, are below. Rows with next to no filled states are left out.

| Binding energy (eV) | Sn s | Sn p | Sn d | At 1.5 keV | At 6 keV |
| --- | --- | --- | --- | --- | --- |
| -0.2 | 0.000 | 0.002 | 0.000 | 10.1 | 0.38 |
| 0.0 | 0.001 | 0.017 | 0.001 | 26.7 | 1 |
| 0.2 | 0.000 | 0.041 | 0.003 | 49.3 | 1.86 |
| 0.4 | 0.001 | 0.055 | 0.004 | 74.9 | 2.86 |
| 0.6 | 0.002 | 0.077 | 0.005 | 110 | 4.24 |
| 0.8 | 0.003 | 0.124 | 0.008 | 162 | 6.31 |
| 1.0 | 0.004 | 0.192 | 0.011 | 223 | 8.76 |
| 1.2 | 0.004 | 0.239 | 0.012 | 279 | 11.1 |
| 1.4 | 0.007 | 0.276 | 0.013 | 326 | 13.1 |
| 1.6 | 0.012 | 0.309 | 0.014 | 369 | 15.1 |
| 1.8 | 0.028 | 0.353 | 0.015 | 401 | 16.6 |
| 2.0 | 0.027 | 0.348 | 0.014 | 403 | 16.8 |
| 2.2 | 0.012 | 0.323 | 0.011 | 389 | 16.2 |
| 2.4 | 0.012 | 0.340 | 0.010 | 382 | 16.1 |
| 2.6 | 0.024 | 0.341 | 0.010 | 372 | 15.8 |
| 2.8 | 0.032 | 0.281 | 0.009 | 345 | 14.9 |
| 3.0 | 0.037 | 0.245 | 0.008 | 317 | 13.9 |
| 3.2 | 0.037 | 0.260 | 0.007 | 286 | 12.6 |
| 3.4 | 0.024 | 0.213 | 0.005 | 221 | 9.77 |
| 3.6 | 0.013 | 0.081 | 0.002 | 135 | 6.08 |
| 3.8 | 0.020 | 0.017 | 0.001 | 78.5 | 3.87 |
| 4.0 | 0.053 | 0.021 | 0.002 | 64.4 | 3.5 |
| 4.2 | 0.035 | 0.014 | 0.002 | 63.2 | 3.54 |
| 4.4 | 0.048 | 0.018 | 0.002 | 64.1 | 3.62 |
| 4.6 | 0.046 | 0.017 | 0.002 | 65.1 | 3.69 |
| 4.8 | 0.034 | 0.013 | 0.001 | 73 | 4.16 |
| 5.0 | 0.073 | 0.026 | 0.003 | 95.1 | 5.45 |
| 5.2 | 0.095 | 0.032 | 0.003 | 112 | 6.42 |
| 5.4 | 0.073 | 0.025 | 0.003 | 114 | 6.58 |
| 5.6 | 0.075 | 0.025 | 0.002 | 126 | 7.33 |
| 5.8 | 0.123 | 0.038 | 0.004 | 158 | 9.23 |
| 6.0 | 0.148 | 0.045 | 0.004 | 192 | 11.3 |
| 6.2 | 0.157 | 0.049 | 0.004 | 225 | 13.3 |
| 6.4 | 0.197 | 0.060 | 0.005 | 264 | 15.6 |
| 6.6 | 0.269 | 0.073 | 0.007 | 279 | 16.6 |
| 6.8 | 0.184 | 0.044 | 0.005 | 246 | 14.7 |
| 7.0 | 0.147 | 0.029 | 0.004 | 202 | 12.1 |
| 7.2 | 0.167 | 0.030 | 0.004 | 161 | 9.78 |
| 7.4 | 0.070 | 0.012 | 0.002 | 115 | 6.97 |
| 7.6 | 0.057 | 0.009 | 0.001 | 84.9 | 5.2 |
| 7.8 | 0.075 | 0.011 | 0.002 | 82.7 | 5.11 |
| 8.0 | 0.059 | 0.007 | 0.001 | 104 | 6.44 |
| 8.2 | 0.146 | 0.016 | 0.003 | 147 | 9.16 |
| 8.4 | 0.179 | 0.019 | 0.004 | 188 | 11.8 |
| 8.6 | 0.186 | 0.017 | 0.003 | 224 | 14.1 |
| 8.8 | 0.263 | 0.022 | 0.005 | 258 | 16.4 |
| 9.0 | 0.258 | 0.019 | 0.004 | 279 | 17.8 |
| 9.2 | 0.283 | 0.019 | 0.004 | 282 | 18.1 |
| 9.4 | 0.270 | 0.017 | 0.004 | 259 | 16.7 |
| 9.6 | 0.191 | 0.011 | 0.002 | 219 | 14.2 |
| 9.8 | 0.186 | 0.009 | 0.002 | 183 | 12 |
| 10.0 | 0.148 | 0.006 | 0.001 | 154 | 10.2 |
| 10.2 | 0.129 | 0.004 | 0.001 | 129 | 8.55 |
| 10.4 | 0.110 | 0.003 | 0.001 | 105 | 7.02 |
| 10.6 | 0.083 | 0.002 | 0.000 | 78.9 | 5.31 |
| 10.8 | 0.054 | 0.001 | 0.000 | 50.7 | 3.42 |
| 11.0 | 0.018 | 0.000 | 0.000 | 25 | 1.69 |
| 11.2 | 0.002 | 0.000 | 0.000 | 8.49 | 0.577 |
| 21.4 | 0.000 | 0.000 | 0.007 | 1610 | 21.3 |
| 21.6 | 0.000 | 0.000 | 0.402 | 7700 | 101 |
| 21.8 | 0.001 | 0.001 | 4.525 | 21900 | 288 |
| 22.0 | 0.003 | 0.003 | 13.008 | 38800 | 511 |
| 22.2 | 0.005 | 0.003 | 15.517 | 45500 | 599 |
| 22.4 | 0.003 | 0.005 | 11.475 | 36300 | 478 |
| 22.6 | 0.001 | 0.002 | 3.790 | 19400 | 256 |
| 22.8 | 0.000 | 0.000 | 0.312 | 6590 | 86.9 |
| 23.0 | 0.000 | 0.000 | 0.005 | 1340 | 17.7 |

The peaks at 1.5 keV are below. A peak's place in LAK is the energy that has the same share of the electrons above it.

| Phase | Binding energy (eV) | In LAK (eV) | Height (b/eV per atom) | Made of |
| --- | --- | --- | --- | --- |
| Sn | 1.9 ± <0.1 | 1.9 | 406 | Sn p 82%, Sn d 12% |
| Sn | 6.6 ± 0.1 | 6.7 | 279 | Sn s 72%, Sn p 21% |
| Sn | 9.1 ± 0.1 | 9.2 | 283 | Sn s 88% |
| Sn | 22.2 ± 0.2 | 22.4 | 45500 | Sn d 100% |

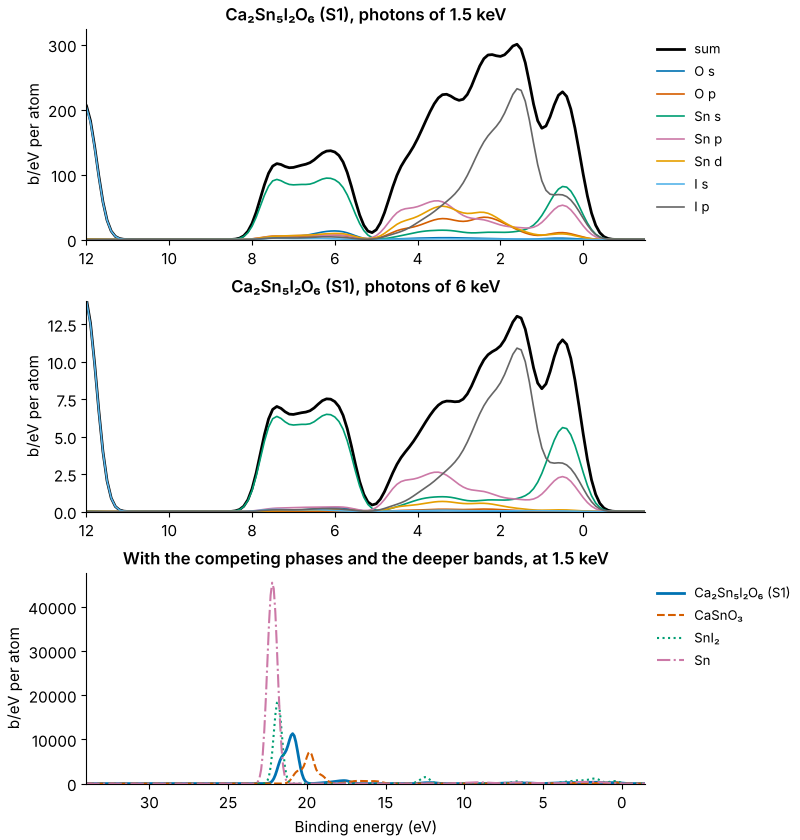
The valence photoemission of Ca2Sn5I2O6 (S1) in r²SCAN without spin–orbit coupling, by orbital at two photon energies, and beside its competing phases. Each crystal's energies are counted from its own valence top, or Fermi level if it has no gap, and lines are drawn 0.6 eV wide. The first two panels are scaled to the upper band, so a deeper peak may run off them.

Each is the whole time from the start to the converged result. Like runs can differ several times over from one machine to another.

```
```

## X-ray absorption at the K edges of Ca2Sn5I2O6, polymorph S1

At a K edge an X-ray lifts a 1s electron into the empty states that have p character at the same atom. The edge's place follows the atom's charge, and its shape the neighbours' arrangement, so it is a fingerprint of the site that needs no long-range order. An electron-loss spectrum at small angles has the same shape.

The hole pulls those states down, so it is put in. For each absorbing site a supercell is converged in r²SCAN at a cutoff of 450 eV, with the atoms held and one electron taken from that atom's 1s shell. With that density held, many more bands are found on a mesh at least as fine, and VASP sums the dipole transitions into the imaginary permittivity ε₂. It prints that multiplied by the factor CH_AMPLIFICATION, and the cross-section is σ = ωε₂V/c, with V the supercell's volume.

A transition's energy is the cost of making the hole, plus the empty level's own energy, which in a metal is counted from the Fermi level. That holds a constant of the absorber's PAW file, so only differences between crystals have meaning. The absorbing atom can have a fuller PAW file than the others, with its hole or without, so one supercell's energy and count of electrons can differ from one absorbing element to the next. The holes are made on sites that are picked to differ in the ground state's core levels and in neighbours, and each stands for the sites that are most like it in both. Quadrupole transitions, spin–orbit coupling, vibrations, multiplets and the hole's lifetime are left out.

Polymorph S1 has the space group P-1 and 30 atoms in its cell. Taken as metals: Sn.

For reference, CaSnO3, SnI2 and Sn are relaxed in the same way and put through the same calculation. They made up the lowest mixture of competing phases at 0 K in the learned potential of the structure search. DFT may favour another mixture, so a sample that split could hold other phases, with other spectra.

### Ca2Sn5I2O6, polymorph S1

Within 0.02 Å its space group is P-1, and its cell of 30 atoms has these vectors in Å, which fix x, y and z: a₁ = (8.3015, 0.0041, -0.0012); a₂ = (3.9701, 8.7353, -0.0386); a₃ = (1.1312, 3.1638, 9.7334). Each atom's number in VASP's tables for this cell (a supercell has its own), its site and its fractional coordinates are:

(This output is printed above, under “Field gradients at the nuclei of Ca2Sn5I2O6, polymorph S1”.)

(This table is printed above, under “NMR shieldings of Ca2Sn5I2O6, polymorph S1”.)

Its holes are made in a supercell of 60 atoms, in which a hole's images lie at least 9.7 Å away. The electron leaves the cell, whose charge a uniform background cancels.

With this electronic permittivity, from r²SCAN for independent particles, the images' energy is 0.331 eV.

(This output is printed above, under “Core-level photoemission of Ca2Sn5I2O6, polymorph S1”.)

A hole in O3's 1s shell, on a 3×2×2 mesh. The settings with the hole are below, and then the last cycles without it and with it.

(This output is printed above, under “Core-level photoemission of Ca2Sn5I2O6, polymorph S1”.)

The transitions use 976 bands on a 3×3×2 mesh, and are amplified 10000 times. These are VASP's rows round the strongest, with the energy in eV on its own scale and ε₂ along xx, yy and zz, cut of the off-diagonal columns, which aren't used:

```
    524.718825877645      0.286666151518      0.449554568913      0.176108823269
    524.739444677159      0.337881193537      0.534211284249      0.210544561743
    524.760063476672      0.353019612687      0.623424511375      0.240501764547
    524.780682276186      0.332453485927      0.724464954540      0.271114810311
    524.801301075699      0.292520930526      0.835518165532      0.323242123334
    524.821919875213      0.262623330401      0.901250035578      0.390975774674
    524.842538674726      0.271396872948      0.862616798914      0.438586558990
    524.863157474240      0.321528271136      0.744131316962      0.450333435638
    524.883776273753      0.378330697054      0.623964843765      0.446872454635
    524.904395073267      0.395335358122      0.534888503485      0.441491414233
    524.925013872780      0.363109624776      0.458759409886      0.421008393457
    524.945632672294      0.323900043682      0.390335201185      0.385365093537
    524.966251471807      0.324895829575      0.349438296305      0.366018764323
```

In the strongest row the mean of xx, yy and zz is 0.524, so before any further broadening σ = 524.8 eV × (0.524/10000) × 1413 Å³/(ħc = 1973.3 eV Å) = 1.97 Mb, as 1 Å² is 100 Mb. The table's scale differs from the bands' by a constant, and on theirs that row is at 10.14 eV.

With the PAW file's arbitrary constant, the hole changes the energy by (-1125.863) − (-995.849) = -130.014 eV, and the lowest empty level is at 4.327 eV. So on the scale with that constant, which isn't the photon's energy, the transitions begin at -125.687 eV. This site stands for O1, O2, O3.

A hole in O4's 1s shell, on a 3×2×2 mesh. The settings with the hole are below, and then the last cycles without it and with it.

(This output is printed above, under “Core-level photoemission of Ca2Sn5I2O6, polymorph S1”.)

The transitions use 976 bands on a 3×3×2 mesh, and are amplified 10000 times. These are VASP's rows round the strongest, with the energy in eV on its own scale and ε₂ along xx, yy and zz, cut of the off-diagonal columns, which aren't used:

```
    524.562452245336      0.281034176130      0.119847550496      0.609767295174
    524.583046230063      0.345218527749      0.132104781485      0.668124654566
    524.603640214790      0.443821012895      0.149720799164      0.711297120847
    524.624234199517      0.545818750432      0.158522078860      0.706699744917
    524.644828184244      0.637099059439      0.154636052042      0.666055493697
    524.665422168971      0.734671384210      0.148410807055      0.612596571584
    524.686016153698      0.838047287946      0.150345092455      0.545069119630
    524.706610138425      0.896109760398      0.158643304830      0.461725334828
    524.727204123152      0.857128254804      0.162381754876      0.389137076644
    524.747798107879      0.749243507309      0.156063411322      0.364608661714
    524.768392092606      0.666509151104      0.148042073878      0.398781327662
    524.788986077333      0.655552523002      0.149084734116      0.455473841454
    524.809580062060      0.663078947328      0.156933591053      0.473388672575
```

In the strongest row the mean of xx, yy and zz is 0.511, so before any further broadening σ = 524.7 eV × (0.511/10000) × 1413 Å³/(ħc = 1973.3 eV Å) = 1.92 Mb, as 1 Å² is 100 Mb. The table's scale differs from the bands' by a constant, and on theirs that row is at 9.98 eV.

With the PAW file's arbitrary constant, the hole changes the energy by (-1126.108) − (-995.848) = -130.260 eV, and the lowest empty level is at 4.325 eV. So on the scale with that constant, which isn't the photon's energy, the transitions begin at -125.934 eV. This site stands for O4.

A hole in O5's 1s shell, on a 3×2×2 mesh. The settings with the hole are below, and then the last cycles without it and with it.

(This output is printed above, under “Core-level photoemission of Ca2Sn5I2O6, polymorph S1”.)

The transitions use 976 bands on a 3×3×2 mesh, and are amplified 10000 times. These are VASP's rows round the strongest, with the energy in eV on its own scale and ε₂ along xx, yy and zz, cut of the off-diagonal columns, which aren't used:

```
    524.936263939099      0.309170236869      0.147395440069      0.514231700429
    524.956872722736      0.276266805639      0.135737932706      0.622125414638
    524.977481506374      0.245889044346      0.127498894521      0.727825575802
    524.998090290011      0.234044504896      0.126119796017      0.857480876645
    525.018699073649      0.253891108076      0.132432308130      1.047379058716
    525.039307857286      0.298647090824      0.146649516689      1.271544150488
    525.059916640924      0.336572402091      0.164322345664      1.422711314441
    525.080525424561      0.339864925778      0.179800206960      1.394488643086
    525.101134208199      0.313456670458      0.198045519868      1.184526864926
    525.121742991836      0.284396136638      0.228829916724      0.904454596493
    525.142351775474      0.267469323828      0.265102317914      0.677794514261
    525.162960559111      0.253041551765      0.281431055422      0.546241535564
    525.183569342749      0.229469425038      0.259330823014      0.490172522143
```

In the strongest row the mean of xx, yy and zz is 0.641, so before any further broadening σ = 525.1 eV × (0.641/10000) × 1413 Å³/(ħc = 1973.3 eV Å) = 2.41 Mb, as 1 Å² is 100 Mb. The table's scale differs from the bands' by a constant, and on theirs that row is at 10.36 eV.

With the PAW file's arbitrary constant, the hole changes the energy by (-1125.611) − (-995.850) = -129.761 eV, and the lowest empty level is at 4.285 eV. So on the scale with that constant, which isn't the photon's energy, the transitions begin at -125.476 eV. This site stands for O5.

A hole in O6's 1s shell, on a 3×2×2 mesh. The settings with the hole are below, and then the last cycles without it and with it.

(This output is printed above, under “Core-level photoemission of Ca2Sn5I2O6, polymorph S1”.)

The transitions use 976 bands on a 3×3×2 mesh, and are amplified 10000 times. These are VASP's rows round the strongest, with the energy in eV on its own scale and ε₂ along xx, yy and zz, cut of the off-diagonal columns, which aren't used:

```
    518.690884226537      0.009436193139      0.001582631276      0.006491449315
    518.711469719670      0.047064792155      0.007903237526      0.032433472964
    518.732055212802      0.169516275359      0.028530404714      0.117050629681
    518.752640705934      0.442475369322      0.074752689928      0.306227353278
    518.773226199066      0.840708886451      0.142852440491      0.583352252616
    518.793811692198      1.168747929344      0.200220821620      0.813343158287
    518.814397185331      1.195390301706      0.206994565518      0.834543582087
    518.834982678463      0.904162149656      0.158619340206      0.633356649996
    518.855568171595      0.507672383381      0.090368093902      0.356829756063
    518.876153664727      0.211935922763      0.038292044700      0.149450538928
    518.896739157859      0.065711384550      0.012039804325      0.046475564056
    518.917324650992      0.015079579092      0.002796452554      0.010693004745
    518.937910144124      0.002548423513      0.000477146743      0.001811055437
```

In the strongest row the mean of xx, yy and zz is 0.746, so before any further broadening σ = 518.8 eV × (0.746/10000) × 1413 Å³/(ħc = 1973.3 eV Å) = 2.77 Mb, as 1 Å² is 100 Mb. The table's scale differs from the bands' by a constant, and on theirs that row is at 4.11 eV.

With the PAW file's arbitrary constant, the hole changes the energy by (-1125.682) − (-995.852) = -129.830 eV, and the lowest empty level is at 4.090 eV. So on the scale with that constant, which isn't the photon's energy, the transitions begin at -125.740 eV. This site stands for O6.

A hole in Ca1's 1s shell, on a 3×2×2 mesh. The settings with the hole are below, and then the last cycles without it and with it.

```
ENCUT = 450
LREAL = Auto
NBANDS = 182
ISMEAR = 0
SIGMA = 0.03
NELECT = 346.0
METAGGA = R2SCAN
ICORELEVEL = 2
CLNT = 2
CLN = 1
CLL = 0
CLZ = 1

       N       E                     dE             d eps       ncg     rms          rms(c)
DAV:   9    -0.100083305055E+04    0.33743E-04   -0.18212E-03  3576   0.133E-01    0.460E-02
DAV:  10    -0.100083307979E+04   -0.29243E-04   -0.22402E-04  2440   0.639E-02
   1 F= -.10008331E+04 E0= -.10008331E+04  d E =-.365614E-17
the core state eigenenergies are
  25-  1s  -3979.4151  2s   -416.1626  2p   -336.9047

       N       E                     dE             d eps       ncg     rms          rms(c)
DAV:  17    -0.104532003599E+04    0.11327E-03   -0.59838E-04  3736   0.102E-01    0.860E-02
DAV:  18    -0.104532004912E+04   -0.13129E-04   -0.30731E-04  2792   0.522E-02
   1 F= -.10453200E+04 E0= -.10453200E+04  d E =-.119788E-38
```

The transitions use 976 bands on a 3×3×2 mesh, and are amplified 600000 times. These are VASP's rows round the strongest, with the energy in eV on its own scale and ε₂ along xx, yy and zz, cut of the off-diagonal columns, which aren't used:

```
   3963.051609781318      0.243681445888      0.248740701708      0.159942745646
   3963.076748736602      0.236411599801      0.243307640922      0.177609330177
   3963.101887691886      0.255025991590      0.215516924502      0.188925951134
   3963.127026647169      0.296712508307      0.184228389940      0.184478591028
   3963.152165602453      0.359310091115      0.181081541482      0.189865871302
   3963.177304557737      0.424489885333      0.211006944132      0.219843262577
   3963.202443513020      0.448498393059      0.240656092334      0.263066458936
   3963.227582468304      0.412895082947      0.239308441688      0.297318839110
   3963.252721423587      0.344829273350      0.215679215840      0.287478904240
   3963.277860378871      0.280303779938      0.205964831804      0.224114845061
   3963.302999334154      0.253339236942      0.221838448963      0.159577882227
   3963.328138289438      0.275116164091      0.242539615287      0.150025600890
   3963.353277244722      0.291798590505      0.243494153459      0.183593223291
```

In the strongest row the mean of xx, yy and zz is 0.317, so before any further broadening σ = 3963.2 eV × (0.317/600000) × 1413 Å³/(ħc = 1973.3 eV Å) = 0.15 Mb, as 1 Å² is 100 Mb. The table's scale differs from the bands' by a constant, and on theirs that row is at 16.06 eV.

With the PAW file's arbitrary constant, the hole changes the energy by (-1045.320) − (-1000.833) = -44.487 eV, and the lowest empty level is at 4.180 eV. So on the scale with that constant, which isn't the photon's energy, the transitions begin at -40.307 eV. This site stands for Ca1.

A hole in Ca2's 1s shell, on a 3×2×2 mesh. The settings with the hole are below, and then the last cycles without it and with it.

```
ENCUT = 450
LREAL = Auto
NBANDS = 182
ISMEAR = 0
SIGMA = 0.03
NELECT = 346.0
METAGGA = R2SCAN
ICORELEVEL = 2
CLNT = 2
CLN = 1
CLL = 0
CLZ = 1

       N       E                     dE             d eps       ncg     rms          rms(c)
DAV:   9    -0.100083986802E+04    0.10589E-03   -0.13800E-03  3432   0.121E-01    0.463E-02
DAV:  10    -0.100083991262E+04   -0.44597E-04   -0.39415E-04  2832   0.685E-02
   1 F= -.10008399E+04 E0= -.10008399E+04  d E =-.109738E-27
the core state eigenenergies are
  25-  1s  -3979.5671  2s   -416.3273  2p   -337.0678

       N       E                     dE             d eps       ncg     rms          rms(c)
DAV:  16    -0.104532919489E+04    0.98622E-05   -0.18468E-03  4200   0.131E-01    0.252E-01
DAV:  17    -0.104532920295E+04   -0.80588E-05   -0.16139E-04  2320   0.507E-02
   1 F= -.10453292E+04 E0= -.10453292E+04  d E =-.647175E-44
```

The transitions use 976 bands on a 3×3×2 mesh, and are amplified 600000 times. These are VASP's rows round the strongest, with the energy in eV on its own scale and ε₂ along xx, yy and zz, cut of the off-diagonal columns, which aren't used:

```
   3956.450980514491      0.067721625058      0.511611713586      0.025311314603
   3956.476113893423      0.073198601982      0.584412540467      0.025213047988
   3956.501247272355      0.063543542233      0.575783672692      0.025293811162
   3956.526380651288      0.047303877888      0.572661397394      0.024460070255
   3956.551514030220      0.040092861121      0.670216025328      0.022483651433
   3956.576647409152      0.044704620919      0.802588683600      0.021073370999
   3956.601780788084      0.051119716943      0.815491252023      0.019853009144
   3956.626914167016      0.054419744813      0.662778599105      0.018375275476
   3956.652047545949      0.059035905907      0.463016386264      0.018153097615
   3956.677180924881      0.067886158605      0.346302102172      0.019284392999
   3956.702314303813      0.078296410001      0.327818423595      0.020374066871
   3956.727447682746      0.085606574379      0.351361813190      0.021070316834
   3956.752581061678      0.091341422836      0.366653054319      0.022747060992
```

In the strongest row the mean of xx, yy and zz is 0.295, so before any further broadening σ = 3956.6 eV × (0.295/600000) × 1413 Å³/(ħc = 1973.3 eV Å) = 0.14 Mb, as 1 Å² is 100 Mb. The table's scale differs from the bands' by a constant, and on theirs that row is at 9.46 eV.

With the PAW file's arbitrary constant, the hole changes the energy by (-1045.329) − (-1000.840) = -44.489 eV, and the lowest empty level is at 3.958 eV. So on the scale with that constant, which isn't the photon's energy, the transitions begin at -40.531 eV. This site stands for Ca2.

A hole in Ca3's 1s shell, on a 3×2×2 mesh. The settings with the hole are below, and then the last cycles without it and with it.

```
ENCUT = 450
LREAL = Auto
NBANDS = 182
ISMEAR = 0
SIGMA = 0.03
NELECT = 346.0
METAGGA = R2SCAN
ICORELEVEL = 2
CLNT = 2
CLN = 1
CLL = 0
CLZ = 1

       N       E                     dE             d eps       ncg     rms          rms(c)
DAV:   9    -0.100084152864E+04    0.73988E-04   -0.25703E-03  3696   0.151E-01    0.437E-02
DAV:  10    -0.100084156776E+04   -0.39126E-04   -0.32492E-04  2528   0.747E-02
   1 F= -.10008416E+04 E0= -.10008416E+04  d E =-.371766E-19
the core state eigenenergies are
  25-  1s  -3979.3476  2s   -416.1122  2p   -336.8522

       N       E                     dE             d eps       ncg     rms          rms(c)
DAV:  17    -0.104552006273E+04    0.15603E-05   -0.88029E-04  3688   0.868E-02    0.112E-01
DAV:  18    -0.104552003675E+04    0.25971E-04   -0.16354E-04  2096   0.684E-02
   1 F= -.10455200E+04 E0= -.10455200E+04  d E =-.154946E-35
```

The transitions use 976 bands on a 3×3×2 mesh, and are amplified 600000 times. These are VASP's rows round the strongest, with the energy in eV on its own scale and ε₂ along xx, yy and zz, cut of the off-diagonal columns, which aren't used:

```
   3957.687592144036      0.064372307982      0.478629900061      0.123565493105
   3957.712722720618      0.092826537759      0.508817639938      0.125738710675
   3957.737853297201      0.109953985365      0.546952772104      0.109287658456
   3957.762983873783      0.107172482852      0.567429143324      0.096500903828
   3957.788114450365      0.098653166673      0.632041663214      0.105350491331
   3957.813245026947      0.104929202183      0.742786030412      0.128955257910
   3957.838375603530      0.122165615883      0.797848134288      0.143742885879
   3957.863506180112      0.125396698715      0.741837287397      0.132190639316
   3957.888636756694      0.108133954565      0.620635637074      0.105577603671
   3957.913767333276      0.095344890243      0.499676939615      0.091255932180
   3957.938897909858      0.105152190777      0.415195074629      0.095944911514
   3957.964028486441      0.121000596199      0.369080883261      0.100135345738
   3957.989159063023      0.123252592715      0.344890119511      0.094544535080
```

In the strongest row the mean of xx, yy and zz is 0.355, so before any further broadening σ = 3957.8 eV × (0.355/600000) × 1413 Å³/(ħc = 1973.3 eV Å) = 0.168 Mb, as 1 Å² is 100 Mb. The table's scale differs from the bands' by a constant, and on theirs that row is at 10.69 eV.

With the PAW file's arbitrary constant, the hole changes the energy by (-1045.520) − (-1000.842) = -44.678 eV, and the lowest empty level is at 3.914 eV. So on the scale with that constant, which isn't the photon's energy, the transitions begin at -40.764 eV. This site stands for Ca3.

A hole in Sn1's 1s shell, on a 3×2×2 mesh. The settings with the hole are below, and then the last cycles without it and with it.

```
ENCUT = 450
LREAL = Auto
NBANDS = 186
ISMEAR = 0
SIGMA = 0.03
NELECT = 354.0
METAGGA = R2SCAN
ICORELEVEL = 2
CLNT = 3
CLN = 1
CLL = 0
CLZ = 1

       N       E                     dE             d eps       ncg     rms          rms(c)
DAV:   9    -0.995820361050E+03    0.60488E-04   -0.47572E-04  3728   0.120E-01    0.453E-02
DAV:  10    -0.995820356643E+03    0.44068E-05   -0.98993E-05  1776   0.704E-02
   1 F= -.99582036E+03 E0= -.99582036E+03  d E =-.100528E-12
the core state eigenenergies are
  33-  1s -29117.7330  2s  -4414.4181  2p  -3968.2280  3s   -856.6361  3p   -709.6118
       3d   -483.3409  4s   -133.9086  4p    -88.9973

       N       E                     dE             d eps       ncg     rms          rms(c)
DAV:  13    -0.740558225040E+03   -0.12460E-04   -0.12790E-03  4448   0.120E-01    0.468E-02
DAV:  14    -0.740558180569E+03    0.44471E-04   -0.93904E-05  1880   0.796E-02
   1 F= -.74055818E+03 E0= -.74055818E+03  d E =-.102570E-14
```

The transitions use 976 bands on a 3×3×2 mesh, and are amplified 3e+07 times. These are VASP's rows round the strongest, with the energy in eV on its own scale and ε₂ along xx, yy and zz, cut of the off-diagonal columns, which aren't used:

```
  29011.319164301785      0.005299900570      0.000669577252      0.001911882541
  29011.343929459490      0.054986966211      0.006848711769      0.020003103259
  29011.368694617191      0.353248920962      0.043386782460      0.129593741070
  29011.393459774896      1.407504841391      0.170558327966      0.520788228747
  29011.418224932597      3.488675183919      0.417141462609      1.302921243348
  29011.442990090301      5.424279428860      0.638155330334      2.053191589250
  29011.467755248003      5.444724564518      0.621309883149      2.126711208709
  29011.492520405707      3.869118931265      0.412670940496      1.669863851683
  29011.517285563408      2.370987029174      0.247646197918      1.361811010340
  29011.542050721113      1.449296171778      0.244670775368      1.471537147944
  29011.566815878814      0.845305807773      0.387047876080      1.905672544140
  29011.591581036519      0.506515939577      0.586118708019      2.412897988980
  29011.616346194220      0.364985451348      0.696148662617      2.613532051627
```

In the strongest row the mean of xx, yy and zz is 2.73, so before any further broadening σ = 29011.5 eV × (2.73/3e+07) × 1413 Å³/(ħc = 1973.3 eV Å) = 0.189 Mb, as 1 Å² is 100 Mb. The table's scale differs from the bands' by a constant, and on theirs that row is at 4.06 eV.

With the PAW file's arbitrary constant, the hole changes the energy by (-740.558) − (-995.820) = 255.262 eV, and the lowest empty level is at 4.041 eV. So on the scale with that constant, which isn't the photon's energy, the transitions begin at 259.303 eV. This site stands for Sn1.

A hole in Sn2's 1s shell, on a 3×2×2 mesh. The settings with the hole are below, and then the last cycles without it and with it.

```
ENCUT = 450
LREAL = Auto
NBANDS = 186
ISMEAR = 0
SIGMA = 0.03
NELECT = 354.0
METAGGA = R2SCAN
ICORELEVEL = 2
CLNT = 3
CLN = 1
CLL = 0
CLZ = 1

       N       E                     dE             d eps       ncg     rms          rms(c)
DAV:   9    -0.995829651808E+03    0.69071E-04   -0.34136E-04  3112   0.120E-01    0.429E-02
DAV:  10    -0.995829660829E+03   -0.90216E-05   -0.27715E-04  2280   0.950E-02
   1 F= -.99582966E+03 E0= -.99582966E+03  d E =-.123372E-11
the core state eigenenergies are
  33-  1s -29117.3363  2s  -4414.0259  2p  -3967.8361  3s   -856.2371  3p   -709.2128
       3d   -482.9426  4s   -133.5000  4p    -88.5889

       N       E                     dE             d eps       ncg     rms          rms(c)
DAV:  13    -0.740675443292E+03    0.12856E-04   -0.83016E-04  4136   0.114E-01    0.403E-02
DAV:  14    -0.740675431175E+03    0.12117E-04   -0.18337E-04  2072   0.770E-02
   1 F= -.74067543E+03 E0= -.74067543E+03  d E =-.288025E-20
```

The transitions use 976 bands on a 3×3×2 mesh, and are amplified 3e+07 times. These are VASP's rows round the strongest, with the energy in eV on its own scale and ε₂ along xx, yy and zz, cut of the off-diagonal columns, which aren't used:

```
  29011.425157766233      0.082892792548      0.001544877183      0.021052742138
  29011.449923827640      0.405240022173      0.007567032356      0.103053493975
  29011.474689889044      1.285183767852      0.023987155677      0.327237399117
  29011.499455950448      2.805110830534      0.051924561119      0.713901444754
  29011.524222011856      4.568497074206      0.082482636770      1.154943790893
  29011.548988073260      5.915605070724      0.101956919984      1.467497460392
  29011.573754134668      6.267464895113      0.101757638458      1.502342682908
  29011.598520196072      5.626072858230      0.086932920422      1.291832295562
  29011.623286257476      4.350766566520      0.066163882593      0.967578899017
  29011.648052318884      2.686554177741      0.041243951502      0.590940403712
  29011.672818380288      1.180074641164      0.018371143354      0.259907250043
  29011.697584441692      0.341433026411      0.005434049566      0.075653091398
  29011.722350503100      0.063218034289      0.001986806656      0.015653074086
```

In the strongest row the mean of xx, yy and zz is 2.62, so before any further broadening σ = 29011.6 eV × (2.62/3e+07) × 1413 Å³/(ħc = 1973.3 eV Å) = 0.182 Mb, as 1 Å² is 100 Mb. The table's scale differs from the bands' by a constant, and on theirs that row is at 4.17 eV.

With the PAW file's arbitrary constant, the hole changes the energy by (-740.675) − (-995.830) = 255.154 eV, and the lowest empty level is at 4.110 eV. So on the scale with that constant, which isn't the photon's energy, the transitions begin at 259.265 eV. This site stands for Sn2.

A hole in Sn4's 1s shell, on a 3×2×2 mesh. The settings with the hole are below, and then the last cycles without it and with it.

```
ENCUT = 450
LREAL = Auto
NBANDS = 186
ISMEAR = 0
SIGMA = 0.03
NELECT = 354.0
METAGGA = R2SCAN
ICORELEVEL = 2
CLNT = 3
CLN = 1
CLL = 0
CLZ = 1

       N       E                     dE             d eps       ncg     rms          rms(c)
DAV:  10    -0.995866753474E+03   -0.40916E-04   -0.69526E-04  3832   0.111E-01    0.422E-02
DAV:  11    -0.995866697039E+03    0.56435E-04   -0.62906E-05  1728   0.702E-02
   1 F= -.99586670E+03 E0= -.99586670E+03  d E =-.168736E-15
the core state eigenenergies are
  33-  1s -29118.3798  2s  -4415.0809  2p  -3968.8923  3s   -857.2708  3p   -710.2467
       3d   -483.9790  4s   -134.4974  4p    -89.5844

       N       E                     dE             d eps       ncg     rms          rms(c)
DAV:  14    -0.740151134824E+03    0.17082E-03   -0.91895E-04  4304   0.126E-01    0.389E-02
DAV:  15    -0.740151140367E+03   -0.55434E-05   -0.21123E-04  2272   0.565E-02
   1 F= -.74015114E+03 E0= -.74015114E+03  d E =-.374160E-26
```

The transitions use 976 bands on a 3×3×2 mesh, and are amplified 3e+07 times. These are VASP's rows round the strongest, with the energy in eV on its own scale and ε₂ along xx, yy and zz, cut of the off-diagonal columns, which aren't used:

```
  29010.514692515571      0.000137142005      0.000140542855      0.002277349407
  29010.539456937448      0.001897140185      0.001949579666      0.031602117347
  29010.564221359327      0.016468563297      0.016969064096      0.275106912313
  29010.588985781204      0.089978490961      0.092964453066      1.507121532293
  29010.613750203080      0.310208232543      0.321451710095      5.210104195022
  29010.638514624956      0.676121945024      0.703073624120     11.389656787468
  29010.663279046832      0.932725953671      0.974102061067     15.765639235385
  29010.688043468712      0.814732185559      0.855498572602     13.824647501267
  29010.712807890588      0.450495311509      0.476217322825      7.677145225498
  29010.737572312464      0.157550350964      0.167886724675      2.697228254276
  29010.762336734340      0.034804932148      0.037431392337      0.598608514396
  29010.787101156220      0.004848680265      0.005267613195      0.083758664433
  29010.811865578096      0.000425098672      0.000466776731      0.007372206133
```

In the strongest row the mean of xx, yy and zz is 5.89, so before any further broadening σ = 29010.7 eV × (5.89/3e+07) × 1413 Å³/(ħc = 1973.3 eV Å) = 0.408 Mb, as 1 Å² is 100 Mb. The table's scale differs from the bands' by a constant, and on theirs that row is at 3.26 eV.

With the PAW file's arbitrary constant, the hole changes the energy by (-740.151) − (-995.867) = 255.716 eV, and the lowest empty level is at 3.249 eV. So on the scale with that constant, which isn't the photon's energy, the transitions begin at 258.965 eV. This site stands for Sn4.

A hole in Sn5's 1s shell, on a 3×2×2 mesh. The settings with the hole are below, and then the last cycles without it and with it.

```
ENCUT = 450
LREAL = Auto
NBANDS = 186
ISMEAR = 0
SIGMA = 0.03
NELECT = 354.0
METAGGA = R2SCAN
ICORELEVEL = 2
CLNT = 3
CLN = 1
CLL = 0
CLZ = 1

       N       E                     dE             d eps       ncg     rms          rms(c)
DAV:   8    -0.995829473545E+03   -0.24950E-04   -0.74252E-04  4320   0.120E-01    0.663E-02
DAV:   9    -0.995829432781E+03    0.40764E-04   -0.26070E-04  2608   0.967E-02
   1 F= -.99582943E+03 E0= -.99582943E+03  d E =-.808432E-17
the core state eigenenergies are
  33-  1s -29117.6844  2s  -4414.3784  2p  -3968.1889  3s   -856.5850  3p   -709.5608
       3d   -483.2911  4s   -133.8411  4p    -88.9302

       N       E                     dE             d eps       ncg     rms          rms(c)
DAV:  13    -0.740390347117E+03   -0.21221E-03   -0.25087E-03  4816   0.170E-01    0.718E-02
DAV:  14    -0.740390323342E+03    0.23775E-04   -0.11542E-04  2000   0.916E-02
   1 F= -.74039032E+03 E0= -.74039032E+03  d E =-.341881E-13
```

The transitions use 976 bands on a 3×3×2 mesh, and are amplified 3e+07 times. These are VASP's rows round the strongest, with the energy in eV on its own scale and ε₂ along xx, yy and zz, cut of the off-diagonal columns, which aren't used:

```
  29011.089458496015      0.004413916142      0.010292488771      0.001307457388
  29011.114228030809      0.041945050868      0.097289299010      0.012329318468
  29011.138997565602      0.248407338912      0.571932740341      0.072369974797
  29011.163767100395      0.925170980379      2.106048277300      0.266564814463
  29011.188536635189      2.203562933950      4.922382424946      0.625382761774
  29011.213306169982      3.453024328255      7.474946069218      0.959001767054
  29011.238075704776      3.701787045525      7.641864371404      0.998172512003
  29011.262845239569      2.810834444009      5.469661115788      0.732482468270
  29011.287614774363      1.520698004976      2.795589464706      0.384175616269
  29011.312384309160      0.569859607514      1.004090328415      0.140817920594
  29011.337153843953      0.141978739713      0.243741167016      0.034630577217
  29011.361923378747      0.022747976202      0.038506275663      0.005511286830
  29011.386692913540      0.002295711309      0.003858599112      0.000554447831
```

In the strongest row the mean of xx, yy and zz is 4.11, so before any further broadening σ = 29011.2 eV × (4.11/3e+07) × 1413 Å³/(ħc = 1973.3 eV Å) = 0.285 Mb, as 1 Å² is 100 Mb. The table's scale differs from the bands' by a constant, and on theirs that row is at 3.83 eV.

With the PAW file's arbitrary constant, the hole changes the energy by (-740.390) − (-995.829) = 255.439 eV, and the lowest empty level is at 3.807 eV. So on the scale with that constant, which isn't the photon's energy, the transitions begin at 259.246 eV. This site stands for Sn3, Sn5.

A hole in I1's 1s shell, on a 3×2×2 mesh. The settings with the hole are below, and then the last cycles without it and with it.

```
ENCUT = 450
LREAL = Auto
NBANDS = 181
ISMEAR = 0
SIGMA = 0.03
METAGGA = R2SCAN
ICORELEVEL = 2
CLNT = 4
CLN = 1
CLL = 0
CLZ = 1
NELECT = 344.0

       N       E                     dE             d eps       ncg     rms          rms(c)
DAV:   7    -0.995862325587E+03    0.10870E-03   -0.28110E-03  4368   0.200E-01    0.154E-01
DAV:   8    -0.995862339386E+03   -0.13799E-04   -0.52531E-04  3448   0.752E-02
   1 F= -.99586234E+03 E0= -.99586234E+03  d E =-.319366E-22
the core state eigenenergies are
  53-  1s -33095.6830  2s  -5134.0097  2p  -4613.6600  3s  -1041.5337  3p   -871.7255
       3d   -617.6421  4s   -181.4448  4p   -127.6684  4d    -48.6142

       N       E                     dE             d eps       ncg     rms          rms(c)
DAV:  17    -0.409253610048E+03    0.75258E-04   -0.42772E-04  3072   0.754E-02    0.339E-02
DAV:  18    -0.409253610299E+03   -0.25124E-06   -0.34180E-04  2632   0.641E-02
   1 F= -.40925361E+03 E0= -.40925361E+03  d E =-.917503E-23
```

The transitions use 976 bands on a 3×3×2 mesh, and are amplified 4e+07 times. These are VASP's rows round the strongest, with the energy in eV on its own scale and ε₂ along xx, yy and zz, cut of the off-diagonal columns, which aren't used:

```
  32980.327047037259      0.000001236367      0.000075156803      0.001355019810
  32980.351733280462      0.000010373310      0.000679821216      0.012117519083
  32980.376419523673      0.000059710350      0.004227641815      0.074593625154
  32980.401105766876      0.000243465122      0.018232040440      0.319718686665
  32980.425792010079      0.000706805020      0.054039962535      0.946182417227
  32980.450478253289      0.001426294530      0.108169789928      1.896238848553
  32980.475164496493      0.001932539331      0.143936039157      2.526435495603
  32980.499850739696      0.001708370569      0.126083119291      2.211042980608
  32980.524536982906      0.000967116975      0.072339408810      1.263063914309
  32980.549223226109      0.000346829212      0.027095638379      0.469350939150
  32980.573909469320      0.000078321387      0.006599878879      0.113096334957
  32980.598595712523      0.000011101895      0.001039613462      0.017596578439
  32980.623281955726      0.000000986410      0.000105162156      0.001757853472
```

In the strongest row the mean of xx, yy and zz is 0.891, so before any further broadening σ = 32980.5 eV × (0.891/4e+07) × 1413 Å³/(ħc = 1973.3 eV Å) = 0.0526 Mb, as 1 Å² is 100 Mb. The table's scale differs from the bands' by a constant, and on theirs that row is at 3.99 eV.

With the PAW file's arbitrary constant, the hole changes the energy by (-409.254) − (-995.862) = 586.609 eV, and the lowest empty level is at 3.952 eV. So on the scale with that constant, which isn't the photon's energy, the transitions begin at 590.561 eV. This site stands for I1.

A hole in I2's 1s shell, on a 3×2×2 mesh. The settings with the hole are below, and then the last cycles without it and with it.

```
ENCUT = 450
LREAL = Auto
NBANDS = 181
ISMEAR = 0
SIGMA = 0.03
METAGGA = R2SCAN
ICORELEVEL = 2
CLNT = 4
CLN = 1
CLL = 0
CLZ = 1
NELECT = 344.0

       N       E                     dE             d eps       ncg     rms          rms(c)
DAV:   9    -0.995861560067E+03    0.10249E-03   -0.73340E-04  3480   0.995E-02    0.381E-02
DAV:  10    -0.995861596999E+03   -0.36932E-04   -0.38807E-04  2792   0.587E-02
   1 F= -.99586160E+03 E0= -.99586160E+03  d E =-.138662E-13
the core state eigenenergies are
  53-  1s -33095.2632  2s  -5133.5851  2p  -4613.2361  3s  -1041.1006  3p   -871.2926
       3d   -617.2099  4s   -180.9974  4p   -127.2195  4d    -48.1612

       N       E                     dE             d eps       ncg     rms          rms(c)
DAV:  18    -0.409815910693E+03    0.50201E-04   -0.80941E-04  3752   0.765E-02    0.471E-02
DAV:  19    -0.409815887783E+03    0.22910E-04   -0.87645E-05  1672   0.452E-02
   1 F= -.40981589E+03 E0= -.40981589E+03  d E =-.218334E-22
```

The transitions use 976 bands on a 3×3×2 mesh, and are amplified 4e+07 times. These are VASP's rows round the strongest, with the energy in eV on its own scale and ε₂ along xx, yy and zz, cut of the off-diagonal columns, which aren't used:

```
  32992.368783737264      0.147318092792      0.195644309646      0.113706407380
  32992.393467551439      0.135553717658      0.180274445652      0.110675456139
  32992.418151365608      0.139054204389      0.165101406940      0.126916041302
  32992.442835179776      0.154343298698      0.147713569316      0.149264413927
  32992.467518993952      0.181734276976      0.153740098898      0.170489578831
  32992.492202808120      0.213831173648      0.205068477996      0.182441844263
  32992.516886622296      0.237969585101      0.270297568065      0.174490672136
  32992.541570436464      0.243485238167      0.282744429472      0.149031406130
  32992.566254250640      0.224990947436      0.220920110522      0.116169587982
  32992.590938064808      0.192911850739      0.138922482801      0.088472191598
  32992.615621878977      0.171938064069      0.096091784463      0.082016179886
  32992.640305693152      0.172804577032      0.099352099782      0.100182325691
  32992.664989507321      0.178848681025      0.125235979535      0.131280363064
```

In the strongest row the mean of xx, yy and zz is 0.228, so before any further broadening σ = 32992.5 eV × (0.228/4e+07) × 1413 Å³/(ħc = 1973.3 eV Å) = 0.0134 Mb, as 1 Å² is 100 Mb. The table's scale differs from the bands' by a constant, and on theirs that row is at 16.03 eV.

With the PAW file's arbitrary constant, the hole changes the energy by (-409.816) − (-995.862) = 586.046 eV, and the lowest empty level is at 4.311 eV. So on the scale with that constant, which isn't the photon's energy, the transitions begin at 590.356 eV. This site stands for I2.

### CaSnO3, a competing phase

Within 0.02 Å its space group is Pnma, and its cell of 20 atoms has these vectors in Å, which fix x, y and z: a₁ = (0.0000, 0.0000, 5.4959); a₂ = (5.6728, 0.0000, 0.0000); a₃ = (0.0000, 7.8701, 0.0000). Each atom's number in VASP's tables for this cell (a supercell has its own), its site and its fractional coordinates are:

(This output is printed above, under “NMR shieldings of Ca2Sn5I2O6, polymorph S1”.)

(This table is printed above, under “NMR shieldings of Ca2Sn5I2O6, polymorph S1”.)

Its holes are made in a supercell of 80 atoms, in which a hole's images lie at least 11.0 Å away. The electron leaves the cell, whose charge a uniform background cancels.

With this electronic permittivity, from r²SCAN for independent particles, the images' energy is 0.548 eV.

(This output is printed above, under “Core-level photoemission of Ca2Sn5I2O6, polymorph S1”.)

A hole in O1's 1s shell, on a 2×2×2 mesh. The settings with the hole are below, and then the last cycles without it and with it.

(This output is printed above, under “Core-level photoemission of Ca2Sn5I2O6, polymorph S1”.)

The transitions use 800 bands on a 3×3×3 mesh, and are amplified 10000 times. These are VASP's rows round the strongest, with the energy in eV on its own scale and ε₂ along xx, yy and zz, cut of the off-diagonal columns, which aren't used:

```
    522.894869226824      0.086850783580      0.030563715607      0.108222461726
    522.915052347087      0.261319311330      0.036837498215      0.281210885470
    522.935235467351      0.610249560025      0.040675634442      0.624310712845
    522.955418587614      1.119038653127      0.045587752962      1.123517338846
    522.975601707877      1.654638707793      0.053426037417      1.640351871962
    522.995784828141      2.039896579614      0.064646093552      2.000173938792
    523.015967948404      2.153841520949      0.077866830224      2.095788889615
    523.036151068667      1.962193478217      0.087998386150      1.894675203735
    523.056334188931      1.532208655017      0.090465119994      1.452705157293
    523.076517309194      1.040788304157      0.087853189043      0.944568793407
    523.096700429457      0.684940553975      0.088504727348      0.573618514741
    523.116883549721      0.536848790592      0.097545653811      0.421402153290
    523.137066669984      0.509925604849      0.110007654278      0.415244731925
```

In the strongest row the mean of xx, yy and zz is 1.44, so before any further broadening σ = 523.0 eV × (1.44/10000) × 981 Å³/(ħc = 1973.3 eV Å) = 3.75 Mb, as 1 Å² is 100 Mb. The table's scale differs from the bands' by a constant, and on theirs that row is at 8.31 eV.

With the PAW file's arbitrary constant, the hole changes the energy by (-1130.593) − (-998.487) = -132.106 eV, and the lowest empty level is at 6.269 eV. So on the scale with that constant, which isn't the photon's energy, the transitions begin at -125.837 eV. This site stands for O1.

A hole in O2's 1s shell, on a 2×2×2 mesh. The settings with the hole are below, and then the last cycles without it and with it.

(This output is printed above, under “Core-level photoemission of Ca2Sn5I2O6, polymorph S1”.)

The transitions use 800 bands on a 3×3×3 mesh, and are amplified 10000 times. These are VASP's rows round the strongest, with the energy in eV on its own scale and ε₂ along xx, yy and zz, cut of the off-diagonal columns, which aren't used:

```
    522.859522754609      0.002570278779      0.162585442701      0.017653678056
    522.879728094164      0.006599251268      0.460048489378      0.040517580374
    522.899933433719      0.013393992888      1.054441614435      0.071135994367
    522.920138773274      0.021843469761      1.972389908707      0.097636054147
    522.940344112828      0.028989780720      3.023137129647      0.108041860562
    522.960549452383      0.031761935523      3.790995367831      0.101018212090
    522.980754791938      0.029748586463      3.929519343833      0.086101329583
    523.000960131493      0.025953504063      3.512035276485      0.075551159383
    523.021165471048      0.023674785744      2.899326438525      0.077105481962
    523.041370810602      0.023001787259      2.275818363093      0.089639181095
    523.061576150157      0.022148327526      1.599252081636      0.104790650287
    523.081781489712      0.022013455090      0.927741282640      0.117797271916
    523.101986829267      0.027755553796      0.455439643990      0.136749487148
```

In the strongest row the mean of xx, yy and zz is 1.35, so before any further broadening σ = 523.0 eV × (1.35/10000) × 981 Å³/(ħc = 1973.3 eV Å) = 3.51 Mb, as 1 Å² is 100 Mb. The table's scale differs from the bands' by a constant, and on theirs that row is at 8.28 eV.

With the PAW file's arbitrary constant, the hole changes the energy by (-1130.593) − (-998.488) = -132.105 eV, and the lowest empty level is at 6.264 eV. So on the scale with that constant, which isn't the photon's energy, the transitions begin at -125.841 eV. This site stands for O2.

A hole in Ca1's 1s shell, on a 2×2×2 mesh. The settings with the hole are below, and then the last cycles without it and with it.

```
ENCUT = 450
LREAL = Auto
NBANDS = 253
ISMEAR = 0
SIGMA = 0.03
NELECT = 482.0
METAGGA = R2SCAN
ICORELEVEL = 2
CLNT = 2
CLN = 1
CLL = 0
CLZ = 1

       N       E                     dE             d eps       ncg     rms          rms(c)
DAV:   9    -0.100347512611E+04   -0.42831E-04   -0.14266E-03  3800   0.115E-01    0.369E-02
DAV:  10    -0.100347510133E+04    0.24774E-04   -0.15769E-04  1992   0.531E-02
   1 F= -.10034751E+04 E0= -.10034751E+04  d E =-.556447E-31
the core state eigenenergies are
  49-  1s  -3976.8975  2s   -413.6485  2p   -334.3901

       N       E                     dE             d eps       ncg     rms          rms(c)
DAV:  16    -0.105043167224E+04    0.92077E-04   -0.10402E-03  3448   0.103E-01    0.793E-02
DAV:  17    -0.105043166774E+04    0.45072E-05   -0.23022E-04  2112   0.595E-02
   1 F= -.10504317E+04 E0= -.10504317E+04  d E =-.889437E-36
```

The transitions use 800 bands on a 3×3×3 mesh, and are amplified 600000 times. These are VASP's rows round the strongest, with the energy in eV on its own scale and ε₂ along xx, yy and zz, cut of the off-diagonal columns, which aren't used:

```
   3962.189947682845      0.356366216021      0.354398546560      0.429902563383
   3962.214934452375      0.377752809706      0.360491044182      0.434107105675
   3962.239921221903      0.317418651897      0.400169356560      0.369291149181
   3962.264907991432      0.256813817125      0.542203460696      0.328698693412
   3962.289894760961      0.269304559063      0.768855835072      0.387407941262
   3962.314881530490      0.362808435286      0.914408056193      0.521253092096
   3962.339868300019      0.475030757094      0.859831872423      0.639437918925
   3962.364855069548      0.555392179171      0.688513566572      0.689863762388
   3962.389841839077      0.636650135870      0.562473452858      0.712767614831
   3962.414828608606      0.713229616162      0.503748006582      0.712972899879
   3962.439815378134      0.686366750822      0.454056352055      0.617418416128
   3962.464802147663      0.541117317818      0.426142572198      0.444357815065
   3962.489788917192      0.373892583731      0.437252312303      0.299744571020
```

In the strongest row the mean of xx, yy and zz is 0.658, so before any further broadening σ = 3962.3 eV × (0.658/600000) × 981 Å³/(ħc = 1973.3 eV Å) = 0.216 Mb, as 1 Å² is 100 Mb. The table's scale differs from the bands' by a constant, and on theirs that row is at 15.19 eV.

With the PAW file's arbitrary constant, the hole changes the energy by (-1050.432) − (-1003.475) = -46.957 eV, and the lowest empty level is at 6.426 eV. So on the scale with that constant, which isn't the photon's energy, the transitions begin at -40.531 eV. This site stands for Ca1.

A hole in Sn1's 1s shell, on a 2×2×2 mesh. The settings with the hole are below, and then the last cycles without it and with it.

```
ENCUT = 450
LREAL = Auto
NBANDS = 257
ISMEAR = 0
SIGMA = 0.03
NELECT = 490.0
METAGGA = R2SCAN
ICORELEVEL = 2
CLNT = 3
CLN = 1
CLL = 0
CLZ = 1

       N       E                     dE             d eps       ncg     rms          rms(c)
DAV:   7    -0.998381673585E+03   -0.86262E-04   -0.13410E-03  7392   0.156E-01    0.903E-02
DAV:   8    -0.998381671369E+03    0.22158E-05   -0.34919E-04  4048   0.865E-02
   1 F= -.99838167E+03 E0= -.99838167E+03  d E =-.153120E-16
the core state eigenenergies are
  65-  1s -29115.5256  2s  -4412.1291  2p  -3965.9370  3s   -854.4282  3p   -707.4031
       3d   -481.1203  4s   -131.8559  4p    -86.9564

       N       E                     dE             d eps       ncg     rms          rms(c)
DAV:  15    -0.744979701494E+03    0.10478E-03   -0.40917E-04  3760   0.102E-01    0.457E-02
DAV:  16    -0.744979705900E+03   -0.44057E-05   -0.58798E-04  4800   0.782E-02
   1 F= -.74497971E+03 E0= -.74497971E+03  d E =-.193456E-30
```

The transitions use 800 bands on a 3×3×3 mesh, and are amplified 3e+07 times. These are VASP's rows round the strongest, with the energy in eV on its own scale and ε₂ along xx, yy and zz, cut of the off-diagonal columns, which aren't used:

```
  29020.382884248727      1.659298357113      1.433386241033      2.122211507104
  29020.407629212943      1.717455658822      1.541908215255      2.254934813893
  29020.432374177162      1.802351608757      1.478937730323      2.098731126606
  29020.457119141378      1.979711880768      1.257409495565      1.928805166716
  29020.481864105597      2.291978045413      1.033663975722      1.975042300479
  29020.506609069813      2.639830239225      0.937505412819      2.192694943859
  29020.531354034032      2.731710277326      0.933405229341      2.402434995138
  29020.556098998248      2.408922040266      0.924186281564      2.586768187642
  29020.580843962467      1.898803820433      0.917390098050      2.746654038787
  29020.605588926683      1.451732510206      0.967746977832      2.543917498029
  29020.630333890902      1.146290861919      1.052460144265      1.924654464072
  29020.655078855118      1.045613335641      1.118146973502      1.511230995133
  29020.679823819337      1.153944866803      1.155569960596      1.728300950360
```

In the strongest row the mean of xx, yy and zz is 2.02, so before any further broadening σ = 29020.5 eV × (2.02/3e+07) × 981 Å³/(ħc = 1973.3 eV Å) = 0.0973 Mb, as 1 Å² is 100 Mb. The table's scale differs from the bands' by a constant, and on theirs that row is at 13.13 eV.

With the PAW file's arbitrary constant, the hole changes the energy by (-744.980) − (-998.382) = 253.402 eV, and the lowest empty level is at 5.873 eV. So on the scale with that constant, which isn't the photon's energy, the transitions begin at 259.275 eV. This site stands for Sn1.

### SnI2, a competing phase

It has no runs with a core hole.

### Sn, a competing phase

Within 0.02 Å its space group is Fd-3m, and its cell of 2 atoms has these vectors in Å, which fix x, y and z: a₁ = (0.0000, 3.2705, 3.2705); a₂ = (3.2705, 0.0000, 3.2705); a₃ = (3.2705, 3.2705, 0.0000). Each atom's number in VASP's tables for this cell (a supercell has its own), its site and its fractional coordinates are:

```
  1 Sn1   0.00000 0.00000 0.00000
  2 Sn1   0.25000 0.25000 0.25000
```

| Site | Atoms in the cell | Neighbours (within 1.2 times either atom's nearest, as they are or scaled by covalent radii, with no atom but hydrogen between; a cation among anions lists only those) |
| --- | --- | --- |
| Sn1 | 2 | 4 Sn at 2.83 Å |

Its holes are made in a supercell of 26 atoms, in which a hole's images lie at least 10.3 Å away. It has no gap, so the electron stays in the cell, at the Fermi level.

A hole in Sn1's 1s shell, on a 4×4×4 mesh. The settings with the hole are below, and then the last cycles without it and with it.

```
ENCUT = 450
LREAL = Auto
NBANDS = 69
ISMEAR = 0
SIGMA = 0.1
NELECT = 115.0
METAGGA = R2SCAN
ICORELEVEL = 2
CLNT = 1
CLN = 1
CLL = 0
CLZ = 1

       N       E                     dE             d eps       ncg     rms          rms(c)
DAV:   5    -0.643461377097E+03    0.26769E-04   -0.90226E-05  2505   0.116E-01    0.117E-02
DAV:   6    -0.643461359710E+03    0.17388E-04   -0.12950E-05  1890   0.342E-02
   1 F= -.64346136E+03 E0= -.64345906E+03  d E =-.460827E-02
the core state eigenenergies are
   1-  1s -29118.1292  2s  -4414.8580  2p  -3968.6677  3s   -857.0306  3p   -710.0068
       3d   -483.7440  4s   -134.1892  4p    -89.2620

       N       E                     dE             d eps       ncg     rms          rms(c)
DAV:  12    -0.385226907321E+03   -0.13976E-03   -0.18714E-04  2730   0.937E-02    0.221E-02
DAV:  13    -0.385226918754E+03   -0.11433E-04   -0.12038E-05  1725   0.176E-02
   1 F= -.38522692E+03 E0= -.38522013E+03  d E =-.135805E-01
```

The transitions use 600 bands on a 4×4×4 mesh, and are amplified 3e+07 times. These are VASP's rows round the strongest, with the energy in eV on its own scale and ε₂ along xx, yy and zz, cut of the off-diagonal columns, which aren't used:

```
  29011.803845215632      0.545379674878      0.545379674878      0.545379674878
  29011.828609860571      0.566227795593      0.566227795593      0.566227795593
  29011.853374505510      0.551024065427      0.551024065427      0.551024065427
  29011.878139150445      0.563693617666      0.563693617666      0.563693617666
  29011.902903795384      0.667919866943      0.667919866943      0.667919866943
  29011.927668440319      0.783670719036      0.783670719036      0.783670719036
  29011.952433085258      0.794736431120      0.794736431120      0.794736431120
  29011.977197730193      0.717076096013      0.717076096013      0.717076096013
  29012.001962375132      0.641917181805      0.641917181805      0.641917181805
  29012.026727020067      0.613357907693      0.613357907693      0.613357907693
  29012.051491665006      0.615787383221      0.615787383221      0.615787383221
  29012.076256309942      0.609415983647      0.609415983647      0.609415983647
  29012.101020954880      0.584881339829      0.584881339829      0.584881339829
```

In the strongest row the mean of xx, yy and zz is 0.795, so before any further broadening σ = 29012.0 eV × (0.795/3e+07) × 910 Å³/(ħc = 1973.3 eV Å) = 0.0354 Mb, as 1 Å² is 100 Mb. The table's scale differs from the bands' by a constant, and on theirs that row is at 4.55 eV.

With the PAW file's arbitrary constant, the hole changes the energy by (-385.220) − (-643.459) = 258.239 eV, and the lowest empty level is at 3.882 eV, with the Fermi level at 3.823. So on the scale with that constant, which isn't the photon's energy, the transitions begin at 258.298 eV. This site stands for Sn1.

### The spectra

Each is the mean over directions and sites, broadened by a Gaussian of 0.7 eV and a Lorentzian of 0.4 eV. Energies are counted from where the reference's curve first reaches half its greatest height. Two crystals' maxima need not be the same features. So the reference's whole curve is moved, in steps of 0.01 eV up to 4 either way, and scaled, until it fits the other best by least squares, leaving out the last 4 eV. The misfit is the root mean square of what is left, as a share of the curve's own, and the shift is given only where that is under 15%. Transitions are kept up to 20 eV above the lowest empty level, or until bands run out, so an edge with weak low states ends soon after its main peak. A charged cell's images would raise a tightly bound final state by their energy and lower a free one by as much, so they aren't corrected for. The error bar is the largest of the difference between two crystals' image energies, the fit's own uncertainty, taken as half the range of shifts whose misfit is within a tenth of the best, and the spectra's step of 0.05 eV. Sn's edge in SnI2 has no result. I's edge in SnI2 has no result. In S1 these sites' edges stand in for their element's other sites: O3, O4, O5 and O6 (of 6 sites); Sn1, Sn2, Sn4 and Sn5 (of 5 sites).

#### O

The curves' zero, the half height of CaSnO3's, lies at -124.23 eV on the scale with the file's constant. The cross-sections are in Mb per atom.

| Energy (eV) | Ca2Sn5I2O6 (S1) | CaSnO3 |
| --- | --- | --- |
| -4.70 | 0.00576 | 0.00356 |
| -4.45 | 0.00693 | 0.00418 |
| -4.20 | 0.00836 | 0.00492 |
| -3.95 | 0.0102 | 0.00565 |
| -3.70 | 0.0123 | 0.00665 |
| -3.45 | 0.0149 | 0.00809 |
| -3.20 | 0.0182 | 0.00977 |
| -2.95 | 0.0229 | 0.0121 |
| -2.70 | 0.0299 | 0.015 |
| -2.45 | 0.0423 | 0.019 |
| -2.20 | 0.0676 | 0.0249 |
| -1.95 | 0.119 | 0.0347 |
| -1.70 | 0.204 | 0.052 |
| -1.45 | 0.302 | 0.0808 |
| -1.20 | 0.381 | 0.122 |
| -0.95 | 0.44 | 0.179 |
| -0.70 | 0.494 | 0.263 |
| -0.45 | 0.545 | 0.374 |
| -0.20 | 0.583 | 0.495 |
| +0.05 | 0.617 | 0.62 |
| +0.30 | 0.668 | 0.718 |
| +0.55 | 0.734 | 0.72 |
| +0.80 | 0.794 | 0.652 |
| +1.05 | 0.838 | 0.606 |
| +1.30 | 0.87 | 0.569 |
| +1.55 | 0.905 | 0.521 |
| +1.80 | 0.934 | 0.518 |
| +2.05 | 0.919 | 0.604 |
| +2.30 | 0.854 | 0.752 |
| +2.55 | 0.783 | 0.904 |
| +2.80 | 0.738 | 1.03 |
| +3.05 | 0.713 | 1.12 |
| +3.30 | 0.703 | 1.17 |
| +3.55 | 0.716 | 1.16 |
| +3.80 | 0.759 | 1.11 |
| +4.05 | 0.827 | 1.01 |
| +4.30 | 0.884 | 0.891 |
| +4.55 | 0.888 | 0.785 |
| +4.80 | 0.825 | 0.705 |
| +5.05 | 0.722 | 0.659 |
| +5.30 | 0.629 | 0.659 |
| +5.55 | 0.574 | 0.709 |
| +5.80 | 0.55 | 0.795 |
| +6.05 | 0.542 | 0.881 |
| +6.30 | 0.536 | 0.913 |
| +6.55 | 0.527 | 0.877 |
| +6.80 | 0.511 | 0.83 |
| +7.05 | 0.489 | 0.83 |
| +7.30 | 0.465 | 0.862 |
| +7.55 | 0.449 | 0.867 |
| +7.80 | 0.44 | 0.826 |
| +8.05 | 0.434 | 0.772 |
| +8.30 | 0.425 | 0.736 |
| +8.55 | 0.417 | 0.716 |
| +8.80 | 0.413 | 0.682 |
| +9.05 | 0.412 | 0.619 |
| +9.30 | 0.409 | 0.545 |
| +9.55 | 0.403 | 0.481 |
| +9.80 | 0.4 | 0.44 |
| +10.05 | 0.405 | 0.42 |
| +10.30 | 0.414 | 0.4 |
| +10.55 | 0.423 | 0.364 |
| +10.80 | 0.428 | 0.321 |
| +11.05 | 0.43 | 0.284 |
| +11.30 | 0.427 | 0.261 |
| +11.55 | 0.416 | 0.251 |
| +11.80 | 0.404 | 0.251 |
| +12.05 | 0.396 | 0.258 |
| +12.30 | 0.393 | 0.267 |
| +12.55 | 0.394 | 0.27 |
| +12.80 | 0.394 | 0.26 |
| +13.05 | 0.393 | 0.244 |
| +13.30 | 0.392 | 0.229 |
| +13.55 | 0.393 | 0.217 |
| +13.80 | 0.395 | 0.208 |
| +14.05 | 0.395 | 0.203 |
| +14.30 | 0.395 | 0.205 |
| +14.55 | 0.397 | 0.209 |
| +14.80 | 0.402 | 0.207 |
| +15.05 | 0.408 | 0.203 |
| +15.30 | 0.414 | 0.199 |
| +15.55 | 0.417 | 0.196 |
| +15.80 | 0.419 | 0.198 |
| +16.05 | 0.424 | 0.209 |
| +16.30 | 0.43 | 0.228 |
| +16.55 | 0.434 | 0.251 |
| +16.80 | 0.435 | 0.272 |
| +17.05 | 0.433 | 0.291 |
| +17.30 |  | 0.303 |

#### Ca

The curves' zero, the half height of CaSnO3's, lies at -33.45 eV on the scale with the file's constant. The cross-sections are in Mb per atom.

| Energy (eV) | Ca2Sn5I2O6 (S1) | CaSnO3 |
| --- | --- | --- |
| -10.30 | 0 | 0 |
| -10.05 | 0 | 0 |
| -9.80 | 0.000107 | 0 |
| -9.55 | 0.000129 | 0 |
| -9.30 | 0.000155 | 0.000127 |
| -9.05 | 0.000189 | 0.000155 |
| -8.80 | 0.000232 | 0.000193 |
| -8.55 | 0.00029 | 0.000247 |
| -8.30 | 0.000368 | 0.000331 |
| -8.05 | 0.000482 | 0.00046 |
| -7.80 | 0.000669 | 0.000695 |
| -7.55 | 0.00103 | 0.0012 |
| -7.30 | 0.00176 | 0.0023 |
| -7.05 | 0.00314 | 0.00417 |
| -6.80 | 0.00515 | 0.0063 |
| -6.55 | 0.00724 | 0.00788 |
| -6.30 | 0.00852 | 0.00867 |
| -6.05 | 0.00871 | 0.00841 |
| -5.80 | 0.00854 | 0.00697 |
| -5.55 | 0.00874 | 0.00528 |
| -5.30 | 0.00925 | 0.00432 |
| -5.05 | 0.00985 | 0.00422 |
| -4.80 | 0.0107 | 0.00443 |
| -4.55 | 0.0118 | 0.00461 |
| -4.30 | 0.013 | 0.00492 |
| -4.05 | 0.0141 | 0.00539 |
| -3.80 | 0.0151 | 0.00585 |
| -3.55 | 0.0165 | 0.00663 |
| -3.30 | 0.0185 | 0.00841 |
| -3.05 | 0.0211 | 0.0114 |
| -2.80 | 0.024 | 0.0152 |
| -2.55 | 0.0271 | 0.0188 |
| -2.30 | 0.0307 | 0.021 |
| -2.05 | 0.035 | 0.022 |
| -1.80 | 0.0394 | 0.0225 |
| -1.55 | 0.0424 | 0.0235 |
| -1.30 | 0.0437 | 0.0254 |
| -1.05 | 0.0453 | 0.0281 |
| -0.80 | 0.0481 | 0.032 |
| -0.55 | 0.0508 | 0.038 |
| -0.30 | 0.0522 | 0.0462 |
| -0.05 | 0.0526 | 0.0549 |
| +0.20 | 0.0532 | 0.062 |
| +0.45 | 0.0537 | 0.0669 |
| +0.70 | 0.0538 | 0.0704 |
| +0.95 | 0.0538 | 0.0751 |
| +1.20 | 0.0546 | 0.0836 |
| +1.45 | 0.0559 | 0.0959 |
| +1.70 | 0.057 | 0.106 |
| +1.95 | 0.0577 | 0.108 |
| +2.20 | 0.0583 | 0.106 |
| +2.45 | 0.0591 | 0.108 |
| +2.70 | 0.0605 | 0.11 |
| +2.95 | 0.0624 | 0.111 |
| +3.20 | 0.0647 | 0.11 |
| +3.45 | 0.0671 | 0.11 |
| +3.70 | 0.0696 | 0.107 |
| +3.95 | 0.0721 | 0.0998 |
| +4.20 | 0.0753 | 0.0919 |
| +4.45 | 0.0796 | 0.087 |
| +4.70 | 0.0846 | 0.0837 |
| +4.95 | 0.0883 | 0.0785 |
| +5.20 | 0.0888 | 0.0723 |
| +5.45 | 0.0868 | 0.0681 |
| +5.70 | 0.0844 | 0.0673 |
| +5.95 | 0.0832 | 0.0682 |
| +6.20 | 0.0829 | 0.0686 |
| +6.45 | 0.0827 | 0.067 |
| +6.70 | 0.0827 | 0.0634 |
| +6.95 | 0.0821 | 0.0585 |
| +7.20 | 0.0804 | 0.0535 |
| +7.45 | 0.0784 | 0.0495 |
| +7.70 | 0.077 | 0.0474 |
| +7.95 | 0.0762 | 0.0475 |
| +8.20 | 0.0751 | 0.0486 |
| +8.45 | 0.0734 | 0.0504 |
| +8.70 | 0.0718 | 0.053 |
| +8.95 | 0.0704 | 0.0554 |
| +9.20 | 0.0692 | 0.0572 |
| +9.45 | 0.0683 | 0.0594 |
| +9.70 | 0.0675 | 0.0609 |
| +9.95 | 0.0667 | 0.061 |
| +10.20 | 0.0654 | 0.0606 |
| +10.45 | 0.0637 | 0.0613 |
| +10.70 | 0.0617 | 0.0637 |
| +10.95 | 0.0599 | 0.0677 |
| +11.20 | 0.0586 | 0.0714 |
| +11.45 | 0.0585 | 0.0725 |
| +11.70 |  | 0.07 |

#### Sn

The curves' zero, the half height of CaSnO3's, lies at 263.04 eV on the scale with the file's constant. The cross-sections are in Mb per atom.

| Energy (eV) | Ca2Sn5I2O6 (S1) | CaSnO3 | Sn |
| --- | --- | --- | --- |
| -7.75 | 0.000291 | 0 | 0.000188 |
| -7.50 | 0.000338 | 0 | 0.000222 |
| -7.25 | 0.000393 | 0 | 0.000264 |
| -7.00 | 0.000458 | 0 | 0.000315 |
| -6.75 | 0.000538 | 0 | 0.00038 |
| -6.50 | 0.000639 | 0 | 0.000465 |
| -6.25 | 0.000768 | 0 | 0.000585 |
| -6.00 | 0.000939 | 0 | 0.000771 |
| -5.75 | 0.00117 | 0.0000667 | 0.00108 |
| -5.50 | 0.00152 | 0.0000909 | 0.00162 |
| -5.25 | 0.00207 | 0.000126 | 0.00262 |
| -5.00 | 0.00308 | 0.000158 | 0.00451 |
| -4.75 | 0.00524 | 0.000188 | 0.00773 |
| -4.50 | 0.00995 | 0.00022 | 0.0121 |
| -4.25 | 0.0185 | 0.000258 | 0.016 |
| -4.00 | 0.0295 | 0.000307 | 0.0177 |
| -3.75 | 0.0385 | 0.000373 | 0.0171 |
| -3.50 | 0.0419 | 0.000459 | 0.0159 |
| -3.25 | 0.0404 | 0.000578 | 0.0154 |
| -3.00 | 0.0366 | 0.000774 | 0.0157 |
| -2.75 | 0.0322 | 0.00112 | 0.0163 |
| -2.50 | 0.0277 | 0.00169 | 0.0167 |
| -2.25 | 0.0239 | 0.00242 | 0.0165 |
| -2.00 | 0.0214 | 0.00322 | 0.016 |
| -1.75 | 0.0199 | 0.0043 | 0.0157 |
| -1.50 | 0.0186 | 0.00609 | 0.0155 |
| -1.25 | 0.0176 | 0.00851 | 0.0151 |
| -1.00 | 0.017 | 0.0109 | 0.0143 |
| -0.75 | 0.0168 | 0.0134 | 0.0133 |
| -0.50 | 0.0164 | 0.0167 | 0.0126 |
| -0.25 | 0.0158 | 0.0208 | 0.0122 |
| +0.00 | 0.0149 | 0.0253 | 0.012 |
| +0.25 | 0.0141 | 0.0298 | 0.0114 |
| +0.50 | 0.0135 | 0.0326 | 0.0106 |
| +0.75 | 0.013 | 0.0312 | 0.00989 |
| +1.00 | 0.0125 | 0.0264 | 0.00972 |
| +1.25 | 0.012 | 0.022 | 0.0101 |
| +1.50 | 0.0114 | 0.0204 | 0.0106 |
| +1.75 | 0.0106 | 0.0218 | 0.011 |
| +2.00 | 0.00972 | 0.0248 | 0.011 |
| +2.25 | 0.00909 | 0.0283 | 0.0108 |
| +2.50 | 0.00881 | 0.0316 | 0.0109 |
| +2.75 | 0.00894 | 0.0359 | 0.0112 |
| +3.00 | 0.00939 | 0.042 | 0.0114 |
| +3.25 | 0.00994 | 0.0481 | 0.0116 |
| +3.50 | 0.0104 | 0.0499 | 0.0119 |
| +3.75 | 0.0106 | 0.0451 | 0.0121 |
| +4.00 | 0.0107 | 0.0365 | 0.0121 |
| +4.25 | 0.0106 | 0.0286 | 0.0119 |
| +4.50 | 0.0106 | 0.0236 | 0.0119 |
| +4.75 | 0.0108 | 0.0215 | 0.0116 |
| +5.00 | 0.0109 | 0.0215 | 0.0109 |
| +5.25 | 0.011 | 0.0224 | 0.00993 |
| +5.50 | 0.0109 | 0.0223 | 0.00893 |
| +5.75 | 0.0109 | 0.0201 | 0.00797 |
| +6.00 | 0.0109 | 0.0171 | 0.00702 |
| +6.25 | 0.011 | 0.0147 | 0.00618 |
| +6.50 | 0.0109 | 0.0132 | 0.0057 |
| +6.75 | 0.0108 | 0.0122 | 0.00573 |
| +7.00 | 0.0107 | 0.0115 | 0.00611 |
| +7.25 | 0.0105 | 0.0106 | 0.00653 |
| +7.50 | 0.0103 | 0.0098 | 0.00678 |
| +7.75 | 0.0102 | 0.00929 | 0.00679 |
| +8.00 | 0.0101 | 0.00912 | 0.00663 |
| +8.25 | 0.01 | 0.00927 | 0.00654 |
| +8.50 | 0.00984 | 0.00947 | 0.00674 |
| +8.75 | 0.00965 | 0.00929 | 0.00719 |
| +9.00 | 0.00951 | 0.00865 | 0.00764 |
| +9.25 | 0.00936 | 0.00796 | 0.00799 |
| +9.50 | 0.00913 | 0.00753 | 0.00821 |
| +9.75 | 0.00883 | 0.00725 | 0.0082 |
| +10.00 | 0.00861 | 0.00688 | 0.0079 |
| +10.25 | 0.0085 | 0.00652 | 0.00748 |
| +10.50 | 0.00843 | 0.00643 | 0.00726 |
| +10.75 | 0.00835 | 0.00657 | 0.00741 |
| +11.00 | 0.00834 | 0.00658 | 0.00777 |
| +11.25 | 0.0084 | 0.00627 | 0.00811 |
| +11.50 | 0.00845 | 0.00584 | 0.00827 |
| +11.75 | 0.00846 | 0.00558 | 0.00835 |
| +12.00 | 0.00849 | 0.00546 | 0.00853 |
| +12.25 | 0.00858 | 0.00539 | 0.0088 |
| +12.50 | 0.00871 | 0.0055 | 0.00909 |
| +12.75 | 0.00879 | 0.00576 | 0.0093 |
| +13.00 | 0.00877 | 0.00595 | 0.00941 |
| +13.25 | 0.00873 | 0.00606 | 0.00959 |
| +13.50 | 0.00871 | 0.00626 | 0.00988 |
| +13.75 | 0.0087 | 0.00656 | 0.0101 |
| +14.00 | 0.00863 | 0.00695 | 0.0104 |
| +14.25 | 0.00852 | 0.00731 |  |
| +14.50 | 0.00842 | 0.00754 |  |
| +14.75 | 0.00832 | 0.0076 |  |
| +15.00 |  | 0.00762 |  |

#### I

The curves' zero, the half height of Ca2Sn5I2O6 (S1)'s, lies at 590.57 eV on the scale with the file's constant. The cross-sections are in Mb per atom.

| Energy (eV) | Ca2Sn5I2O6 (S1) |
| --- | --- |
| -3.20 | 0.0000581 |
| -2.95 | 0.00007 |
| -2.70 | 0.0000847 |
| -2.45 | 0.000104 |
| -2.20 | 0.000128 |
| -1.95 | 0.00016 |
| -1.70 | 0.000203 |
| -1.45 | 0.000266 |
| -1.20 | 0.000369 |
| -0.95 | 0.000573 |
| -0.70 | 0.00104 |
| -0.45 | 0.00202 |
| -0.20 | 0.00348 |
| +0.05 | 0.00471 |
| +0.30 | 0.00501 |
| +0.55 | 0.00471 |
| +0.80 | 0.00445 |
| +1.05 | 0.0044 |
| +1.30 | 0.00436 |
| +1.55 | 0.00428 |
| +1.80 | 0.00428 |
| +2.05 | 0.00442 |
| +2.30 | 0.00475 |
| +2.55 | 0.00532 |
| +2.80 | 0.00614 |
| +3.05 | 0.00706 |
| +3.30 | 0.00787 |
| +3.55 | 0.00835 |
| +3.80 | 0.00829 |
| +4.05 | 0.00775 |
| +4.30 | 0.00693 |
| +4.55 | 0.00604 |
| +4.80 | 0.00529 |
| +5.05 | 0.00476 |
| +5.30 | 0.00449 |
| +5.55 | 0.00442 |
| +5.80 | 0.00451 |
| +6.05 | 0.00473 |
| +6.30 | 0.00507 |
| +6.55 | 0.0055 |
| +6.80 | 0.00596 |
| +7.05 | 0.00633 |
| +7.30 | 0.00661 |
| +7.55 | 0.00683 |
| +7.80 | 0.00701 |
| +8.05 | 0.00714 |
| +8.30 | 0.00728 |
| +8.55 | 0.00745 |
| +8.80 | 0.00764 |
| +9.05 | 0.00783 |
| +9.30 | 0.00799 |
| +9.55 | 0.00806 |
| +9.80 | 0.00811 |
| +10.05 | 0.00821 |
| +10.30 | 0.00838 |
| +10.55 | 0.00855 |
| +10.80 | 0.00862 |
| +11.05 | 0.00854 |
| +11.30 | 0.00833 |
| +11.55 | 0.00802 |
| +11.80 | 0.00764 |
| +12.05 | 0.00723 |
| +12.30 | 0.00686 |
| +12.55 | 0.00661 |
| +12.80 | 0.00645 |
| +13.05 | 0.0063 |
| +13.30 | 0.00618 |
| +13.55 | 0.00611 |
| +13.80 | 0.0061 |
| +14.05 | 0.00609 |
| +14.30 | 0.00607 |
| +14.55 | 0.00608 |
| +14.80 | 0.0061 |
| +15.05 | 0.00606 |
| +15.30 | 0.006 |
| +15.55 | 0.00598 |
| +15.80 | 0.00605 |
| +16.05 | 0.00617 |
| +16.30 | 0.00631 |
| +16.55 | 0.00647 |
| +16.80 | 0.00663 |
| +17.05 | 0.00679 |
| +17.30 | 0.00696 |
| +17.55 | 0.00711 |
| +17.80 | 0.00719 |
| +18.05 | 0.00722 |
| +18.30 | 0.0072 |
| +18.55 | 0.00713 |

| Element | Phase | Reference | Up to five most prominent maxima, in eV (height in Mb) | Misfit to the reference (%) | Shift that aligns them (eV) |
| --- | --- | --- | --- | --- | --- |
| O | Ca2Sn5I2O6 (S1) | CaSnO3 | +1.8 (0.935), +4.4 (0.895), +11.0 (0.43) | 26.7 | shapes differ |
| O | CaSnO3 | CaSnO3 | +0.4 (0.732), +3.4 (1.17), +6.3 (0.913), +7.4 (0.871) | the reference |  |
| Ca | Ca2Sn5I2O6 (S1) | CaSnO3 | +5.1 (0.089) | 33.6 | shapes differ |
| Ca | CaSnO3 | CaSnO3 | -6.2 (0.00872), +2.9 (0.111), +11.4 (0.0726) | the reference |  |
| Sn | Ca2Sn5I2O6 (S1) | CaSnO3 | -3.4 (0.0419), +5.2 (0.011) | 49.3 | shapes differ |
| Sn | CaSnO3 | CaSnO3 | +0.5 (0.0327), +3.4 (0.05) | the reference |  |
| Sn | Sn | CaSnO3 | -3.9 (0.0177), -2.5 (0.0167), +3.8 (0.0121), +9.6 (0.00824) | 43.8 | shapes differ |
| I | Ca2Sn5I2O6 (S1) | Ca2Sn5I2O6 (S1) | +0.2 (0.00502), +3.6 (0.00839), +10.8 (0.00862) | the reference |  |

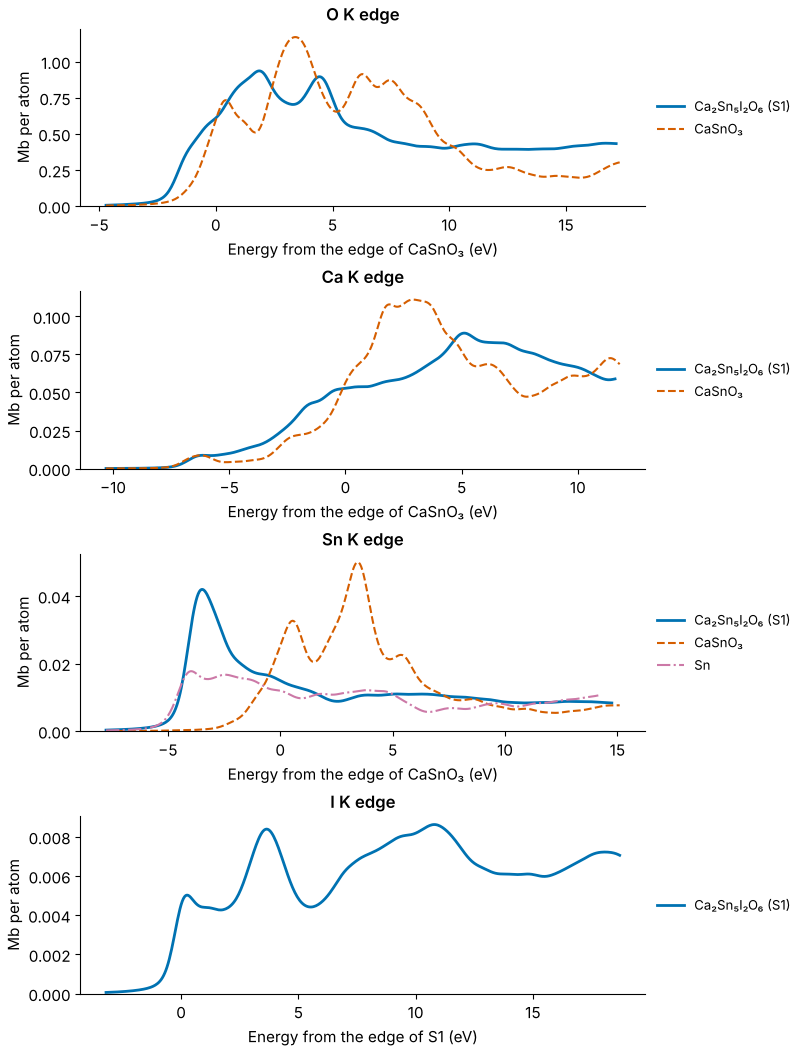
The K edges of a powder of Ca2Sn5I2O6 (S1) and of its competing phases, with a whole core hole, in r²SCAN. Lines are broadened by a Gaussian of 0.7 eV and a Lorentzian of 0.4 eV. The hole's lifetime isn't included, and would blur a heavy element's edge much more.

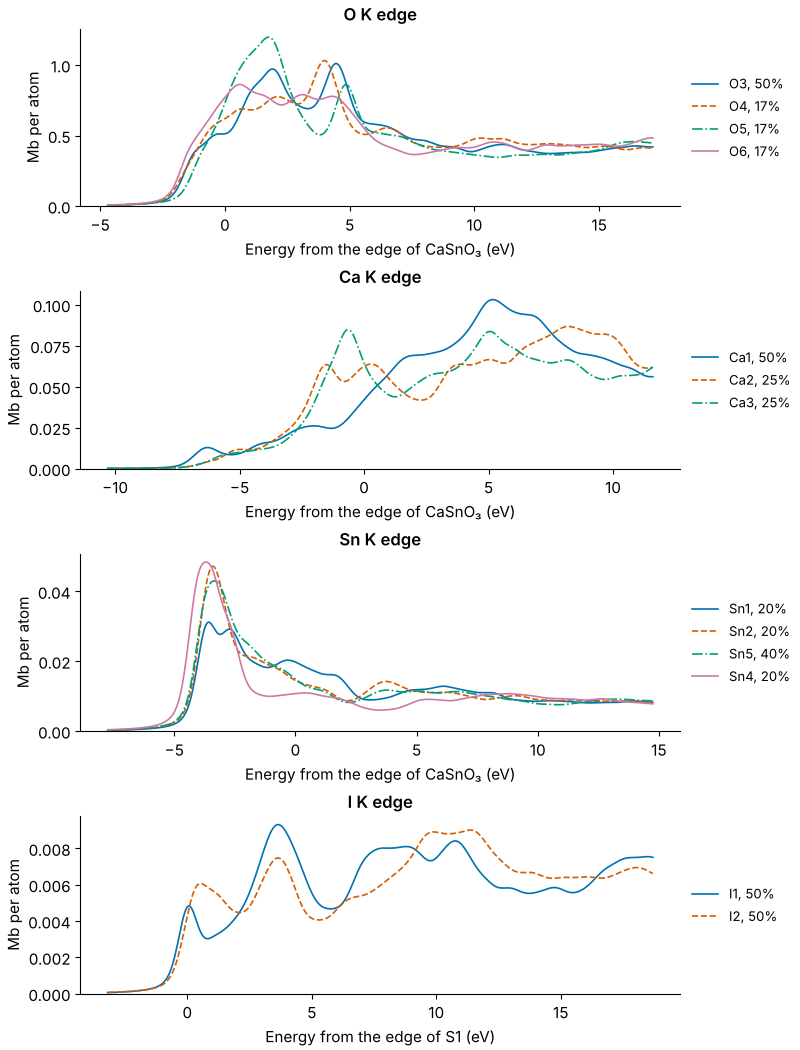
The K edges of single sites of Ca2Sn5I2O6 (S1), each with the share of the element's atoms that it stands for.

Each is the whole time from the start to the converged result. Like runs can differ several times over from one machine to another.

```
```

## Surface energies, cleavage and equilibrium shape of Ca₂Sn₅I₂O₆, polymorph S1

### Set-up

The slabs are cut from polymorph S1, as DFT relaxed it. Miller indices refer to the conventional P-1 cell with a = 8.302, b = 9.595 and c = 10.297 Å, α = 71.3°, β = 83.7° and γ = 65.5°.

A face's energy γ is what it costs to make a unit of its area, found from a slab with two faces: γ = (E_slab − N e_crystal)/2A, where the slab has N atoms and A is the area of one side. It sets which faces a crystal shows, where it cleaves, and how much small particles or thin films pay for their surface.

The many faces and cuts are ranked first in PET-MAD, an open machine-learned potential trained on r²SCAN, with the D3 dispersion correction added. The faces tried are the lattice's densest planes and those whose planes of atoms lie furthest apart. Each is cut between every two planes of atoms, through a plane whose atoms can be shared between the two sides, and along the path that breaks the weakest bonds, which needn't be flat. Every slab has the crystal's own composition. The lowest cuts are relaxed with their middle held, first in their own symmetry and then after a random shake of 0.1 Å.

### The ranking in PET-MAD

| Face | Spacing of lattice planes (Å) | Widest empty space between planes of atoms (Å) | Faces of its kind, with their opposites |
| --- | --- | --- | --- |
| (001) | 9.75 | 1.17 | 2 |
| (010) | 8.32 | 2.13 | 2 |
| (011) | 7.57 | 0.73 | 2 |
| (100) | 7.55 | 0.62 | 2 |
| (110) | 7.22 | 0.62 | 2 |
| (111) | 6.61 | 0.78 | 2 |
| (1 0 −1) | 6.05 | 1.14 | 2 |
| (101) | 5.89 | 1.44 | 2 |
| (0 1 −1) | 5.55 | 0.68 | 2 |
| (1 1 −1) | 5.24 | 0.48 | 2 |
| (113) | 3.27 | 1.06 | 2 |

For the cuts that were relaxed the program returned the following, with energies in J/m². Each relaxation has at most 90 steps, and a shake is kept only if it gains over 0.02 J/m² and 4%. A result is rejected if an atom moves over 3 Å, atoms come too close, the slab swells by 2.4 Å or its surface energy falls below −0.03 J/m², which may also drop a real reconstruction. Broken bonds are counted for one surface cell, whose area is given. A bond's cutoff is put in the widest gap among that pair's distances in the crystal, between 1.15 and 1.4 times the shortest, which gives 3.91 Å for Ca–I, 3.89 Å for Sn–I, 2.90 Å for Ca–O and 2.54 Å for Sn–O.

| Face | Atoms | Area (Å²) | Like sides | Broken bonds | Largest move (Å) | As cut | Relaxed | Shaken |
| --- | --- | --- | --- | --- | --- | --- | --- | --- |
| (010) | 60 | 85.0 | yes | none | 0.21 | 0.108 | 0.099 | 0.099 |
| (0 1 −1) | 60 | 127.4 | no | 3 Sn–I, 2 Ca–O | 1.22 | 0.316 | 0.273 | 0.273 |
| (010) | 60 | 85.0 | no | 1 Ca–I, 3 Sn–I | 1.00 | 0.391 | 0.304 | 0.304 |
| (011) | 60 | 93.4 | no | 3 Sn–I, 2 Ca–O | 0.84 | 0.393 | 0.317 | 0.317 |
| (0 1 −1) | 60 | 127.4 | no | 2 Sn–I, 2 Ca–O, 1 Ca–I | 1.37 | 0.417 | 0.334 | 0.334 |
| (001) | 60 | 72.5 | no | 2 Ca–O, 3 Sn–I | 0.47 | 0.430 | 0.358 | 0.358 |
| (110) | 60 | 97.8 | no | 4 Sn–O, 2 Sn–I, 1 Ca–O, 1 Ca–I | 1.35 | 0.799 | 0.392 | 0.392 |
| (001) | 120 | 145.0 | yes | 2 Ca–I, 4 Ca–O, 4 Sn–I | 1.66 | 0.577 | 0.410 | 0.410 |
| (001) | 120 | 145.0 | no | 5 Sn–I, 1 Ca–I, 4 Ca–O | 0.64 | 0.522 | 0.412 | 0.412 |
| (100) | 60 | 93.6 | no | 2 Sn–I, 3 Sn–O, 1 Ca–O, 1 Ca–I | 1.21 | 0.710 | 0.450 | 0.450 |
| (001) | 60 | 72.5 | no | 3 Sn–I, 1 Sn–O, 2 Ca–O | 1.37 | 0.610 | 0.458 | 0.458 |
| (011) | 60 | 93.4 | no | 2 Sn–I, 1 Ca–I, 2 Ca–O | 1.17 | 0.581 | 0.470 | 0.470 |
| (101) | 60 | 119.9 | yes | 4 Sn–O, 2 Sn–I, 4 Ca–O | 1.30 | 0.665 | 0.500 (cut to 40 steps, as more were rejected) | rejected |
| (001) | 60 | 72.5 | no | 1 Ca–I, 2 Ca–O, 2 Sn–I | 0.79 | 0.649 | 0.507 | 0.507 |
| (110) | 60 | 97.8 | no | 2 Sn–I, 2 Sn–O, 2 Ca–O, 1 Ca–I | 0.76 | 0.747 | 0.516 | 0.516 |
| (100) | 120 | 187.1 | yes | 2 Ca–I, 4 Ca–O, 4 Sn–I, 4 Sn–O | 1.11 | 0.766 | 0.521 | 0.521 |
| (101) | 60 | 119.9 | no | 2 Sn–O, 4 Ca–O, 1 Ca–I, 2 Sn–I | 1.91 | 0.763 | 0.539 | 0.539 |
| (100) | 60 | 93.6 | no | 1 Ca–I, 3 Sn–I, 4 Sn–O, 2 Ca–O | 1.72 | 0.809 | 0.539 | 0.539 |
| (100) | 60 | 93.6 | no | 1 Ca–I, 2 Ca–O, 2 Sn–I, 2 Sn–O | 1.30 | 0.779 | 0.540 | 0.540 |
| (110) | 120 | 195.7 | no | 9 Sn–O, 4 Sn–I, 2 Ca–O, 2 Ca–I | 2.32 | 0.941 | 0.545 | 0.544 |
| (110) | 60 | 97.8 | no | 1 Ca–I, 2 Sn–I, 2 Sn–O, 2 Ca–O | 1.02 | 0.757 | 0.550 | 0.550 |
| (113) | 90 | 216.1 | yes | 4 Sn–O, 8 Ca–O, 6 Sn–I | 1.18 | 0.720 | 0.573 | 0.573 |
| (110) | 60 | 97.8 | no | 1 Ca–I, 2 Sn–I, 3 Sn–O, 1 Ca–O | 1.15 | 0.859 | 0.574 | 0.574 |
| (111) | 60 | 106.9 | no | 4 Ca–O, 1 Ca–I, 2 Sn–O, 2 Sn–I | 1.46 | 0.835 | 0.581 | 0.581 |
| (011) | 120 | 186.7 | yes | 2 Ca–I, 4 Ca–O, 4 Sn–O, 8 Sn–I | 2.50 | 1.153 | 0.600 (cut to 40 steps, as more were rejected) | rejected |
| (1 1 −1) | 120 | 270.0 | no | 6 Sn–O, 8 Ca–O, 8 Sn–I, 4 Ca–I | 2.88 | 0.917 | 0.605 (cut to 40 steps, as more were rejected) | rejected |
| (1 0 −1) | 60 | 116.8 | no | 3 Sn–O, 4 Ca–O, 3 Sn–I, 1 Ca–I | 1.38 | 0.903 | 0.606 | 0.606 |
| (101) | 60 | 119.9 | no | 3 Sn–O, 3 Ca–O, 1 Ca–I, 2 Sn–I | 1.22 | 0.896 | 0.615 | 0.615 |
| (1 1 −1) | 60 | 135.0 | no | 4 Ca–O, 2 Sn–O, 2 Ca–I, 4 Sn–I | 1.65 | 0.846 | 0.619 | 0.619 |
| (0 1 −1) | 60 | 127.4 | no | 3 Sn–I, 3 Sn–O, 2 Ca–O | 2.45 | 0.856 | 0.700 (cut to 15 steps, as more were rejected) | 0.628 |
| (1 0 −1) | 120 | 233.6 | no | 2 Ca–I, 6 Sn–I, 6 Sn–O, 8 Ca–O | 1.46 | 0.952 | 0.635 | 0.635 |
| (1 1 −1) | 60 | 135.0 | no | 3 Sn–I, 1 Ca–I, 3 Ca–O, 3 Sn–O | 0.97 | 0.786 | 0.638 (cut to 15 steps, as more were rejected) | rejected |
| (110) | 120 | 195.7 | yes | 6 Ca–I, 4 Ca–O, 4 Sn–I, 4 Sn–O | 1.10 | 0.953 | 0.640 (cut to 15 steps, as more were rejected) | rejected |
| (1 1 −1) | 60 | 135.0 | no | 3 Sn–I, 3 Sn–O, 5 Ca–O, 1 Ca–I | 2.53 | 0.977 | 0.641 | 0.641 |
| (113) | 90 | 216.1 | no | 6 Sn–O, 8 Ca–O, 6 Sn–I | 2.91 | 0.937 | 0.649 | 0.649 |
| (101) | 60 | 119.9 | no | 4 Ca–O, 3 Sn–O, 4 Sn–I, 2 Ca–I | 2.55 | 0.962 | 0.657 | 0.657 |
| (1 0 −1) | 60 | 116.8 | no | 2 Sn–O, 4 Sn–I, 4 Ca–O, 2 Ca–I | 2.45 | 0.971 | 0.669 | 0.669 |
| (1 0 −1) | 60 | 116.8 | yes | 4 Ca–O, 2 Ca–I, 4 Sn–O, 4 Sn–I | 1.12 | 1.008 | 0.672 | 0.672 |
| (111) | 60 | 106.9 | no | 3 Ca–O, 1 Ca–I, 3 Sn–O, 2 Sn–I | 1.71 | 0.990 | 0.674 | 0.674 |
| (1 1 −1) | 60 | 135.0 | no | 3 Sn–O, 3 Ca–O, 4 Sn–I, 2 Ca–I | 1.15 | 0.848 | 0.676 (cut to 15 steps, as more were rejected) | rejected |
| (1 1 −1) | 60 | 135.0 | no | 4 Ca–O, 2 Sn–O, 2 Ca–I, 4 Sn–I | 1.01 | 0.867 | 0.680 (cut to 15 steps, as more were rejected) | rejected |
| (1 0 −1) | 60 | 116.8 | no | 1 Ca–I, 3 Sn–I, 3 Sn–O, 4 Ca–O | 1.44 | 1.000 | 0.682 | 0.682 |
| (011) | 120 | 186.7 | no | 4 Ca–O, 8 Sn–O, 6 Ca–I, 4 Sn–I | 1.35 | 1.090 | 0.687 (cut to 40 steps, as more were rejected) | rejected |
| (011) | 60 | 93.4 | no | 2 Ca–O, 4 Sn–O, 3 Ca–I, 2 Sn–I | 1.35 | 1.090 | 0.687 (cut to 40 steps, as more were rejected) | rejected |
| (1 0 −1) | 60 | 116.8 | no | 1 Ca–I, 3 Sn–I, 3 Sn–O, 3 Ca–O | 1.12 | 0.853 | 0.688 (cut to 15 steps, as more were rejected) | rejected |
| (113) | 90 | 216.1 | no | 4 Sn–O, 7 Ca–O, 8 Sn–I, 1 Ca–I | 1.43 | 0.799 | 0.691 | 0.691 |
| (111) | 120 | 213.9 | no | 9 Sn–I, 5 Sn–O, 10 Ca–O, 2 Ca–I | 2.58 | 1.012 | 0.710 (cut to 40 steps, as more were rejected) | rejected |
| (101) | 60 | 119.9 | no | 6 Ca–O, 2 Sn–O, 2 Ca–I, 6 Sn–I | 1.69 | 0.994 | 0.710 | 0.710 |
| (113) | 90 | 216.1 | no | 6 Sn–I, 2 Sn–O, 3 Ca–I, 8 Ca–O | 1.46 | 0.807 | 0.710 | 0.710 |
| (011) | 60 | 93.4 | no | 3 Sn–I, 2 Ca–O, 3 Sn–O | 1.45 | 1.109 | 0.711 | 0.711 |
| (111) | 60 | 106.9 | no | 1 Ca–I, 5 Sn–I, 6 Ca–O, 2 Sn–O | 1.43 | 0.953 | 0.721 (cut to 40 steps, as more were rejected) | rejected |
| (111) | 120 | 213.9 | no | 4 Ca–I, 8 Sn–I, 12 Ca–O, 4 Sn–O | 2.09 | 0.988 | 0.732 (cut to 40 steps, as more were rejected) | rejected |
| (100) | 120 | 187.1 | yes | 2 Ca–I, 16 Ca–O, 4 Sn–O, 4 Sn–I | 2.89 | 1.550 | 0.747 | 0.734 |
| (001) | 120 | 145.0 | yes | 2 Ca–I, 8 Ca–O, 4 Sn–O | 1.29 | 1.177 | 0.783 | 0.783 |
| (0 1 −1) | 120 | 254.8 | yes | 6 Ca–I, 12 Ca–O, 8 Sn–I, 4 Sn–O | 2.73 | 1.361 | 0.846 (cut to 40 steps, as more were rejected) | rejected |
| (0 1 −1) | 120 | 254.8 | yes | 14 Sn–I, 8 Ca–I, 12 Ca–O, 4 Sn–O | 2.78 | 1.512 | 0.849 | 0.841 |
| (111) | 120 | 213.9 | yes | 8 Ca–I, 12 Ca–O, 8 Sn–I, 4 Sn–O | 1.71 | 1.181 | 0.851 (cut to 15 steps, as more were rejected) | rejected |
| (113) | 90 | 216.1 | no | 4 Ca–I, 10 Ca–O, 10 Sn–O, 4 Sn–I | 2.49 | 1.505 | 0.929 (cut to 40 steps, as more were rejected) | rejected |
| (110) | 120 | 195.7 | yes | 2 Ca–I, 16 Ca–O, 8 Sn–O, 8 Sn–I | 2.63 | 1.837 | 1.027 (cut to 40 steps, as more were rejected) | rejected |
| (1 1 −1) | 60 | 135.0 | yes | 4 Ca–O, 2 Ca–I, 2 Sn–I, 10 Sn–O | 1.36 | 1.849 | 1.315 (cut to 15 steps, as more were rejected) | rejected |

A face's best cut is its lowest, though a tie within 5% goes to one with like sides, and then to the one with fewest atoms.

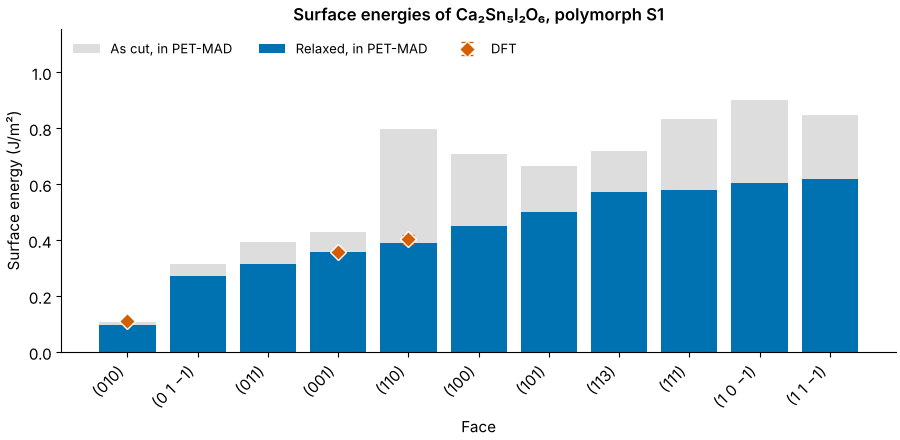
The energy of each face's best cut, before and after relaxing in PET-MAD, and in DFT for the faces that were run there, with their numerical errors where those are larger than the markers.

### The equilibrium shape

By Wulff's construction, the shape of least surface energy for its volume has each face at a distance from the centre in proportion to its γ. A face whose plane lies outside the others' doesn't appear. Where a slab's sides differ, both get their mean energy.

| Face | γ (J/m²) | Share of the area |
| --- | --- | --- |
| (010) | 0.099 | 62% |
| (0 1 −1) | 0.273 | none |
| (011) | 0.317 | 7% |
| (001) | 0.358 | 13% |
| (110) | 0.392 | 12% |
| (100) | 0.450 | 4% |
| (101) | 0.500 | 2% |
| (113) | 0.573 | none |
| (111) | 0.581 | under 1% |
| (1 0 −1) | 0.606 | none |
| (1 1 −1) | 0.619 | none |

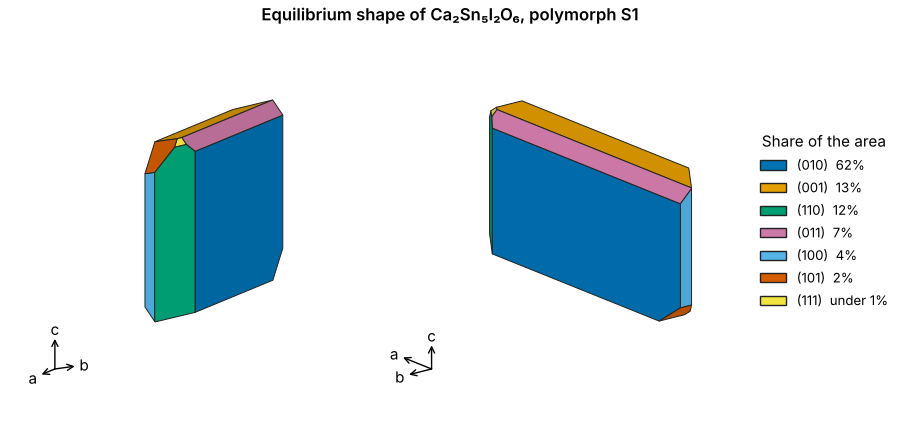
The equilibrium shape by Wulff's construction from PET-MAD's surface energies, seen from two directions. Faces that symmetry makes equal share a colour with their opposites, and the arrows are the cell's edges.

The mean over the area is Σ share × γ = 0.206 J/m², and the faces' spread about it is 67% of that. With the distances in units of γ, the shape has an area of 1.858 and a volume of 0.1278, so its shape factor A/V^(2/3) is 7.32, against (36π)^(1/3) = 4.84 for a sphere. The crystal has 23.56 Å³ an atom, so a particle whose volume is that of a cube of side L has a surface energy per atom of 12.88 meV/Å² × 7.32 × 23.56 Å³/L, which is 44 meV for 5 nm, 11 meV for 20 nm and 2 meV for 100 nm.

### Slabs in DFT

The faces (010), (001) and (110) are calculated in r²SCAN+rVV10, in VASP with a 600 eV cutoff. Each run starts from PET-MAD's slab. After each DFT point, the next geometry is the least of PET-MAD's energy with its slope corrected to DFT's forces, within 0.2 Å.

#### The (010) face

The slab has 60 atoms in 2 repeats of the crystal, and as cut is 14.5 Å thick between its outermost atoms, with 15.0 Å of vacuum. Its surface cell is 8.302 by 10.297 Å at 96.3°, with an area of 84.96 Å², and its k-mesh is 2×2×1. The cut breaks no bond of the crystal's first shells. For speed the projectors are applied in real space, here and in the crystal's run. A symmetry turns one side into the other, so the slab has no dipole. The 20 atoms nearest the middle are held.

The crystal itself is calculated first, in a cell with the same surface vectors and a 2×2×2 mesh, so that errors of the mesh cancel. VASP printed:

```
  FREE ENERGIE OF THE ION-ELECTRON SYSTEM (eV)
  ---------------------------------------------------
  free  energy   TOTEN  =      -509.07867079 eV

  energy  without entropy=     -509.07867079  energy(sigma->0) =     -509.07867079

 POSITION                                       TOTAL-FORCE (eV/Angst)
 -----------------------------------------------------------------------------------
      4.14909      5.75367      4.31087         0.001490      0.014739     -0.001270
      3.02959      1.73108      2.82610        -0.006659      0.004063     -0.005211
      9.27089      3.63144      5.17743        -0.004209      0.002484     -0.001762
      4.60749      3.92647      2.25965         0.014858      0.003061      0.013652
      3.78788      3.17751      5.49139         0.006659     -0.004063      0.005211
      5.84808      1.27715      3.14006         0.004209     -0.002484      0.001762
     10.51149      0.98213      6.05784        -0.014858     -0.003061     -0.013652
      6.56822      4.49286      4.60510        -0.007137      0.001996     -0.015750
      5.77244     -1.16708      4.64116         0.001721     -0.012565     -0.007884
      2.66838     -0.84508      4.00662        -0.001490     -0.014739      0.001270
      8.55075      0.41573      3.71239         0.007137     -0.001996      0.015750
      1.04503      6.07567      3.67633        -0.001721      0.012565      0.007884
      2.67784      3.97391      3.54454        -0.000125     -0.004556      0.006534
      7.55949      2.45430      4.15874         0.000000      0.000000      0.000000
      4.13962      0.93468      4.77295         0.000125      0.004556     -0.006534
      2.84306      7.57162      4.15874         0.000000     -0.000000     -0.000000
      5.66232      5.50062      2.88589        -0.010672      0.002750     -0.016765
      4.70199      2.03706      1.51337        -0.007754      0.008901     -0.001995
      4.93301      4.81014      6.03237         0.000725     -0.002943      0.008867
      6.60423     -1.64689      6.46952         0.000162      0.002289      0.006259
      6.78821     -0.56817      2.86252         0.000204     -0.008816     -0.013992
      1.88446      0.09845      2.28512        -0.000725      0.002943     -0.008867
      0.21323      6.55548      1.84797        -0.000162     -0.002289     -0.006259
      9.45665     -0.59203      5.43160         0.010672     -0.002750      0.016765
      8.33076      5.47676      5.45497        -0.000204      0.008816      0.013992
     10.41698      2.87154      6.80412         0.007754     -0.008901      0.001995
      6.72205      1.34395      6.98039         0.018448      0.027046     -0.035438
      3.26164      7.33246      1.06432        -0.000381     -0.003583     -0.022917
      2.42448      7.81078      7.25317         0.000381      0.003583      0.022917
      8.39692      3.56464      1.33710        -0.018448     -0.027046      0.035438
 -----------------------------------------------------------------------------------
    total drift:                                0.000911     -0.000725     -0.001436
```

Its 30 atoms have −509.0787 eV, or −16.96929 eV each, and its largest force is 0.048 eV/Å. Those leftover forces are taken off the slab's, and the work that they do is added back to its energy, so that only the face moves the atoms.

The slab's point 1:

```
       N       E                     dE             d eps       ncg     rms          rms(c)
DAV:   1    -0.101674935177E+04   -0.10167E+04   -0.14369E+01  4672   0.319E+01    0.397E+00
DAV:   2    -0.101695810615E+04   -0.20875E+00   -0.30622E+00  5320   0.125E+01    0.395E+00
DAV:   3    -0.101697144031E+04   -0.13334E-01   -0.33905E-01  5528   0.338E+00    0.395E+00
DAV:   4    -0.101696440354E+04    0.70368E-02   -0.54348E-02  5552   0.209E+00    0.337E+00
DAV:   5    -0.101694416350E+04    0.20240E-01   -0.35985E-01  5368   0.854E+00    0.986E-01
DAV:   6    -0.101695950190E+04   -0.15338E-01   -0.15718E-01  5496   0.218E+00    0.709E-01
DAV:   7    -0.101696129391E+04   -0.17920E-02   -0.16462E-02  5520   0.864E-01    0.673E-01
DAV:   8    -0.101696175505E+04   -0.46114E-03   -0.52684E-03  5040   0.104E+00    0.459E-01
DAV:   9    -0.101696303451E+04   -0.12795E-02   -0.66690E-03  5392   0.172E+00    0.211E-01
DAV:  10    -0.101696285704E+04    0.17746E-03   -0.44736E-03  5544   0.475E-01    0.132E-01
DAV:  11    -0.101696305910E+04   -0.20205E-03   -0.80827E-04  5280   0.202E-01    0.137E-01
DAV:  12    -0.101696307852E+04   -0.19424E-04   -0.58157E-05  2608   0.978E-02    0.128E-01
DAV:  13    -0.101696372509E+04   -0.64656E-03   -0.10911E-03  3424   0.334E-01    0.895E-02
DAV:  14    -0.101696427341E+04   -0.54833E-03   -0.14419E-03  4168   0.301E-01    0.125E-01
DAV:  15    -0.101696428223E+04   -0.88224E-05   -0.24784E-04  3504   0.132E-01    0.905E-02
DAV:  16    -0.101696446455E+04   -0.18232E-03   -0.11534E-04  2976   0.912E-02    0.612E-02
DAV:  17    -0.101696481730E+04   -0.35275E-03   -0.20234E-04  3376   0.117E-01    0.287E-02
DAV:  18    -0.101696512112E+04   -0.30382E-03   -0.23192E-04  3472   0.884E-02    0.257E-02
DAV:  19    -0.101696532960E+04   -0.20848E-03   -0.91963E-05  2720   0.849E-02    0.286E-02
DAV:  20    -0.101696551924E+04   -0.18965E-03   -0.34568E-04  3192   0.172E-01    0.633E-02
DAV:  21    -0.101696558447E+04   -0.65230E-04   -0.84969E-05  2800   0.714E-02    0.574E-02
DAV:  22    -0.101696555347E+04    0.31005E-04   -0.17811E-05  2232   0.682E-02    0.383E-02
DAV:  23    -0.101696557151E+04   -0.18042E-04   -0.80695E-05  2664   0.139E-01    0.279E-02
DAV:  24    -0.101696560048E+04   -0.28966E-04   -0.70313E-05  2688   0.630E-02    0.365E-02
DAV:  25    -0.101696561755E+04   -0.17075E-04   -0.14540E-05  2056   0.603E-02
   1 F= -.10169656E+04 E0= -.10169656E+04  d E =-.774207E-21

  FREE ENERGIE OF THE ION-ELECTRON SYSTEM (eV)
  ---------------------------------------------------
  free  energy   TOTEN  =     -1016.96561755 eV

  energy  without entropy=    -1016.96561755  energy(sigma->0) =    -1016.96561755

 POSITION                                       TOTAL-FORCE (eV/Angst)
 -----------------------------------------------------------------------------------
      4.60078      3.93524      8.71615        -0.004571     -0.071075      0.005868
      3.01718      1.72934      9.28888         0.011834      0.017571      0.012091
      5.84463      1.30343      9.59292        -0.005270     -0.006971      0.012606
      1.05839      6.06195     10.12572         0.009827      0.002180      0.030576
      0.23299      0.41508     10.16498        -0.014460      0.007572      0.045677
      1.52454      9.38711     10.43774        -0.018776     -0.005356      0.014403
      4.14421      5.76477     10.76942        -0.016676     -0.008470      0.007704
      6.57326      4.50166     11.03601        -0.001944     -0.004281      0.019308
      4.63362      9.07276     11.08573         0.011282      0.000706      0.001630
      0.96939      3.63144     11.62311        -0.022213     -0.009857     -0.005254
      3.78788      3.17751     11.93707         0.012324      0.020214      0.037011
      2.20998      0.98213     12.50352        -0.014229     -0.016898     -0.015685
      0.28039      1.26344     17.02281         0.014229      0.016898      0.015685
      5.87265      9.30270     17.58927        -0.012324     -0.020214     -0.037011
      0.38964      8.84878     17.90323         0.022213      0.009857      0.005254
      5.02691      3.40746     18.44061        -0.011282     -0.000706     -0.001630
      3.08727      7.97856     18.49033         0.001944      0.004281     -0.019308
      5.51632      6.71545     18.75691         0.016676      0.008470     -0.007704
     -0.16551      3.09311     19.08859         0.018776      0.005356     -0.014403
      2.25738      1.83048     19.36135         0.014460     -0.007572     -0.045677
      0.30063      6.41827     19.40062        -0.009827     -0.002180     -0.030576
      4.94724      0.94213     19.93342         0.005270      0.006971     -0.012606
      7.77469      0.51622     20.23746        -0.011834     -0.017571     -0.012091
      5.05975      8.54498     20.81018         0.004571      0.071075     -0.005868
      2.68049      3.97712      9.99874        -0.004180      0.016398     -0.014344
      7.57250      2.47796     10.56042         0.000849      0.001547     -0.019511
      2.84052      7.57774     10.60146         0.010272     -0.012012     -0.032964
      4.13911      0.94055     11.22331        -0.000289      0.005385     -0.025743
      6.65277      1.30502     18.30302         0.000289     -0.005385      0.025743
      2.08804     10.00226     18.96591        -0.000849     -0.001547      0.019511
      6.82001      4.90248     18.92487        -0.010272      0.012012      0.032964
      6.98005      8.50310     19.52759         0.004180     -0.016398      0.014344
      4.67649      2.04853      7.96099         0.000304      0.008478      0.003107
      0.27614      6.55557      8.28972        -0.027221     -0.000257     -0.045007
      1.86209      0.11534      8.72991        -0.004440     -0.008528     -0.051352
      5.63468      9.68880      9.31598         0.006202     -0.019845     -0.030595
      5.64840      5.51529      9.33187         0.014889      0.044029      0.013123
      0.02380      9.64263     11.87728        -0.015736      0.008945      0.010528
      0.02926      5.47676     11.90064        -0.008319      0.004793      0.012643
      4.93301      4.81014     12.47804         0.042281     -0.011915     -0.000788
      5.47289      8.58777     12.91519        -0.013010      0.037795     -0.006625
      2.11548      2.87154     13.24980        -0.006417     -0.010382     -0.000088
     -0.75645      9.60868     16.27653         0.006417      0.010382      0.000088
      4.18764      3.89245     16.61114         0.013010     -0.037795      0.006625
      4.72752      7.67008     17.04829        -0.042281      0.011915      0.000788
      1.32977      7.00345     17.62569         0.008319     -0.004793     -0.012643
      1.33523      2.83759     17.64905         0.015736     -0.008945     -0.010528
      4.01214      6.96493     20.19446        -0.014889     -0.044029     -0.013123
      4.02586      2.79142     20.21035        -0.006202      0.019845      0.030595
      0.62828      2.13023     20.79642         0.004440      0.008528      0.051352
      1.08289      5.92464     21.23662         0.027221      0.000257      0.045007
      6.11539      0.19703     21.56535        -0.000304     -0.008478     -0.003107
      3.16725      7.31381      7.46243         0.044716     -0.021608      0.032064
      0.25018      3.58689      7.64588         0.001937      0.007177      0.038570
      6.72205      1.34395     13.42606         0.047771      0.025899     -0.087746
      2.42448      7.81078     13.69884         0.025437      0.015352      0.004392
      7.23605      4.66943     15.82749        -0.025437     -0.015352     -0.004392
      4.06983      0.90161     16.10027        -0.047771     -0.025899      0.087746
      1.10885      8.89333     21.88045        -0.001937     -0.007177     -0.038570
      6.49328      5.16641     22.06391        -0.044716      0.021608     -0.032064
 -----------------------------------------------------------------------------------
    total drift:                                0.000717     -0.000150     -0.000231
```

The slab's point 2, which is its lowest:

```
       N       E                     dE             d eps       ncg     rms          rms(c)
DAV:   1    -0.101672530217E+04   -0.10167E+04   -0.24917E+01  4072   0.161E+01    0.119E+00
DAV:   2    -0.101695335151E+04   -0.22805E+00   -0.21590E+00  5536   0.890E+00    0.440E-01
DAV:   3    -0.101696705658E+04   -0.13705E-01   -0.13019E-01  5544   0.212E+00    0.325E-01
DAV:   4    -0.101696779943E+04   -0.74285E-03   -0.14493E-02  5568   0.729E-01    0.296E-01
DAV:   5    -0.101696707429E+04    0.72514E-03   -0.26783E-03  4784   0.398E-01    0.179E-01
DAV:   6    -0.101696712037E+04   -0.46080E-04   -0.31730E-03  4544   0.521E-01    0.754E-02
DAV:   7    -0.101696730219E+04   -0.18182E-03   -0.16455E-03  5448   0.265E-01    0.587E-02
DAV:   8    -0.101696730781E+04   -0.56201E-05   -0.72606E-05  2736   0.726E-02
   1 F= -.10169673E+04 E0= -.10169673E+04  d E =-.421778E-21

  FREE ENERGIE OF THE ION-ELECTRON SYSTEM (eV)
  ---------------------------------------------------
  free  energy   TOTEN  =     -1016.96730781 eV

  energy  without entropy=    -1016.96730781  energy(sigma->0) =    -1016.96730781

 POSITION                                       TOTAL-FORCE (eV/Angst)
 -----------------------------------------------------------------------------------
      4.61573      3.92259      8.72562         0.023821     -0.009063      0.021647
      3.02008      1.72880      9.28808        -0.004375      0.004874     -0.007553
      5.84652      1.29496      9.59251         0.005709     -0.006832      0.002838
      1.05498      6.06276     10.12503        -0.006270      0.014331      0.001671
      0.23370      0.41734     10.16672         0.010415      0.000875      0.014076
      1.52302      9.38677     10.43649        -0.002585     -0.015733      0.000371
      4.14403      5.76004     10.76793         0.001621      0.015923     -0.003302
      6.57409      4.49783     11.04498        -0.009000     -0.003329     -0.009516
      4.63568      9.07160     11.08539         0.002138     -0.015302     -0.007327
      0.96939      3.63144     11.62311        -0.014688     -0.007155     -0.025269
      3.78788      3.17751     11.93707         0.009996      0.018523      0.034492
      2.20998      0.98213     12.50352        -0.010010     -0.023423     -0.020149
      0.28039      1.26344     17.02281         0.010010      0.023423      0.020149
      5.87265      9.30270     17.58927        -0.009996     -0.018523     -0.034492
      0.38964      8.84878     17.90323         0.014688      0.007155      0.025269
      5.02485      3.40862     18.44095        -0.002138      0.015302      0.007327
      3.08644      7.98239     18.48135         0.009000      0.003329      0.009516
      5.51650      6.72018     18.75841        -0.001621     -0.015923      0.003302
     -0.16399      3.09345     19.08984         0.002585      0.015733     -0.000371
      2.25667      1.82822     19.35961        -0.010415     -0.000875     -0.014076
      0.30405      6.41746     19.40130         0.006270     -0.014331     -0.001671
      4.94535      0.95060     19.93382        -0.005709      0.006832     -0.002838
      7.77179      0.51676     20.23826         0.004375     -0.004874      0.007553
      5.04480      8.55762     20.80072        -0.023821      0.009063     -0.021647
      2.68319      3.97966      9.99450        -0.005201     -0.007279      0.018272
      7.57302      2.47803     10.55559         0.008659      0.000220      0.013280
      2.84085      7.57572     10.60030         0.000536      0.007931      0.004048
      4.13874      0.94087     11.22109         0.000016      0.005329     -0.001279
      6.65314      1.30470     18.30524        -0.000016     -0.005329      0.001279
      2.08751     10.00219     18.97074        -0.008659     -0.000220     -0.013280
      6.81968      4.90450     18.92603        -0.000536     -0.007931     -0.004048
      6.97734      8.50056     19.53184         0.005201      0.007279     -0.018272
      4.68222      2.04095      7.96169        -0.006437      0.013430     -0.003724
      0.27030      6.55930      8.28835         0.011938     -0.011949     -0.001225
      1.86321      0.11521      8.72776         0.004739      0.005086     -0.005631
      5.64031      9.68272      9.31702         0.005143     -0.014914     -0.016309
      5.65497      5.51215      9.33910        -0.009462     -0.006707     -0.013067
      0.02380      9.64263     11.87728        -0.014510      0.012960      0.021737
      0.02926      5.47676     11.90064         0.010854      0.008300      0.047002
      4.93301      4.81014     12.47804         0.022878     -0.029467      0.050192
      5.47289      8.58777     12.91519        -0.004667      0.034614      0.011569
      2.11548      2.87154     13.24980        -0.005379     -0.008231     -0.006019
     -0.75645      9.60868     16.27653         0.005379      0.008231      0.006019
      4.18764      3.89245     16.61114         0.004667     -0.034614     -0.011569
      4.72752      7.67008     17.04829        -0.022878      0.029467     -0.050192
      1.32977      7.00345     17.62569        -0.010854     -0.008300     -0.047002
      1.33523      2.83759     17.64905         0.014510     -0.012960     -0.021737
      4.00556      6.96806     20.18724         0.009462      0.006707      0.013067
      4.02022      2.79750     20.20932        -0.005143      0.014914      0.016309
      0.62716      2.13035     20.79857        -0.004739     -0.005086      0.005631
      1.08873      5.92092     21.23798        -0.011938      0.011949      0.001225
      6.10966      0.20461     21.56464         0.006437     -0.013430      0.003724
      3.20510      7.29031      7.49120        -0.021574      0.002356     -0.034003
      0.26185      3.60067      7.64318        -0.021255     -0.010676      0.035681
      6.72205      1.34395     13.42606         0.048415      0.025537     -0.096570
      2.42448      7.81078     13.69884         0.026738      0.016935      0.001525
      7.23605      4.66943     15.82749        -0.026738     -0.016935     -0.001525
      4.06983      0.90161     16.10027        -0.048415     -0.025537      0.096570
      1.09718      8.87954     21.88315         0.021255      0.010676     -0.035681
      6.45543      5.18991     22.03513         0.021574     -0.002356      0.034003
 -----------------------------------------------------------------------------------
    total drift:                               -0.002089     -0.002758     -0.000628
```

For each point the relaxation's driver returned the following. Its force is the largest on a free atom, after the crystal's are taken off.

| Point | Energy (eV) | Work added back (eV) | Largest force (eV/Å) | Surface energy (J/m²) | Expected further fall (J/m²) | Electronic cycles |
| --- | --- | --- | --- | --- | --- | --- |
| 1 | −1016.9656 | −0.0120 | 0.077 | 0.1112 | 0.0006 | 25 |
| 2 | −1016.9673 | −0.0145 | 0.025 | 0.1108 | 0.0001 | 8 |

At the lowest point, γ = (E_slab + W − N e_crystal)/2A = (−1016.9673 + (−0.0145) − 60 × (−16.96929))/(2 × 84.96) = 0.00692 eV/Å², or 0.111 J/m². PET-MAD gave 0.099. The largest force on a held atom is 0.11 eV/Å. The relaxation ends here, since the forces on free atoms are under 0.04 eV/Å.

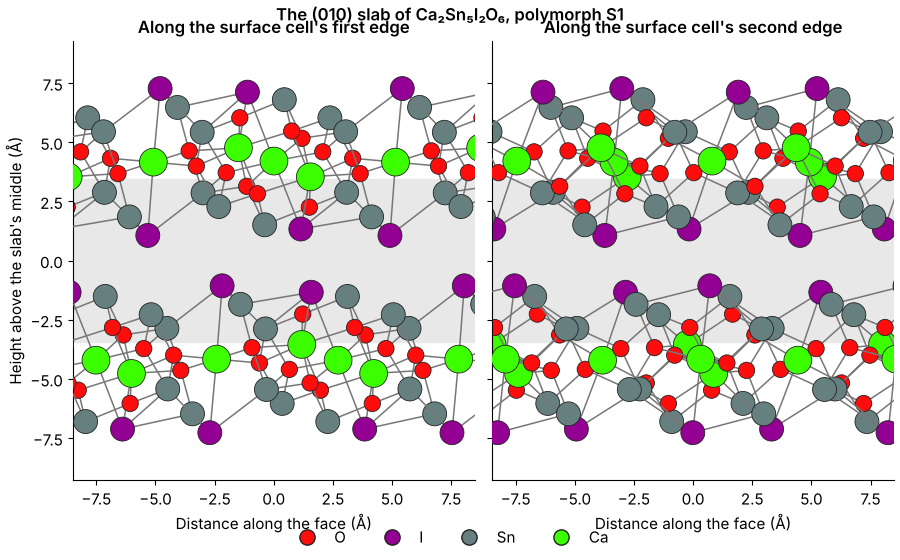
The (010) slab at its lowest point in DFT, seen edge on from two directions, with vacuum above and below. The grey band spans the atoms that were held where the crystal has them.

To test the thickness, the same cut is relaxed in PET-MAD with more repeats and a deeper skin of free atoms, in the cut's own symmetry. It returned:

| Atoms | Thickness (Å) | Energy (eV) | Crystal's energy per atom (eV) | γ (J/m²) |
| --- | --- | --- | --- | --- |
| 60 | 14.51 | −358.5524 | −5.993407 | 0.0992 |
| 90 | 22.82 | −538.3604 | −5.993407 | 0.0987 |
| 120 | 31.14 | −718.1638 | −5.993407 | 0.0985 |

To test the mesh, the first point is run again on 3×3×1, with the crystal on 3×3×3. The crystal's energy and then the slab's:

```
  FREE ENERGIE OF THE ION-ELECTRON SYSTEM (eV)
  ---------------------------------------------------
  free  energy   TOTEN  =      -509.10199623 eV

  energy  without entropy=     -509.10199623  energy(sigma->0) =     -509.10199623

  FREE ENERGIE OF THE ION-ELECTRON SYSTEM (eV)
  ---------------------------------------------------
  free  energy   TOTEN  =     -1017.00215403 eV

  energy  without entropy=    -1017.00215403  energy(sigma->0) =    -1017.00215403
```

With −0.0115 eV of work added back, they give 0.1122 J/m² against 0.1112, a change of +0.0010.

Once relaxed it has I and Sn outermost. The atom that moved most is I 54, by 0.22 Å. The atoms are numbered in the order of VASP's output. In the table x and y lie in the face and z is the height above the slab's middle, all in Å. The move is from the atom's place in the crystal, and a positive outward move is away from the middle. Neighbours are counted out to the bonds' cutoffs.

| Atom | x | y | z | Move | Outward | Neighbours in the crystal, as cut and relaxed |
| --- | --- | --- | --- | --- | --- | --- |
| O 1 | 4.616 | 3.923 | −6.038 | 0.022 | −0.020 | 3, 3, 3 |
| O 2 | 3.020 | 1.729 | −5.475 | 0.019 | −0.016 | 4, 4, 4 |
| O 3 | 5.847 | 1.295 | −5.171 | 0.019 | −0.007 | 4, 4, 4 |
| O 4 | 1.055 | 6.063 | −4.638 | 0.017 | −0.003 | 4, 4, 4 |
| O 5 | 0.234 | 0.417 | −4.596 | 0.018 | −0.009 | 4, 4, 4 |
| O 6 | 1.523 | 9.387 | −4.327 | 0.021 | +0.016 | 4, 4, 4 |
| O 7 | 4.144 | 5.760 | −3.995 | 0.014 | −0.011 | 4, 4, 4 |
| O 8 | 6.574 | 4.498 | −3.718 | 0.010 | +0.006 | 4, 4, 4 |
| O 9 | 4.636 | 9.072 | −3.678 | 0.007 | +0.001 | 4, 4, 4 |
| O 10 | 0.969 | 3.631 | −3.140 | held |  | 4, 4, 4 |
| O 11 | 3.788 | 3.178 | −2.826 | held |  | 4, 4, 4 |
| O 12 | 2.210 | 0.982 | −2.260 | held |  | 3, 3, 3 |
| O 13 | 0.280 | 1.263 | 2.260 | held |  | 3, 3, 3 |
| O 14 | 5.873 | 9.303 | 2.826 | held |  | 4, 4, 4 |
| O 15 | 0.390 | 8.849 | 3.140 | held |  | 4, 4, 4 |
| O 16 | 5.025 | 3.409 | 3.678 | 0.007 | +0.001 | 4, 4, 4 |
| O 17 | 3.086 | 7.982 | 3.718 | 0.010 | +0.006 | 4, 4, 4 |
| O 18 | 5.516 | 6.720 | 3.995 | 0.014 | −0.011 | 4, 4, 4 |
| O 19 | −0.164 | 3.093 | 4.327 | 0.021 | +0.016 | 4, 4, 4 |
| O 20 | 2.257 | 1.828 | 4.596 | 0.018 | −0.009 | 4, 4, 4 |
| O 21 | 0.304 | 6.417 | 4.638 | 0.017 | −0.003 | 4, 4, 4 |
| O 22 | 4.945 | 0.951 | 5.171 | 0.019 | −0.007 | 4, 4, 4 |
| O 23 | 7.772 | 0.517 | 5.475 | 0.019 | −0.016 | 4, 4, 4 |
| O 24 | 5.045 | 8.558 | 6.038 | 0.022 | −0.020 | 3, 3, 3 |
| Ca 25 | 2.683 | 3.980 | −4.769 | 0.009 | −0.004 | 7, 7, 7 |
| Ca 26 | 7.573 | 2.478 | −4.208 | 0.056 | +0.049 | 6, 6, 6 |
| Ca 27 | 2.841 | 7.576 | −4.163 | 0.006 | +0.004 | 6, 6, 6 |
| Ca 28 | 4.139 | 0.941 | −3.542 | 0.007 | −0.002 | 7, 7, 7 |
| Ca 29 | 6.653 | 1.305 | 3.542 | 0.007 | −0.002 | 7, 7, 7 |
| Ca 30 | 2.088 | 10.002 | 4.208 | 0.056 | +0.049 | 6, 6, 6 |
| Ca 31 | 6.820 | 4.904 | 4.163 | 0.006 | +0.004 | 6, 6, 6 |
| Ca 32 | 6.977 | 8.501 | 4.769 | 0.009 | −0.004 | 7, 7, 7 |
| Sn 33 | 4.682 | 2.041 | −6.801 | 0.020 | −0.003 | 3, 3, 3 |
| Sn 34 | 0.270 | 6.559 | −6.475 | 0.057 | +0.005 | 3, 3, 3 |
| Sn 35 | 1.863 | 0.115 | −6.035 | 0.027 | +0.003 | 3, 3, 3 |
| Sn 36 | 5.640 | 9.683 | −5.446 | 0.025 | −0.009 | 4, 4, 4 |
| Sn 37 | 5.655 | 5.512 | −5.424 | 0.016 | −0.008 | 5, 5, 5 |
| Sn 38 | 0.024 | 9.643 | −2.886 | held |  | 5, 5, 5 |
| Sn 39 | 0.029 | 5.477 | −2.863 | held |  | 4, 4, 4 |
| Sn 40 | 4.933 | 4.810 | −2.285 | held |  | 3, 3, 3 |
| Sn 41 | 5.473 | 8.588 | −1.848 | held |  | 3, 3, 3 |
| Sn 42 | 2.115 | 2.872 | −1.513 | held |  | 3, 3, 3 |
| Sn 43 | −0.756 | 9.609 | 1.513 | held |  | 3, 3, 3 |
| Sn 44 | 4.188 | 3.892 | 1.848 | held |  | 3, 3, 3 |
| Sn 45 | 4.728 | 7.670 | 2.285 | held |  | 3, 3, 3 |
| Sn 46 | 1.330 | 7.003 | 2.863 | held |  | 4, 4, 4 |
| Sn 47 | 1.335 | 2.838 | 2.886 | held |  | 5, 5, 5 |
| Sn 48 | 4.006 | 6.968 | 5.424 | 0.016 | −0.008 | 5, 5, 5 |
| Sn 49 | 4.020 | 2.797 | 5.446 | 0.025 | −0.009 | 4, 4, 4 |
| Sn 50 | 0.627 | 2.130 | 6.035 | 0.027 | +0.003 | 3, 3, 3 |
| Sn 51 | 1.089 | 5.921 | 6.475 | 0.057 | +0.005 | 3, 3, 3 |
| Sn 52 | 6.110 | 0.205 | 6.801 | 0.020 | −0.003 | 3, 3, 3 |
| I 53 | 3.205 | 7.290 | −7.272 | 0.073 | +0.019 | 4, 4, 4 |
| I 54 | 0.262 | 3.601 | −7.120 | 0.220 | +0.140 | 4, 4, 4 |
| I 55 | 6.722 | 1.344 | −1.337 | held |  | 4, 4, 4 |
| I 56 | 2.424 | 7.811 | −1.064 | held |  | 4, 4, 4 |
| I 57 | 7.236 | 4.669 | 1.064 | held |  | 4, 4, 4 |
| I 58 | 4.070 | 0.902 | 1.337 | held |  | 4, 4, 4 |
| I 59 | 1.097 | 8.880 | 7.120 | 0.220 | +0.140 | 4, 4, 4 |
| I 60 | 6.455 | 5.190 | 7.272 | 0.073 | +0.019 | 4, 4, 4 |

These are the cut slab's bonds that have an atom within 2 Å of the outermost ones, with the same pairs of atoms after relaxing.

| Bond | Count | Mean and range as cut (Å) | Relaxed (Å) |
| --- | --- | --- | --- |
| Ca–I | 6 | 3.233 (3.13 to 3.42) | 3.271 (3.14 to 3.40) |
| Sn–I | 10 | 3.459 (3.04 to 3.80) | 3.489 (3.03 to 3.87) |
| Ca–O | 6 | 2.359 (2.32 to 2.38) | 2.355 (2.31 to 2.38) |
| Sn–O | 26 | 2.111 (2.00 to 2.19) | 2.109 (2.00 to 2.19) |

The surface stress f is the face's pull on the crystal along it. VASP printed these stresses for the slab's lowest point and then for the crystal, where a negative one is tension. x and y are those of the coordinates above, in which the surface cell's edges are (8.302, 0.000) and (−1.131, 10.235) Å.

```
  Direction    XX          YY          ZZ          XY          YZ          ZX
  in kB      -0.56011    -0.46144    -0.83407    -0.07269     0.14954     0.11672

  Direction    XX          YY          ZZ          XY          YZ          ZX
  in kB      -1.24033    -1.42822    -1.57969     0.01790    -0.00755    -0.02205
```

With the slab's cell of 2508.6 Å³, and the 1413.4 Å³ that its atoms fill in the crystal, f = −0.01 (σ_slab V_slab − σ_crystal V_crystal)/2A in N/m. So f_xx = −0.01 × (−0.560 × 2508.6 − (−1.240) × 1413.4)/(2 × 84.96) = −0.02 N/m, and likewise f_yy = −0.05 and f_xy = 0.01. Its principal values are −0.05 and −0.02 N/m. A positive value means that the face would shrink, and each is the mean of the slab's two sides.

At point 1, one step from the lowest, the slab's stress was:

```
  Direction    XX          YY          ZZ          XY          YZ          ZX
  in kB      -0.07899    -0.33823    -0.85577    -0.00313     0.21058    -0.05130
```

That step changes a principal value by at most 0.05 N/m.

At the starting geometry the slab's stress and the crystal's on the finer mesh were:

```
  Direction    XX          YY          ZZ          XY          YZ          ZX
  in kB      -0.24217    -0.64482    -1.15129     0.00793     0.26775    -0.01363

  Direction    XX          YY          ZZ          XY          YZ          ZX
  in kB      -1.34807    -1.74008    -1.89955     0.02762     0.10207     0.06134
```

There f_xx, f_yy and f_xy are −0.09, −0.07 and 0.00 N/m on the usual mesh, and −0.08, −0.05 and 0.00 on the finer. The largest change of a principal value is 0.02 N/m.

The error bar of this face's principal stresses, in N/m, is 0.053 for the last step and 0.019 for the mesh, which combine as √(0.053² + 0.019²) = 0.056. It leaves out the thickness and the held atoms.

By Tersoff and Hamann's rule, an STM's current follows the density of the states between the Fermi level and the bias, at the tip. The tip is set to follow the density that those states have on average 2.5 Å above the outermost atom, or 8 times their largest near 5 Å if that is more. From VASP's partial densities the program returned:

| States | Window on the slab's zero (eV) | Levels in it | Density followed (e/Å³) | Lowest and highest tip (Å) | Corrugation (Å) |
| --- | --- | --- | --- | --- | --- |
| filled | −1.31 to −0.80 | 29 | 6.63e−05 | −0.26 and 3.29 | 3.55 |
| empty | 1.19 to 1.70 | 13 | 4.19e−05 | 0.04 and 3.29 | at least 3.25 |

The tip is kept between −2.0 and 5 Å. An image that rests on few levels depends on the k-mesh. A crystal with a gap would have to be doped, or be a thin film on a conductor, to be imaged.

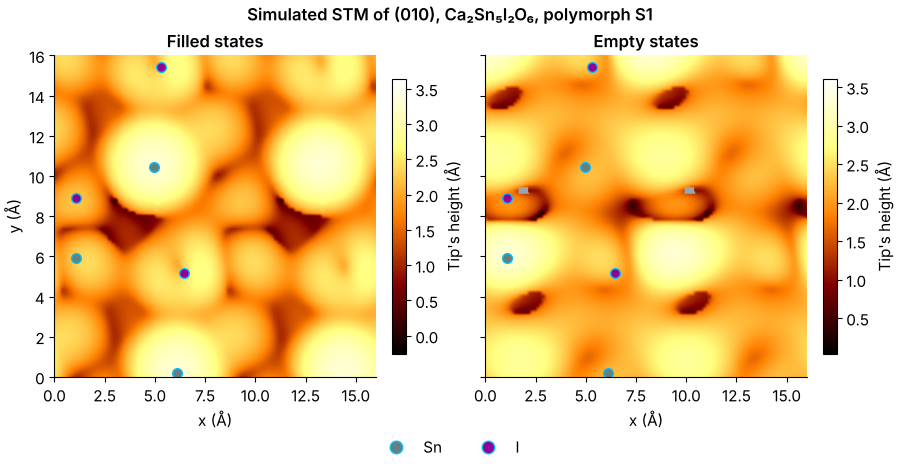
The (010) slab's upper side in a simulated constant-current STM, from its filled and empty states within 0.5 eV of the gap. Heights are from the outermost atom, and the atoms within 1.2 Å of that are marked in the left half. In the grey areas the tip came within 1.5 Å of an atom, or within 0.15 Å of its lowest allowed height, before it reached that current, and gaps of under about 1 Å between such areas are grey too.

#### The (001) face

The slab has 60 atoms in 2 repeats of the crystal, and as cut is 19.1 Å thick between its outermost atoms, with 15.0 Å of vacuum. Its surface cell is 8.302 by 9.595 Å at 65.5°, with an area of 72.50 Å², and its k-mesh is 3×2×1. The cut breaks 2 Ca–O bonds and 3 Sn–I bonds in each surface cell. For speed the projectors are applied in real space, here and in the crystal's run. Its two sides differ, so a dipole correction is applied, and the energy is the mean of the two. The 24 atoms nearest the middle are held.

The crystal itself is calculated first, in a cell with the same surface vectors and a 3×2×2 mesh, so that errors of the mesh cancel. VASP printed:

```
  FREE ENERGIE OF THE ION-ELECTRON SYSTEM (eV)
  ---------------------------------------------------
  free  energy   TOTEN  =      -509.09890029 eV

  energy  without entropy=     -509.09890029  energy(sigma->0) =     -509.09890029

 POSITION                                       TOTAL-FORCE (eV/Angst)
 -----------------------------------------------------------------------------------
      2.43737      3.82002      2.27065         0.004610      0.002741     -0.011952
      9.61937      3.63255      6.55442        -0.005757     -0.007752     -0.001007
      7.55917      5.29243      4.02759        -0.003957     -0.000044     -0.001543
      2.89577      2.42364      4.63631         0.016453      0.012328      0.005359
     10.37766      5.72985      4.36416         0.005757      0.007752      0.001007
      4.13636      4.06997      6.89099         0.003957      0.000044      0.001543
      8.79977      6.93876      6.28227        -0.016453     -0.012328     -0.005359
      4.85650      4.48469      3.38170        -0.006456     -0.024661      0.001112
      4.06072      6.24488      8.76110        -0.004056     -0.008011      0.016884
      9.25816      5.54238      8.64793        -0.004610     -0.002741      0.011952
      6.83903      4.87771      7.53688         0.006456      0.024661     -0.001112
      7.63481      3.11751      2.15748         0.004056      0.008011     -0.016884
      9.26763      3.63288      4.19933        -0.001626      0.008685      0.002179
      5.84777      4.68120      5.45929         0.000000     -0.000000      0.000000
      2.42790      5.72952      6.71925         0.001626     -0.008685     -0.002179
      9.43285      3.12080      0.58567         0.000000     -0.000000      0.000000
      3.95060      2.54006      2.94617        -0.017654     -0.032049     -0.001375
      2.99027      2.28903      6.66330        -0.008669     -0.004194      0.005196
      3.22129      5.74724      2.64433         0.002221      0.007642     -0.007488
      4.89252      8.13248      8.66055         0.004521      0.007888      0.004340
      5.07649      4.36833      8.73307        -0.000105     -0.012249      0.015454
      8.47424      3.61516      8.27426        -0.002221     -0.007642      0.007488
      6.80302      1.22992      2.25803        -0.004521     -0.007888     -0.004340
      7.74493      6.82234      7.97241         0.017654      0.032049      0.001375
      6.61905      4.99406      2.18551         0.000105      0.012249     -0.015454
      8.70526      7.07337      4.25528         0.008669      0.004194     -0.005196
      5.01033      7.70703      5.65637        -0.003514      0.013654      0.011560
      5.52433      8.98007      1.75700         0.008376     -0.012482     -0.012126
     10.14561      9.11573      9.16158        -0.008376      0.012482      0.012126
     10.65961     10.38877      5.26221         0.003514     -0.013654     -0.011560
 -----------------------------------------------------------------------------------
    total drift:                                0.001741     -0.001875     -0.000961
```

Its 30 atoms have −509.0989 eV, or −16.96996 eV each, and its largest force is 0.037 eV/Å. Those leftover forces are taken off the slab's, and the work that they do is added back to its energy, so that only the face moves the atoms.

The slab's point 1:

```
       N       E                     dE             d eps       ncg     rms          rms(c)
DAV:   1    -0.101665862442E+04   -0.10167E+04   -0.25475E+01  5272   0.742E+01    0.106E+01
DAV:   2    -0.101602200177E+04    0.63662E+00   -0.92652E+00  5560   0.248E+01    0.731E+00
DAV:   3    -0.101499014088E+04    0.10319E+01   -0.15302E+00  5568   0.145E+01    0.471E+00
DAV:   4    -0.101493247465E+04    0.57666E-01   -0.14457E+00  5568   0.694E+00    0.268E+00
DAV:   5    -0.101491284826E+04    0.19626E-01   -0.22569E-01  5568   0.511E+00    0.188E+00
DAV:   6    -0.101489602680E+04    0.16821E-01   -0.25334E-01  5536   0.109E+01    0.509E-01
DAV:   7    -0.101490768402E+04   -0.11657E-01   -0.15538E-01  5568   0.298E+00    0.652E-01
DAV:   8    -0.101490821803E+04   -0.53401E-03   -0.16028E-02  5448   0.106E+00    0.588E-01
DAV:   9    -0.101490779568E+04    0.42235E-03   -0.38540E-03  5256   0.552E-01    0.530E-01
DAV:  10    -0.101490692125E+04    0.87443E-03   -0.14527E-03  5232   0.872E-01    0.377E-01
DAV:  11    -0.101490509516E+04    0.18261E-02   -0.92989E-03  5288   0.280E+00    0.153E-01
DAV:  12    -0.101490558529E+04   -0.49013E-03   -0.58207E-03  5552   0.439E-01    0.151E-01
DAV:  13    -0.101490536140E+04    0.22389E-03   -0.53383E-04  4056   0.350E-01    0.116E-01
DAV:  14    -0.101490565500E+04   -0.29360E-03   -0.64431E-04  3912   0.367E-01    0.790E-02
DAV:  15    -0.101490600851E+04   -0.35351E-03   -0.34356E-04  3744   0.442E-01    0.105E-01
DAV:  16    -0.101490635281E+04   -0.34430E-03   -0.36964E-04  3720   0.402E-01    0.832E-02
DAV:  17    -0.101490656824E+04   -0.21543E-03   -0.58541E-04  4040   0.392E-01    0.247E-02
DAV:  18    -0.101490674726E+04   -0.17903E-03   -0.67026E-04  5176   0.163E-01    0.376E-02
DAV:  19    -0.101490676124E+04   -0.13971E-04   -0.14019E-05  2232   0.499E-02
   1 F= -.10149068E+04 E0= -.10149068E+04  d E =-.137618E-22

  FREE ENERGIE OF THE ION-ELECTRON SYSTEM (eV)
  ---------------------------------------------------
  free  energy   TOTEN  =     -1014.90676124 eV

  energy  without entropy=    -1014.90676124  energy(sigma->0) =    -1014.90676124

 dipolmoment           0.000000      0.000000      0.211290 electrons x Angstroem

 POSITION                                       TOTAL-FORCE (eV/Angst)
 -----------------------------------------------------------------------------------
      7.51697      3.00774      7.91641        -0.003395      0.109169     -0.053279
      2.47098      3.79494      7.66173        -0.129581      0.183682     -0.063910
      4.89927      4.49402      8.71024         0.114786      0.152476     -0.054499
      7.57609      5.32611      9.43898        -0.018429     -0.009906     -0.081016
     10.39252      5.73764      9.71072         0.062018      0.044896     -0.075991
      2.88583      2.35248      9.99437        -0.065492      0.025859      0.099012
      8.82200      6.96748     11.65606        -0.021007     -0.026188     -0.082665
      9.61076      3.62435     11.90198        -0.006285      0.030650     -0.017316
      4.12666      4.08410     12.24224        -0.002157      0.009474     -0.011561
      6.83617      4.88788     12.89398         0.003785      0.039311     -0.016481
      9.25816      5.54238     14.00045        -0.021278      0.000004      0.010788
      4.06072      6.24488     14.11362         0.041051      0.052145     -0.018348
      8.76615      6.23831     17.25724        -0.002234      0.004462     -0.009055
      3.56871      6.94082     17.37042         0.005801      0.020403     -0.019219
      5.98784      7.60549     18.48147        -0.021946     -0.013589     -0.023860
      8.69052      8.41323     19.12735         0.026399      0.023941      0.012141
      7.53460      0.11725     19.46392         0.010328      0.002254     -0.050680
      4.02711      5.54444     19.73608         0.067367      0.016043     -0.072238
      6.00086      1.36876     21.39144        -0.019486     -0.005970     -0.062835
     10.77825      6.76552     21.64838        -0.042746     -0.025783      0.006107
      5.28280      7.20067     22.00290         0.045532     -0.021993     -0.000552
      8.01511      8.04181     22.58326        -0.021921     -0.008846      0.016730
     10.40094      8.66650     23.76002        -0.010027     -0.026612      0.015676
      1.29804      0.62634     23.94055        -0.009663     -0.008152      0.028338
      9.27235      3.61944      9.51762         0.017574     -0.016409     -0.037574
      5.84945      4.72047     10.81539        -0.015511     -0.037437      0.011749
     10.72646      5.72228     12.06177         0.000212     -0.000242      0.030185
     10.56419      6.24160     15.68543        -0.006798      0.009504     -0.009879
     10.39897      6.75367     19.29910         0.015977     -0.028961      0.028408
      6.97911      7.80200     20.55905         0.010264     -0.000938     -0.006351
      7.89534      0.09555     21.78741        -0.013198      0.004587      0.041083
      7.81925      0.46020     25.33121         0.070994      0.035517      0.021322
      6.74608      4.89000      7.56376        -0.040663     -0.118863      0.207553
      6.61813      1.21171      7.98361         0.052527     -0.050515     -0.057934
      3.20784      5.72228      7.95079        -0.036795     -0.193570      0.089596
      3.94870      2.62201      8.33359         0.089721     -0.181852     -0.015002
      8.72761      7.07343      9.63147         0.019727      0.065084      0.011588
      2.98494      2.28989     12.03602         0.013597     -0.007125     -0.070725
      7.74493      6.82234     13.32493         0.048552      0.073478      0.105077
      8.47424      3.61516     13.62678        -0.019786     -0.007062     -0.015784
      4.89252      8.13248     14.01307        -0.024125      0.018308     -0.000832
      5.07649      4.36833     14.08559        -0.035269     -0.022809     -0.029012
      7.75039      8.11486     17.28528         0.000112      0.008452     -0.010651
      7.93436      4.35072     17.35780        -0.006641     -0.008729     -0.002376
      0.37823      0.13463     17.74409         0.011148     -0.024807     -0.024743
      5.08194      5.66086     18.04593        -0.033287     -0.032086      0.035270
      5.86219      1.46076     19.35505         0.026253      0.040224      0.091131
      4.13572      5.41612     21.76622         0.001222      0.006450      0.037364
      4.92350      1.21203     23.06240         0.039152      0.058041      0.003178
      9.60269      6.70366     23.36195         0.086952      0.042177      0.007165
      2.12684      2.52342     23.72391        -0.087375     -0.031602      0.036096
      6.28121      7.43951     23.83401        -0.082900      0.009959      0.056739
      6.49336      1.63213     10.90108         0.005992      0.032296      0.020230
      4.98886      7.76332     10.97067        -0.015845     -0.066409     -0.013328
      6.17120      0.38232     14.51410        -0.000623     -0.081550      0.147232
      2.68127      3.36747     16.85677        -0.019187      0.014338      0.021265
      7.81655      4.77616     20.36198         0.026246     -0.009386      0.042952
      2.16726      2.09443     20.75613        -0.038973     -0.025703     -0.067601
      7.21559      3.37620     24.70234         0.063119     -0.084675     -0.061410
      3.77866      6.38273     26.25325        -0.103788      0.044583     -0.097269
 -----------------------------------------------------------------------------------
    total drift:                               -0.028286      0.007125     -0.155483
```

The slab's point 2, which is its lowest:

```
       N       E                     dE             d eps       ncg     rms          rms(c)
DAV:   1    -0.101317869584E+04   -0.10132E+04   -0.19647E+02  4496   0.445E+01    0.369E+00
DAV:   2    -0.101482049671E+04   -0.16418E+01   -0.15373E+01  5520   0.212E+01    0.122E+00
DAV:   3    -0.101493525936E+04   -0.11476E+00   -0.10177E+00  5544   0.505E+00    0.832E-01
DAV:   4    -0.101494025329E+04   -0.49939E-02   -0.11411E-01  5568   0.183E+00    0.756E-01
DAV:   5    -0.101493498166E+04    0.52716E-02   -0.20873E-02  5464   0.115E+00    0.447E-01
DAV:   6    -0.101493376067E+04    0.12210E-02   -0.20706E-02  5376   0.151E+00    0.218E-01
DAV:   7    -0.101493428654E+04   -0.52587E-03   -0.71764E-03  5488   0.625E-01    0.144E-01
DAV:   8    -0.101493438040E+04   -0.93862E-04   -0.12821E-03  5568   0.256E-01    0.145E-01
DAV:   9    -0.101493438030E+04    0.98145E-07   -0.21461E-04  3544   0.181E-01    0.107E-01
DAV:  10    -0.101493427177E+04    0.10854E-03   -0.23590E-04  3360   0.304E-01    0.423E-02
DAV:  11    -0.101493433514E+04   -0.63373E-04   -0.23350E-04  3776   0.149E-01    0.312E-02
DAV:  12    -0.101493436820E+04   -0.33061E-04   -0.75755E-05  2888   0.766E-02    0.281E-02
DAV:  13    -0.101493440083E+04   -0.32629E-04   -0.10577E-05  2208   0.533E-02    0.246E-02
DAV:  14    -0.101493460675E+04   -0.20592E-03   -0.12983E-04  2928   0.188E-01    0.169E-02
DAV:  15    -0.101493466020E+04   -0.53451E-04   -0.38281E-05  2416   0.734E-02    0.179E-02
DAV:  16    -0.101493467149E+04   -0.11291E-04   -0.15243E-05  2184   0.565E-02
   1 F= -.10149347E+04 E0= -.10149347E+04  d E =-.633782E-16

  FREE ENERGIE OF THE ION-ELECTRON SYSTEM (eV)
  ---------------------------------------------------
  free  energy   TOTEN  =     -1014.93467149 eV

  energy  without entropy=    -1014.93467149  energy(sigma->0) =    -1014.93467149

 dipolmoment           0.000000      0.000000      0.112202 electrons x Angstroem

 POSITION                                       TOTAL-FORCE (eV/Angst)
 -----------------------------------------------------------------------------------
      7.53546      3.01486      7.89160        -0.000047      0.034491     -0.004814
      2.47254      3.79409      7.65400         0.029121     -0.013160      0.009752
      4.91262      4.48734      8.70805        -0.014099     -0.018872     -0.001825
      7.58048      5.32994      9.43284        -0.001503     -0.001056     -0.004822
     10.39799      5.74952      9.69938         0.009254      0.000912     -0.000588
      2.87810      2.35382      9.98696         0.019087      0.019552     -0.007257
      8.81605      6.95999     11.64832        -0.015431     -0.012851      0.001309
      9.61032      3.63347     11.89746        -0.004283     -0.008813      0.002222
      4.12749      4.07854     12.24023         0.003521     -0.002931      0.000686
      6.83659      4.88764     12.89591         0.003442      0.022725      0.000638
      9.25816      5.54238     14.00045        -0.024196      0.010825      0.016274
      4.06072      6.24488     14.11362         0.035940      0.045223      0.004240
      8.76615      6.23831     17.25724        -0.002673      0.005047     -0.007215
      3.56871      6.94082     17.37042         0.005089      0.020083     -0.017424
      5.98784      7.60549     18.48147        -0.021636     -0.013324     -0.016947
      8.69052      8.41323     19.12735         0.013980      0.015133      0.001766
      7.53460      0.11725     19.46392         0.015945     -0.004093     -0.045321
      4.02711      5.54444     19.73608         0.061263      0.016152     -0.044545
      5.98504      1.35336     21.38407        -0.009985     -0.017315      0.000266
     10.77340      6.76241     21.65015        -0.005013     -0.009958     -0.004156
      5.28220      7.19837     22.00196         0.006448      0.004638      0.003767
      7.99184      8.03962     22.60291         0.006337      0.020339     -0.006911
     10.39384      8.66693     23.75870        -0.001736     -0.005405      0.015341
      1.28135      0.61791     23.95078        -0.012395     -0.000725      0.011741
      9.28146      3.63626      9.50280        -0.015300     -0.049804      0.021080
      5.85952      4.69640     10.81762        -0.011434      0.009402      0.004633
     10.72646      5.72394     12.06173         0.006723     -0.013036      0.007627
     10.56419      6.24160     15.68543        -0.007429      0.005137     -0.009375
     10.39897      6.75367     19.29910         0.011038     -0.032100      0.020881
      6.97911      7.80200     20.55905         0.015199      0.000944      0.021496
      7.88443      0.09382     21.79068         0.009592     -0.000763      0.003705
      7.80996      0.45880     25.32852         0.008162      0.005054     -0.024477
      6.73953      4.89265      7.57244         0.012902     -0.015793     -0.017247
      6.67107      1.20790      7.96171        -0.025930     -0.004449     -0.015033
      3.21761      5.70523      7.94819        -0.000441      0.008925     -0.016727
      3.95601      2.60149      8.32623        -0.024056     -0.008716     -0.012986
      8.73050      7.08461      9.62673         0.007076     -0.014569     -0.004913
      2.97916      2.28979     12.02362        -0.007574     -0.002530      0.010416
      7.74493      6.82234     13.32493         0.061472      0.069676      0.045894
      8.47424      3.61516     13.62678         0.015659      0.002955     -0.063070
      4.89252      8.13248     14.01307        -0.027418      0.002317     -0.039716
      5.07649      4.36833     14.08559        -0.056287     -0.031103     -0.043624
      7.75039      8.11486     17.28528         0.003809      0.004993     -0.012608
      7.93436      4.35072     17.35780        -0.010550     -0.009393     -0.007161
      0.37823      0.13463     17.74409         0.005732     -0.025854     -0.023190
      5.08194      5.66086     18.04593        -0.035613     -0.035026      0.030855
      5.86219      1.46076     19.35505         0.011115      0.038126      0.016745
      4.13556      5.41529     21.76764        -0.020135     -0.002122     -0.002314
      4.90990      1.21495     23.06075        -0.014400      0.038088      0.007141
      9.60491      6.70479     23.36739         0.001369     -0.000174      0.010870
      2.06858      2.53103     23.72823         0.020624     -0.001218     -0.008721
      6.26426      7.43683     23.83852         0.012928     -0.002667      0.003591
      6.52424      1.63252     10.89140         0.013346     -0.025984      0.030605
      4.97748      7.70958     10.96853         0.065353      0.104866     -0.004529
      6.17120      0.38232     14.51410        -0.003954     -0.079653      0.138146
      2.68127      3.36747     16.85677        -0.020521      0.013119      0.023794
      7.81655      4.77616     20.36198         0.024489     -0.006999      0.029916
      2.16726      2.09443     20.75613        -0.066749     -0.026607     -0.040227
      7.27876      3.35666     24.55305        -0.025655      0.026315      0.013623
      3.64544      6.35795     26.17463        -0.029570     -0.047974     -0.001279
 -----------------------------------------------------------------------------------
    total drift:                                0.037475      0.027926     -0.143891
```

For each point the relaxation's driver returned the following. Its force is the largest on a free atom, after the crystal's are taken off.

| Point | Energy (eV) | Work added back (eV) | Largest force (eV/Å) | Surface energy (J/m²) | Expected further fall (J/m²) | Electronic cycles |
| --- | --- | --- | --- | --- | --- | --- |
| 1 | −1014.9068 | −0.0054 | 0.261 | 0.3630 | 0.0038 | 19 |
| 2 | −1014.9347 | −0.0068 | 0.115 | 0.3598 | 0.0012 | 16 |

At the lowest point, γ = (E_slab + W − N e_crystal)/2A = (−1014.9347 + (−0.0068) − 60 × (−16.96996))/(2 × 72.50) = 0.02246 eV/Å², or 0.360 J/m². PET-MAD gave 0.358. The largest force on a held atom is 0.16 eV/Å. The relaxation ends here, since a further step is expected to gain under 0.004 J/m².

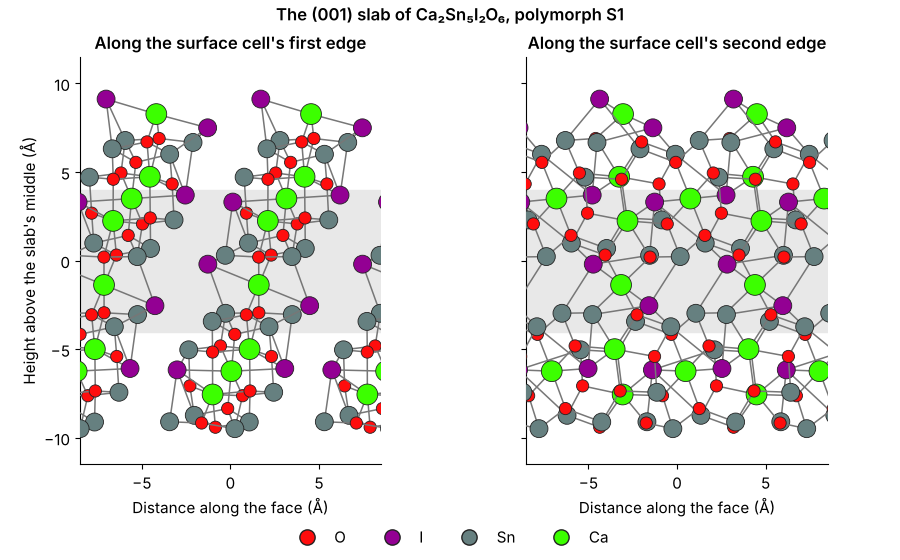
The (001) slab at its lowest point in DFT, seen edge on from two directions, with vacuum above and below. The grey band spans the atoms that were held where the crystal has them.

To test the thickness, the same cut is relaxed in PET-MAD with more repeats and a deeper skin of free atoms, in the cut's own symmetry. It returned:

| Atoms | Thickness (Å) | Energy (eV) | Crystal's energy per atom (eV) | γ (J/m²) |
| --- | --- | --- | --- | --- |
| 60 | 19.09 | −356.3543 | −5.993254 | 0.3581 |
| 90 | 28.84 | −536.1889 | −5.993254 | 0.3540 |
| 120 | 38.59 | −715.9979 | −5.993254 | 0.3528 |

Once relaxed it has I outermost on top and Sn and O below. The atom that moved most is I 60, by 0.48 Å. The atoms are numbered in the order of VASP's output. In the table x and y lie in the face and z is the height above the slab's middle, all in Å. The move is from the atom's place in the crystal, and a positive outward move is away from the middle. Neighbours are counted out to the bonds' cutoffs.

| Atom | x | y | z | Move | Outward | Neighbours in the crystal, as cut and relaxed |
| --- | --- | --- | --- | --- | --- | --- |
| O 1 | 7.535 | 3.015 | −9.165 | 0.407 | −0.382 | 4, 3, 3 |
| O 2 | 2.473 | 3.794 | −9.403 | 0.053 | −0.031 | 4, 3, 3 |
| O 3 | 4.913 | 4.487 | −8.349 | 0.062 | +0.026 | 4, 4, 4 |
| O 4 | 7.580 | 5.330 | −7.624 | 0.068 | −0.053 | 4, 4, 4 |
| O 5 | 10.398 | 5.750 | −7.358 | 0.033 | +0.017 | 4, 4, 4 |
| O 6 | 2.878 | 2.354 | −7.070 | 0.072 | +0.002 | 3, 3, 3 |
| O 7 | 8.816 | 6.960 | −5.409 | 0.030 | −0.014 | 3, 3, 3 |
| O 8 | 9.610 | 3.633 | −5.160 | 0.013 | +0.009 | 4, 4, 4 |
| O 9 | 4.127 | 4.079 | −4.817 | 0.013 | +0.003 | 4, 4, 4 |
| O 10 | 6.837 | 4.888 | −4.161 | 0.012 | −0.007 | 4, 4, 4 |
| O 11 | 9.258 | 5.542 | −3.057 | held |  | 4, 4, 4 |
| O 12 | 4.061 | 6.245 | −2.943 | held |  | 4, 4, 4 |
| O 13 | 8.766 | 6.238 | 0.200 | held |  | 4, 4, 4 |
| O 14 | 3.569 | 6.941 | 0.313 | held |  | 4, 4, 4 |
| O 15 | 5.988 | 7.605 | 1.424 | held |  | 4, 4, 4 |
| O 16 | 8.691 | 8.413 | 2.070 | held |  | 4, 4, 4 |
| O 17 | 7.535 | 0.117 | 2.407 | held |  | 4, 4, 4 |
| O 18 | 4.027 | 5.544 | 2.679 | held |  | 3, 3, 3 |
| O 19 | 5.985 | 1.353 | 4.327 | 0.039 | +0.002 | 3, 3, 3 |
| O 20 | 10.773 | 6.762 | 4.593 | 0.025 | −0.004 | 4, 4, 4 |
| O 21 | 5.282 | 7.198 | 4.945 | 0.020 | +0.011 | 4, 4, 4 |
| O 22 | 7.992 | 8.040 | 5.546 | 0.057 | −0.034 | 4, 4, 4 |
| O 23 | 10.394 | 8.667 | 6.702 | 0.012 | +0.011 | 4, 4, 4 |
| O 24 | 1.281 | 0.618 | 6.894 | 0.111 | +0.090 | 4, 4, 4 |
| Ca 25 | 9.281 | 3.636 | −7.554 | 0.051 | +0.049 | 7, 7, 7 |
| Ca 26 | 5.860 | 4.696 | −6.239 | 0.020 | −0.006 | 6, 6, 6 |
| Ca 27 | 10.726 | 5.724 | −4.995 | 0.012 | +0.010 | 7, 7, 7 |
| Ca 28 | 10.564 | 6.242 | −1.372 | held |  | 6, 6, 6 |
| Ca 29 | 10.399 | 6.754 | 2.242 | held |  | 7, 7, 7 |
| Ca 30 | 6.979 | 7.802 | 3.502 | held |  | 6, 6, 6 |
| Ca 31 | 7.884 | 0.094 | 4.734 | 0.037 | −0.028 | 7, 7, 7 |
| Ca 32 | 7.810 | 0.459 | 8.272 | 0.218 | −0.104 | 6, 4, 4 |
| Sn 33 | 6.740 | 4.893 | −9.485 | 0.161 | −0.034 | 4, 3, 3 |
| Sn 34 | 6.671 | 1.208 | −9.095 | 0.376 | −0.351 | 3, 2, 2 |
| Sn 35 | 3.218 | 5.705 | −9.109 | 0.064 | +0.049 | 3, 3, 3 |
| Sn 36 | 3.956 | 2.601 | −8.731 | 0.068 | −0.028 | 5, 4, 4 |
| Sn 37 | 8.730 | 7.085 | −7.430 | 0.033 | −0.019 | 3, 3, 3 |
| Sn 38 | 2.979 | 2.290 | −5.033 | 0.014 | −0.008 | 3, 3, 4 |
| Sn 39 | 7.745 | 6.822 | −3.732 | held |  | 5, 5, 5 |
| Sn 40 | 8.474 | 3.615 | −3.430 | held |  | 3, 3, 3 |
| Sn 41 | 4.893 | 8.132 | −3.044 | held |  | 3, 3, 3 |
| Sn 42 | 5.076 | 4.368 | −2.971 | held |  | 4, 4, 4 |
| Sn 43 | 7.750 | 8.115 | 0.228 | held |  | 4, 4, 4 |
| Sn 44 | 7.934 | 4.351 | 0.301 | held |  | 3, 3, 3 |
| Sn 45 | 0.378 | 0.135 | 0.687 | held |  | 3, 3, 3 |
| Sn 46 | 5.082 | 5.661 | 0.989 | held |  | 5, 5, 5 |
| Sn 47 | 5.862 | 1.461 | 2.298 | held |  | 3, 3, 3 |
| Sn 48 | 4.136 | 5.415 | 4.711 | 0.016 | +0.005 | 3, 3, 3 |
| Sn 49 | 4.910 | 1.215 | 6.004 | 0.015 | −0.011 | 5, 5, 5 |
| Sn 50 | 9.605 | 6.705 | 6.310 | 0.032 | −0.007 | 3, 3, 4 |
| Sn 51 | 2.069 | 2.531 | 6.671 | 0.039 | −0.032 | 3, 3, 3 |
| Sn 52 | 6.264 | 7.437 | 6.782 | 0.077 | +0.006 | 4, 4, 4 |
| I 53 | 6.524 | 1.633 | −6.166 | 0.321 | −0.277 | 4, 4, 5 |
| I 54 | 4.977 | 7.710 | −6.088 | 0.052 | +0.040 | 4, 4, 4 |
| I 55 | 6.171 | 0.382 | −2.543 | held |  | 4, 4, 4 |
| I 56 | 2.681 | 3.367 | −0.200 | held |  | 4, 4, 4 |
| I 57 | 7.817 | 4.776 | 3.305 | held |  | 4, 4, 4 |
| I 58 | 2.167 | 2.094 | 3.699 | held |  | 4, 4, 4 |
| I 59 | 7.279 | 3.357 | 7.496 | 0.327 | +0.292 | 4, 3, 3 |
| I 60 | 3.645 | 6.358 | 9.118 | 0.479 | −0.429 | 4, 2, 3 |

These are the cut slab's bonds that have an atom within 2 Å of the outermost ones, with the same pairs of atoms after relaxing.

| Bond | Count | Mean and range as cut (Å) | Relaxed (Å) |
| --- | --- | --- | --- |
| Ca–I | 3 | 3.228 (3.13 to 3.42) | 3.230 (2.96 to 3.68) |
| Sn–I | 5 | 3.459 (3.04 to 3.80) | 3.444 (2.96 to 3.76) |
| Ca–O | 10 | 2.382 (2.24 to 2.66) | 2.343 (2.16 to 2.46) |
| Sn–O | 11 | 2.115 (2.00 to 2.19) | 2.090 (2.00 to 2.22) |

The surface stress f is the face's pull on the crystal along it. VASP printed these stresses for the slab's lowest point and then for the crystal, where a negative one is tension. x and y are those of the coordinates above, in which the surface cell's edges are (8.302, 0.000) and (3.974, 8.733) Å.

```
  Direction    XX          YY          ZZ          XY          YZ          ZX
  in kB      -0.88074    -0.56817    -0.45754    -0.22272     0.15102    -0.17861

  Direction    XX          YY          ZZ          XY          YZ          ZX
  in kB      -1.51546    -1.81546    -1.63978    -0.03580    -0.00051     0.01563
```

With the slab's cell of 2473.3 Å³, and the 1413.4 Å³ that its atoms fill in the crystal, f = −0.01 (σ_slab V_slab − σ_crystal V_crystal)/2A in N/m. So f_xx = −0.01 × (−0.881 × 2473.3 − (−1.515) × 1413.4)/(2 × 72.50) = 0.00 N/m, and likewise f_yy = −0.08 and f_xy = 0.03. Its principal values are −0.09 and 0.02 N/m. A positive value means that the face would shrink, and each is the mean of the slab's two sides.

At point 1, one step from the lowest, the slab's stress was:

```
  Direction    XX          YY          ZZ          XY          YZ          ZX
  in kB      -0.92883    -1.01573    -0.72634    -0.40791     0.33452    -0.33351
```

That step changes a principal value by at most 0.05 N/m.

The error bar of this face's principal stresses, in N/m, is 0.055 for the last step and 0.019 for the mesh, as tested on (010), which combine as √(0.055² + 0.019²) = 0.058. It leaves out the thickness and the held atoms.

By Tersoff and Hamann's rule, an STM's current follows the density of the states between the Fermi level and the bias, at the tip. The tip is set to follow the density that those states have on average 2.5 Å above the outermost atom, or 8 times their largest near 5 Å if that is more. From VASP's partial densities the program returned:

| States | Window on the slab's zero (eV) | Levels in it | Density followed (e/Å³) | Lowest and highest tip (Å) | Corrugation (Å) |
| --- | --- | --- | --- | --- | --- |
| filled | −1.03 to −0.52 | 23 | 1.14e−04 | −1.22 and 3.31 | at least 4.53 |
| empty | 1.43 to 1.94 | 12 | 1.57e−05 | 0.29 and 3.15 | 2.86 |

The tip is kept between −2.0 and 5 Å. An image that rests on few levels depends on the k-mesh. A crystal with a gap would have to be doped, or be a thin film on a conductor, to be imaged.

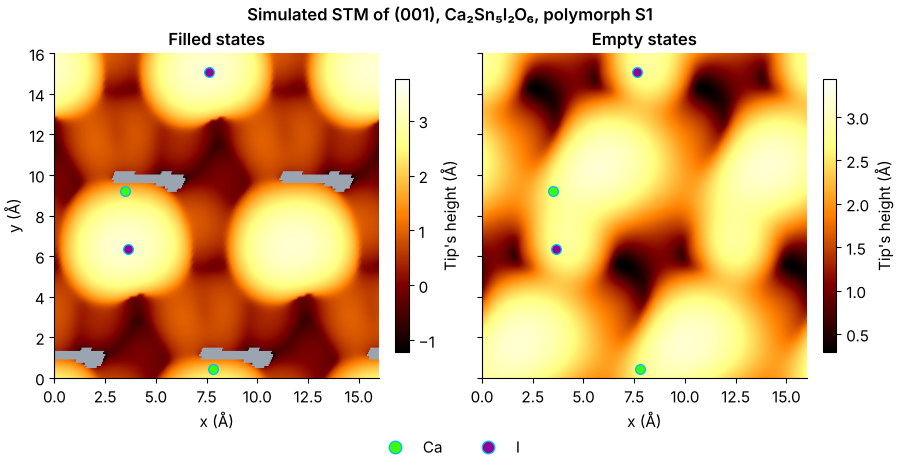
The (001) slab's upper side in a simulated constant-current STM, from its filled and empty states within 0.5 eV of the gap. Heights are from the outermost atom, and the atoms within 1.2 Å of that are marked in the left half. In the grey areas the tip came within 1.5 Å of an atom, or within 0.15 Å of its lowest allowed height, before it reached that current, and gaps of under about 1 Å between such areas are grey too.

#### The (110) face

The slab has 60 atoms in 2 repeats of the crystal, and as cut is 13.8 Å thick between its outermost atoms, with 15.0 Å of vacuum. Its surface cell is 9.747 by 10.297 Å at 77.1°, with an area of 97.84 Å², and its k-mesh is 2×2×1. The cut breaks 4 Sn–O bonds, 2 Sn–I bonds, 1 Ca–O bond and 1 Ca–I bond in each surface cell. For speed the projectors are applied in real space, here and in the crystal's run. Its two sides differ, so a dipole correction is applied, and the energy is the mean of the two. The 21 atoms nearest the middle are held.

The crystal itself is calculated first, in a cell with the same surface vectors and a 2×2×3 mesh, so that errors of the mesh cancel. VASP printed:

```
  FREE ENERGIE OF THE ION-ELECTRON SYSTEM (eV)
  ---------------------------------------------------
  free  energy   TOTEN  =      -509.09674472 eV

  energy  without entropy=     -509.09674472  energy(sigma->0) =     -509.09674472

 POSITION                                       TOTAL-FORCE (eV/Angst)
 -----------------------------------------------------------------------------------
      6.10777      3.76795      3.80574        -0.000971     -0.010559      0.007180
      6.43680      7.66791      1.72700        -0.004046     -0.004859     -0.008884
      8.83878      4.94922      1.25398         0.000203     -0.000851     -0.003345
      4.65304      6.01504      3.03719         0.003407      0.006663      0.019640
      7.97943      5.92607      3.81440         0.004046      0.004859      0.008884
      5.57745      8.64476      4.28743        -0.000203      0.000851      0.003345
      9.76319      7.57894      2.50421        -0.003407     -0.006663     -0.019640
      5.62935      5.43542      5.93155        -0.020217     -0.003257     -0.016150
      7.55986     10.67525      4.71223        -0.004169      0.012081     -0.009004
      8.30846      9.82603      1.73566         0.000971      0.010559     -0.007180
      5.10135      9.93646      6.83280         0.020217      0.003257      0.016150
      6.85637      2.91873      0.82918         0.004169     -0.012081      0.009004
      6.59326      5.30578      1.98399         0.007626      0.001660      0.002127
      5.36535      7.68594      6.38217         0.000000     -0.000000      0.000000
      7.82298      8.28820      3.55741        -0.007626     -0.001660     -0.002127
      6.06106      1.77790      2.77070        -0.000000     -0.000000      0.000000
      4.28905      4.61215      4.40913        -0.021644     -0.011596     -0.030261
      4.49047      7.98924      2.57692        -0.000419     -0.005846     -0.008366
      7.48662      4.50318      5.22931         0.007165     -0.004968      0.004831
     -0.86465     10.95605      6.27371         0.003178      0.002492      0.005009
      5.42742     10.66645      4.79375        -0.010234      0.015046     -0.010480
      6.92961      9.09080      0.31209        -0.007165      0.004968     -0.004831
      1.84875      4.41583      6.49063        -0.003178     -0.002492     -0.005009
     10.12718      8.98183      1.13227         0.021644      0.011596      0.030261
      8.98881      2.92753      0.74765         0.010234     -0.015046      0.010480
      0.17917      5.60474      2.96449         0.000419      0.005846      0.008366
     -1.29816      8.01903      6.91085        -0.016624     -0.011610      0.013654
      3.29988      2.69995      1.61592         0.027568      0.016165     -0.015411
      1.36976     10.89403      3.92548        -0.027568     -0.016165      0.015411
      2.28227      7.35285      5.85350         0.016624      0.011610     -0.013654
 -----------------------------------------------------------------------------------
    total drift:                                0.001296      0.000045     -0.000764
```

Its 30 atoms have −509.0967 eV, or −16.96989 eV each, and its largest force is 0.039 eV/Å. Those leftover forces are taken off the slab's, and the work that they do is added back to its energy, so that only the face moves the atoms.

The slab's point 1:

```
       N       E                     dE             d eps       ncg     rms          rms(c)
DAV:   1    -0.101321954659E+04   -0.10132E+04   -0.87543E-06  2160   0.951E-02    0.231E-01
DAV:   2    -0.101321966136E+04   -0.11477E-03   -0.16705E-05  2144   0.101E-01    0.184E-01
DAV:   3    -0.101322027854E+04   -0.61718E-03   -0.66443E-04  4064   0.287E-01    0.353E-02
DAV:   4    -0.101322034639E+04   -0.67850E-04   -0.11593E-04  2752   0.804E-02    0.381E-02
DAV:   5    -0.101322034100E+04    0.53835E-05   -0.20229E-05  2176   0.521E-02
   1 F= -.10132203E+04 E0= -.10132203E+04  d E =-.775003E-40

  FREE ENERGIE OF THE ION-ELECTRON SYSTEM (eV)
  ---------------------------------------------------
  free  energy   TOTEN  =     -1013.22034100 eV

  energy  without entropy=    -1013.22034100  energy(sigma->0) =    -1013.22034100

 dipolmoment           0.000000      0.000000     -0.124438 electrons x Angstroem

 POSITION                                       TOTAL-FORCE (eV/Angst)
 -----------------------------------------------------------------------------------
      6.86820      3.21153      8.27671         0.043167     -0.014264      0.025717
      8.92746      5.11789      8.52053         0.014893     -0.105536      0.042063
      6.39122      7.74959      8.91005        -0.032849     -0.029534      0.057299
      8.52084      9.71251      8.92409        -0.053617      0.051921      0.029382
      9.93725      7.62556     10.03242        -0.084568     -0.145534      0.034401
      4.67028      5.97022     10.21652        -0.017111     -0.049104      0.053610
      6.07675      3.71022     11.06832        -0.032300     -0.003375      0.010307
      7.95971      5.95527     11.05659        -0.017820     -0.061816      0.077012
      5.55623      8.63801     11.49388         0.007123      0.032151      0.120514
      5.26575      0.63707     11.91014         0.246341     -0.046706      0.017100
      5.62935      5.43542     13.12945        -0.165034      0.167275      0.096953
      5.10135      9.93646     14.03070         0.092591     -0.068792      0.281905
      3.17084      4.69662     15.25002         0.199780      0.061784      0.177489
      5.15325      6.72711     15.67483         0.286988      0.253594      0.351223
      2.75127      9.44581     16.14785         0.164349      0.038901      0.133343
      2.32882      1.56574     16.15651         0.225422     -0.058726     -0.029334
      6.07766      9.35684     16.92506         0.001387     -0.196043      0.211519
     10.63653      7.75300     17.27379         0.017378      0.058253      0.062959
      2.37059      5.56768     18.26428         0.078211     -0.022064      0.045839
      4.30478      7.68284     18.22350        -0.034036     -0.012134      0.102635
      9.27261      0.27692     18.73546         0.014164      0.080964      0.057114
      1.49868      2.30206     19.02323        -0.006342     -0.037120     -0.003935
      1.91014      7.38568     20.18667        -0.095409      0.090335      0.057286
      9.60986      1.73460     21.12585        -0.043429     -0.085626      0.010815
      6.65974      5.30594      9.21427         0.065727      0.047792     -0.109860
      6.03086      1.83106      9.78403         0.013662     -0.119944     -0.067664
      7.81906      8.29928     10.77851         0.085555      0.024618     -0.132057
      5.36535      7.68594     13.58008        -0.006767      0.116764     -0.259913
      2.90772      7.08368     16.40484        -0.270785     -0.105399     -0.149598
      2.41137      3.53339     17.29792        -0.025812      0.032575     -0.093123
      1.81399      0.07657     18.01213        -0.046420     -0.028098     -0.080636
     11.42271      9.52094     20.82373        -0.027306      0.041403      0.009703
      7.10620      9.08514      7.51676         0.065519     -0.027790     -0.037516
      8.75876      3.24454      7.70610        -0.015603      0.130676      0.038886
     10.49315      8.98250      8.67134         0.003709     -0.019918     -0.015861
      4.45435      7.96614      9.79926         0.040273      0.012052     -0.071460
      9.94058      5.58342     10.25647        -0.002774      0.147197     -0.054358
      4.30482      4.61149     11.63138        -0.013626      0.062075     -0.006537
      3.13331      0.62827     11.99166         0.063020      0.105301     -0.207959
      7.48662      4.50318     12.42722         0.018788     -0.205862      0.078055
      6.58784      0.91787     13.47162        -0.293107     -0.014786     -0.207086
      1.84875      4.41583     13.68854        -0.050601     -0.029635      0.034717
      0.94997      0.83051     14.73294        -0.033074     -0.001868     -0.048775
      5.30328      4.70543     15.16850        -0.066190     -0.545016     -0.067330
      4.14754      0.72155     15.55312         0.012612      0.359605     -0.216718
     10.55153      9.76714     16.99776        -0.282306      0.022898     -0.445847
      6.13666      7.41824     17.35860        -0.022498      0.060774     -0.182974
     10.39709      6.53729     18.81693         0.083499     -0.003499     -0.132685
      9.09988      2.34609     19.19790         0.009452      0.005739     -0.007238
      3.68840      6.36228     19.77660        -0.074419      0.031578     -0.093949
      1.84240      2.32351     21.09513        -0.057292      0.002813      0.028372
      7.62792      6.15460     19.62202         0.031517     -0.085132      0.110952
      3.19155      1.42405      8.39946        -0.084946      0.058498      0.032132
      8.99199      1.01368     10.81457        -0.071026      0.078044      0.053208
      2.28227      7.35285     13.05140         0.083796      0.043340      0.101397
      8.44843      8.01903     14.10875        -0.059585     -0.050600      0.091682
      9.36094      4.47785     16.03677        -0.013682     -0.062414      0.012514
      5.19104      2.71316     18.30301         0.019874      0.026176      0.037184
      8.30217      8.99218     20.23886         0.021633      0.012879      0.087005
      4.68867      9.40334     21.49908         0.089905     -0.021639     -0.049879
 -----------------------------------------------------------------------------------
    total drift:                                0.016709      0.027567     -0.023407
```

The slab's point 2, which is its lowest:

```
       N       E                     dE             d eps       ncg     rms          rms(c)
DAV:   1    -0.101064422325E+04   -0.10106E+04   -0.32562E+02  4736   0.609E+01    0.449E+00
DAV:   2    -0.101303826784E+04   -0.23940E+01   -0.22924E+01  5480   0.284E+01    0.149E+00
DAV:   3    -0.101323651925E+04   -0.19825E+00   -0.18603E+00  5528   0.643E+00    0.102E+00
DAV:   4    -0.101325352819E+04   -0.17009E-01   -0.23356E-01  5568   0.275E+00    0.981E-01
DAV:   5    -0.101324862483E+04    0.49034E-02   -0.37354E-02  5496   0.116E+00    0.714E-01
DAV:   6    -0.101324463415E+04    0.39907E-02   -0.34433E-02  5352   0.206E+00    0.324E-01
DAV:   7    -0.101324617919E+04   -0.15450E-02   -0.13749E-02  5512   0.745E-01    0.205E-01
DAV:   8    -0.101324623972E+04   -0.60528E-04   -0.17890E-03  5560   0.326E-01    0.169E-01
DAV:   9    -0.101324629892E+04   -0.59209E-04   -0.85276E-04  4952   0.242E-01    0.115E-01
DAV:  10    -0.101324649241E+04   -0.19349E-03   -0.48639E-04  5480   0.189E-01    0.695E-02
DAV:  11    -0.101324666942E+04   -0.17701E-03   -0.15362E-04  3952   0.117E-01    0.360E-02
DAV:  12    -0.101324682934E+04   -0.15992E-03   -0.57307E-05  2776   0.818E-02    0.193E-02
DAV:  13    -0.101324705512E+04   -0.22578E-03   -0.80811E-05  2896   0.740E-02    0.919E-03
DAV:  14    -0.101324716783E+04   -0.11271E-03   -0.43535E-05  2472   0.627E-02    0.918E-03
DAV:  15    -0.101324724267E+04   -0.74836E-04   -0.17670E-05  2208   0.467E-02    0.751E-03
DAV:  16    -0.101324738876E+04   -0.14610E-03   -0.70540E-05  2616   0.643E-02    0.832E-03
DAV:  17    -0.101324741810E+04   -0.29339E-04   -0.10987E-05  2208   0.420E-02    0.638E-03
DAV:  18    -0.101324747183E+04   -0.53724E-04   -0.12734E-05  2168   0.347E-02    0.510E-03
DAV:  19    -0.101324751363E+04   -0.41808E-04   -0.15325E-05  2240   0.358E-02    0.361E-03
DAV:  20    -0.101324753742E+04   -0.23785E-04   -0.12259E-05  2224   0.382E-02    0.295E-03
DAV:  21    -0.101324755968E+04   -0.22257E-04   -0.92338E-06  2192   0.304E-02    0.263E-03
DAV:  22    -0.101324756409E+04   -0.44154E-05   -0.83298E-06  2104   0.339E-02
   1 F= -.10132476E+04 E0= -.10132476E+04  d E =-.104697E-11

  FREE ENERGIE OF THE ION-ELECTRON SYSTEM (eV)
  ---------------------------------------------------
  free  energy   TOTEN  =     -1013.24756409 eV

  energy  without entropy=    -1013.24756409  energy(sigma->0) =    -1013.24756409

 dipolmoment           0.000000      0.000000     -0.096552 electrons x Angstroem

 POSITION                                       TOTAL-FORCE (eV/Angst)
 -----------------------------------------------------------------------------------
      6.87931      3.22645      8.27474         0.007049     -0.005724      0.004355
      8.94438      5.11680      8.54487         0.002314     -0.001315     -0.016271
      6.40047      7.75755      8.91386        -0.007763     -0.003309     -0.006656
      8.51220      9.73478      8.92443         0.003425      0.019173     -0.010163
      9.91554      7.63787     10.02515         0.007230      0.006769     -0.016894
      4.67553      5.97550     10.21038         0.000778      0.023925      0.014081
      6.06940      3.71729     11.06507         0.001028     -0.011298      0.000975
      7.96345      5.95935     11.06788         0.007255      0.011291      0.001895
      5.55794      8.63949     11.50417        -0.004045      0.000854     -0.008867
      5.26575      0.63707     11.91014         0.212262     -0.039579     -0.007351
      5.62935      5.43542     13.12945        -0.154814      0.225761      0.077175
      5.10135      9.93646     14.03070         0.107044     -0.043111      0.290363
      3.17084      4.69662     15.25002         0.170529      0.071824      0.159946
      5.15325      6.72711     15.67483         0.264000      0.241449      0.289964
      2.75127      9.44581     16.14785         0.139653      0.045158      0.116254
      2.32882      1.56574     16.15651         0.242427     -0.036286     -0.014847
      6.07766      9.35684     16.92506         0.011266     -0.107475      0.188705
     10.65082      7.76337     17.29915         0.007199      0.022097     -0.001124
      2.39238      5.56919     18.27214         0.001561     -0.004129      0.013282
      4.30832      7.68313     18.22072        -0.005593      0.022920      0.003284
      9.25732      0.30432     18.73720        -0.003943     -0.012219     -0.017636
      1.50244      2.30330     19.02635        -0.004853      0.017187     -0.012357
      1.91985      7.40523     20.19549        -0.014496     -0.010212     -0.015964
      9.60049      1.73181     21.13148        -0.004336      0.009019      0.011177
      6.67839      5.32572      9.20711        -0.012056     -0.018567      0.011346
      6.00862      1.84483      9.76346         0.006470      0.005927      0.008762
      7.82391      8.31670     10.76991        -0.008917      0.001123      0.001926
      5.36535      7.68594     13.58008         0.011628      0.104587     -0.222317
      2.90772      7.08368     16.40484        -0.225351     -0.115569     -0.104784
      2.41538      3.53936     17.29041        -0.003746      0.004776      0.015835
      1.80153      0.07094     18.00289        -0.002383      0.002218      0.014779
     11.42373      9.53625     20.83113         0.009645     -0.002501      0.001507
      7.11140      9.09157      7.51395        -0.000451      0.003948     -0.001540
      8.77151      3.26390      7.71075        -0.007957      0.009378      0.013040
     10.49695      9.01502      8.69383        -0.008802      0.017183      0.012502
      4.46286      7.97228      9.79825         0.013401     -0.003475     -0.002963
      9.95072      5.60685     10.27337         0.000710      0.006779      0.025566
      4.30587      4.62749     11.63323        -0.026202     -0.010333     -0.021492
      3.13331      0.62827     11.99166         0.076600      0.128145     -0.164767
      7.48662      4.50318     12.42722        -0.024447     -0.248186      0.078937
      6.58784      0.91787     13.47162        -0.282183      0.013955     -0.225662
      1.84875      4.41583     13.68854        -0.048699     -0.036610      0.029657
      0.94997      0.83051     14.73294        -0.022739      0.007949     -0.043433
      5.30328      4.70543     15.16850        -0.044825     -0.558806     -0.041170
      4.14754      0.72155     15.55312        -0.024640      0.320815     -0.212219
     10.55153      9.76714     16.99776        -0.310705      0.106292     -0.407232
      6.14326      7.41757     17.35271         0.028835     -0.012363      0.049689
     10.41895      6.53599     18.83072        -0.031684     -0.009821     -0.012119
      9.10704      2.36378     19.20374        -0.017261      0.020329     -0.004403
      3.69927      6.37929     19.77843        -0.001600     -0.003115     -0.002914
      1.83052      2.33544     21.10393        -0.008709     -0.002632     -0.003646
      7.65201      6.06487     19.62499        -0.020676     -0.031925     -0.002395
      3.14124      1.41613      8.40108         0.017958     -0.002562      0.017126
      8.94882      1.07600     10.85954         0.008866     -0.048720     -0.013845
      2.28227      7.35285     13.05140         0.086373      0.074650      0.106013
      8.44843      8.01903     14.10875        -0.057606     -0.041517      0.086341
      9.36094      4.47785     16.03677        -0.003516     -0.054784      0.007668
      5.23312      2.82195     18.32501        -0.056569     -0.002218      0.015566
      8.33550      8.87619     20.43886        -0.008089     -0.037399     -0.036990
      4.73701      9.43155     21.39906         0.014147     -0.029726     -0.015699
 -----------------------------------------------------------------------------------
    total drift:                               -0.028943     -0.150607      0.007487
```

For each point the relaxation's driver returned the following. Its force is the largest on a free atom, after the crystal's are taken off.

| Point | Energy (eV) | Work added back (eV) | Largest force (eV/Å) | Surface energy (J/m²) | Expected further fall (J/m²) | Electronic cycles |
| --- | --- | --- | --- | --- | --- | --- |
| 1 | −1013.2203 | −0.0118 | 0.200 | 0.4062 | 0.0034 | 5 |
| 2 | −1013.2476 | −0.0177 | 0.056 | 0.4035 | 0.0005 | 22 |

At the lowest point, γ = (E_slab + W − N e_crystal)/2A = (−1013.2476 + (−0.0177) − 60 × (−16.96989))/(2 × 97.84) = 0.02519 eV/Å², or 0.404 J/m². PET-MAD gave 0.392. The largest force on a held atom is 0.56 eV/Å. The relaxation ends here, since a further step is expected to gain under 0.004 J/m².

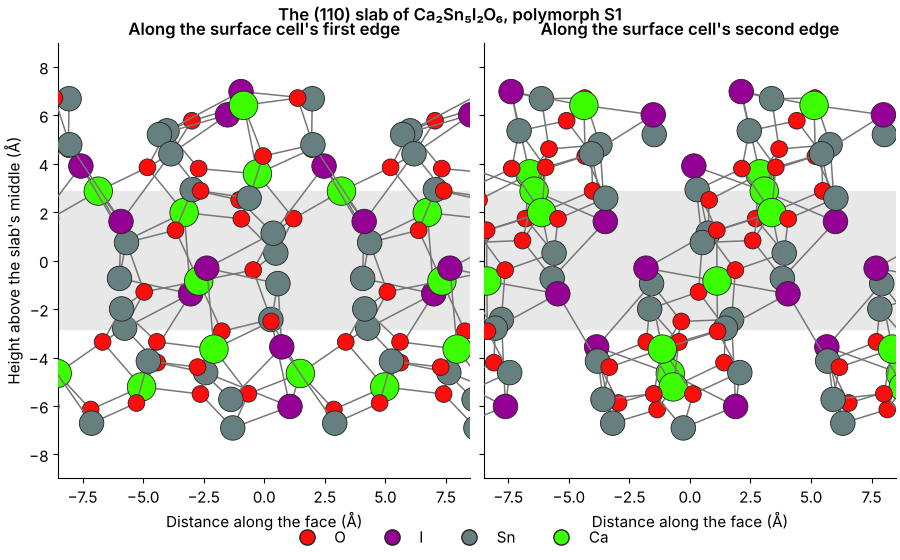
The (110) slab at its lowest point in DFT, seen edge on from two directions, with vacuum above and below. The grey band spans the atoms that were held where the crystal has them.

To test the thickness, the same cut is relaxed in PET-MAD with more repeats and a deeper skin of free atoms, in the cut's own symmetry. It returned:

| Atoms | Thickness (Å) | Energy (eV) | Crystal's energy per atom (eV) | γ (J/m²) |
| --- | --- | --- | --- | --- |
| 60 | 13.82 | −354.8115 | −5.993330 | 0.3921 |
| 90 | 21.04 | −534.7549 | −5.993330 | 0.3803 |
| 120 | 28.27 | −714.5971 | −5.993330 | 0.3768 |

Once relaxed it has I, O, Sn and Ca outermost on top and Sn below. The atom that moved most is I 53, by 1.36 Å. The atoms are numbered in the order of VASP's output. In the table x and y lie in the face and z is the height above the slab's middle, all in Å. The move is from the atom's place in the crystal, and a positive outward move is away from the middle. Neighbours are counted out to the bonds' cutoffs.

| Atom | x | y | z | Move | Outward | Neighbours in the crystal, as cut and relaxed |
| --- | --- | --- | --- | --- | --- | --- |
| O 1 | 6.879 | 3.226 | −6.146 | 0.396 | −0.248 | 4, 3, 3 |
| O 2 | 8.944 | 5.117 | −5.876 | 0.219 | −0.093 | 4, 3, 3 |
| O 3 | 6.400 | 7.758 | −5.507 | 0.097 | +0.011 | 4, 4, 4 |
| O 4 | 8.512 | 9.735 | −5.496 | 0.223 | +0.009 | 4, 4, 4 |
| O 5 | 9.916 | 7.638 | −4.396 | 0.362 | −0.323 | 3, 3, 3 |
| O 6 | 4.676 | 5.976 | −4.210 | 0.052 | +0.025 | 3, 3, 3 |
| O 7 | 6.069 | 3.717 | −3.356 | 0.088 | −0.061 | 4, 4, 4 |
| O 8 | 7.963 | 5.959 | −3.353 | 0.067 | −0.056 | 4, 4, 4 |
| O 9 | 5.558 | 8.639 | −2.917 | 0.028 | −0.019 | 4, 4, 4 |
| O 10 | 5.266 | 0.637 | −2.511 | held |  | 4, 4, 4 |
| O 11 | 5.629 | 5.435 | −1.291 | held |  | 4, 4, 4 |
| O 12 | 5.101 | 9.936 | −0.390 | held |  | 4, 4, 4 |
| O 13 | 3.171 | 4.697 | 0.829 | held |  | 4, 4, 4 |
| O 14 | 5.153 | 6.727 | 1.254 | held |  | 4, 4, 4 |
| O 15 | 2.751 | 9.446 | 1.727 | held |  | 4, 4, 4 |
| O 16 | 2.329 | 1.566 | 1.736 | held |  | 4, 4, 4 |
| O 17 | 6.078 | 9.357 | 2.504 | held |  | 3, 3, 3 |
| O 18 | 10.651 | 7.763 | 2.878 | 0.174 | −0.159 | 3, 3, 3 |
| O 19 | 2.392 | 5.569 | 3.851 | 0.059 | +0.046 | 4, 4, 4 |
| O 20 | 4.308 | 7.683 | 3.800 | 0.029 | −0.015 | 4, 4, 4 |
| O 21 | 9.257 | 0.304 | 4.316 | 0.122 | +0.029 | 4, 4, 4 |
| O 22 | 1.502 | 2.303 | 4.606 | 0.173 | −0.107 | 4, 4, 4 |
| O 23 | 1.920 | 7.405 | 5.775 | 0.249 | −0.157 | 4, 3, 3 |
| O 24 | 9.600 | 1.732 | 6.711 | 0.744 | −0.122 | 4, 2, 3 |
| Ca 25 | 6.678 | 5.326 | −5.214 | 0.091 | −0.025 | 7, 6, 6 |
| Ca 26 | 6.009 | 1.845 | −4.657 | 0.222 | +0.205 | 6, 6, 6 |
| Ca 27 | 7.824 | 8.317 | −3.651 | 0.032 | −0.015 | 7, 7, 7 |
| Ca 28 | 5.365 | 7.686 | −0.841 | held |  | 6, 6, 6 |
| Ca 29 | 2.908 | 7.084 | 1.984 | held |  | 7, 7, 7 |
| Ca 30 | 2.415 | 3.539 | 2.870 | 0.108 | +0.099 | 6, 6, 6 |
| Ca 31 | 1.802 | 0.071 | 3.582 | 0.065 | +0.025 | 7, 7, 7 |
| Ca 32 | 11.424 | 9.536 | 6.410 | 0.078 | +0.028 | 6, 5, 5 |
| Sn 33 | 7.111 | 9.092 | −6.907 | 0.182 | −0.004 | 3, 2, 3 |
| Sn 34 | 8.772 | 3.264 | −6.710 | 0.464 | +0.235 | 4, 3, 3 |
| Sn 35 | 10.497 | 9.015 | −5.727 | 0.520 | −0.364 | 5, 3, 3 |
| Sn 36 | 4.463 | 7.972 | −4.623 | 0.040 | −0.023 | 3, 3, 4 |
| Sn 37 | 9.951 | 5.607 | −4.147 | 0.114 | −0.111 | 3, 3, 4 |
| Sn 38 | 4.306 | 4.627 | −2.788 | 0.035 | −0.026 | 5, 5, 4 |
| Sn 39 | 3.133 | 0.628 | −2.429 | held |  | 4, 4, 4 |
| Sn 40 | 7.487 | 4.503 | −1.994 | held |  | 3, 3, 3 |
| Sn 41 | 6.588 | 0.918 | −0.949 | held |  | 3, 3, 3 |
| Sn 42 | 1.849 | 4.416 | −0.732 | held |  | 3, 3, 3 |
| Sn 43 | 0.950 | 0.831 | 0.312 | held |  | 3, 3, 3 |
| Sn 44 | 5.303 | 4.705 | 0.748 | held |  | 4, 4, 4 |
| Sn 45 | 4.148 | 0.722 | 1.132 | held |  | 5, 5, 5 |
| Sn 46 | 10.552 | 9.767 | 2.577 | held |  | 3, 3, 3 |
| Sn 47 | 6.143 | 7.418 | 2.932 | 0.108 | −0.033 | 3, 3, 3 |
| Sn 48 | 10.419 | 6.536 | 4.410 | 0.161 | +0.001 | 5, 5, 5 |
| Sn 49 | 9.107 | 2.364 | 4.783 | 0.098 | −0.011 | 4, 4, 4 |
| Sn 50 | 3.699 | 6.379 | 5.358 | 0.191 | +0.128 | 3, 3, 4 |
| Sn 51 | 1.831 | 2.335 | 6.683 | 1.203 | +0.409 | 3, 3, 3 |
| Sn 52 | 7.652 | 6.065 | 5.204 | 1.318 | −1.286 | 3, 1, 1 |
| I 53 | 3.141 | 1.416 | −6.020 | 1.358 | +0.413 | 4, 3, 4 |
| I 54 | 8.949 | 1.076 | −3.561 | 0.366 | +0.264 | 4, 4, 4 |
| I 55 | 2.282 | 7.353 | −1.369 | held |  | 4, 4, 5 |
| I 56 | 8.448 | 8.019 | −0.312 | held |  | 4, 4, 4 |
| I 57 | 9.361 | 4.478 | 1.616 | held |  | 4, 4, 4 |
| I 58 | 5.233 | 2.822 | 3.904 | 0.213 | −0.021 | 4, 4, 3 |
| I 59 | 8.335 | 8.876 | 6.018 | 0.303 | +0.165 | 4, 3, 3 |
| I 60 | 4.737 | 9.432 | 6.978 | 0.372 | +0.067 | 4, 3, 4 |

These are the cut slab's bonds that have an atom within 2 Å of the outermost ones, with the same pairs of atoms after relaxing.

| Bond | Count | Mean and range as cut (Å) | Relaxed (Å) |
| --- | --- | --- | --- |
| Ca–I | 4 | 3.211 (3.13 to 3.42) | 3.255 (3.11 to 3.52) |
| Sn–I | 8 | 3.457 (3.04 to 3.80) | 3.661 (3.01 to 4.70) |
| Ca–O | 13 | 2.380 (2.24 to 2.66) | 2.346 (2.21 to 2.53) |
| Sn–O | 14 | 2.114 (2.00 to 2.19) | 2.078 (1.97 to 2.15) |

No surface stress is taken from this slab, since a held atom is under more than 0.5 eV/Å or has lost a neighbour.

By Tersoff and Hamann's rule, an STM's current follows the density of the states between the Fermi level and the bias, at the tip. The tip is set to follow the density that those states have on average 2.5 Å above the outermost atom, or 8 times their largest near 5 Å if that is more. From VASP's partial densities the program returned:

| States | Window on the slab's zero (eV) | Levels in it | Density followed (e/Å³) | Lowest and highest tip (Å) | Corrugation (Å) |
| --- | --- | --- | --- | --- | --- |
| filled | −1.74 to −1.23 | 36 | 2.22e−05 | 0.22 and 3.38 | 3.16 |
| empty | 0.70 to 1.21 | 12 | 3.35e−05 | 0.59 and 3.17 | 2.58 |

The tip is kept between −2.0 and 5 Å. An image that rests on few levels depends on the k-mesh. A crystal with a gap would have to be doped, or be a thin film on a conductor, to be imaged.

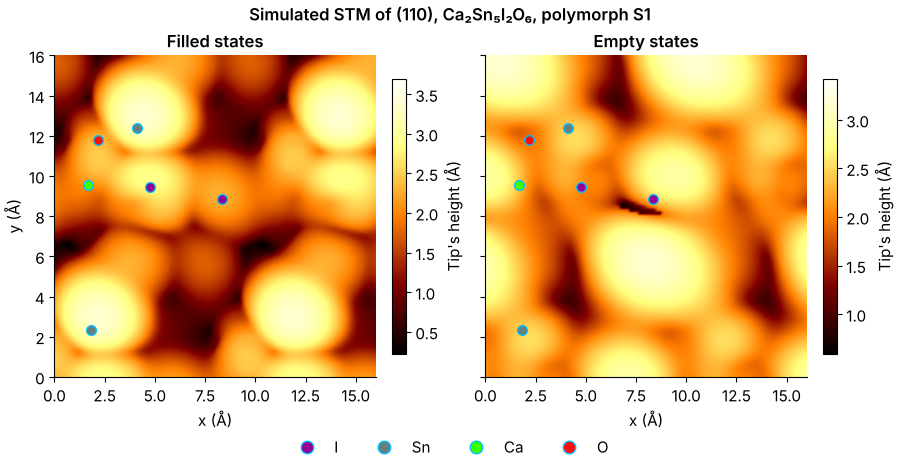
The (110) slab's upper side in a simulated constant-current STM, from its filled and empty states within 0.5 eV of the gap. Heights are from the outermost atom, and the atoms within 1.2 Å of that are marked up to x = 9 Å.

### What the slabs give

| Face | DFT (J/m²) | PET-MAD (J/m²) | Ratio | 2γ in DFT (meV/Å²) |
| --- | --- | --- | --- | --- |
| (010) | 0.111 | 0.099 | 1.12 | 13.8 |
| (001) | 0.360 | 0.358 | 1.00 | 44.9 |
| (110) | 0.404 | 0.392 | 1.03 | 50.4 |

The errors of (010) in J/m² are 0.000 for further relaxation, 0.001 for the thickness and 0.001 for the mesh, which combine as √(0.000² + 0.001² + 0.001²) = 0.001 (rounded up to 0.01). The errors of (001) in J/m² are 0.001 for further relaxation, 0.005 for the thickness and 0.001 for the mesh, which combine as √(0.001² + 0.005² + 0.001²) = 0.005. The errors of (110) in J/m² are 0.001 for further relaxation, 0.015 for the thickness and 0.001 for the mesh, which combine as √(0.001² + 0.015² + 0.001²) = 0.015. The mesh's was found on (010), and is taken for every face. The error bars cover further relaxation, the thickness and the mesh. They don't cover the functional's own error.

The least work that parts the crystal along (010) is that of making two faces, 2γ = 0.222 J/m². A real crack takes more. Since that cut breaks no bond of the first shells, it is also the energy of peeling thick flakes apart there.

### Result

Of the 3 faces calculated in r²SCAN+rVV10, the lowest is (010) at 0.11 ± 0.01 J/m², with I and Sn outermost. Its cut breaks no bond of the crystal's first shells. Making two such faces takes 2γ = 0.22 J/m², or 14 meV/Å². Next come (001) at 0.36 ± 0.01 and (110) at 0.40 ± 0.02 J/m². PET-MAD gives 0.10, 0.36 and 0.39 for these. The error bars cover further relaxation, the thickness and the mesh. They don't cover the functional's own error. In PET-MAD the 11 faces run from 0.10 to 0.62 J/m².

By PET-MAD's energies the equilibrium crystal has the most area on (010) (62% of its area), (001) (13%) and (110) (12%), with a mean of 0.21 J/m².

### Limits

The faces are clean, in vacuum and at 0 K, and have the crystal's own composition. A rearrangement that one shake missed, a reconstruction in a larger cell, another termination or adsorbed molecules could lower them. The two sides of (001) differ, so its energy is their mean. The two sides of (110) differ, so its energy is their mean.

## Band edges against the vacuum of Ca₂Sn₅I₂O₆, polymorph S1

### Set-up

The slabs are cut from polymorph S1, as DFT relaxed it. The slabs are those of the surface energies, with the same indices.

A crystal's levels have no zero of their own, so a slab ties them to the vacuum. A thin slab's own levels are moved by its faces and by confinement, so the crystal's edges are carried into it instead, by the potential at the cores of the atoms in its middle. The ionisation energy runs from the valence top to the vacuum, and the electron affinity from the conduction bottom. Both depend on the face, through its dipole.

### The crystal

In r²SCAN+rVV10 on a 3×3×3 mesh, VASP printed the potential at each atom's core, and the levels at the k-points of the two edges:

```
 average (electrostatic) potential at core
       1-120.2174       2-120.0488       3-120.2509       4-119.9887       5-120.0488
       6-120.2509       7-119.9887       8-120.6734       9-120.5053      10-120.2174
      11-120.6734      12-120.5053      13 -99.1634      14 -99.3606      15 -99.1634
      16 -99.1565      17 -82.2324      18 -81.8363      19 -82.0600      20 -82.8319
      21 -82.1763      22 -82.0600      23 -82.8319      24 -82.2324      25 -82.1763
      26 -81.8363      27 -97.3130      28 -96.8590      29 -96.8590      30 -97.3130

 k-point     6 :       0.0000    0.0000    0.3333
  band No.  band energies     occupation 
    138       2.4897      2.00000
    139       2.8583      2.00000
    140       2.9454      2.00000
    141       5.0663      0.00000
    142       5.4628      0.00000
    143       5.7635      0.00000

 k-point     1 :       0.0000    0.0000    0.0000
  band No.  band energies     occupation 
    138       2.4938      2.00000
    139       2.8038      2.00000
    140       2.9313      2.00000
    141       4.9137      0.00000
    142       5.3510      0.00000
    143       5.6638      0.00000
```

The highest filled level is 2.945 eV and the lowest empty one 4.914, on the crystal's own zero. The band structure of this state, which has more k-points and is given with its DFT results, found its top 0.009 eV above the mesh's, so at 2.954 eV, and a gap of 1.959.

### The (010) face

The slab has 60 atoms in 2 repeats of the crystal, and as cut is 14.5 Å thick. No thicker one was run in DFT.

This is VASP's electrostatic energy of an electron, averaged over planes, on the slab's own zero. Each pair is a height above the slab's middle in Å and the energy in eV.

```
−14.26 4.876; −13.76 4.876; −13.26 4.877; −12.76 4.878; −12.26 4.880; −11.76 4.881; −11.26 4.883; −10.76 4.883; −10.26 4.882; −9.76 4.874; −9.26 4.831; −8.76 4.640; −8.26 3.835; −7.76 0.365; −7.26 −3.894; −6.76 −5.273; −6.26 −4.591; −5.76 −4.969; −5.26 −5.174; −4.76 −5.536; −4.26 −6.122; −3.76 −5.772; −3.26 −4.879; −2.76 −5.099; −2.26 −5.017; −1.76 −5.457; −1.26 −4.933; −0.76 −1.078; −0.26 2.849; 0.24 2.954; 0.74 −0.828; 1.24 −4.808; 1.74 −5.494; 2.24 −5.025; 2.74 −5.087; 3.24 −4.887; 3.74 −5.705; 4.24 −6.083; 4.74 −5.617; 5.24 −5.149; 5.74 −4.981; 6.24 −4.599; 6.74 −5.238; 7.24 −4.060; 7.74 0.116; 8.24 3.741; 8.74 4.620; 9.24 4.827; 9.74 4.873; 10.24 4.882; 10.74 4.883; 11.24 4.883; 11.74 4.881; 12.24 4.880; 12.74 4.878; 13.24 4.877; 13.74 4.876; 14.24 4.876
```

The vacuum level, read 1.5 Å from the cell's edge, is 4.877 eV. It changes by 0.002 eV over the next 0.7 Å inward.

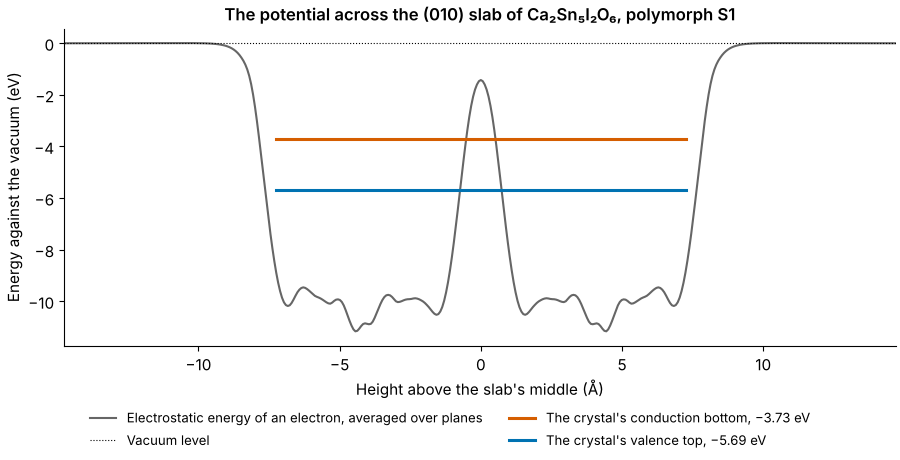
The potential across the (010) slab in r²SCAN+rVV10, with the crystal's band edges placed on it.

VASP printed the potential at each atom's core, and the levels at the k-points of the slab's highest filled one and its lowest empty one:

```
 average (electrostatic) potential at core
       1-123.6999       2-123.7845       3-123.9910       4-124.2912       5-124.4502
       6-123.9876       7-123.9804       8-124.4393       9-124.3061      10-124.0094
      11-123.8059      12-123.7514      13-123.7513      14-123.8057      15-124.0094
      16-124.3061      17-124.4393      18-123.9804      19-123.9876      20-124.4502
      21-124.2913      22-123.9909      23-123.7844      24-123.6997      25-102.8866
      26-103.2101      27-102.9420      28-102.9178      29-102.9177      30-103.2101
      31-102.9420      32-102.8865      33 -85.5359      34 -86.5751      35 -85.8248
      36 -85.9585      37 -85.9391      38 -85.9998      39 -85.9394      40 -85.8282
      41 -86.6169      42 -85.5999      43 -85.5998      44 -86.6170      45 -85.8281
      46 -85.9395      47 -85.9998      48 -85.9392      49 -85.9586      50 -85.8247
      51 -86.5751      52 -85.5357      53-100.5914      54-101.0423      55-101.0472
      56-100.6181      57-100.6181      58-101.0472      59-101.0423      60-100.5914

 k-point     3 :       0.0000    0.5000    0.0000
  band No.  band energies     occupation 
    278      -0.9177      2.00000
    279      -0.8390      2.00000
    280      -0.8084      2.00000
    281       1.3428      0.00000
    282       1.4522      0.00000
    283       1.6747      0.00000

 k-point     1 :       0.0000    0.0000    0.0000
  band No.  band energies     occupation 
    278      -0.9368      2.00000
    279      -0.8283      2.00000
    280      -0.8145      2.00000
    281       1.2037      0.00000
    282       1.2875      0.00000
    283       1.5416      0.00000
```

The potential at each atom's core, in eV, is compared with that at the same site of the crystal. The atoms marked as inner give the shift between the two zeros, and the others show how far the face's influence reaches.

| Atom | Height (Å) | In the slab | In the crystal | Shift | Inner |
| --- | --- | --- | --- | --- | --- |
| I 53 | −7.27 | −100.591 | −96.859 | −3.732 |  |
| I 54 | −7.12 | −101.042 | −97.313 | −3.729 |  |
| Sn 33 | −6.80 | −85.536 | −81.836 | −3.700 |  |
| Sn 34 | −6.47 | −86.575 | −82.832 | −3.743 |  |
| O 1 | −6.04 | −123.700 | −119.989 | −3.711 |  |
| Sn 35 | −6.04 | −85.825 | −82.060 | −3.765 |  |
| O 2 | −5.48 | −123.784 | −120.049 | −3.736 |  |
| Sn 36 | −5.45 | −85.959 | −82.176 | −3.782 |  |
| Sn 37 | −5.42 | −85.939 | −82.232 | −3.707 |  |
| O 3 | −5.17 | −123.991 | −120.251 | −3.740 |  |
| Ca 25 | −4.77 | −102.887 | −99.163 | −3.723 |  |
| O 4 | −4.64 | −124.291 | −120.505 | −3.786 |  |
| O 5 | −4.60 | −124.450 | −120.673 | −3.777 |  |
| O 6 | −4.33 | −123.988 | −120.217 | −3.770 |  |
| Ca 26 | −4.21 | −103.210 | −99.361 | −3.849 |  |
| Ca 27 | −4.16 | −102.942 | −99.156 | −3.785 |  |
| O 7 | −4.00 | −123.980 | −120.217 | −3.763 |  |
| O 8 | −3.72 | −124.439 | −120.673 | −3.766 |  |
| O 9 | −3.68 | −124.306 | −120.505 | −3.801 |  |
| Ca 28 | −3.54 | −102.918 | −99.163 | −3.754 |  |
| O 10 | −3.14 | −124.009 | −120.251 | −3.758 | yes |
| Sn 38 | −2.89 | −86.000 | −82.232 | −3.767 | yes |
| Sn 39 | −2.86 | −85.939 | −82.176 | −3.763 | yes |
| O 11 | −2.83 | −123.806 | −120.049 | −3.757 | yes |
| Sn 40 | −2.29 | −85.828 | −82.060 | −3.768 | yes |
| O 12 | −2.26 | −123.751 | −119.989 | −3.763 | yes |
| Sn 41 | −1.85 | −86.617 | −82.832 | −3.785 | yes |
| Sn 42 | −1.51 | −85.600 | −81.836 | −3.764 | yes |
| I 55 | −1.34 | −101.047 | −97.313 | −3.734 | yes |
| I 56 | −1.06 | −100.618 | −96.859 | −3.759 | yes |
| I 57 | 1.06 | −100.618 | −96.859 | −3.759 | yes |
| I 58 | 1.34 | −101.047 | −97.313 | −3.734 | yes |
| Sn 43 | 1.51 | −85.600 | −81.836 | −3.764 | yes |
| Sn 44 | 1.85 | −86.617 | −82.832 | −3.785 | yes |
| O 13 | 2.26 | −123.751 | −119.989 | −3.763 | yes |
| Sn 45 | 2.29 | −85.828 | −82.060 | −3.768 | yes |
| O 14 | 2.83 | −123.806 | −120.049 | −3.757 | yes |
| Sn 46 | 2.86 | −85.939 | −82.176 | −3.763 | yes |
| Sn 47 | 2.89 | −86.000 | −82.232 | −3.767 | yes |
| O 15 | 3.14 | −124.009 | −120.251 | −3.758 | yes |
| Ca 29 | 3.54 | −102.918 | −99.163 | −3.754 |  |
| O 16 | 3.68 | −124.306 | −120.505 | −3.801 |  |
| O 17 | 3.72 | −124.439 | −120.673 | −3.766 |  |
| O 18 | 4.00 | −123.980 | −120.217 | −3.763 |  |
| Ca 31 | 4.16 | −102.942 | −99.156 | −3.785 |  |
| Ca 30 | 4.21 | −103.210 | −99.361 | −3.849 |  |
| O 19 | 4.33 | −123.988 | −120.217 | −3.770 |  |
| O 20 | 4.60 | −124.450 | −120.673 | −3.777 |  |
| O 21 | 4.64 | −124.291 | −120.505 | −3.786 |  |
| Ca 32 | 4.77 | −102.886 | −99.163 | −3.723 |  |
| O 22 | 5.17 | −123.991 | −120.251 | −3.740 |  |
| Sn 48 | 5.42 | −85.939 | −82.232 | −3.707 |  |
| Sn 49 | 5.45 | −85.959 | −82.176 | −3.782 |  |
| O 23 | 5.48 | −123.784 | −120.049 | −3.736 |  |
| Sn 50 | 6.04 | −85.825 | −82.060 | −3.765 |  |
| O 24 | 6.04 | −123.700 | −119.989 | −3.711 |  |
| Sn 51 | 6.47 | −86.575 | −82.832 | −3.743 |  |
| Sn 52 | 6.80 | −85.536 | −81.836 | −3.699 |  |
| I 59 | 7.12 | −101.042 | −97.313 | −3.729 |  |
| I 60 | 7.27 | −100.591 | −96.859 | −3.732 |  |

The 20 inner atoms' mean shift is −3.762 eV, with a scatter of 0.012.

So the crystal's valence top lies at 2.954 + (−3.762) = −0.808 eV on the slab's zero. The ionisation energy is 4.877 − (−0.808) = 5.685 eV. The electron affinity is that less the gap, 5.685 − 1.959 = 3.726 eV.

To test the mesh, the slab's starting geometry is run on 2×2×1 and on 3×3×1. The cores' potentials and the planar averages, on each in turn:

```
 average (electrostatic) potential at core
       1-123.7063       2-123.7872       3-123.9919       4-124.3058       5-124.4593
       6-123.9946       7-123.9745       8-124.4320       9-124.3175      10-124.0264
      11-123.8254      12-123.7671      13-123.7671      14-123.8254      15-124.0264
      16-124.3174      17-124.4320      18-123.9746      19-123.9946      20-124.4593
      21-124.3058      22-123.9919      23-123.7872      24-123.7063      25-102.8805
      26-103.2060      27-102.9502      28-102.9281      29-102.9281      30-103.2060
      31-102.9502      32-102.8805      33 -85.5392      34 -86.5609      35 -85.8156
      36 -85.9643      37 -85.9199      38 -86.0130      39 -85.9548      40 -85.8435
      41 -86.6321      42 -85.6172      43 -85.6172      44 -86.6321      45 -85.8435
      46 -85.9547      47 -86.0130      48 -85.9200      49 -85.9643      50 -85.8156
      51 -86.5608      52 -85.5391      53-100.5949      54-101.0240      55-101.0644
      56-100.6314      57-100.6314      58-101.0644      59-101.0240      60-100.5949

−13.26 4.881; −11.76 4.887; −10.26 4.891; −8.76 4.641; −7.26 −3.873; −5.76 −4.952; −4.26 −6.129; −2.76 −5.119; −1.26 −4.950; 0.24 2.938; 1.74 −5.511; 3.24 −4.897; 4.74 −5.589; 6.24 −4.592; 7.74 0.045; 9.24 4.834; 10.74 4.891; 12.24 4.885; 13.74 4.879

 average (electrostatic) potential at core
       1-123.7028       2-123.7860       3-123.9915       4-124.2982       5-124.4625
       6-123.9914       7-123.9701       8-124.4347       9-124.3128      10-124.0284
      11-123.8265      12-123.7681      13-123.7681      14-123.8265      15-124.0284
      16-124.3127      17-124.4347      18-123.9702      19-123.9914      20-124.4625
      21-124.2982      22-123.9915      23-123.7860      24-123.7028      25-102.8797
      26-103.2069      27-102.9475      28-102.9268      29-102.9268      30-103.2069
      31-102.9475      32-102.8797      33 -85.5391      34 -86.5565      35 -85.8180
      36 -85.9658      37 -85.9208      38 -86.0138      39 -85.9570      40 -85.8457
      41 -86.6265      42 -85.6191      43 -85.6190      44 -86.6265      45 -85.8457
      46 -85.9570      47 -86.0138      48 -85.9208      49 -85.9658      50 -85.8179
      51 -86.5565      52 -85.5390      53-100.6016      54-101.0255      55-101.0648
      56-100.6405      57-100.6405      58-101.0648      59-101.0255      60-100.6016

−13.26 4.884; −11.76 4.888; −10.26 4.890; −8.76 4.639; −7.26 −3.875; −5.76 −4.952; −4.26 −6.130; −2.76 −5.119; −1.26 −4.951; 0.24 2.936; 1.74 −5.511; 3.24 −4.897; 4.74 −5.589; 6.24 −4.592; 7.74 0.042; 9.24 4.833; 10.74 4.891; 12.24 4.887; 13.74 4.883
```

The vacuum level less the inner cores' mean is 4.881 − (−100.338) = 105.219 eV on the first, and 4.884 − (−100.339) = 105.223 on the second.

At each point of the relaxation the driver returned the mean vacuum level and the held cores' mean potential, in eV.

| Point | Vacuum | Cores | Difference |
| --- | --- | --- | --- |
| 1 | 4.881 | −100.338 | 105.219 |
| 2 | 4.877 | −100.322 | 105.199 |

For both energies the error in eV is 0.012 for the inner cores' scatter, 0.020 for the last step of the relaxation and 0.004 for the mesh, which combine as √(0.012² + 0.020² + 0.004²) = 0.024. The slab's highest filled level lies 0.00 eV below the crystal's valence top. Within the atoms' spheres it is 30% I p, 28% O p and 23% Sn s, with 42% on the 33% of the atoms that lie within 2.5 Å of the outermost. The slab's lowest empty level lies 0.05 eV above the crystal's conduction bottom. Within the atoms' spheres it is 53% Sn p, 18% O p and 10% I p, with 23% on the 33% of the atoms that lie within 2.5 Å of the outermost.

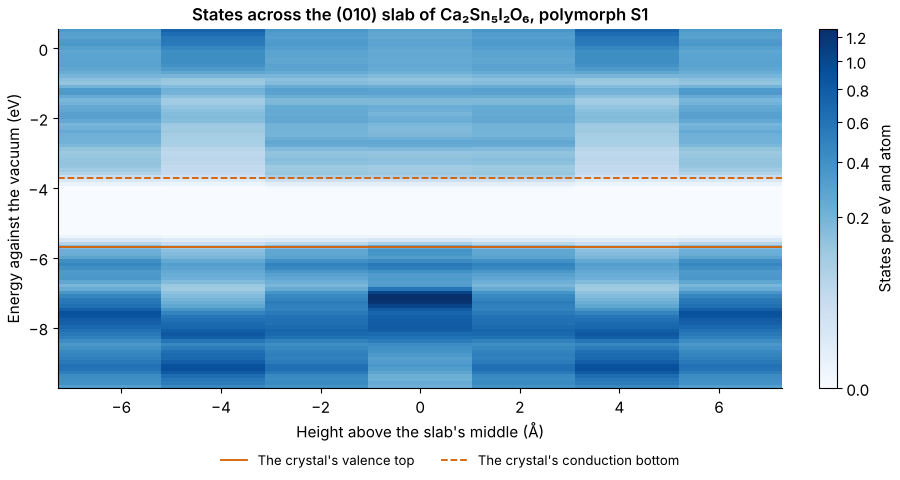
The density of states in slices across the (010) slab in r²SCAN+rVV10, counting only what lies within the atoms' spheres, with each atom shared between its two nearest slices. It comes from a 2×2×1 mesh with each level broadened by a Gaussian of 0.1 eV, so edges are blurred and a wide band can show false dips. The colour scale is stretched at its low end, so that faint states show.

These are the states per eV and atom near the edges, by slices of height in Å, for the upper half of the slab. Energies are in eV from the crystal's valence top.

| Energy | −1.0 to 1.0 | 1.0 to 3.1 | 3.1 to 5.2 | 5.2 to 7.3 |
| --- | --- | --- | --- | --- |
| −2.40 | 0.773 | 0.712 | 0.767 | 0.610 |
| −2.20 | 0.785 | 0.625 | 0.676 | 0.750 |
| −2.00 | 0.755 | 0.609 | 0.568 | 0.882 |
| −1.80 | 0.803 | 0.494 | 0.363 | 0.767 |
| −1.60 | 1.214 | 0.528 | 0.227 | 0.573 |
| −1.40 | 1.269 | 0.447 | 0.166 | 0.471 |
| −1.20 | 0.586 | 0.240 | 0.109 | 0.235 |
| −1.00 | 0.314 | 0.221 | 0.170 | 0.267 |
| −0.80 | 0.323 | 0.291 | 0.231 | 0.342 |
| −0.60 | 0.519 | 0.445 | 0.290 | 0.398 |
| −0.40 | 0.432 | 0.396 | 0.254 | 0.405 |
| −0.20 | 0.362 | 0.268 | 0.164 | 0.226 |
| 0.00 | 0.258 | 0.162 | 0.097 | 0.161 |
| 0.20 | 0.016 | 0.010 | 0.006 | 0.012 |
| 0.40 | 0.000 | 0.000 | 0.000 | 0.000 |
| 0.60 | 0.000 | 0.000 | 0.000 | 0.000 |
| 0.80 | 0.000 | 0.000 | 0.000 | 0.000 |
| 1.00 | 0.000 | 0.000 | 0.000 | 0.000 |
| 1.20 | 0.000 | 0.000 | 0.000 | 0.000 |
| 1.40 | 0.000 | 0.000 | 0.000 | 0.000 |
| 1.60 | 0.000 | 0.000 | 0.000 | 0.000 |
| 1.80 | 0.004 | 0.004 | 0.001 | 0.001 |
| 2.00 | 0.081 | 0.083 | 0.025 | 0.035 |
| 2.20 | 0.102 | 0.112 | 0.046 | 0.106 |
| 2.40 | 0.140 | 0.146 | 0.051 | 0.133 |
| 2.60 | 0.132 | 0.140 | 0.054 | 0.119 |
| 2.80 | 0.172 | 0.167 | 0.060 | 0.132 |
| 3.00 | 0.257 | 0.256 | 0.093 | 0.205 |
| 3.20 | 0.175 | 0.195 | 0.096 | 0.220 |
| 3.40 | 0.172 | 0.199 | 0.105 | 0.208 |
| 3.60 | 0.224 | 0.254 | 0.155 | 0.254 |
| 3.80 | 0.191 | 0.238 | 0.162 | 0.296 |
| 4.00 | 0.225 | 0.239 | 0.128 | 0.248 |
| 4.20 | 0.172 | 0.175 | 0.105 | 0.184 |
| 4.40 | 0.282 | 0.290 | 0.199 | 0.344 |

### The (001) face

The slab has 60 atoms in 2 repeats of the crystal, and as cut is 19.1 Å thick. No thicker one was run in DFT.

This is VASP's electrostatic energy of an electron, averaged over planes, on the slab's own zero. Each pair is a height above the slab's middle in Å and the energy in eV.

```
−16.56 4.586; −16.06 4.586; −15.56 4.587; −15.06 4.589; −14.56 4.591; −14.06 4.594; −13.56 4.597; −13.06 4.600; −12.56 4.602; −12.06 4.596; −11.56 4.559; −11.06 4.395; −10.56 3.752; −10.06 1.475; −9.56 −3.933; −9.06 −6.363; −8.56 −3.737; −8.06 −2.056; −7.56 −3.912; −7.06 −3.113; −6.56 −4.385; −6.06 −5.952; −5.56 −4.950; −5.06 −4.402; −4.56 −2.074; −4.06 −2.474; −3.56 −4.611; −3.06 −8.196; −2.56 −4.607; −2.06 −0.386; −1.56 0.907; −1.06 0.828; −0.56 −1.226; −0.06 −6.055; 0.44 −7.713; 0.94 −3.847; 1.44 −2.081; 1.94 −2.653; 2.44 −4.422; 2.94 −4.131; 3.44 −5.662; 3.94 −4.455; 4.44 −4.412; 4.94 −3.223; 5.44 −1.863; 5.94 −3.121; 6.44 −5.718; 6.94 −6.227; 7.44 −2.465; 7.94 −0.922; 8.44 −0.173; 8.94 0.197; 9.44 1.346; 9.94 3.599; 10.44 4.560; 10.94 4.780; 11.44 4.837; 11.94 4.853; 12.44 4.858; 12.94 4.861; 13.44 4.862; 13.94 4.862; 14.44 4.862; 14.94 4.861; 15.44 4.860; 15.94 4.860; 16.44 4.859
```

The vacuum level, read 1.5 Å from the cell's edge, is 4.588 eV below the slab and 4.860 above it. It changes by 0.002 eV over the next 0.7 Å inward.

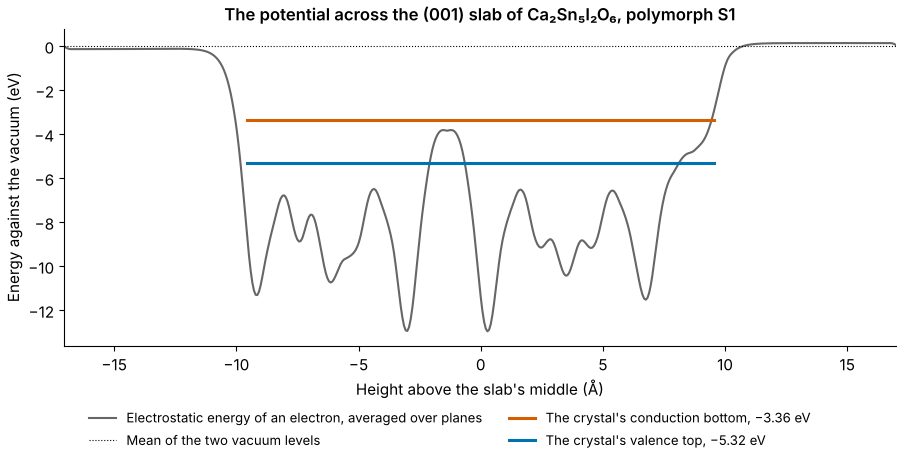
The potential across the (001) slab in r²SCAN+rVV10, with the crystal's band edges placed on it. The step at the cell's edge is the dipole correction.

VASP printed the potential at each atom's core, and the levels at the k-points of the slab's highest filled one and its lowest empty one:

```
 average (electrostatic) potential at core
       1-123.7401       2-123.3379       3-124.3025       4-123.7172       5-123.5029
       6-123.5713       7-123.5362       8-123.5387       9-123.7556      10-124.2288
      11-123.7519      12-124.0664      13-124.0544      14-123.7616      15-124.2165
      16-123.8009      17-123.6267      18-123.4916      19-123.5263      20-123.5081
      21-123.7437      22-124.0173      23-123.8325      24-124.1685      25-102.5095
      26-102.9039      27-102.6632      28-102.7013      29-102.7022      30-102.8369
      31-102.7275      32-103.6404      33 -85.6531      34 -86.2800      35 -85.5139
      36 -85.8916      37 -85.3562      38 -85.3706      39 -85.7832      40 -85.6013
      41 -86.4148      42 -85.7263      43 -85.7295      44 -86.3829      45 -85.6243
      46 -85.7700      47 -85.3954      48 -85.3275      49 -85.7282      50 -85.4798
      51 -86.4179      52 -85.6329      53-100.8035      54-100.8561      55-100.3869
      56-100.4079      57-100.8579      58-100.9182      59-100.2541      60 -99.6438

 k-point     3 :       0.0000    0.5000    0.0000
  band No.  band energies     occupation 
    278      -0.7144      2.00000
    279      -0.6448      2.00000
    280      -0.5273      2.00000
    281       1.5509      0.00000
    282       1.6564      0.00000
    283       1.7572      0.00000

 k-point     1 :       0.0000    0.0000    0.0000
  band No.  band energies     occupation 
    278      -0.7004      2.00000
    279      -0.6062      2.00000
    280      -0.6029      2.00000
    281       1.4424      0.00000
    282       1.8507      0.00000
    283       1.8988      0.00000
```

The potential at each atom's core, in eV, is compared with that at the same site of the crystal. The atoms marked as inner give the shift between the two zeros, and the others show how far the face's influence reaches.

| Atom | Height (Å) | In the slab | In the crystal | Shift | Inner |
| --- | --- | --- | --- | --- | --- |
| Sn 33 | −9.48 | −85.653 | −82.176 | −3.477 |  |
| O 2 | −9.40 | −123.338 | −120.217 | −3.121 |  |
| O 1 | −9.17 | −123.740 | −120.505 | −3.235 |  |
| Sn 35 | −9.11 | −85.514 | −82.060 | −3.454 |  |
| Sn 34 | −9.10 | −86.280 | −82.832 | −3.448 |  |
| Sn 36 | −8.73 | −85.892 | −82.232 | −3.659 |  |
| O 3 | −8.35 | −124.302 | −120.673 | −3.629 |  |
| O 4 | −7.62 | −123.717 | −120.251 | −3.466 |  |
| Ca 25 | −7.55 | −102.510 | −99.163 | −3.346 |  |
| Sn 37 | −7.43 | −85.356 | −81.836 | −3.520 |  |
| O 5 | −7.36 | −123.503 | −120.049 | −3.454 |  |
| O 6 | −7.07 | −123.571 | −119.989 | −3.583 |  |
| Ca 26 | −6.24 | −102.904 | −99.361 | −3.543 |  |
| I 53 | −6.17 | −100.803 | −97.313 | −3.490 |  |
| I 54 | −6.09 | −100.856 | −97.313 | −3.543 |  |
| O 7 | −5.41 | −123.536 | −119.989 | −3.547 |  |
| O 8 | −5.16 | −123.539 | −120.049 | −3.490 |  |
| Sn 38 | −5.03 | −85.371 | −81.836 | −3.534 |  |
| Ca 27 | −5.00 | −102.663 | −99.163 | −3.500 |  |
| O 9 | −4.82 | −123.756 | −120.251 | −3.505 |  |
| O 10 | −4.16 | −124.229 | −120.673 | −3.555 |  |
| Sn 39 | −3.73 | −85.783 | −82.232 | −3.551 | yes |
| Sn 40 | −3.43 | −85.601 | −82.060 | −3.541 | yes |
| O 11 | −3.06 | −123.752 | −120.217 | −3.535 | yes |
| Sn 41 | −3.04 | −86.415 | −82.832 | −3.583 | yes |
| Sn 42 | −2.97 | −85.726 | −82.176 | −3.550 | yes |
| O 12 | −2.94 | −124.066 | −120.505 | −3.561 | yes |
| I 55 | −2.54 | −100.387 | −96.859 | −3.528 | yes |
| Ca 28 | −1.37 | −102.701 | −99.156 | −3.545 | yes |
| I 56 | −0.20 | −100.408 | −96.859 | −3.549 | yes |
| O 13 | 0.20 | −124.054 | −120.505 | −3.549 | yes |
| Sn 43 | 0.23 | −85.730 | −82.176 | −3.553 | yes |
| Sn 44 | 0.30 | −86.383 | −82.832 | −3.551 | yes |
| O 14 | 0.31 | −123.762 | −120.217 | −3.544 | yes |
| Sn 45 | 0.69 | −85.624 | −82.060 | −3.564 | yes |
| Sn 46 | 0.99 | −85.770 | −82.232 | −3.538 | yes |
| O 15 | 1.42 | −124.216 | −120.673 | −3.543 | yes |
| O 16 | 2.07 | −123.801 | −120.251 | −3.550 | yes |
| Ca 29 | 2.24 | −102.702 | −99.163 | −3.539 | yes |
| Sn 47 | 2.30 | −85.395 | −81.836 | −3.559 | yes |
| O 17 | 2.41 | −123.627 | −120.049 | −3.578 | yes |
| O 18 | 2.68 | −123.492 | −119.989 | −3.503 | yes |
| I 57 | 3.30 | −100.858 | −97.313 | −3.545 | yes |
| Ca 30 | 3.50 | −102.837 | −99.361 | −3.476 | yes |
| I 58 | 3.70 | −100.918 | −97.313 | −3.605 | yes |
| O 19 | 4.33 | −123.526 | −119.989 | −3.538 |  |
| O 20 | 4.59 | −123.508 | −120.049 | −3.459 |  |
| Sn 48 | 4.71 | −85.328 | −81.836 | −3.491 |  |
| Ca 31 | 4.73 | −102.728 | −99.163 | −3.564 |  |
| O 21 | 4.94 | −123.744 | −120.251 | −3.493 |  |
| O 22 | 5.55 | −124.017 | −120.673 | −3.344 |  |
| Sn 49 | 6.00 | −85.728 | −82.232 | −3.496 |  |
| Sn 50 | 6.31 | −85.480 | −82.060 | −3.420 |  |
| Sn 51 | 6.67 | −86.418 | −82.832 | −3.586 |  |
| O 23 | 6.70 | −123.832 | −120.217 | −3.615 |  |
| Sn 52 | 6.78 | −85.633 | −82.176 | −3.457 |  |
| O 24 | 6.89 | −124.168 | −120.505 | −3.663 |  |
| I 59 | 7.50 | −100.254 | −96.859 | −3.395 |  |
| Ca 32 | 8.27 | −103.640 | −99.156 | −4.484 |  |
| I 60 | 9.12 | −99.644 | −96.859 | −2.785 |  |

The 24 inner atoms' mean shift is −3.547 eV, with a scatter of 0.024 about a slope that, if it went on, would drop 0.01 eV from the middle to a side.

So the crystal's valence top lies at 2.954 + (−3.547) = −0.593 eV on the slab's zero. The ionisation energy is 4.724 − (−0.593) = 5.317 eV, as the mean of 5.18 below and 5.45 above. The electron affinity is that less the gap, 5.317 − 1.959 = 3.358 eV.

At each point of the relaxation the driver returned the mean vacuum level and the held cores' mean potential, in eV.

| Point | Vacuum | Cores | Difference |
| --- | --- | --- | --- |
| 1 | 4.734 | −103.115 | 107.849 |
| 2 | 4.724 | −103.084 | 107.808 |

For both energies the error in eV is 0.024 for the inner cores' scatter, 0.009 for the field inside, 0.041 for the last step of the relaxation and 0.004 for the mesh, which combine as √(0.024² + 0.009² + 0.041² + 0.004²) = 0.049, with the mesh's taken from (010). The slab's highest filled level lies 0.07 eV above the crystal's valence top. Within the atoms' spheres it is 31% O p, 26% I p and 23% Sn s, with 50% on the 32% of the atoms that lie within 2.5 Å of the outermost. The slab's lowest empty level lies 0.08 eV above the crystal's conduction bottom. Within the atoms' spheres it is 53% Sn p, 18% O p and 9% I p, with 7% on the 32% of the atoms that lie within 2.5 Å of the outermost.

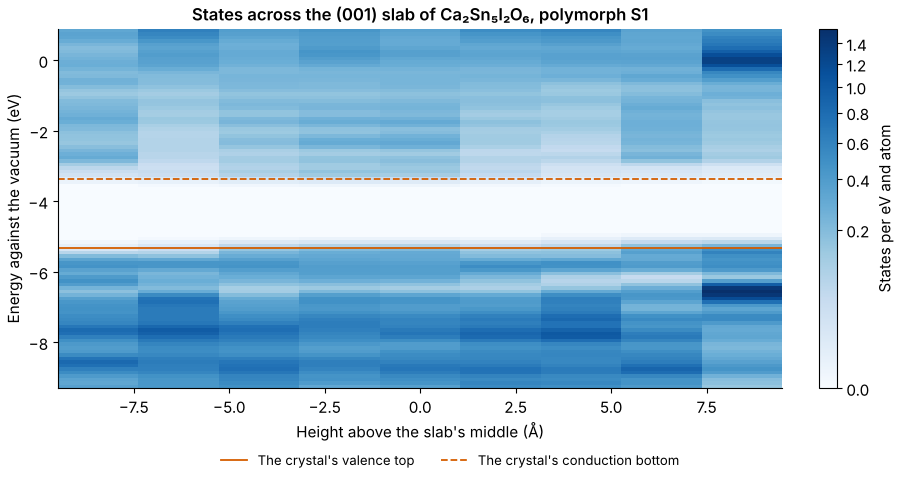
The density of states in slices across the (001) slab in r²SCAN+rVV10, counting only what lies within the atoms' spheres, with each atom shared between its two nearest slices. It comes from a 3×2×1 mesh with each level broadened by a Gaussian of 0.1 eV, so edges are blurred and a wide band can show false dips. The colour scale is stretched at its low end, so that faint states show.

These are the states per eV and atom near the edges, by slices of height in Å. Energies are in eV from the crystal's valence top.

| Energy | −9.5 to −7.4 | −7.4 to −5.3 | −5.3 to −3.2 | −3.2 to −1.1 | −1.1 to 1.1 | 1.1 to 3.2 | 3.2 to 5.3 | 5.3 to 7.4 | 7.4 to 9.5 |
| --- | --- | --- | --- | --- | --- | --- | --- | --- | --- |
| −2.33 | 0.813 | 0.972 | 0.779 | 0.618 | 0.676 | 0.792 | 0.895 | 0.527 | 0.298 |
| −2.13 | 0.568 | 0.694 | 0.627 | 0.645 | 0.580 | 0.634 | 0.745 | 0.472 | 0.413 |
| −1.93 | 0.513 | 0.671 | 0.499 | 0.561 | 0.535 | 0.612 | 0.795 | 0.483 | 0.533 |
| −1.73 | 0.478 | 0.671 | 0.394 | 0.426 | 0.400 | 0.436 | 0.611 | 0.240 | 0.337 |
| −1.53 | 0.440 | 0.761 | 0.351 | 0.484 | 0.457 | 0.402 | 0.620 | 0.337 | 0.760 |
| −1.33 | 0.248 | 0.531 | 0.201 | 0.380 | 0.335 | 0.299 | 0.504 | 0.445 | 1.445 |
| −1.13 | 0.247 | 0.202 | 0.111 | 0.140 | 0.117 | 0.098 | 0.152 | 0.274 | 1.429 |
| −0.93 | 0.480 | 0.279 | 0.234 | 0.264 | 0.252 | 0.166 | 0.076 | 0.072 | 0.376 |
| −0.73 | 0.295 | 0.227 | 0.316 | 0.376 | 0.378 | 0.302 | 0.181 | 0.123 | 0.216 |
| −0.53 | 0.472 | 0.445 | 0.461 | 0.389 | 0.389 | 0.511 | 0.478 | 0.402 | 0.505 |
| −0.33 | 0.343 | 0.316 | 0.368 | 0.332 | 0.324 | 0.293 | 0.325 | 0.308 | 0.453 |
| −0.13 | 0.074 | 0.083 | 0.231 | 0.285 | 0.298 | 0.170 | 0.174 | 0.374 | 0.596 |
| 0.07 | 0.004 | 0.015 | 0.060 | 0.086 | 0.083 | 0.044 | 0.066 | 0.168 | 0.234 |
| 0.27 | 0.000 | 0.000 | 0.001 | 0.001 | 0.001 | 0.001 | 0.003 | 0.009 | 0.012 |
| 0.47 | 0.000 | 0.000 | 0.000 | 0.000 | 0.000 | 0.000 | 0.000 | 0.000 | 0.000 |
| 0.67 | 0.000 | 0.000 | 0.000 | 0.000 | 0.000 | 0.000 | 0.000 | 0.000 | 0.000 |
| 0.87 | 0.000 | 0.000 | 0.000 | 0.000 | 0.000 | 0.000 | 0.000 | 0.000 | 0.000 |
| 1.07 | 0.000 | 0.000 | 0.000 | 0.000 | 0.000 | 0.000 | 0.000 | 0.000 | 0.000 |
| 1.27 | 0.000 | 0.000 | 0.000 | 0.000 | 0.000 | 0.000 | 0.000 | 0.000 | 0.000 |
| 1.47 | 0.000 | 0.000 | 0.000 | 0.000 | 0.000 | 0.000 | 0.000 | 0.000 | 0.000 |
| 1.67 | 0.000 | 0.000 | 0.000 | 0.000 | 0.000 | 0.000 | 0.000 | 0.000 | 0.000 |
| 1.87 | 0.001 | 0.003 | 0.006 | 0.010 | 0.009 | 0.004 | 0.001 | 0.001 | 0.000 |
| 2.07 | 0.026 | 0.037 | 0.086 | 0.134 | 0.115 | 0.053 | 0.018 | 0.013 | 0.007 |
| 2.27 | 0.066 | 0.036 | 0.087 | 0.127 | 0.138 | 0.057 | 0.024 | 0.024 | 0.012 |
| 2.47 | 0.218 | 0.060 | 0.122 | 0.165 | 0.187 | 0.083 | 0.066 | 0.166 | 0.085 |
| 2.67 | 0.266 | 0.073 | 0.091 | 0.118 | 0.124 | 0.061 | 0.067 | 0.231 | 0.120 |
| 2.87 | 0.185 | 0.084 | 0.153 | 0.229 | 0.264 | 0.101 | 0.056 | 0.199 | 0.109 |
| 3.07 | 0.162 | 0.084 | 0.190 | 0.276 | 0.281 | 0.128 | 0.077 | 0.247 | 0.142 |
| 3.27 | 0.173 | 0.077 | 0.134 | 0.166 | 0.195 | 0.114 | 0.099 | 0.239 | 0.143 |
| 3.47 | 0.218 | 0.105 | 0.186 | 0.229 | 0.257 | 0.157 | 0.141 | 0.267 | 0.158 |
| 3.67 | 0.299 | 0.143 | 0.216 | 0.260 | 0.254 | 0.141 | 0.126 | 0.252 | 0.147 |
| 3.87 | 0.248 | 0.118 | 0.160 | 0.193 | 0.220 | 0.134 | 0.114 | 0.262 | 0.158 |
| 4.07 | 0.212 | 0.154 | 0.216 | 0.228 | 0.236 | 0.179 | 0.150 | 0.273 | 0.167 |
| 4.27 | 0.164 | 0.134 | 0.175 | 0.174 | 0.187 | 0.180 | 0.175 | 0.238 | 0.251 |

### The (110) face

The slab has 60 atoms in 2 repeats of the crystal, and as cut is 13.8 Å thick. No thicker one was run in DFT.

This is VASP's electrostatic energy of an electron, averaged over planes, on the slab's own zero. Each pair is a height above the slab's middle in Å and the energy in eV.

```
−13.92 4.198; −13.42 4.198; −12.92 4.198; −12.42 4.197; −11.92 4.197; −11.42 4.197; −10.92 4.197; −10.42 4.196; −9.92 4.194; −9.42 4.184; −8.92 4.148; −8.42 4.008; −7.92 3.502; −7.42 1.964; −6.92 −0.145; −6.42 −2.508; −5.92 −4.355; −5.42 −4.327; −4.92 −3.047; −4.42 −4.505; −3.92 −4.329; −3.42 −4.781; −2.92 −3.481; −2.42 −2.741; −1.92 −2.636; −1.42 −4.732; −0.92 −6.319; −0.42 −5.515; 0.08 −3.169; 0.58 −2.777; 1.08 −3.979; 1.58 −4.885; 2.08 −4.101; 2.58 −4.250; 3.08 −4.029; 3.58 −4.568; 4.08 −5.075; 4.58 −4.489; 5.08 −3.252; 5.58 −3.835; 6.08 −4.000; 6.58 −4.400; 7.08 −1.439; 7.58 1.727; 8.08 3.502; 8.58 3.892; 9.08 3.988; 9.58 4.010; 10.08 4.016; 10.58 4.017; 11.08 4.018; 11.58 4.018; 12.08 4.019; 12.58 4.019; 13.08 4.019; 13.58 4.019; 14.08 4.019
```

The vacuum level, read 1.5 Å from the cell's edge, is 4.198 eV below the slab and 4.019 above it. It changes by 0.001 eV over the next 0.7 Å inward.

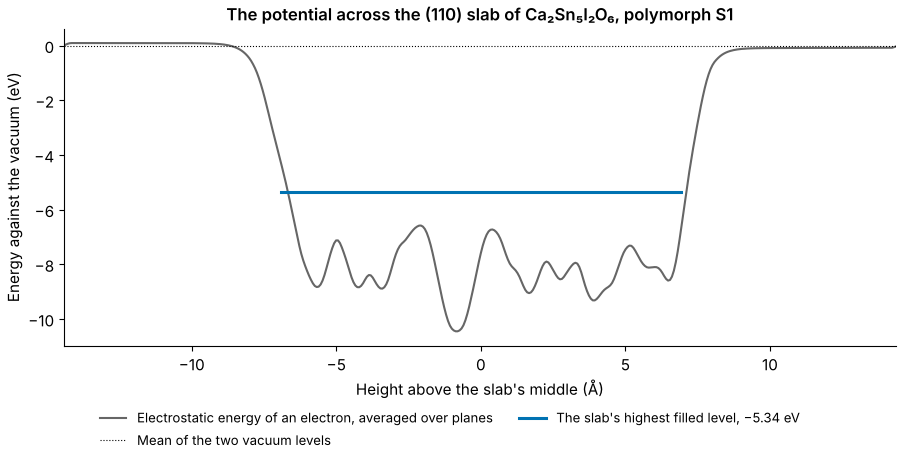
The potential across the (110) slab in r²SCAN+rVV10, with the slab's own highest filled level.

VASP printed the potential at each atom's core, and the levels at the k-points of the slab's highest filled one and its lowest empty one:

```
 average (electrostatic) potential at core
       1-123.1762       2-123.7612       3-124.1651       4-124.2776       5-123.9617
       6-124.0295       7-124.1496       8-124.0768       9-124.3203      10-124.5366
      11-124.8550      12-124.8331      13-124.5972      14-124.9828      15-124.2243
      16-124.4102      17-124.6641      18-124.2116      19-124.3923      20-124.4365
      21-124.4275      22-124.2106      23-124.2157      24-123.9205      25-102.8051
      26-103.1404      27-103.2467      28-103.5643      29-103.4219      30-103.1881
      31-103.4711      32-103.8933      33 -86.3375      34 -85.9350      35 -86.2996
      36 -85.8641      37 -85.7193      38 -86.2942      39 -86.2336      40 -86.1153
      41 -87.0776      42 -86.9338      43 -86.2334      44 -86.3929      45 -86.5950
      46 -85.9122      47 -86.8749      48 -86.5764      49 -86.0828      50 -86.0899
      51 -86.4214      52 -87.3637      53-100.9211      54-101.2079      55-101.4229
      56-101.4642      57-100.9139      58-100.4757      59-101.4122      60-101.1845

 k-point     2 :       0.5000    0.0000    0.0000
  band No.  band energies     occupation 
    278      -1.3578      2.00000
    279      -1.2994      2.00000
    280      -1.2364      2.00000
    281       0.7113      0.00000
    282       0.9881      0.00000
    283       0.9994      0.00000
```

The potential at each atom's core, in eV, is compared with that at the same site of the crystal. The atoms marked as inner give the shift between the two zeros, and the others show how far the face's influence reaches.

| Atom | Height (Å) | In the slab | In the crystal | Shift | Inner |
| --- | --- | --- | --- | --- | --- |
| Sn 33 | −6.91 | −86.338 | −82.060 | −4.278 |  |
| Sn 34 | −6.71 | −85.935 | −82.176 | −3.759 |  |
| O 1 | −6.15 | −123.176 | −120.505 | −2.671 |  |
| I 53 | −6.02 | −100.921 | −96.859 | −4.062 |  |
| O 2 | −5.88 | −123.761 | −120.251 | −3.510 |  |
| Sn 35 | −5.73 | −86.300 | −82.232 | −4.067 |  |
| O 3 | −5.51 | −124.165 | −120.049 | −4.116 |  |
| O 4 | −5.50 | −124.278 | −120.217 | −4.060 |  |
| Ca 25 | −5.21 | −102.805 | −99.163 | −3.642 |  |
| Ca 26 | −4.66 | −103.140 | −99.156 | −3.984 |  |
| Sn 36 | −4.62 | −85.864 | −81.836 | −4.028 |  |
| O 5 | −4.40 | −123.962 | −119.989 | −3.973 |  |
| O 6 | −4.21 | −124.029 | −119.989 | −4.041 |  |
| Sn 37 | −4.15 | −85.719 | −81.836 | −3.883 |  |
| Ca 27 | −3.65 | −103.247 | −99.163 | −4.083 |  |
| I 54 | −3.56 | −101.208 | −96.859 | −4.349 |  |
| O 7 | −3.36 | −124.150 | −120.217 | −3.932 |  |
| O 8 | −3.35 | −124.077 | −120.049 | −4.028 |  |
| O 9 | −2.92 | −124.320 | −120.251 | −4.069 |  |
| Sn 38 | −2.79 | −86.294 | −82.232 | −4.062 |  |
| O 10 | −2.51 | −124.537 | −120.505 | −4.031 | yes |
| Sn 39 | −2.43 | −86.234 | −82.176 | −4.057 | yes |
| Sn 40 | −1.99 | −86.115 | −82.060 | −4.055 | yes |
| I 55 | −1.37 | −101.423 | −97.313 | −4.110 | yes |
| O 11 | −1.29 | −124.855 | −120.673 | −4.182 | yes |
| Sn 41 | −0.95 | −87.078 | −82.832 | −4.246 | yes |
| Ca 28 | −0.84 | −103.564 | −99.361 | −4.204 | yes |
| Sn 42 | −0.73 | −86.934 | −82.832 | −4.102 | yes |
| O 12 | −0.39 | −124.833 | −120.673 | −4.160 | yes |
| I 56 | −0.31 | −101.464 | −97.313 | −4.151 | yes |
| Sn 43 | 0.31 | −86.233 | −82.060 | −4.173 | yes |
| Sn 44 | 0.75 | −86.393 | −82.176 | −4.217 | yes |
| O 13 | 0.83 | −124.597 | −120.505 | −4.092 | yes |
| Sn 45 | 1.13 | −86.595 | −82.232 | −4.363 | yes |
| O 14 | 1.25 | −124.983 | −120.251 | −4.732 | yes |
| I 57 | 1.62 | −100.914 | −96.859 | −4.055 | yes |
| O 15 | 1.73 | −124.224 | −120.049 | −4.175 | yes |
| O 16 | 1.74 | −124.410 | −120.217 | −4.193 | yes |
| Ca 29 | 1.98 | −103.422 | −99.163 | −4.258 | yes |
| O 17 | 2.50 | −124.664 | −119.989 | −4.675 | yes |
| Sn 46 | 2.58 | −85.912 | −81.836 | −4.076 | yes |
| Ca 30 | 2.87 | −103.188 | −99.156 | −4.032 |  |
| O 18 | 2.88 | −124.212 | −119.989 | −4.223 |  |
| Sn 47 | 2.93 | −86.875 | −81.836 | −5.039 |  |
| Ca 31 | 3.58 | −103.471 | −99.163 | −4.308 |  |
| O 20 | 3.80 | −124.436 | −120.049 | −4.388 |  |
| O 19 | 3.85 | −124.392 | −120.217 | −4.175 |  |
| I 58 | 3.90 | −100.476 | −96.859 | −3.617 |  |
| O 21 | 4.32 | −124.427 | −120.251 | −4.177 |  |
| Sn 48 | 4.41 | −86.576 | −82.232 | −4.344 |  |
| O 22 | 4.61 | −124.211 | −120.505 | −3.705 |  |
| Sn 49 | 4.78 | −86.083 | −82.176 | −3.907 |  |
| Sn 52 | 5.20 | −87.364 | −82.832 | −4.532 |  |
| Sn 50 | 5.36 | −86.090 | −82.060 | −4.030 |  |
| O 23 | 5.77 | −124.216 | −120.673 | −3.542 |  |
| I 59 | 6.02 | −101.412 | −97.313 | −4.099 |  |
| Ca 32 | 6.41 | −103.893 | −99.361 | −4.533 |  |
| Sn 51 | 6.68 | −86.421 | −82.832 | −3.590 |  |
| O 24 | 6.71 | −123.921 | −120.673 | −3.247 |  |
| I 60 | 6.98 | −101.184 | −97.313 | −3.871 |  |

The 21 inner atoms' mean shift is −4.205 eV, with a scatter of 0.160 about a slope that, if it went on, would drop 0.37 eV from the middle to a side.

No band edges are taken from this face, since its two sides differ, and its middle holds a field of about 0.05 V/Å, in a slab 14 Å thick. Its own highest filled level lies 5.43 and 5.25 eV under the vacuum below and above.

### The hybrid's correction

A semilocal functional usually puts a crystal's filled levels too high and its gap too narrow. The effect of the hybrid HSE06 is found on a thin slab of 30 atoms cut on (010) and relaxed in PET-MAD, and on the crystal. Each is run in both functionals at one geometry, cutoff (500 eV) and mesh, so that those errors cancel. The slab gives the move of the valence top against the vacuum, and the crystal the change of the gap.

The thin slab in r²SCAN+rVV10, with its cycles, its levels at the two edges and its planar average:

```
       N       E                     dE             d eps       ncg     rms          rms(c)
DAV:   1    -0.507913901238E+03   -0.50791E+03   -0.82336E+00  2610   0.316E+01    0.441E+00
DAV:   2    -0.507920369128E+03   -0.64679E-02   -0.10726E+00  2850   0.104E+01    0.298E+00
DAV:   3    -0.507862824646E+03    0.57544E-01   -0.26526E-01  2880   0.659E+00    0.182E+00
DAV:   4    -0.507861179243E+03    0.16454E-02   -0.11719E-01  2880   0.377E+00    0.140E+00
DAV:   5    -0.507858299003E+03    0.28802E-02   -0.28092E-02  2880   0.311E+00    0.850E-01
DAV:   6    -0.507854599433E+03    0.36996E-02   -0.36106E-02  2820   0.261E+00    0.280E-01
DAV:   7    -0.507856531356E+03   -0.19319E-02   -0.10683E-02  2880   0.934E-01    0.181E-01
DAV:   8    -0.507856763187E+03   -0.23183E-03   -0.14245E-03  2880   0.332E-01    0.148E-01
DAV:   9    -0.507857189530E+03   -0.42634E-03   -0.11471E-03  2265   0.681E-01    0.751E-02
DAV:  10    -0.507857312344E+03   -0.12281E-03   -0.17523E-03  2610   0.425E-01    0.494E-02
DAV:  11    -0.507857537197E+03   -0.22485E-03   -0.77016E-04  2625   0.210E-01    0.475E-02
DAV:  12    -0.507857537170E+03    0.27052E-07   -0.79174E-04  1995   0.228E-01    0.466E-02
DAV:  13    -0.507857758898E+03   -0.22173E-03   -0.72705E-04  2040   0.313E-01    0.282E-02
DAV:  14    -0.507857751395E+03    0.75033E-05   -0.44613E-04  2460   0.122E-01    0.253E-02
DAV:  15    -0.507857835532E+03   -0.84138E-04   -0.29710E-05  1440   0.133E-01    0.182E-02
DAV:  16    -0.507857752669E+03    0.82864E-04   -0.39851E-04  1950   0.202E-01    0.204E-02
DAV:  17    -0.507857774001E+03   -0.21332E-04   -0.58759E-05  1545   0.187E-01    0.154E-02
DAV:  18    -0.507857846184E+03   -0.72183E-04   -0.18318E-05  1440   0.564E-02    0.121E-02
DAV:  19    -0.507858152544E+03   -0.30636E-03   -0.65671E-05  1560   0.560E-02    0.115E-02
DAV:  20    -0.507858253459E+03   -0.10091E-03   -0.92619E-06  1260   0.797E-02    0.107E-02
DAV:  21    -0.507858472699E+03   -0.21924E-03   -0.37447E-05  1455   0.457E-02    0.765E-03
DAV:  22    -0.507858601112E+03   -0.12841E-03   -0.81089E-06  1260   0.749E-02    0.577E-03
DAV:  23    -0.507858705361E+03   -0.10425E-03   -0.12896E-05  1320   0.364E-02    0.288E-03
DAV:  24    -0.507858762961E+03   -0.57600E-04   -0.14645E-05  1350   0.516E-02    0.320E-03
DAV:  25    -0.507858807230E+03   -0.44269E-04   -0.51406E-06  1260   0.246E-02    0.247E-03
DAV:  26    -0.507858828429E+03   -0.21198E-04   -0.33571E-06  1260   0.375E-02    0.200E-03
DAV:  27    -0.507858843645E+03   -0.15216E-04   -0.32259E-06  1260   0.358E-02    0.166E-03
DAV:  28    -0.507858845108E+03   -0.14629E-05   -0.30165E-06  1260   0.235E-02
   1 F= -.50785885E+03 E0= -.50785885E+03  d E =-.588366E-22

 k-point     1 :       0.0000    0.0000    0.0000
  band No.  band energies     occupation 
    138      -2.7257      2.00000
    139      -2.4192      2.00000
    140      -2.2643      2.00000
    141      -0.1911      0.00000
    142       0.1475      0.00000
    143       0.3780      0.00000

−10.10 3.409; −9.60 3.409; −9.10 3.409; −8.60 3.409; −8.10 3.409; −7.60 3.409; −7.10 3.408; −6.60 3.408; −6.10 3.406; −5.60 3.396; −5.10 3.352; −4.60 3.157; −4.10 2.329; −3.60 −1.105; −3.10 −5.321; −2.60 −6.714; −2.10 −6.148; −1.60 −6.485; −1.10 −6.557; −0.60 −6.873; −0.10 −7.599; 0.40 −7.508; 0.90 −6.379; 1.40 −6.569; 1.90 −6.280; 2.40 −6.384; 2.90 −6.348; 3.40 −3.038; 3.90 1.301; 4.40 2.944; 4.90 3.303; 5.40 3.385; 5.90 3.403; 6.40 3.407; 6.90 3.408; 7.40 3.409; 7.90 3.409; 8.40 3.409; 8.90 3.409; 9.40 3.409; 9.90 3.409
```

The crystal in r²SCAN+rVV10:

```
       N       E                     dE             d eps       ncg     rms          rms(c)
DAV:   1    -0.508856871556E+03   -0.50886E+03   -0.65494E+00  4500   0.239E+01    0.280E+00
DAV:   2    -0.508976249469E+03   -0.11938E+00   -0.12283E+00  5565   0.827E+00    0.220E+00
DAV:   3    -0.509001469785E+03   -0.25220E-01   -0.20171E-01  5760   0.525E+00    0.121E+00
DAV:   4    -0.509011388902E+03   -0.99191E-02   -0.50649E-02  5760   0.290E+00    0.681E-01
DAV:   5    -0.509013947322E+03   -0.25584E-02   -0.15759E-02  5760   0.964E-01    0.305E-01
DAV:   6    -0.509013853627E+03    0.93695E-04   -0.35173E-03  5655   0.840E-01    0.641E-02
DAV:   7    -0.509013660842E+03    0.19279E-03   -0.55409E-04  5580   0.203E-01    0.292E-02
DAV:   8    -0.509013440380E+03    0.22046E-03   -0.15925E-04  4320   0.876E-02    0.123E-02
DAV:   9    -0.509013383635E+03    0.56745E-04   -0.16714E-05  2610   0.498E-02    0.443E-03
DAV:  10    -0.509013353835E+03    0.29800E-04   -0.74808E-06  2520   0.509E-02    0.219E-03
DAV:  11    -0.509013351433E+03    0.24025E-05   -0.44308E-06  2520   0.440E-02
   1 F= -.50901335E+03 E0= -.50901335E+03  d E =-.221435E-15

 k-point     5 :       0.0000    0.0000    0.5000
  band No.  band energies     occupation 
    138       2.4705      2.00000
    139       2.8726      2.00000
    140       2.9565      2.00000
    141       5.0851      0.00000
    142       5.5255      0.00000
    143       5.8353      0.00000

 k-point     1 :       0.0000    0.0000    0.0000
  band No.  band energies     occupation 
    138       2.4953      2.00000
    139       2.8060      2.00000
    140       2.9330      2.00000
    141       4.9130      0.00000
    142       5.3503      0.00000
    143       5.6635      0.00000
```

The thin slab in HSE06, with its cycles, its levels at the two edges and its planar average:

```
       N       E                     dE             d eps       ncg     rms          rms(c)
DAV:   1    -0.217098218814E+03   -0.21710E+03   -0.63513E+00  2520   0.350E+01    0.593E+00
DAV:   2    -0.217266171957E+03   -0.16795E+00   -0.12604E+00  2760   0.726E+00    0.630E+00
DAV:   3    -0.217334557349E+03   -0.68385E-01   -0.17284E-01  2880   0.330E+00    0.756E+00
DAV:   4    -0.217185598040E+03    0.14896E+00   -0.16963E-01  2535   0.962E+00    0.150E+00
DAV:   5    -0.217196545969E+03   -0.10948E-01   -0.11894E-01  2700   0.294E+00    0.953E-01
DAV:   6    -0.217200193179E+03   -0.36472E-02   -0.15131E-02  2880   0.847E-01    0.997E-01
DAV:   7    -0.217200809625E+03   -0.61645E-03   -0.36132E-03  2880   0.386E-01    0.102E+00
DAV:   8    -0.217200737541E+03    0.72085E-04   -0.84197E-04  2700   0.199E-01    0.104E+00
DAV:   9    -0.217199237553E+03    0.15000E-02   -0.19023E-03  2670   0.727E-01    0.103E+00
DAV:  10    -0.217205086737E+03   -0.58492E-02   -0.39919E-02  2760   0.229E+00    0.117E+00
DAV:  11    -0.217197054945E+03    0.80318E-02   -0.16558E-02  2820   0.264E+00    0.719E-01
DAV:  12    -0.217217895277E+03   -0.20840E-01   -0.43894E-02  2745   0.361E+00    0.122E+00
DAV:  13    -0.217244652159E+03   -0.26757E-01   -0.79234E-02  2835   0.184E+00    0.184E+00
DAV:  14    -0.217245015275E+03   -0.36312E-03   -0.11698E-02  2730   0.661E-01    0.193E+00
DAV:  15    -0.217246511264E+03   -0.14960E-02   -0.23425E-03  2865   0.362E-01    0.198E+00
DAV:  16    -0.217237143655E+03    0.93676E-02   -0.84352E-04  2475   0.567E-01    0.187E+00
DAV:  17    -0.217245391740E+03   -0.82481E-02   -0.70738E-04  2670   0.430E-01    0.193E+00
DAV:  18    -0.217231708822E+03    0.13683E-01   -0.41936E-03  2655   0.985E-01    0.164E+00
DAV:  19    -0.217229555721E+03    0.21531E-02   -0.21299E-03  2805   0.297E-01    0.157E+00
DAV:  20    -0.217227837917E+03    0.17178E-02   -0.70571E-04  2430   0.232E-01    0.151E+00
DAV:  21    -0.217238190701E+03   -0.10353E-01   -0.21917E-03  2730   0.634E-01    0.163E+00
DAV:  22    -0.217276217822E+03   -0.38027E-01   -0.27328E-02  2820   0.187E+00    0.220E+00
DAV:  23    -0.217293288249E+03   -0.17070E-01   -0.20075E-02  2880   0.954E-01    0.255E+00
DAV:  24    -0.217302176134E+03   -0.88879E-02   -0.52355E-03  2880   0.474E-01    0.269E+00
DAV:  25    -0.217293019023E+03    0.91571E-02   -0.74112E-04  2535   0.367E-01    0.264E+00
DAV:  26    -0.217237011766E+03    0.56007E-01   -0.29734E-02  2820   0.212E+00    0.206E+00
DAV:  27    -0.217216143186E+03    0.20869E-01   -0.44184E-02  2880   0.149E+00    0.152E+00
DAV:  28    -0.217190005696E+03    0.26137E-01   -0.75855E-02  2865   0.281E+00    0.673E-01
DAV:  29    -0.217195585656E+03   -0.55800E-02   -0.84487E-02  2880   0.177E+00    0.300E-01
DAV:  30    -0.217199561267E+03   -0.39756E-02   -0.12277E-02  2880   0.672E-01    0.354E-01
DAV:  31    -0.217201158099E+03   -0.15968E-02   -0.49732E-03  2880   0.528E-01    0.469E-01
DAV:  32    -0.217199207905E+03    0.19502E-02   -0.83287E-04  2760   0.461E-01    0.393E-01
DAV:  33    -0.217196871754E+03    0.23362E-02   -0.78583E-03  2760   0.947E-01    0.163E-01
DAV:  34    -0.217197749995E+03   -0.87824E-03   -0.52513E-03  2880   0.461E-01    0.182E-01
DAV:  35    -0.217197856429E+03   -0.10643E-03   -0.53068E-04  2580   0.294E-01    0.143E-01
DAV:  36    -0.217198001784E+03   -0.14536E-03   -0.23376E-04  2265   0.203E-01    0.147E-01
DAV:  37    -0.217197995133E+03    0.66511E-05   -0.55243E-05  1980   0.941E-02    0.134E-01
DAV:  38    -0.217197955788E+03    0.39345E-04   -0.11805E-05  1395   0.133E-01    0.953E-02
DAV:  39    -0.217198237255E+03   -0.28147E-03   -0.21276E-03  2715   0.593E-01    0.103E-01
DAV:  40    -0.217198082908E+03    0.15435E-03   -0.72132E-04  2385   0.491E-01    0.287E-02
DAV:  41    -0.217198227320E+03   -0.14441E-03   -0.86570E-04  2505   0.169E-01    0.751E-02
DAV:  42    -0.217198238182E+03   -0.10862E-04   -0.10713E-04  2430   0.678E-02    0.786E-02
DAV:  43    -0.217198219792E+03    0.18390E-04   -0.53209E-06  1350   0.391E-02    0.730E-02
DAV:  44    -0.217198262989E+03   -0.43196E-04   -0.39635E-06  1260   0.612E-02    0.828E-02
DAV:  45    -0.217198258440E+03    0.45491E-05   -0.16154E-05  1530   0.930E-02    0.729E-02
DAV:  46    -0.217198270493E+03   -0.12054E-04   -0.28909E-05  2040   0.331E-02    0.684E-02
DAV:  47    -0.217198223555E+03    0.46939E-04   -0.84340E-05  1980   0.126E-01    0.385E-02
DAV:  48    -0.217198232349E+03   -0.87947E-05   -0.55613E-05  2340   0.378E-02    0.310E-02
DAV:  49    -0.217198233503E+03   -0.11539E-05   -0.20591E-06  1170   0.208E-02
   1 F= -.21719823E+03 E0= -.21719823E+03  d E =-.131094E-10

 k-point     1 :       0.0000    0.0000    0.0000
  band No.  band energies     occupation 
    138      -3.0553      2.00000
    139      -2.6775      2.00000
    140      -2.5182      2.00000
    141      -0.0028      0.00000
    142       0.3303      0.00000
    143       0.5495      0.00000

−10.10 3.396; −9.60 3.396; −9.10 3.396; −8.60 3.396; −8.10 3.397; −7.60 3.397; −7.10 3.397; −6.60 3.397; −6.10 3.396; −5.60 3.386; −5.10 3.342; −4.60 3.147; −4.10 2.320; −3.60 −1.112; −3.10 −5.323; −2.60 −6.706; −2.10 −6.129; −1.60 −6.456; −1.10 −6.520; −0.60 −6.834; −0.10 −7.559; 0.40 −7.468; 0.90 −6.341; 1.40 −6.536; 1.90 −6.257; 2.40 −6.371; 2.90 −6.346; 3.40 −3.043; 3.90 1.294; 4.40 2.933; 4.90 3.293; 5.40 3.375; 5.90 3.393; 6.40 3.397; 6.90 3.397; 7.40 3.397; 7.90 3.397; 8.40 3.396; 8.90 3.396; 9.40 3.396; 9.90 3.396
```

The crystal in HSE06:

```
       N       E                     dE             d eps       ncg     rms          rms(c)
DAV:   1    -0.217020236481E+03   -0.21702E+03   -0.60117E+00  5040   0.344E+01    0.548E+00
DAV:   2    -0.217176823627E+03   -0.15659E+00   -0.12218E+00  5385   0.692E+00    0.635E+00
DAV:   3    -0.217345153600E+03   -0.16833E+00   -0.28442E-01  5730   0.559E+00    0.897E+00
DAV:   4    -0.217071376929E+03    0.27378E+00   -0.28455E-01  4950   0.119E+01    0.207E+00
DAV:   5    -0.217105765348E+03   -0.34388E-01   -0.30453E-01  5370   0.410E+00    0.100E+00
DAV:   6    -0.217118860693E+03   -0.13095E-01   -0.44737E-02  5715   0.132E+00    0.122E+00
DAV:   7    -0.217118681865E+03    0.17883E-03   -0.73475E-03  5760   0.611E-01    0.125E+00
DAV:   8    -0.217112565142E+03    0.61167E-02   -0.23621E-03  5370   0.758E-01    0.966E-01
DAV:   9    -0.217111856131E+03    0.70901E-03   -0.13248E-03  5505   0.319E-01    0.860E-01
DAV:  10    -0.217112157672E+03   -0.30154E-03   -0.18843E-04  5655   0.128E-01    0.840E-01
DAV:  11    -0.217111929750E+03    0.22792E-03   -0.60600E-05  4440   0.813E-02    0.791E-01
DAV:  12    -0.217111245560E+03    0.68419E-03   -0.10365E-04  4830   0.136E-01    0.728E-01
DAV:  13    -0.217110952448E+03    0.29311E-03   -0.76375E-05  4470   0.698E-02    0.706E-01
DAV:  14    -0.217110933228E+03    0.19221E-04   -0.17336E-05  3030   0.332E-02    0.703E-01
DAV:  15    -0.217110790113E+03    0.14311E-03   -0.49056E-06  2520   0.326E-02    0.699E-01
DAV:  16    -0.217110697148E+03    0.92966E-04   -0.27672E-05  3420   0.344E-02    0.692E-01
DAV:  17    -0.217110794166E+03   -0.97019E-04   -0.45484E-06  2250   0.419E-02    0.686E-01
DAV:  18    -0.217110616159E+03    0.17801E-03   -0.22418E-04  5235   0.147E-01    0.652E-01
DAV:  19    -0.217110367875E+03    0.24828E-03   -0.36496E-05  3960   0.585E-02    0.644E-01
DAV:  20    -0.217110405295E+03   -0.37420E-04   -0.11997E-05  2745   0.288E-02    0.643E-01
DAV:  21    -0.217110475636E+03   -0.70340E-04   -0.17971E-06  2160   0.270E-02    0.647E-01
DAV:  22    -0.217109649014E+03    0.82662E-03   -0.95059E-05  4320   0.107E-01    0.611E-01
DAV:  23    -0.217109372999E+03    0.27602E-03   -0.80490E-05  4140   0.624E-02    0.587E-01
DAV:  24    -0.217109070344E+03    0.30265E-03   -0.66653E-05  4440   0.555E-02    0.568E-01
DAV:  25    -0.217109036974E+03    0.33371E-04   -0.14718E-05  2775   0.313E-02    0.563E-01
DAV:  26    -0.217108988903E+03    0.48070E-04   -0.42921E-06  2340   0.293E-02    0.560E-01
DAV:  27    -0.217108761571E+03    0.22733E-03   -0.40880E-05  3690   0.572E-02    0.543E-01
DAV:  28    -0.217108193099E+03    0.56847E-03   -0.90724E-05  4050   0.109E-01    0.506E-01
DAV:  29    -0.217107306697E+03    0.88640E-03   -0.36580E-04  4995   0.176E-01    0.441E-01
DAV:  30    -0.217107247092E+03    0.59605E-04   -0.16610E-04  5130   0.824E-02    0.420E-01
DAV:  31    -0.217107234653E+03    0.12439E-04   -0.23796E-05  3870   0.408E-02    0.414E-01
DAV:  32    -0.217107180503E+03    0.54150E-04   -0.40936E-06  2430   0.301E-02    0.410E-01
DAV:  33    -0.217107146615E+03    0.33888E-04   -0.30364E-06  2205   0.236E-02    0.407E-01
DAV:  34    -0.217106110907E+03    0.10357E-02   -0.54693E-04  4800   0.255E-01    0.319E-01
DAV:  35    -0.217105713863E+03    0.39704E-03   -0.52177E-04  4800   0.162E-01    0.254E-01
DAV:  36    -0.217105663294E+03    0.50569E-04   -0.15758E-04  4515   0.826E-02    0.232E-01
DAV:  37    -0.217105573309E+03    0.89985E-04   -0.61958E-05  4095   0.618E-02    0.214E-01
DAV:  38    -0.217105400352E+03    0.17296E-03   -0.10455E-04  4140   0.803E-02    0.187E-01
DAV:  39    -0.217105361612E+03    0.38740E-04   -0.55081E-05  4500   0.457E-02    0.174E-01
DAV:  40    -0.217105302236E+03    0.59376E-04   -0.19712E-05  3480   0.462E-02    0.164E-01
DAV:  41    -0.217105127800E+03    0.17444E-03   -0.10785E-04  4065   0.945E-02    0.134E-01
DAV:  42    -0.217105030473E+03    0.97327E-04   -0.16472E-04  5085   0.890E-02    0.998E-02
DAV:  43    -0.217104984327E+03    0.46145E-04   -0.66932E-05  4245   0.634E-02    0.798E-02
DAV:  44    -0.217104964087E+03    0.20240E-04   -0.46173E-05  4665   0.435E-02    0.651E-02
DAV:  45    -0.217104955233E+03    0.88540E-05   -0.79171E-06  2745   0.317E-02    0.611E-02
DAV:  46    -0.217104915208E+03    0.40025E-04   -0.55267E-05  4185   0.682E-02    0.414E-02
DAV:  47    -0.217104892900E+03    0.22308E-04   -0.12212E-04  4770   0.101E-01    0.124E-02
DAV:  48    -0.217104901917E+03   -0.90169E-05   -0.39742E-05  4470   0.490E-02    0.521E-03
DAV:  49    -0.217104902923E+03   -0.10061E-05   -0.25058E-06  2160   0.260E-02
   1 F= -.21710490E+03 E0= -.21710490E+03  d E =-.556738E-16

 k-point     5 :       0.0000   -0.0000    0.5000
  band No.  band energies     occupation 
    138       2.0988      2.00000
    139       2.6093      2.00000
    140       2.6861      2.00000
    141       5.2778      0.00000
    142       5.7363      0.00000
    143       6.0280      0.00000

 k-point     1 :       0.0000    0.0000    0.0000
  band No.  band energies     occupation 
    138       2.1159      2.00000
    139       2.5352      2.00000
    140       2.6800      2.00000
    141       5.1004      0.00000
    142       5.5455      0.00000
    143       5.8467      0.00000
```

| eV | r²SCAN+rVV10 | HSE06 |
| --- | --- | --- |
| Slab (2×2×1): vacuum level | 3.409 | 3.396 |
| Slab: highest filled level | −2.264 | −2.518 |
| Slab: their difference | 5.673 | 5.914 |
| Crystal (2×2×2): highest filled level | 2.957 | 2.686 |
| Crystal: lowest empty level | 4.913 | 5.100 |
| Crystal: gap on that mesh | 1.956 | 2.414 |

HSE06 changes the ionisation energy by 5.914 − 5.673 = +0.241 eV, and the gap by +0.458 eV, to 2.42. The electron affinity therefore changes by −0.217 eV. These changes are applied to every face, which assumes that the thin slab's levels respond as the crystal's do. As a test, the thin slab's own gap goes from 2.073 to 2.515 eV, a change that differs from the crystal's by 0.016 eV. That is taken as the error of the shift, though it tests the gap and not the valence top alone.

### The alignment

| Face | Ionisation energy, r²SCAN+rVV10 (eV) | Electron affinity (eV) | Ionisation energy, shifted by HSE06 (eV) | Electron affinity (eV) |
| --- | --- | --- | --- | --- |
| (010) | 5.69 | 3.73 | 5.93 | 3.51 |
| (001) | 5.32 | 3.36 | 5.56 | 3.14 |

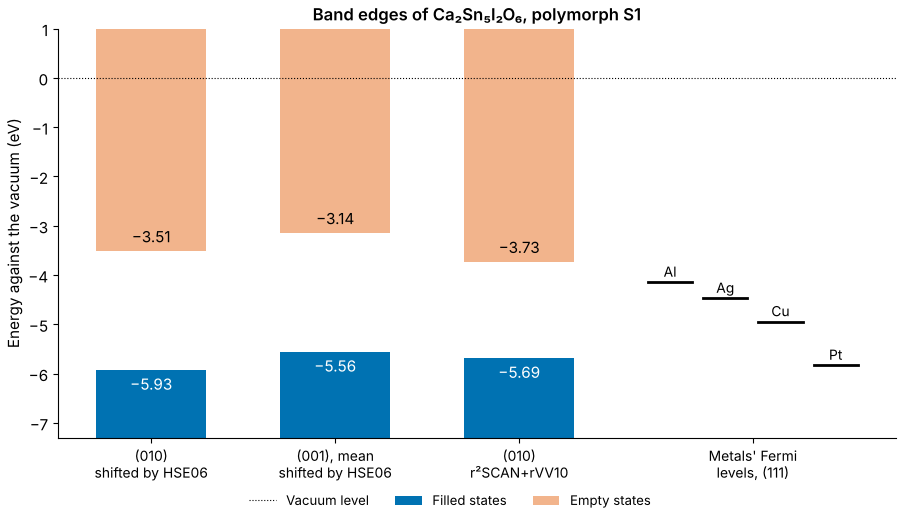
The band edges against the vacuum, face by face, beside the Fermi levels of metals as calculated in r²SCAN+rVV10. A mean is that of a slab's two unlike sides.

In r²SCAN+rVV10 the (010) slab has no state as much as 0.15 eV inside the crystal's gap, on its k-mesh.

By the Schottky–Mott rule a metal of work function Φ has a barrier of Φ less the affinity for electrons, and of the ionisation energy less Φ for holes. A negative barrier means that carriers spill in. Real interfaces have states of their own, which draw the barriers toward a common value. The metals' work functions come from (111) slabs, calculated in r²SCAN+rVV10 by the same method. For each, the Fermi level and the planar average were:

```
Al, 9 layers, 20×20×1 mesh

 E-fermi :   4.0038     XC(G=0):  -7.6679     alpha+bet : -9.9940

−14.64 8.146; −13.14 8.146; −11.64 8.032; −10.14 3.371; −8.64 −3.695; −7.14 −11.490; −5.64 3.044; −4.14 −6.661; −2.64 −9.401; −1.14 3.188; 0.36 −9.142; 1.86 −6.858; 3.36 3.047; 4.86 −11.383; 6.36 −4.547; 7.86 2.814; 9.36 −13.411; 10.86 7.278; 12.36 8.130; 13.86 8.147; 15.36 8.145
```

So Al has 8.146 − (4.004) = 4.14 eV.

```
Ag, 9 layers, 20×20×1 mesh

 E-fermi :   3.0705     XC(G=0):  -8.9833     alpha+bet : -6.3007

−15.12 7.538; −13.62 7.537; −12.12 7.489; −10.62 5.384; −9.12 −10.134; −7.62 −4.396; −6.12 2.654; −4.62 −13.264; −3.12 0.235; −1.62 −0.237; −0.12 −13.071; 1.38 2.918; 2.88 −5.026; 4.38 −9.917; 5.88 3.656; 7.38 −9.875; 8.88 −4.741; 10.38 3.585; 11.88 7.450; 13.38 7.536; 14.88 7.538
```

So Ag has 7.538 − (3.070) = 4.47 eV.

```
Cu, 10 layers, 22×22×1 mesh

 E-fermi :   1.7365     XC(G=0):  -9.4817     alpha+bet : -7.3724

−14.81 6.679; −13.31 6.674; −11.81 6.627; −10.31 4.255; −8.81 −5.879; −7.31 −8.695; −5.81 −1.137; −4.31 0.255; −2.81 −7.567; −1.31 −7.301; 0.19 0.661; 1.69 −1.623; 3.19 −9.003; 4.69 −5.147; 6.19 1.355; 7.69 −3.765; 9.19 −9.046; 10.69 5.743; 12.19 6.656; 13.69 6.675; 15.19 6.680
```

So Cu has 6.679 − (1.736) = 4.94 eV.

```
Pt, 9 layers, 20×20×1 mesh

 E-fermi :   4.3449     XC(G=0): -10.1580     alpha+bet : -9.2344

−14.69 10.172; −13.19 10.170; −11.69 10.127; −10.19 6.765; −8.69 −10.223; −7.19 −10.721; −5.69 3.965; −4.19 −12.144; −2.69 −10.215; −1.19 3.995; 0.31 −12.902; 1.81 −9.117; 3.31 3.831; 4.81 −13.684; 6.31 −8.427; 7.81 4.113; 9.31 −14.334; 10.81 9.616; 12.31 10.164; 13.81 10.171; 15.31 10.172
```

So Pt has 10.172 − (4.345) = 5.83 eV.

The barriers are those on (010) in the HSE06-shifted levels, whose ionisation energy is 5.93 eV and affinity 3.51 eV. Another face's differ as its edges do.

| Metal | Φ on (111) (eV) | Barrier for electrons (eV) | Barrier for holes (eV) |
| --- | --- | --- | --- |
| Al | 4.14 | 0.63 | 1.78 |
| Ag | 4.47 | 0.96 | 1.46 |
| Cu | 4.94 | 1.43 | 0.98 |
| Pt | 5.83 | 2.32 | 0.10 |

### Result

On (010), the lowest of the faces that give band edges in DFT, the ionisation energy is 5.93 ± 0.03 eV and the electron affinity 3.51 ± 0.03 eV in the HSE06-shifted levels, with a gap of 2.42 eV. The error in eV is 0.012 for the inner cores' scatter, 0.020 for the last step of the relaxation, 0.004 for the mesh and 0.016 for the hybrid's shift, which combine as √(0.012² + 0.020² + 0.004² + 0.016²) = 0.029, and leaves out the functional's own. In r²SCAN+rVV10 they are 5.69 and 3.73 eV, which shows how much the functional matters. In the HSE06-shifted levels they are 5.56 and 3.14 eV on (001).

By the Schottky–Mott rule, which ignores the interface's own states, the barrier for electrons from Al is 0.63 eV, and that for holes from Pt is 0.10 eV. Water's redox levels weren't simulated, so nothing is claimed about splitting it.

### Limits

The faces are clean and in vacuum. Water, adsorbates or another termination add dipoles, which would move these levels. Spin–orbit coupling is left out, and would move an edge that lies on a heavy element. (110) gives no band edges, since its two sides differ, and its middle holds a field of about 0.05 V/Å, in a slab 14 Å thick.
